# Simulated properties of Na5Zn3CuSi3Se3Cl18, polymorph F1 (part 1 of 3)

The nominal charges in Na5Zn3CuSi3Se3Cl18 are Na +1, Zn +2, Cu +1, Si +4, Se -2 and Cl -1. A structure search gave the polymorphs and their orderings their names. “The learned potential” is the interatomic potential of that search. PET-MAD and PET-OMat are open learned potentials, and are named wherever they're used. Our DFT code, like VASP, is a plane-wave DFT code. These logs supplement a report on the compound, whose other calculations supply the inputs that aren't derived here.

F1-1, one ordering of polymorph F1, as relaxed in r²SCAN+rVV10 with no U, in fractional coordinates:
P1; a 6.811, b 9.543, c 13.345, α 95.3, β 102.2, γ 97.7
Na 0.447 0.874 0.266
Na 0.970 0.433 0.673
Na 0.728 0.953 0.615
Na 0.209 0.090 0.488
Na 0.119 0.365 0.299
Zn 0.756 0.224 0.427
Zn 0.994 0.947 0.132
Zn 0.212 0.873 0.678
Si 0.483 0.678 0.844
Si 0.664 0.523 0.302
Si 0.116 0.226 0.959
Cu 0.424 0.967 0.972
Se 0.081 0.993 0.967
Se 0.521 0.905 0.815
Se 0.660 0.296 0.257
Cl 0.568 0.616 0.172
Cl 0.419 0.538 0.710
Cl 0.738 0.632 0.935
Cl 0.246 0.633 0.914
Cl 0.393 0.297 0.931
Cl 0.085 0.356 0.085
Cl 0.887 0.276 0.845
Cl 0.781 0.985 0.414
Cl 0.083 0.345 0.496
Cl 0.607 0.248 0.564
Cl 0.114 0.093 0.679
Cl 0.928 0.716 0.667
Cl 0.337 0.846 0.531
Cl 0.092 0.736 0.157
Cl 0.191 0.089 0.278
Cl 0.657 0.971 0.120
Cl 0.937 0.636 0.380
Cl 0.465 0.564 0.396
Na has 5 or 6 Se/Cl at 2.65–3.31 Å; Zn has 4 Se/Cl at 2.24–2.46 Å; Cu has 3 Se/Cl at 2.25–2.38 Å; Si has 4 Se/Cl at 2.03–2.23 Å.
By those neighbours, the Na polyhedra share corners and edges with one another and form sheets; no two Zn share an anion; no two Cu share an anion; no two Si share an anion. All the bonds between cations and anions together form a three-dimensional network.

A calculation below may use another cell or other axes, or relax the structure again.

## Charges and bonding of Na5Zn3CuSi3Se3Cl18 in polymorph F1

Values are for ordering F1-1 (P1) alone. It stands for 100% of this polymorph's weight at 300 K, which includes any orderings that have no DFT of their own.

Bader's analysis divides space at the surfaces across which the electron density has no gradient, so that each nucleus has a basin. The basins were found in the density of all electrons, rebuilt from the projector-augmented waves, with the weights of Yu and Trinkle in critic2. The smooth valence density was then added up in them, since a grid can't resolve the cusps at the nuclei.

The cell has 33 atoms, and these vectors in Å, which fix the axes x, y and z and all fractional coordinates: a₁ = (6.8110, 0.0119, -0.0011); a₂ = (-1.3022, 9.4542, 0.0150); a₃ = (-2.8107, -1.6430, 12.9414). The density is that of r²SCAN+rVV10 in VASP at 600 eV, on a 3×2×2 mesh of k-points, and is tabulated on a grid of 120×160×240 points.

```
       N       E                     dE             d eps       ncg     rms          rms(c)
DAV:   1    -0.272001674321E+03   -0.27200E+03   -0.65427E+00  3528   0.138E+01    0.478E+00
DAV:   2    -0.271911339699E+03    0.90335E-01   -0.11577E+00  4080   0.152E+01    0.332E+00
DAV:   3    -0.271904882838E+03    0.64569E-02   -0.18208E-01  4368   0.343E+00    0.197E+00
DAV:   4    -0.271902682034E+03    0.22008E-02   -0.49317E-02  4304   0.227E+00    0.252E-01
DAV:   5    -0.271902170233E+03    0.51180E-03   -0.14444E-02  4312   0.108E+00    0.175E-01
DAV:   6    -0.271901866821E+03    0.30341E-03   -0.11345E-03  4584   0.250E-01    0.133E-01
DAV:   7    -0.271901480980E+03    0.38584E-03   -0.46191E-04  4016   0.114E-01    0.391E-02
DAV:   8    -0.271901359909E+03    0.12107E-03   -0.94643E-05  3600   0.690E-02    0.246E-02
DAV:   9    -0.271901319588E+03    0.40321E-04   -0.32624E-05  2576   0.537E-02    0.110E-02
DAV:  10    -0.271901298886E+03    0.20702E-04   -0.87649E-05  3304   0.557E-02    0.896E-03
DAV:  11    -0.271901303619E+03   -0.47336E-05   -0.44050E-05  2592   0.322E-02
   1 F= -.27190130E+03 E0= -.27190130E+03  d E =-.166990E-14
```

This is critic2's table, with the atoms in order of atomic number. Volumes are in bohr³, each of 0.14818 Å³. The last column has the valence electrons in each basin, and the columns cp, ncp and mult, which label the sites, aren't used. Nor are Pop and Lap, the sums of the whole density and its Laplacian, which the cusps spoil.

```
* Integrated atomic properties
# Integrable properties 1 to 4
# Id   cp   ncp   Name  Z   mult     Volume            Pop             Lap          electrons
  1    1    1      Na   11  --   6.81086011E+01  1.01883091E+01  1.37859197E-01  6.11437410E+00
  2    2    2      Na   11  --   7.26018422E+01  1.00295581E+01 -3.92800806E-02  6.10024875E+00
  3    3    3      Na   11  --   6.85441354E+01  1.00164055E+01 -8.56957200E-02  6.11645828E+00
  4    4    4      Na   11  --   6.09838893E+01  1.01293191E+01 -9.84310189E-01  6.12726294E+00
  5    5    5      Na   11  --   6.64878385E+01  1.00684145E+01 -1.35986257E+00  6.11841705E+00
  6    6    6      Si   14  --   3.74293333E+01  1.11277036E+01 -5.84819038E-02  1.29774556E+00
  7    7    7      Si   14  --   3.88106679E+01  1.11531301E+01  8.12347509E-02  1.31439566E+00
  8    8    8      Si   14  --   4.03047011E+01  1.16091721E+01 -2.74323057E-01  1.32019676E+00
  9    9    9      Cl   17  --   2.13721004E+02  1.74825674E+01  2.75722748E-01  7.75040691E+00
  10   10   10     Cl   17  --   2.34930393E+02  1.79323407E+01 -4.80026992E-01  7.75239397E+00
  11   11   11     Cl   17  --   2.18398700E+02  1.75280916E+01 -8.00684916E-02  7.73127591E+00
  12   12   12     Cl   17  --   2.07165350E+02  1.75323353E+01 -3.17393463E-01  7.74899659E+00
  13   13   13     Cl   17  --   2.31882682E+02  1.74977512E+01  6.18929422E-01  7.73594482E+00
  14   14   14     Cl   17  --   2.34978440E+02  1.77621955E+01 -2.76238507E-02  7.75909833E+00
  15   15   15     Cl   17  --   2.36274458E+02  1.76119347E+01  1.17767646E-01  7.75451292E+00
  16   16   16     Cl   17  --   2.24524876E+02  1.74059349E+01  3.68409381E-01  7.73416242E+00
  17   17   17     Cl   17  --   2.08621506E+02  1.88226819E+01  1.80690883E+00  7.73813881E+00
  18   18   18     Cl   17  --   2.46495697E+02  1.76438848E+01 -1.06804159E-01  7.72350210E+00
  19   19   19     Cl   17  --   2.26269884E+02  1.81386123E+01  1.12481268E+00  7.73228394E+00
  20   20   20     Cl   17  --   2.51172931E+02  1.74661389E+01 -5.23921265E-01  7.71132106E+00
  21   21   21     Cl   17  --   2.30058966E+02  1.74963808E+01 -1.50489068E-01  7.72821430E+00
  22   22   22     Cl   17  --   2.24820580E+02  1.81870013E+01 -4.39287820E-01  7.68149556E+00
  23   23   23     Cl   17  --   2.27195729E+02  1.77117946E+01  4.74685221E-01  7.75261731E+00
  24   24   24     Cl   17  --   2.08426466E+02  1.76020342E+01  3.38261130E-01  7.65815520E+00
  25   25   25     Cl   17  --   2.12781907E+02  1.75929340E+01 -1.87848475E-01  7.74540612E+00
  26   26   26     Cl   17  --   2.31199610E+02  1.78542246E+01  3.88718889E-01  7.76769258E+00
  27   27   27     Cu   29  --   1.14666778E+02  2.82519811E+01 -1.45102321E+00  1.05112089E+01
  28   28   28     Zn   30  --   8.96111152E+01  2.80486826E+01 -1.32497423E-01  1.09753625E+01
  29   29   29     Zn   30  --   8.94517752E+01  2.77152024E+01  6.23533528E-01  1.09301168E+01
  30   30   30     Zn   30  --   8.66456363E+01  2.78708473E+01 -9.12214010E-02  1.09520499E+01
  31   31   31     Se   34  --   2.29797101E+02  3.83237873E+01  5.83896930E-01  6.93064291E+00
  32   32   32     Se   34  --   2.35722473E+02  3.36442677E+01 -3.06292929E-01  6.96397279E+00
  33   33   33     Se   34  --   2.57788296E+02  3.38766705E+01  1.55711718E-01  7.02192951E+00
------------------------------------------------------------------------------------------------
  Sum                            5.62587337E+03  6.21322290E+02 -5.40306688E-12  2.38000001E+02
```

critic2 took 18.8 s, reading the grids included, with 16 threads (AMD EPYC).

The basins hold 238.000 of the cell's 238 valence electrons, and fill 833.67 of its 833.67 Å³. An atom's charge is the valence count that the calculation gives it, less the electrons N in its basin. Its radius is that of a sphere of the basin's volume.

| Site | Atoms | Fractional position | Valence | N | Charge (e) | Volume (Å³) | Radius (Å) |
| --- | --- | --- | --- | --- | --- | --- | --- |
| Na1 | 1 | 0.447 0.874 0.266 | 7 | 6.114 | +0.886 | 10.09 | 1.34 |
| Na2 | 1 | 0.970 0.433 0.673 | 7 | 6.100 | +0.900 | 10.76 | 1.37 |
| Na3 | 1 | 0.728 0.953 0.615 | 7 | 6.117 | +0.883 | 10.16 | 1.34 |
| Na4 | 1 | 0.209 0.090 0.488 | 7 | 6.127 | +0.873 | 9.04 | 1.29 |
| Na5 | 1 | 0.119 0.365 0.299 | 7 | 6.118 | +0.882 | 9.85 | 1.33 |
| Zn1 | 1 | 0.756 0.224 0.427 | 12 | 10.975 | +1.025 | 13.28 | 1.47 |
| Zn2 | 1 | 0.994 0.947 0.132 | 12 | 10.930 | +1.070 | 13.26 | 1.47 |
| Zn3 | 1 | 0.212 0.873 0.678 | 12 | 10.952 | +1.048 | 12.84 | 1.45 |
| Si1 | 1 | 0.483 0.678 0.844 | 4 | 1.298 | +2.702 | 5.55 | 1.10 |
| Si2 | 1 | 0.664 0.523 0.302 | 4 | 1.314 | +2.686 | 5.75 | 1.11 |
| Si3 | 1 | 0.116 0.226 0.959 | 4 | 1.320 | +2.680 | 5.97 | 1.13 |
| Cu | 1 | 0.424 0.967 0.972 | 11 | 10.511 | +0.489 | 16.99 | 1.59 |
| Se1 | 1 | 0.081 0.993 0.967 | 6 | 6.931 | -0.931 | 34.05 | 2.01 |
| Se2 | 1 | 0.521 0.905 0.815 | 6 | 6.964 | -0.964 | 34.93 | 2.03 |
| Se3 | 1 | 0.660 0.296 0.257 | 6 | 7.022 | -1.022 | 38.20 | 2.09 |
| Cl1 | 1 | 0.568 0.616 0.172 | 7 | 7.750 | -0.750 | 31.67 | 1.96 |
| Cl2 | 1 | 0.419 0.538 0.710 | 7 | 7.752 | -0.752 | 34.81 | 2.03 |
| Cl3 | 1 | 0.738 0.632 0.935 | 7 | 7.731 | -0.731 | 32.36 | 1.98 |
| Cl4 | 1 | 0.246 0.633 0.914 | 7 | 7.749 | -0.749 | 30.70 | 1.94 |
| Cl5 | 1 | 0.393 0.297 0.931 | 7 | 7.736 | -0.736 | 34.36 | 2.02 |
| Cl6 | 1 | 0.085 0.356 0.085 | 7 | 7.759 | -0.759 | 34.82 | 2.03 |
| Cl7 | 1 | 0.887 0.276 0.845 | 7 | 7.755 | -0.755 | 35.01 | 2.03 |
| Cl8 | 1 | 0.781 0.985 0.414 | 7 | 7.734 | -0.734 | 33.27 | 2.00 |
| Cl9 | 1 | 0.083 0.345 0.496 | 7 | 7.738 | -0.738 | 30.91 | 1.95 |
| Cl10 | 1 | 0.607 0.248 0.564 | 7 | 7.723 | -0.723 | 36.53 | 2.06 |
| Cl11 | 1 | 0.114 0.093 0.679 | 7 | 7.732 | -0.732 | 33.53 | 2.00 |
| Cl12 | 1 | 0.928 0.716 0.667 | 7 | 7.711 | -0.711 | 37.22 | 2.07 |
| Cl13 | 1 | 0.337 0.846 0.531 | 7 | 7.728 | -0.728 | 34.09 | 2.01 |
| Cl14 | 1 | 0.092 0.736 0.157 | 7 | 7.681 | -0.681 | 33.32 | 2.00 |
| Cl15 | 1 | 0.191 0.089 0.278 | 7 | 7.753 | -0.753 | 33.67 | 2.00 |
| Cl16 | 1 | 0.657 0.971 0.120 | 7 | 7.658 | -0.658 | 30.89 | 1.95 |
| Cl17 | 1 | 0.937 0.636 0.380 | 7 | 7.745 | -0.745 | 31.53 | 1.96 |
| Cl18 | 1 | 0.465 0.564 0.396 | 7 | 7.768 | -0.768 | 34.26 | 2.01 |

For an error bar the charges were found again in r²SCAN with lighter settings: 500 eV, a 2×2×1 mesh, a grid of 96×144×192 points and no rVV10.

```
* Integrated atomic properties
# Integrable properties 1 to 4
# Id   cp   ncp   Name  Z   mult     Volume            Pop             Lap          electrons
  1    1    1      Na   11  --   6.82027241E+01  1.06154471E+01  7.39895697E-02  6.11321856E+00
  2    2    2      Na   11  --   7.30433709E+01  1.01346839E+01 -6.36510320E-01  6.09978253E+00
  3    3    3      Na   11  --   6.85428488E+01  1.03760829E+01 -6.89425681E-01  6.11512941E+00
  4    4    4      Na   11  --   6.11254940E+01  1.02510138E+01  6.84173464E-01  6.12684827E+00
  5    5    5      Na   11  --   6.65675664E+01  9.94930214E+00 -9.52062208E-01  6.11738055E+00
  6    6    6      Si   14  --   3.81319843E+01  1.10685551E+01  1.71967750E-01  1.31249864E+00
  7    7    7      Si   14  --   3.96915191E+01  1.12848408E+01 -1.47572347E-01  1.33138003E+00
  8    8    8      Si   14  --   4.12671595E+01  1.13264882E+01  2.45203481E-01  1.33742165E+00
  9    9    9      Cl   17  --   2.13441856E+02  1.74718676E+01 -3.51666606E-01  7.74688294E+00
  10   10   10     Cl   17  --   2.34864268E+02  1.75852104E+01 -1.98206617E-01  7.74930009E+00
  11   11   11     Cl   17  --   2.17875229E+02  1.77596155E+01  1.76470135E+00  7.72703937E+00
  12   12   12     Cl   17  --   2.07051734E+02  1.72963806E+01 -1.83301478E-01  7.74593535E+00
  13   13   13     Cl   17  --   2.32204761E+02  1.75531528E+01  1.42490893E-01  7.73329784E+00
  14   14   14     Cl   17  --   2.34838464E+02  1.79677252E+01 -2.18393672E-01  7.75532966E+00
  15   15   15     Cl   17  --   2.35834563E+02  1.78092936E+01 -3.68427760E-01  7.74990293E+00
  16   16   16     Cl   17  --   2.24740220E+02  1.75754461E+01  5.07107784E-01  7.73503872E+00
  17   17   17     Cl   17  --   2.08560235E+02  1.77558285E+01  5.93795758E-01  7.73857673E+00
  18   18   18     Cl   17  --   2.46207708E+02  1.75046349E+01  2.67397610E-01  7.72366513E+00
  19   19   19     Cl   17  --   2.26334720E+02  1.75941202E+01  5.01871033E-03  7.73257462E+00
  20   20   20     Cl   17  --   2.51058179E+02  2.04604346E+01 -2.11662188E-01  7.71155345E+00
  21   21   21     Cl   17  --   2.29928181E+02  1.75789118E+01 -4.55063732E-01  7.72850312E+00
  22   22   22     Cl   17  --   2.24922406E+02  1.80318977E+01 -6.60782995E-01  7.68202095E+00
  23   23   23     Cl   17  --   2.26965402E+02  1.74661076E+01  2.56215319E-01  7.75278345E+00
  24   24   24     Cl   17  --   2.08148879E+02  1.89627278E+01 -1.78450375E+00  7.65840087E+00
  25   25   25     Cl   17  --   2.12643299E+02  1.80627886E+01 -1.16855510E-01  7.74148032E+00
  26   26   26     Cl   17  --   2.30827621E+02  1.76305987E+01  2.55472325E-01  7.76325676E+00
  27   27   27     Cu   29  --   1.14431887E+02  2.73162289E+01  1.71602543E+00  1.05085815E+01
  28   28   28     Zn   30  --   8.94183215E+01  2.79149058E+01 -1.33775564E-01  1.09742521E+01
  29   29   29     Zn   30  --   8.92467543E+01  2.77208775E+01  9.63173249E-01  1.09289101E+01
  30   30   30     Zn   30  --   8.65077088E+01  2.78477353E+01  4.55316592E-02  1.09512244E+01
  31   31   31     Se   34  --   2.29867374E+02  3.47044273E+01 -6.37492226E-01  6.92734880E+00
  32   32   32     Se   34  --   2.35398536E+02  3.38615102E+01  5.94901955E-02  6.96164017E+00
  33   33   33     Se   34  --   2.57982392E+02  3.35201471E+01 -6.05189662E-03  7.01884437E+00
------------------------------------------------------------------------------------------------
  Sum                            5.62587337E+03  6.19958988E+02 -3.81564572E-12  2.38000003E+02
```

critic2 took 11.2 s, reading the grids included, with 16 threads (AMD EPYC).

Then they were found with those settings in the hybrid HSE06.

```
       N       E                     dE             d eps       ncg     rms          rms(c)
DAV:   1    -0.137376973759E+03   -0.13738E+03   -0.26341E+00  1872   0.292E+01    0.304E+00
DAV:   2    -0.137438056428E+03   -0.61083E-01   -0.71912E-01  1708   0.550E+00    0.328E+00
DAV:   3    -0.137437349808E+03    0.70662E-03   -0.75281E-02  1956   0.190E+00    0.257E+00
DAV:   4    -0.137435032251E+03    0.23176E-02   -0.11389E-02  1352   0.867E-01    0.195E+00
DAV:   5    -0.137434447979E+03    0.58427E-03   -0.48690E-03  1284   0.366E-01    0.148E+00
DAV:   6    -0.137434251560E+03    0.19642E-03   -0.87099E-04   760   0.151E-01    0.112E+00
DAV:   7    -0.137434158264E+03    0.93296E-04   -0.46671E-04   704   0.172E-01    0.848E-01
DAV:   8    -0.137434133790E+03    0.24474E-04   -0.45960E-04   688   0.141E-01    0.642E-01
DAV:   9    -0.137434143827E+03   -0.10036E-04   -0.35809E-04   648   0.151E-01    0.485E-01
DAV:  10    -0.137434162808E+03   -0.18981E-04   -0.28682E-04   640   0.127E-01    0.367E-01
DAV:  11    -0.137434182663E+03   -0.19855E-04   -0.20643E-04   620   0.117E-01    0.278E-01
DAV:  12    -0.137434197748E+03   -0.15085E-04   -0.13863E-04   608   0.986E-02    0.210E-01
DAV:  13    -0.137434209336E+03   -0.11588E-04   -0.99638E-05   608   0.836E-02    0.159E-01
DAV:  14    -0.137434217047E+03   -0.77109E-05   -0.63037E-05   608   0.723E-02
   1 F= -.13743422E+03 E0= -.13743422E+03  d E =-.356008E-19
```

```
* Integrated atomic properties
# Integrable properties 1 to 4
# Id   cp   ncp   Name  Z   mult     Volume            Pop             Lap          electrons
  1    1    1      Na   11  --   6.86202070E+01  1.06184008E+01  5.56206969E-02  6.11594518E+00
  2    2    2      Na   11  --   7.35105281E+01  1.01371128E+01 -6.67915382E-01  6.10222118E+00
  3    3    3      Na   11  --   6.88961835E+01  1.03790356E+01 -6.59328592E-01  6.11783117E+00
  4    4    4      Na   11  --   6.13842983E+01  1.02540187E+01  7.05676630E-01  6.12957244E+00
  5    5    5      Na   11  --   6.69361420E+01  9.95248224E+00 -9.30224479E-01  6.12045723E+00
  6    6    6      Si   14  --   3.86139429E+01  1.10909439E+01  1.69431569E-01  1.33448659E+00
  7    7    7      Si   14  --   4.02434305E+01  1.13096050E+01 -1.67905683E-01  1.35563410E+00
  8    8    8      Si   14  --   4.17188188E+01  1.13488379E+01  2.39882954E-01  1.35941566E+00
  9    9    9      Cl   17  --   2.13252652E+02  1.74668142E+01 -3.90208937E-01  7.74200579E+00
  10   10   10     Cl   17  --   2.34834452E+02  1.75808387E+01 -1.76392554E-01  7.74533174E+00
  11   11   11     Cl   17  --   2.17794695E+02  1.77552861E+01  1.79880350E+00  7.72321143E+00
  12   12   12     Cl   17  --   2.07134343E+02  1.72918343E+01 -1.88040912E-01  7.74181235E+00
  13   13   13     Cl   17  --   2.32539306E+02  1.75486950E+01  2.34003384E-01  7.72957531E+00
  14   14   14     Cl   17  --   2.34867020E+02  1.79632604E+01 -1.98472948E-01  7.75147379E+00
  15   15   15     Cl   17  --   2.35755276E+02  1.78045859E+01 -3.45713473E-01  7.74585477E+00
  16   16   16     Cl   17  --   2.24753138E+02  1.75758253E+01  4.37613312E-01  7.73499416E+00
  17   17   17     Cl   17  --   2.08409367E+02  1.77553412E+01  6.16837206E-01  7.73798840E+00
  18   18   18     Cl   17  --   2.46244072E+02  1.75063712E+01  2.74658678E-01  7.72534840E+00
  19   19   19     Cl   17  --   2.26296891E+02  1.75946911E+01 -1.77177598E-02  7.73303187E+00
  20   20   20     Cl   17  --   2.51121250E+02  2.04619983E+01 -3.22887179E-01  7.71320718E+00
  21   21   21     Cl   17  --   2.29810181E+02  1.75796904E+01 -4.27879612E-01  7.72894986E+00
  22   22   22     Cl   17  --   2.25043479E+02  1.80346252E+01 -6.59448784E-01  7.68487813E+00
  23   23   23     Cl   17  --   2.27001574E+02  1.74673520E+01  2.53779810E-01  7.75388888E+00
  24   24   24     Cl   17  --   2.08570808E+02  1.89622358E+01 -1.69507011E+00  7.65784173E+00
  25   25   25     Cl   17  --   2.12484389E+02  1.80580987E+01 -1.25189064E-01  7.73673190E+00
  26   26   26     Cl   17  --   2.30725548E+02  1.76260295E+01  2.80943920E-01  7.75875107E+00
  27   27   27     Cu   29  --   1.12937764E+02  2.73318595E+01  1.67902939E+00  1.05242235E+01
  28   28   28     Zn   30  --   8.83751291E+01  2.79023973E+01 -1.23722442E-01  1.09617714E+01
  29   29   29     Zn   30  --   8.81300291E+01  2.77069473E+01  8.37016102E-01  1.09150425E+01
  30   30   30     Zn   30  --   8.55325483E+01  2.78357178E+01  1.07809070E-01  1.09391884E+01
  31   31   31     Se   34  --   2.30405287E+02  3.46947634E+01 -6.82396001E-01  6.91747859E+00
  32   32   32     Se   34  --   2.35658298E+02  3.38514477E+01  1.15940324E-01  6.95130450E+00
  33   33   33     Se   34  --   2.58272316E+02  3.35118602E+01 -2.85326431E-02  7.01055421E+00
------------------------------------------------------------------------------------------------
  Sum                            5.62587337E+03  6.19959004E+02 -4.00748532E-12  2.38000003E+02
```

The error bar is the root of the sum of the squares of the two changes in each element's mean. It covers the settings and the choice between these two functionals, and not the choice of how to divide space.

| Element | First run (e) | Lighter settings (e) | HSE06 (e) | ± |
| --- | --- | --- | --- | --- |
| Na | +0.885 | +0.886 | +0.883 | 0.003 |
| Zn | +1.048 | +1.049 | +1.061 | 0.013 |
| Si | +2.689 | +2.673 | +2.650 | 0.028 |
| Cu | +0.489 | +0.491 | +0.476 | 0.016 |
| Se | -0.972 | -0.969 | -0.960 | 0.010 |
| Cl | -0.734 | -0.732 | -0.730 | 0.002 |

Hirshfeld's rule divides space otherwise. It shares the density at each point among the atoms in proportion to their free, neutral densities, and usually gives smaller charges. Here it was applied to the smooth valence density of the first run.

```
* Integrated atomic properties
# Integrable properties 1 to 4
# Id   cp   ncp   Name  Z   mult     Volume            Pop             Lap          electrons
  1    1    1      Na   11  --   1.70086322E+02  1.08978351E+01  1.63377696E+00  6.81837491E+00
  2    2    2      Na   11  --   1.95816591E+02  1.07258726E+01  1.69528768E+00  6.79188805E+00
  3    3    3      Na   11  --   1.76262575E+02  1.07257235E+01  1.59410592E+00  6.81959120E+00
  4    4    4      Na   11  --   1.53783284E+02  1.08554256E+01  1.60345444E+00  6.84815252E+00
  5    5    5      Na   11  --   1.64728262E+02  1.07766372E+01  1.54949550E+00  6.81839265E+00
  6    6    6      Si   14  --   1.43867236E+02  1.35684034E+01  2.94569692E+00  3.73546604E+00
  7    7    7      Si   14  --   1.49043724E+02  1.35759225E+01  2.83028080E+00  3.73440942E+00
  8    8    8      Si   14  --   1.55312638E+02  1.40066451E+01  2.94838124E+00  3.71419189E+00
  9    9    9      Cl   17  --   1.74438067E+02  1.67793423E+01 -1.01228160E+00  7.04534004E+00
  10   10   10     Cl   17  --   1.85561347E+02  1.72183821E+01 -1.08704492E+00  7.03694128E+00
  11   11   11     Cl   17  --   1.83365716E+02  1.68605204E+01 -9.07347979E-01  7.06114102E+00
  12   12   12     Cl   17  --   1.70654519E+02  1.68403625E+01 -9.98197042E-01  7.05491135E+00
  13   13   13     Cl   17  --   1.93346614E+02  1.68198589E+01 -9.48972355E-01  7.05562099E+00
  14   14   14     Cl   17  --   1.85322573E+02  1.70566796E+01 -1.06617825E+00  7.05189075E+00
  15   15   15     Cl   17  --   1.85645029E+02  1.69116425E+01 -1.08498264E+00  7.05277687E+00
  16   16   16     Cl   17  --   1.66243426E+02  1.68609903E+01 -9.80160406E-01  7.19142743E+00
  17   17   17     Cl   17  --   1.60744930E+02  1.82907817E+01 -9.28454593E-01  7.20867507E+00
  18   18   18     Cl   17  --   1.79394283E+02  1.71152388E+01 -9.59297043E-01  7.19689310E+00
  19   19   19     Cl   17  --   1.69949331E+02  1.76259030E+01 -9.09381373E-01  7.22160479E+00
  20   20   20     Cl   17  --   1.85766866E+02  1.69788256E+01 -8.42851161E-01  7.22566663E+00
  21   21   21     Cl   17  --   1.70951769E+02  1.69874290E+01 -8.84464813E-01  7.22118259E+00
  22   22   22     Cl   17  --   1.78102665E+02  1.77674265E+01 -6.59961327E-01  7.26323098E+00
  23   23   23     Cl   17  --   1.64815614E+02  1.71615476E+01 -1.02078055E+00  7.20447653E+00
  24   24   24     Cl   17  --   1.60169088E+02  1.71131520E+01 -6.96830423E-01  7.16846315E+00
  25   25   25     Cl   17  --   1.72140522E+02  1.68820644E+01 -1.03436027E+00  7.03264618E+00
  26   26   26     Cl   17  --   1.77619098E+02  1.71165345E+01 -1.13848230E+00  7.02883229E+00
  27   27   27     Cu   29  --   1.46648876E+02  2.86172325E+01 -9.37138580E-02  1.08705247E+01
  28   28   28     Zn   30  --   1.33711460E+02  2.87581698E+01  5.02242525E-01  1.16787937E+01
  29   29   29     Zn   30  --   1.44351317E+02  2.84694290E+01  7.20962347E-01  1.16783439E+01
  30   30   30     Zn   30  --   1.37731513E+02  2.86156857E+01  5.92757930E-01  1.16907312E+01
  31   31   31     Se   34  --   1.89648395E+02  3.75298769E+01 -3.57130518E-01  6.15744983E+00
  32   32   32     Se   34  --   1.91826976E+02  3.28013877E+01 -3.98706132E-01  6.14339812E+00
  33   33   33     Se   34  --   2.08822738E+02  3.30113615E+01 -6.06862704E-01  6.17857210E+00
------------------------------------------------------------------------------------------------
  Sum                            5.62587337E+03  6.21322290E+02 -5.28658228E-11  2.38000001E+02
```

critic2 took 35.5 s, reading the grids included, with 16 threads (AMD EPYC).

| Element | Valence | Mean N | Hirshfeld charge (e) | Bader charge (e) |
| --- | --- | --- | --- | --- |
| Na | 7 | 6.819 | +0.181 | +0.885 |
| Zn | 12 | 11.683 | +0.317 | +1.048 |
| Si | 4 | 3.728 | +0.272 | +2.689 |
| Cu | 11 | 10.870 | +0.130 | +0.489 |
| Se | 6 | 6.160 | -0.160 | -0.972 |
| Cl | 7 | 7.129 | -0.129 | -0.734 |

The nominal charges are oxidation states that were assumed with the composition, and not calculated, so they need not be this structure's. Against them the mean Bader charges are Na +0.88 for +1 (88%), Zn +1.05 for +2 (52%), Si +2.69 for +4 (67%), Cu +0.49 for +1 (49%), Se -0.97 for -2 (49%) and Cl -0.73 for -1 (73%).

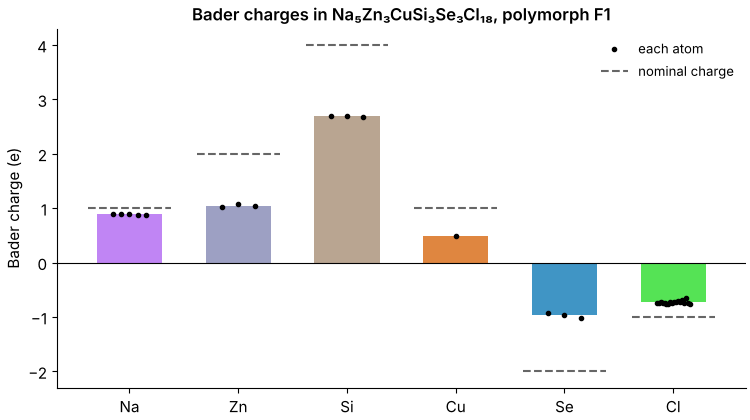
The Bader charge of each atom (dots) and each element's mean (bars), with the assumed nominal charges (dashed).

Neighbours are pairs with no third atom in the sphere that they span, and within 1.2 times either atom's nearest distance, with each distance scaled by the two covalent radii. A contact with under a fifth of the density of the densest one between the same elements is left out, as is one whose line dips twice. Along each pair's straight line the density of all electrons was interpolated, and its least value found. That lies close to the bond critical point of an unbent bond. It is low where closed shells touch, and higher where electrons are shared. Its place divides the distance into two radii.

| Pair | Distance (Å) | In the cell | Least density (e/Å³) | First radius (Å) | Second radius (Å) |
| --- | --- | --- | --- | --- | --- |
| Si2–Se3 | 2.195 | 1 | 0.739 | 0.81 | 1.38 |
| Si3–Se1 | 2.218 | 1 | 0.723 | 0.82 | 1.40 |
| Si1–Se2 | 2.226 | 1 | 0.710 | 0.80 | 1.42 |
| Si1–Cl3 | 2.026 | 1 | 0.760 | 0.75 | 1.28 |
| Si2–Cl17 | 2.034 | 1 | 0.749 | 0.75 | 1.28 |
| Si3–Cl5 | 2.038 | 1 | 0.744 | 0.75 | 1.28 |
| Si2–Cl1 | 2.044 | 1 | 0.731 | 0.76 | 1.29 |
| Si1–Cl4 | 2.050 | 1 | 0.727 | 0.76 | 1.29 |
| Si1–Cl2 | 2.060 | 1 | 0.711 | 0.74 | 1.32 |
| Si3–Cl6 | 2.061 | 1 | 0.702 | 0.76 | 1.30 |
| Si3–Cl7 | 2.074 | 1 | 0.692 | 0.75 | 1.33 |
| Si2–Cl18 | 2.075 | 1 | 0.688 | 0.75 | 1.33 |
| Cu–Cl16 | 2.253 | 1 | 0.494 | 1.04 | 1.22 |
| Zn2–Cl14 | 2.237 | 1 | 0.539 | 1.01 | 1.23 |
| Zn3–Cl12 | 2.256 | 1 | 0.515 | 1.02 | 1.24 |
| Zn1–Cl10 | 2.276 | 1 | 0.495 | 1.02 | 1.25 |
| Zn3–Cl11 | 2.286 | 1 | 0.481 | 1.03 | 1.26 |
| Zn1–Cl8 | 2.304 | 1 | 0.465 | 1.04 | 1.27 |
| Zn3–Cl13 | 2.305 | 1 | 0.462 | 1.04 | 1.27 |
| Zn2–Cl16 | 2.308 | 1 | 0.458 | 1.04 | 1.27 |
| Zn2–Cl15 | 2.320 | 1 | 0.444 | 1.04 | 1.28 |
| Zn1–Cl9 | 2.325 | 1 | 0.444 | 1.05 | 1.28 |
| Cu–Se1 | 2.367 | 1 | 0.478 | 1.07 | 1.30 |
| Cu–Se2 | 2.378 | 1 | 0.468 | 1.07 | 1.31 |
| Zn1–Se3 | 2.414 | 1 | 0.464 | 1.09 | 1.33 |
| Zn3–Se2 | 2.438 | 1 | 0.444 | 1.10 | 1.34 |
| Zn2–Se1 | 2.459 | 1 | 0.420 | 1.08 | 1.38 |
| Na1–Cl14 | 2.649 | 1 | 0.122 | 1.09 | 1.56 |
| Na4–Cl13 | 2.665 | 1 | 0.115 | 1.09 | 1.57 |
| Na4–Cl9 | 2.684 | 1 | 0.108 | 1.10 | 1.58 |
| Na3–Cl13 | 2.686 | 1 | 0.110 | 1.10 | 1.58 |
| Na1–Cl8 | 2.689 | 1 | 0.107 | 1.10 | 1.59 |
| Na3–Cl11 | 2.705 | 1 | 0.105 | 1.11 | 1.60 |
| Na5–Cl9 | 2.709 | 1 | 0.102 | 1.11 | 1.60 |
| Na2–Cl9 | 2.735 | 1 | 0.095 | 1.12 | 1.61 |
| Na5–Cl15 | 2.740 | 1 | 0.095 | 1.12 | 1.62 |
| Na4–Cl11 | 2.752 | 1 | 0.093 | 1.13 | 1.62 |
| Na2–Cl12 | 2.761 | 1 | 0.090 | 1.13 | 1.63 |
| Na4–Cl15 | 2.776 | 1 | 0.085 | 1.14 | 1.64 |
| Na1–Cl16 | 2.800 | 1 | 0.080 | 1.15 | 1.65 |
| Na5–Cl6 | 2.809 | 1 | 0.070 | 1.15 | 1.66 |
| Na5–Cl18 | 2.813 | 1 | 0.078 | 1.15 | 1.66 |
| Na3–Cl8 | 2.819 | 1 | 0.079 | 1.16 | 1.66 |
| Na4–Cl10 | 2.852 | 1 | 0.071 | 1.17 | 1.68 |
| Na3–Cl12 | 2.857 | 1 | 0.072 | 1.17 | 1.69 |
| Na2–Cl10 | 2.858 | 1 | 0.073 | 1.14 | 1.71 |
| Na4–Cl8 | 2.880 | 1 | 0.067 | 1.18 | 1.70 |
| Na1–Cl15 | 2.885 | 1 | 0.068 | 1.15 | 1.73 |
| Na1–Cl1 | 2.956 | 1 | 0.055 | 1.21 | 1.74 |
| Na2–Cl7 | 2.959 | 1 | 0.052 | 1.21 | 1.75 |
| Na2–Cl2 | 3.007 | 1 | 0.048 | 1.20 | 1.80 |
| Na3–Cl10 | 3.135 | 1 | 0.040 | 1.25 | 1.88 |
| Na5–Cl17 | 3.213 | 1 | 0.033 | 1.29 | 1.93 |
| Na5–Se3 | 3.022 | 1 | 0.076 | 1.18 | 1.84 |
| Na3–Se2 | 3.311 | 1 | 0.035 | 1.29 | 2.02 |
| Na4–Zn3 | 3.414 | 1 | 0.050 | 1.30 | 2.12 |
| Na1–Zn2 | 3.425 | 1 | 0.049 | 1.30 | 2.12 |
| Na3–Zn3 | 3.433 | 1 | 0.045 | 1.30 | 2.13 |
| Na5–Zn1 | 3.483 | 1 | 0.045 | 1.32 | 2.16 |

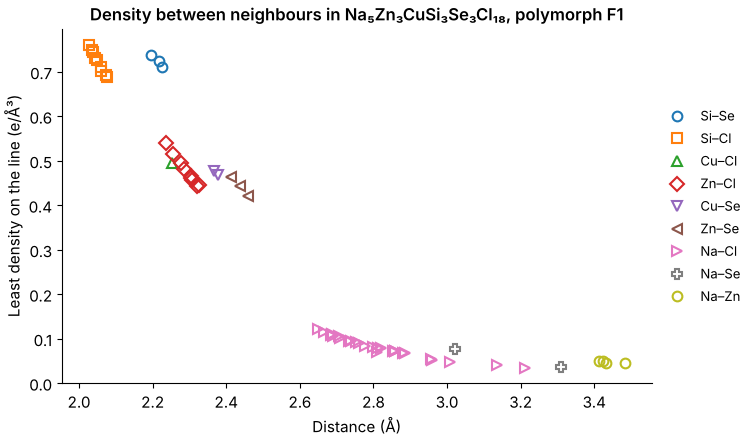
The least electron density on the straight line between each pair of neighbours, against their distance.

This is the density in e/Å³ along the densest contact of each pair of elements, against the share of the way from the first atom to the second.

| Share | Si–Se, 2.20 Å | Si–Cl, 2.03 Å | Cu–Cl, 2.25 Å | Zn–Cl, 2.24 Å | Cu–Se, 2.37 Å | Zn–Se, 2.41 Å | Na–Cl, 2.65 Å | Na–Se, 3.02 Å | Na–Zn, 3.41 Å |
| --- | --- | --- | --- | --- | --- | --- | --- | --- | --- |
| 0.15 | 13.8 | 18.4 | 29.9 | 32.3 | 26.4 | 26.2 | 7.84 | 5.07 | 3.19 |
| 0.20 | 3.91 | 5.73 | 12.3 | 12.5 | 10.1 | 9.1 | 2.78 | 1.54 | 0.837 |
| 0.25 | 1.38 | 1.95 | 4.73 | 4.62 | 3.74 | 3.19 | 0.986 | 0.484 | 0.239 |
| 0.30 | 0.83 | 0.966 | 1.95 | 1.88 | 1.55 | 1.31 | 0.374 | 0.173 | 0.0871 |
| 0.35 | 0.741 | 0.767 | 0.947 | 0.927 | 0.795 | 0.696 | 0.173 | 0.0872 | 0.053 |
| 0.40 | 0.746 | 0.782 | 0.59 | 0.61 | 0.54 | 0.503 | 0.123 | 0.0769 | 0.0511 |
| 0.45 | 0.772 | 0.863 | 0.495 | 0.539 | 0.478 | 0.464 | 0.14 | 0.0982 | 0.0586 |
| 0.50 | 0.818 | 0.988 | 0.536 | 0.587 | 0.515 | 0.501 | 0.2 | 0.142 | 0.0705 |
| 0.55 | 0.892 | 1.16 | 0.674 | 0.726 | 0.616 | 0.593 | 0.308 | 0.214 | 0.0872 |
| 0.60 | 1 | 1.39 | 0.902 | 0.949 | 0.776 | 0.738 | 0.485 | 0.327 | 0.112 |
| 0.65 | 1.2 | 1.66 | 1.22 | 1.25 | 1.01 | 0.949 | 0.763 | 0.499 | 0.157 |
| 0.70 | 1.7 | 1.93 | 1.61 | 1.62 | 1.42 | 1.31 | 1.16 | 0.755 | 0.262 |
| 0.75 | 3.5 | 2.27 | 1.99 | 1.98 | 2.57 | 2.33 | 1.66 | 1.17 | 0.563 |
| 0.80 | 10.7 | 3.89 | 2.76 | 2.79 | 7.35 | 6.63 | 2.14 | 2.34 | 1.7 |
| 0.85 | 36.9 | 14.4 | 8.62 | 8.92 | 27.8 | 25.6 | 4.16 | 9.12 | 7.01 |

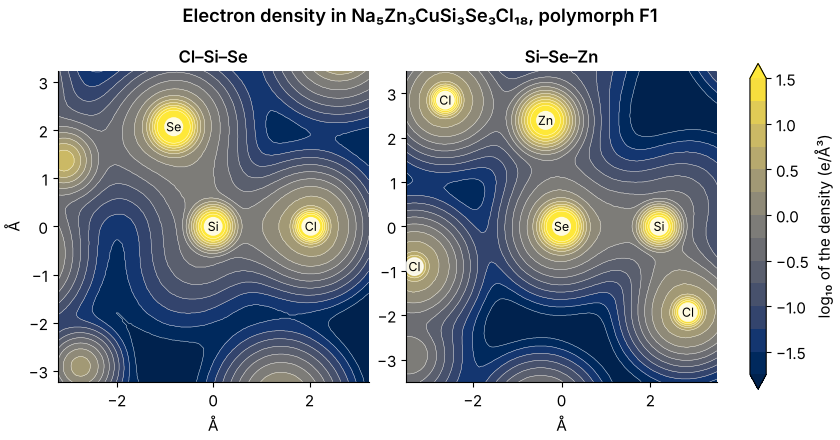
The density of all electrons in planes through Cl–Si–Se and Si–Se–Zn, with contours a quarter of a decade apart. Atoms within 0.35 Å of a plane are labelled.

The electron localisation function, ELF, is near 1 where electrons pair, 0.5 in a uniform gas, and near 0 between closed shells. It was found from the smooth valence orbitals on a grid of 42×60×80 points, so it is only qualitative near a nucleus, and means nothing inside the cores. These are its values along the same lines.

| Share | Si–Se | Si–Cl | Cu–Cl | Zn–Cl | Cu–Se | Zn–Se | Na–Cl | Na–Se | Na–Zn |
| --- | --- | --- | --- | --- | --- | --- | --- | --- | --- |
| 0.25 | 0.80 | 0.59 | 0.10 | 0.07 | 0.13 | 0.10 | 0.33 | 0.28 | 0.14 |
| 0.30 | 0.88 | 0.75 | 0.15 | 0.14 | 0.17 | 0.18 | 0.17 | 0.08 | 0.02 |
| 0.35 | 0.90 | 0.83 | 0.15 | 0.18 | 0.16 | 0.20 | 0.04 | 0.02 | 0.01 |
| 0.40 | 0.91 | 0.86 | 0.12 | 0.19 | 0.16 | 0.24 | 0.03 | 0.04 | 0.03 |
| 0.45 | 0.90 | 0.87 | 0.18 | 0.27 | 0.31 | 0.39 | 0.14 | 0.33 | 0.04 |
| 0.50 | 0.88 | 0.87 | 0.41 | 0.49 | 0.56 | 0.64 | 0.52 | 0.68 | 0.06 |
| 0.55 | 0.86 | 0.86 | 0.67 | 0.72 | 0.77 | 0.81 | 0.78 | 0.83 | 0.07 |
| 0.60 | 0.83 | 0.85 | 0.81 | 0.82 | 0.86 | 0.86 | 0.85 | 0.87 | 0.10 |
| 0.65 | 0.79 | 0.83 | 0.86 | 0.84 | 0.89 | 0.87 | 0.88 | 0.89 | 0.10 |
| 0.70 | 0.72 | 0.78 | 0.86 | 0.83 | 0.88 | 0.85 | 0.89 | 0.90 | 0.12 |
| 0.75 | 0.64 | 0.67 | 0.82 | 0.78 | 0.84 | 0.80 | 0.87 | 0.89 | 0.16 |

| Pair | Mean ELF where the density is least |
| --- | --- |
| Si–Se | 0.91 |
| Si–Cl | 0.84 |
| Cu–Cl | 0.21 |
| Zn–Cl | 0.24 |
| Cu–Se | 0.30 |
| Zn–Se | 0.36 |
| Na–Cl | 0.02 |
| Na–Se | 0.02 |
| Na–Zn | 0.02 |

Only the outer shell of Si counts in this ELF, which raises it beside that element even where a bond is ionic. A high value there doesn't show covalent bonding.

Its maxima above 0.6 that lie over 0.45 Å from every nucleus mark bonding pairs, lone pairs, or the closed outer shell of an anion or a cation. One this close to a heavy atom can lie inside its core. In a void with almost no density the function is unreliable. Those over 0.5 Å beyond the nearest atom's covalent radius aren't listed. This is the highest beside each site.

| Nearest site | ELF | Fractional position | Distance (Å) | Next nearest | Its distance (Å) |
| --- | --- | --- | --- | --- | --- |
| Se1 | 0.94 | 0.000 0.950 0.912 | 0.85 | Si3 | 2.62 |
| Se2 | 0.94 | 0.643 0.933 0.800 | 0.91 | Na3 | 2.67 |
| Se3 | 0.93 | 0.548 0.250 0.212 | 0.89 | Si2 | 2.71 |
| Si3 | 0.92 | 0.095 0.133 0.962 | 0.88 | Se1 | 1.34 |
| Si1 | 0.92 | 0.500 0.767 0.825 | 0.91 | Se2 | 1.33 |
| Cl18 | 0.91 | 0.500 0.550 0.450 | 0.75 | Si2 | 2.47 |
| Cl1 | 0.91 | 0.476 0.567 0.138 | 0.77 | Si2 | 2.40 |
| Cl17 | 0.91 | 0.952 0.617 0.438 | 0.79 | Si2 | 2.38 |
| Cl7 | 0.91 | 0.833 0.200 0.812 | 0.80 | Si3 | 2.40 |
| Cl2 | 0.91 | 0.452 0.567 0.662 | 0.78 | Si1 | 2.50 |
| Cl6 | 0.91 | 0.024 0.417 0.062 | 0.80 | Si3 | 2.41 |
| Cl3 | 0.91 | 0.714 0.567 0.962 | 0.76 | Si1 | 2.41 |
| Cl4 | 0.91 | 0.167 0.683 0.900 | 0.78 | Si1 | 2.44 |
| Cl5 | 0.91 | 0.429 0.233 0.900 | 0.79 | Si3 | 2.42 |
| Si2 | 0.91 | 0.667 0.433 0.288 | 0.86 | Se3 | 1.33 |
| Cl16 | 0.90 | 0.619 0.933 0.162 | 0.77 | Na1 | 2.06 |
| Cl14 | 0.90 | 0.095 0.700 0.100 | 0.82 | Zn2 | 2.57 |
| Cl13 | 0.90 | 0.310 0.767 0.500 | 0.80 | Cl18 | 2.73 |
| Cl12 | 0.90 | 0.881 0.733 0.712 | 0.76 | Zn3 | 2.61 |
| Cl11 | 0.90 | 0.167 0.150 0.725 | 0.77 | Zn3 | 2.74 |
| Cl8 | 0.90 | 0.881 0.967 0.400 | 0.78 | Na4 | 2.38 |
| Cl9 | 0.90 | 0.119 0.383 0.450 | 0.81 | Na5 | 2.00 |
| Cl10 | 0.90 | 0.500 0.267 0.550 | 0.76 | Na4 | 2.37 |
| Cl15 | 0.90 | 0.214 0.167 0.262 | 0.79 | Na5 | 2.13 |

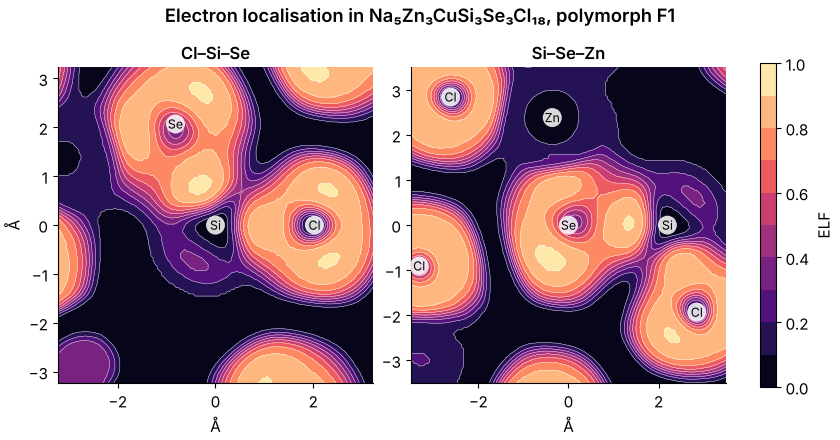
The electron localisation function of the valence electrons in planes through Cl–Si–Se and Si–Se–Zn. Atoms within 0.35 Å of a plane are labelled, and values inside their cores mean nothing. Any specks or ragged edges where the density is low are numerical noise.

VASP averages an electron's electrostatic energy in the smooth density over a small sphere round each nucleus. Between atoms of one element, a lower energy tends to bind the core electrons more tightly. It isn't a core level, which also feels exchange and correlation, and the true shape of the atom's own shells inside its sphere. So calculated core levels can split by more or less. These are VASP's values in eV, with the atoms in order of atomic number.

```
 average (electrostatic) potential at core
       1 -51.8268       2 -52.2378       3 -51.6805       4 -51.4180       5 -52.1622
       6 -92.2403       7 -92.1344       8 -92.4179       9-152.6009      10-152.7666
      11-152.5397      12-152.6261      13-152.6761      14-152.8361      15-152.8025
      16-151.6160      17-151.5896      18-151.6290      19-151.3142      20-151.4501
      21-151.3527      22-151.0433      23-151.6437      24-151.9928      25-152.5321
      26-152.8347      27 -61.3217      28 -71.8448      29 -71.7766      30 -71.6784
      31 -60.4283      32 -60.4945      33 -60.1501
```

| Site | Energy at the core (eV) | Below the element's mean (eV) | Madelung potential of the Bader charges (V) | Of the nominal charges (V) |
| --- | --- | --- | --- | --- |
| Na1 | -51.827 | -0.04 | -7.62 | -8.94 |
| Na2 | -52.238 | +0.37 | -7.86 | -8.97 |
| Na3 | -51.681 | -0.18 | -7.53 | -9.27 |
| Na4 | -51.418 | -0.45 | -7.89 | -9.17 |
| Na5 | -52.162 | +0.30 | -6.29 | -7.43 |
| Zn1 | -71.845 | +0.08 | -8.63 | -15.92 |
| Zn2 | -71.777 | +0.01 | -10.05 | -18.03 |
| Zn3 | -71.678 | -0.09 | -9.21 | -16.89 |
| Si1 | -92.240 | -0.02 | -20.98 | -31.25 |
| Si2 | -92.134 | -0.13 | -20.46 | -30.38 |
| Si3 | -92.418 | +0.15 | -20.73 | -31.50 |
| Cu | -61.322 | 0.00 | -4.52 | -10.39 |
| Se1 | -60.428 | +0.07 | +11.28 | +20.50 |
| Se2 | -60.495 | +0.14 | +11.71 | +20.73 |
| Se3 | -60.150 | -0.21 | +12.27 | +21.35 |
| Cl1 | -152.601 | +0.50 | +9.06 | +12.96 |
| Cl2 | -152.767 | +0.66 | +8.90 | +12.65 |
| Cl3 | -152.540 | +0.44 | +7.90 | +11.37 |
| Cl4 | -152.626 | +0.52 | +8.90 | +12.72 |
| Cl5 | -152.676 | +0.57 | +9.01 | +12.86 |
| Cl6 | -152.836 | +0.73 | +9.69 | +13.34 |
| Cl7 | -152.803 | +0.70 | +8.69 | +11.77 |
| Cl8 | -151.616 | -0.49 | +6.66 | +9.74 |
| Cl9 | -151.590 | -0.51 | +6.68 | +9.67 |
| Cl10 | -151.629 | -0.47 | +5.92 | +8.80 |
| Cl11 | -151.314 | -0.79 | +6.44 | +9.03 |
| Cl12 | -151.450 | -0.65 | +6.36 | +9.43 |
| Cl13 | -151.353 | -0.75 | +5.67 | +8.31 |
| Cl14 | -151.043 | -1.06 | +4.38 | +7.16 |
| Cl15 | -151.644 | -0.46 | +7.35 | +10.04 |
| Cl16 | -151.993 | -0.11 | +5.78 | +9.09 |
| Cl17 | -152.532 | +0.43 | +8.94 | +13.14 |
| Cl18 | -152.835 | +0.73 | +9.49 | +13.41 |

The Madelung potentials are Ewald sums over point charges at the other nuclei. A higher one binds electrons more tightly, but it leaves out the atom's own charge and the shapes of its neighbours, so it need not follow small shifts. Their energy, E = ½ Σ qV, is -5.55 eV per atom with the Bader charges and -12.86 with the nominal ones.

## Elastic constants of Na5Zn3CuSi3Se3Cl18, polymorph F1

The elastic tensor says how hard the crystal is to deform in each way, and so whether it is mechanically stable, how stiff a polycrystal or a film of it would be, and how fast sound travels in it. It is found here by straining the cell a little, relaxing the atoms and reading the stress.

The values are for this polymorph's structure F1-1.

### The set-up

The calculations are in VASP, with the projector augmented-wave method, plane waves up to 600 eV and r²SCAN+rVV10. The cell has 33 atoms, and its k-mesh is 3×2×2, centred on Γ. There is no spin polarisation or spin–orbit coupling. Every distorted cell keeps that mesh and the same Fourier grids, of which the finer is 180×240×360, so that the errors of the grids cancel between cells. VASP calculates one fixed geometry at a time, which is called a point, and a quasi-Newton optimiser outside it moves the atoms between points, with a first guess at the curvatures that it corrects as it goes. The first point of a run starts from rough orbitals in PBE.

These settings move the minimum a little, so the cell was relaxed again, from where an earlier relaxation had ended, and then the atoms alone. The points' volumes were 833.67, 850.45, 832.63, 832.63, 832.63, 832.63, 832.63, 832.63, 832.63, 832.63, 832.63, 832.63 and 832.63 Å³. The second is a deliberate change, which tests the stress against the energy. A soft crystal's stress depends strongly on where its atoms sit, so the limit on forces is 3 meV/Å, or 6 after eight points. VASP's input for the last of these points was:

```
ENCUT = 600
PREC = Normal
LASPH = True
GGA_COMPAT = False
LMAXMIX = 6
LREAL = False
ISIF = 2
ALGO = Normal
EDIFF = 1.65e-06
NELM = 100
NELMIN = 14
NBANDS = 149
ISMEAR = 0
SIGMA = 0.03
NGXF = 180
NGYF = 240
NGZF = 360
NGX = 48
NGY = 60
NGZ = 90
AMIX = 0.4
AMIX_MAG = 0.6
BMIX_MAG = 0.3
AMIN = 0.1
METAGGA = R2SCAN
LUSE_VDW = True
IVDW_NL = 2
BPARAM = 11.95
CPARAM = 0.0093
```

At the first point the electrons settled in these cycles, whose columns are the step, the energy in eV, its change, the change of the band energy, the number of evaluations, and the residuals of the orbitals and of the density:

```
DAV:   1    -0.271997601621E+03   -0.27200E+03   -0.65286E+00  3544   0.138E+01    0.478E+00
DAV:   2    -0.271907195936E+03    0.90406E-01   -0.11537E+00  4096   0.153E+01    0.332E+00
DAV:   3    -0.271900899191E+03    0.62967E-02   -0.18085E-01  4384   0.342E+00    0.196E+00
DAV:   4    -0.271898728299E+03    0.21709E-02   -0.48007E-02  4296   0.226E+00    0.251E-01
DAV:   5    -0.271898225590E+03    0.50271E-03   -0.14166E-02  4312   0.107E+00    0.174E-01
DAV:   6    -0.271897928160E+03    0.29743E-03   -0.11153E-03  4608   0.249E-01    0.133E-01
DAV:   7    -0.271897547286E+03    0.38087E-03   -0.46337E-04  4120   0.113E-01    0.385E-02
DAV:   8    -0.271897428342E+03    0.11894E-03   -0.92460E-05  4200   0.682E-02    0.257E-02
DAV:   9    -0.271897393494E+03    0.34848E-04   -0.46832E-05  3984   0.476E-02    0.134E-02
DAV:  10    -0.271897372926E+03    0.20569E-04   -0.61207E-05  3944   0.454E-02    0.997E-03
DAV:  11    -0.271897368088E+03    0.48380E-05   -0.22100E-05  3568   0.196E-02    0.103E-02
DAV:  12    -0.271897367262E+03    0.82560E-06   -0.13225E-06  1808   0.656E-03
```

For each point the next listing has VASP's last cycle, its energy in eV and its stress, and then the largest force. The stress is in kbar, in the order xx, yy, zz, xy, yz, zx, and is positive in compression. Below, stresses are multiplied by −0.1, to be in GPa and positive in tension, and are put in the order xx, yy, zz, yz, xz, xy.

```
point 1
DAV:  12    -0.271897367262E+03    0.82560E-06   -0.13225E-06  1808   0.656E-03
   1 F= -.27189737E+03 E0= -.27189737E+03  d E =-.124971E-13
  in kB      -0.50317    -0.35978    -0.45718    -0.07243    -0.11809     0.00449
  largest force 24.2 meV/Å
point 2
DAV:  12    -0.271882820086E+03    0.75027E-06   -0.16940E-06  1600   0.157E-02
   1 F= -.27188282E+03 E0= -.27188282E+03  d E =-.241566E-19
  in kB      -3.19545    -3.02309    -3.09308    -0.04120    -0.12522    -0.07122
  largest force 24.7 meV/Å
point 3
DAV:  12    -0.271898543226E+03    0.84853E-06   -0.15361E-06  1600   0.163E-02
   1 F= -.27189854E+03 E0= -.27189854E+03  d E =-.146742E-28
  in kB      -0.41983    -0.32978    -0.34504     0.04071    -0.01513    -0.01326
  largest force 12.6 meV/Å
point 4
DAV:   5    -0.271898543868E+03    0.13395E-06   -0.51109E-07  1432   0.468E-03
   1 F= -.27189854E+03 E0= -.27189854E+03  d E =-.282189E-28
  in kB      -0.39919    -0.30784    -0.32359     0.04055    -0.01556    -0.01322
  largest force 12.6 meV/Å
point 5
DAV:   8    -0.271898732137E+03   -0.74950E-06   -0.38575E-06  2232   0.135E-02
   1 F= -.27189873E+03 E0= -.27189873E+03  d E =-.644843E-11
  in kB      -0.22364    -0.20192    -0.19443     0.04631    -0.10124    -0.02979
  largest force 11.1 meV/Å
point 6
DAV:   8    -0.271898587550E+03   -0.68959E-06   -0.25610E-06  2072   0.104E-02
   1 F= -.27189859E+03 E0= -.27189859E+03  d E =-.183533E-11
  in kB      -0.37119    -0.22756    -0.28276     0.03202    -0.19318    -0.07937
  largest force 8.1 meV/Å
point 7
DAV:   8    -0.271898840100E+03   -0.37576E-06   -0.20312E-06  1832   0.929E-03
   1 F= -.27189884E+03 E0= -.27189884E+03  d E =-.578359E-11
  in kB      -0.35533    -0.25843    -0.31124     0.03295    -0.12389    -0.04655
  largest force 5.9 meV/Å
point 8
DAV:  14    -0.271898819388E+03   -0.14523E-06   -0.28916E-07  1408   0.511E-03
   1 F= -.27189882E+03 E0= -.27189882E+03  d E =-.109446E-28
  in kB      -0.39736    -0.25423    -0.35278     0.02555    -0.08428    -0.03914
  largest force 10.3 meV/Å
point 9
DAV:  14    -0.271898878259E+03   -0.12118E-06   -0.21360E-07  1408   0.555E-03
   1 F= -.27189888E+03 E0= -.27189888E+03  d E =-.115172E-28
  in kB      -0.43207    -0.31089    -0.37553     0.03333    -0.09457    -0.04611
  largest force 5.0 meV/Å
point 10
DAV:  14    -0.271898878265E+03   -0.26111E-06   -0.25770E-07  1384   0.460E-03
   1 F= -.27189888E+03 E0= -.27189888E+03  d E =-.102259E-10
  in kB      -0.38756    -0.31058    -0.35553     0.02930    -0.09050    -0.04007
  largest force 4.2 meV/Å
point 11
DAV:  14    -0.271898889425E+03   -0.32636E-07   -0.10139E-07  1408   0.342E-03
   1 F= -.27189889E+03 E0= -.27189889E+03  d E =-.115937E-28
  in kB      -0.40657    -0.30289    -0.36477     0.02147    -0.09309    -0.04840
  largest force 2.2 meV/Å
point 12
DAV:  14    -0.271898885767E+03    0.73123E-08   -0.78024E-08  1408   0.265E-03
   1 F= -.27189889E+03 E0= -.27189889E+03  d E =-.120275E-28
  in kB      -0.40405    -0.29194    -0.35170     0.03425    -0.08716    -0.03648
  largest force 1.5 meV/Å
point 13
DAV:  14    -0.271898885761E+03   -0.96952E-08   -0.22417E-09  1336   0.603E-04
   1 F= -.27189889E+03 E0= -.27189889E+03  d E =-.119911E-28
  in kB      -0.41282    -0.30079    -0.36059     0.03414    -0.08709    -0.03653
  largest force 1.6 meV/Å
```

The last point's cell, and its atoms' positions in Å and forces in eV/Å, follow. The atoms are in the order 5 Na, 3 Si, 18 Cl, 1 Cu, 3 Zn and 3 Se.

```
  volume of cell :      832.63
      direct lattice vectors                 reciprocal lattice vectors
     6.801953758 -0.000489711 -0.000740570     0.147021776  0.019983541  0.034479566
    -1.284630864  9.461962668 -0.006230082     0.000009057  0.105696302  0.013294382
    -2.813186820 -1.627159594 12.938565651     0.000008420  0.000052038  0.077296695

 POSITION                                       TOTAL-FORCE (eV/Angst)
 -----------------------------------------------------------------------------------
      1.16154      7.82318      3.45752         0.000032      0.000817     -0.000848
      4.15458      3.01210      8.70798        -0.000310     -0.000712     -0.000430
      2.01344      8.01052      7.95315         0.000440     -0.000503      0.000215
     -0.06161      0.06677      6.32366        -0.000988     -0.000758      0.000971
     -0.48782      2.97198      3.87656        -0.001190      0.000251     -0.000349
      0.04484      5.03319     10.90406         0.000098      0.000036      0.000001
      3.00595      4.45758      3.89864         0.000033      0.000113      0.000003
     -2.21715      0.57541     12.40483        -0.000006     -0.000175     -0.000066
      2.59631      5.54181      2.21514        -0.000371      0.000271      0.000367
      0.16222      3.94044      9.16200        -0.000400      0.000210     -0.000247
      1.57797      4.43496     12.08540         0.000142     -0.000307     -0.000371
     -1.71380      4.48852     11.80519         0.000004      0.000025      0.000175
     -0.34090      1.28968     12.05336         0.000526      0.000125      0.000485
     -0.15375      3.21848      1.09476        -0.000321      0.000448     -0.000148
      3.29614      1.23190     10.91813         0.000398     -0.000188     -0.000533
      2.88106      8.64760      5.35456        -0.000004     -0.000036     -0.000124
     -1.26698      2.45851      6.41441         0.000110      0.000153     -0.000180
      2.22573      1.45503      7.28892         0.000257      0.000092     -0.000063
     -1.24256     -0.22076      8.78819         0.000397      0.000348      0.000167
      3.52184      5.69720      8.62399        -0.000093      0.000397      0.000049
     -0.27994      7.14928      6.86206         0.000282     -0.000044      0.000064
     -0.76273      6.71391      2.01628        -0.000286     -0.000283      0.000099
      0.39546      0.38813      3.60077         0.000238     -0.000125      0.000090
      2.86923      8.97962      1.55688        -0.000250     -0.000330      0.000126
      4.50628      5.39808      4.90048         0.000122      0.000074      0.000254
      1.34274      4.71382      5.11354         0.000277     -0.000280      0.000318
     -1.11078      7.56228     12.57247        -0.000016      0.000199      0.000122
      3.65456      1.42677      5.51915         0.000012      0.000058      0.000018
      5.16006      8.74625      1.69768         0.000609      0.000048      0.000258
     -1.57236      7.16549      8.77147        -0.000141     -0.000090      0.000039
     -3.46163      7.82121     12.49879         0.000661     -0.000038      0.000035
      0.09227      7.23046     10.54820        -0.000035      0.000019     -0.000235
      3.38952      2.37595      3.31679        -0.000228      0.000183     -0.000263
 -----------------------------------------------------------------------------------
    total drift:                                0.009691      0.010831      0.012620
```

This is the unstrained structure of polymorph F1. Reduced by its symmetry, with the conventional cell in Å and degrees and one atom of each site, it is:

```
P1; a 6.802, b 9.549, c 13.340, α 95.3, β 102.2, γ 97.7
Na 0.446 0.873 0.268
Na 0.971 0.434 0.673
Na 0.730 0.952 0.615
Na 0.210 0.091 0.489
Na 0.121 0.366 0.300
Zn 0.756 0.224 0.427
Zn 0.992 0.947 0.132
Zn 0.214 0.874 0.678
Si 0.483 0.677 0.843
Si 0.665 0.523 0.302
Si 0.113 0.226 0.959
Cu 0.421 0.966 0.972
Se 0.078 0.993 0.966
Se 0.522 0.904 0.816
Se 0.660 0.295 0.257
Cl 0.569 0.615 0.172
Cl 0.418 0.538 0.708
Cl 0.737 0.629 0.934
Cl 0.245 0.631 0.913
Cl 0.391 0.297 0.932
Cl 0.079 0.355 0.085
Cl 0.886 0.275 0.844
Cl 0.781 0.985 0.414
Cl 0.084 0.345 0.496
Cl 0.608 0.251 0.564
Cl 0.116 0.093 0.679
Cl 0.929 0.717 0.667
Cl 0.338 0.847 0.531
Cl 0.092 0.736 0.156
Cl 0.190 0.089 0.278
Cl 0.655 0.970 0.121
Cl 0.939 0.636 0.379
Cl 0.468 0.566 0.396
Na has 5 or 6 Se/Cl at 2.65–3.32 Å; Zn has 4 Se/Cl at 2.24–2.46 Å; Cu has 3 Se/Cl at 2.26–2.38 Å; Si has 4 Se/Cl at 2.03–2.23 Å.
```

Tensors and directions refer to the frame that has x along a and y in the plane of a and b. In it the conventional cell's vectors, in Å, are:

```
a = 6.8020 -0.0005 -0.0007
b = -1.2846 9.4620 -0.0062
c = -2.8132 -1.6272 12.9386
```

### The strained cells

Hooke's law in Voigt's notation is σ = C ε, where the indices 1 to 6 stand for xx, yy, zz, yz, xz and xy, and a shear is the engineering strain, twice the tensor's entry. The symmetry of this cell leaves 21 independent constants. Each strain gives six stresses, and 6 strains fix them all. Each is taken with both signs, and half the difference of the two stresses is used, which cancels the stress at rest and the term of second order. In each run the first point has the atoms carried along by the strain, and the later ones relax them at a fixed cell. The last geometry is calculated again, from its own orbitals, since the stress settles later than the energy. The forces' change between such repeats is their noise, and can take them a little over the limit.

Strain 1 is ε₁ = 1%.

```
point 1
DAV:  12    -0.271876223078E+03    0.11918E-05   -0.10552E-06  1792   0.560E-03
   1 F= -.27187622E+03 E0= -.27187622E+03  d E =-.655711E-19
  in kB      -8.77102    -2.40154    -3.39177    -0.65191    -0.15923    -0.14922
  largest force 306.0 meV/Å
point 2
DAV:  13    -0.271892340057E+03   -0.59086E-06   -0.76878E-07  1600   0.112E-02
   1 F= -.27189234E+03 E0= -.27189234E+03  d E =-.267221E-13
  in kB      -2.58826    -1.24629    -1.19102    -0.11108    -0.14383    -0.23592
  largest force 21.4 meV/Å
point 3
DAV:   8    -0.271892504610E+03   -0.31833E-06   -0.53573E-06  2376   0.142E-02
   1 F= -.27189250E+03 E0= -.27189250E+03  d E =-.152414E-11
  in kB      -2.48769    -0.96905    -1.04134    -0.14702    -0.08986    -0.21002
  largest force 12.7 meV/Å
point 4
DAV:   8    -0.271892601027E+03    0.97021E-07   -0.12197E-06  1640   0.876E-03
   1 F= -.27189260E+03 E0= -.27189260E+03  d E =-.604584E-28
  in kB      -2.78485    -1.15612    -1.21106    -0.19048    -0.03908    -0.17247
  largest force 8.3 meV/Å
point 5
DAV:  14    -0.271892649659E+03   -0.96796E-07   -0.50351E-07  1408   0.465E-03
   1 F= -.27189265E+03 E0= -.27189265E+03  d E =-.862608E-26
  in kB      -2.85832    -1.24484    -1.24392    -0.14558    -0.07926    -0.16882
  largest force 7.4 meV/Å
point 6
DAV:  14    -0.271892694945E+03   -0.53235E-07   -0.16766E-07  1408   0.362E-03
   1 F= -.27189269E+03 E0= -.27189269E+03  d E =-.340214E-24
  in kB      -2.75863    -1.17591    -1.20522    -0.15175    -0.08239    -0.18811
  largest force 3.7 meV/Å
point 7
DAV:  14    -0.271892719843E+03   -0.98407E-08   -0.22165E-07  1408   0.680E-03
   1 F= -.27189272E+03 E0= -.27189272E+03  d E =-.561454E-24
  in kB      -2.74160    -1.16174    -1.19399    -0.14733    -0.08945    -0.20171
  largest force 4.9 meV/Å
point 8
DAV:  14    -0.271892714864E+03    0.65411E-08   -0.11547E-07  1408   0.324E-03
   1 F= -.27189271E+03 E0= -.27189271E+03  d E =-.139395E-23
  in kB      -2.75009    -1.18138    -1.21294    -0.13830    -0.08962    -0.18907
  largest force 2.4 meV/Å
point 9
DAV:  14    -0.271892718303E+03   -0.64516E-07   -0.82856E-08  1384   0.257E-03
   1 F= -.27189272E+03 E0= -.27189272E+03  d E =-.174234E-23
  in kB      -2.78194    -1.18107    -1.22017    -0.14347    -0.10472    -0.20054
  largest force 2.3 meV/Å
point 10
DAV:  14    -0.271892718325E+03   -0.55588E-08   -0.21590E-09  1312   0.419E-04
   1 F= -.27189272E+03 E0= -.27189272E+03  d E =-.193550E-23
  in kB      -2.78311    -1.18281    -1.22141    -0.14333    -0.10478    -0.20066
  largest force 2.3 meV/Å
```

The last point's cell, positions and forces are:

```
  volume of cell :      840.95
      direct lattice vectors                 reciprocal lattice vectors
     6.869973300 -0.000489700 -0.000740600     0.145566115  0.019983542  0.034479566
    -1.297477200  9.461962700 -0.006230100     0.000008967  0.105696301  0.013294382
    -2.841318700 -1.627159600 12.938565700     0.000008336  0.000052038  0.077296695

 POSITION                                       TOTAL-FORCE (eV/Angst)
 -----------------------------------------------------------------------------------
      1.17924      7.86230      3.41941        -0.000650      0.000982     -0.000633
      4.18730      3.00308      8.70113         0.000796      0.000088     -0.000562
      2.03234      7.98977      7.93970        -0.001249      0.000256      0.000153
     -0.07164      0.06245      6.31900        -0.000400     -0.000068      0.002067
     -0.51849      2.98029      3.87718        -0.001276     -0.001415     -0.001354
      0.03757      5.03530     10.91225         0.000157     -0.000169      0.000385
      3.02487      4.45580      3.90830         0.000103      0.000124      0.000558
     -2.21565      0.57399     12.40531         0.000353     -0.000108     -0.000587
      2.61926      5.55528      2.23229         0.000152     -0.000390     -0.000387
      0.14069      3.93802      9.17188         0.000863      0.000133      0.000049
      1.58456      4.44278     12.08056        -0.000147      0.000434      0.000099
     -1.71260      4.49252     11.83207         0.000752     -0.000274     -0.000526
     -0.34137      1.28229     12.03018        -0.000776     -0.000103      0.000144
     -0.09873      3.22648      1.10062        -0.000794     -0.000040      0.000187
      3.35205      1.22891     10.92979         0.000014     -0.000288      0.000089
      2.90162      8.64532      5.34023        -0.000008     -0.000122      0.000487
     -1.29323      2.44834      6.41416         0.000142      0.000172      0.000188
      2.25039      1.45219      7.27492         0.000266     -0.000049      0.000248
     -1.27157     -0.23618      8.77522         0.000100     -0.000355      0.000317
      3.57023      5.69039      8.63725         0.000437      0.000068     -0.000269
     -0.28889      7.14725      6.86667         0.000084      0.000218     -0.000201
     -0.77654      6.71797      2.03366         0.000330      0.000452      0.000182
      0.39554      0.40359      3.59666        -0.000654      0.000306      0.000112
      2.92459      8.99038      1.54193         0.000355      0.000054     -0.000016
      4.51813      5.39604      4.92261         0.000235     -0.000389     -0.001019
      1.35219      4.68790      5.11513         0.000730      0.000235     -0.000329
     -1.12242      7.56555     12.57598        -0.000176     -0.000090      0.000006
      3.69113      1.42391      5.51442         0.000211      0.000104      0.000493
      5.21623      8.74967      1.69807        -0.000174      0.000270     -0.000218
     -1.59002      7.16139      8.77138         0.000125     -0.000185      0.000215
     -3.47482      7.81924     12.50665         0.000116      0.000013     -0.000009
      0.07963      7.23181     10.54753        -0.000159      0.000036     -0.000038
      3.43196      2.38132      3.31286         0.000142      0.000100      0.000170
 -----------------------------------------------------------------------------------
    total drift:                               -0.002466      0.017444      0.015878
```

Strain 1 reversed is ε₁ = −1%.

```
point 1
DAV:  12    -0.271876443557E+03    0.14004E-05   -0.99563E-07  1792   0.596E-03
   1 F= -.27187644E+03 E0= -.27187644E+03  d E =-.865541E-19
  in kB       8.59053     1.92862     2.90163     0.80176    -0.01566     0.10232
  largest force 334.1 meV/Å
point 2
DAV:  11    -0.271891898391E+03    0.52199E-06   -0.25821E-06  1840   0.943E-03
   1 F= -.27189190E+03 E0= -.27189190E+03  d E =-.115678E-16
  in kB       2.24705     0.67028     0.68184     0.19818    -0.01405     0.12666
  largest force 10.5 meV/Å
point 3
DAV:   8    -0.271892078719E+03    0.46099E-06   -0.44379E-06  2320   0.164E-02
   1 F= -.27189208E+03 E0= -.27189208E+03  d E =-.409393E-15
  in kB       2.21494     0.78634     0.73162     0.16812    -0.04208     0.17634
  largest force 14.5 meV/Å
point 4
DAV:   8    -0.271892059058E+03   -0.15859E-06   -0.12664E-06  1680   0.846E-03
   1 F= -.27189206E+03 E0= -.27189206E+03  d E =-.288004E-14
  in kB       2.06665     0.74907     0.55022     0.12350    -0.09962     0.14327
  largest force 9.4 meV/Å
point 5
DAV:  14    -0.271892252367E+03    0.38228E-07   -0.33066E-07  1408   0.484E-03
   1 F= -.27189225E+03 E0= -.27189225E+03  d E =-.120243E-13
  in kB       2.07719     0.73337     0.59133     0.14920    -0.13276     0.07203
  largest force 9.3 meV/Å
point 6
DAV:  14    -0.271892281723E+03   -0.44070E-07   -0.46412E-07  1408   0.671E-03
   1 F= -.27189228E+03 E0= -.27189228E+03  d E =-.261010E-13
  in kB       2.13913     0.70470     0.59736     0.18586    -0.08447     0.09979
  largest force 6.0 meV/Å
point 7
DAV:  14    -0.271892271285E+03   -0.22559E-07   -0.26807E-07  1408   0.530E-03
   1 F= -.27189227E+03 E0= -.27189227E+03  d E =-.174741E-13
  in kB       2.04770     0.70078     0.54312     0.15527    -0.10544     0.10162
  largest force 5.3 meV/Å
point 8
DAV:  14    -0.271892308972E+03   -0.14873E-06   -0.27931E-07  1408   0.549E-03
   1 F= -.27189231E+03 E0= -.27189231E+03  d E =-.286335E-13
  in kB       2.06403     0.70539     0.56695     0.14883    -0.08468     0.10936
  largest force 5.2 meV/Å
point 9
DAV:  14    -0.271892314002E+03   -0.86311E-07   -0.21235E-07  1392   0.449E-03
   1 F= -.27189231E+03 E0= -.27189231E+03  d E =-.166014E-13
  in kB       2.08297     0.70414     0.59048     0.16755    -0.09214     0.09901
  largest force 5.4 meV/Å
point 10
DAV:  14    -0.271892314147E+03    0.43729E-08   -0.26878E-09  1336   0.489E-04
   1 F= -.27189231E+03 E0= -.27189231E+03  d E =-.167604E-13
  in kB       2.08873     0.71033     0.59645     0.16760    -0.09236     0.09882
  largest force 5.3 meV/Å
```

The last point's cell, positions and forces are:

```
  volume of cell :      824.30
      direct lattice vectors                 reciprocal lattice vectors
     6.733934300 -0.000489700 -0.000740600     0.148506843  0.019983542  0.034479565
    -1.271784600  9.461962700 -0.006230100     0.000009148  0.105696301  0.013294382
    -2.785054900 -1.627159600 12.938565700     0.000008505  0.000052038  0.077296695

 POSITION                                       TOTAL-FORCE (eV/Angst)
 -----------------------------------------------------------------------------------
      1.14081      7.77946      3.49461        -0.000341     -0.002419      0.001933
      4.11499      3.02963      8.71145         0.000438     -0.000025      0.000152
      1.98197      8.06606      7.97993         0.000311     -0.000885      0.000382
     -0.05899      0.06662      6.32779        -0.001998     -0.000551     -0.004907
     -0.44219      2.94315      3.87270         0.000520      0.000051      0.000115
      0.05041      5.03160     10.89144        -0.000022      0.000175     -0.000087
      2.98993      4.46002      3.88940        -0.000025      0.000156      0.000254
     -2.21544      0.57567     12.40659        -0.000270     -0.000320      0.000186
      2.57626      5.52857      2.19837         0.000118      0.000567      0.000057
      0.17791      3.94645      9.14572         0.000034     -0.000220      0.000217
      1.57047      4.42438     12.08275         0.000434      0.000398      0.000100
     -1.71522      4.48342     11.77524        -0.000272      0.000002      0.000289
     -0.33776      1.29694     12.08094         0.001328      0.000358      0.000935
     -0.20748      3.20859      1.09029         0.000624      0.000442      0.000426
      3.24434      1.23302     10.90764         0.000456      0.000952      0.000342
      2.85612      8.64894      5.37091        -0.000312      0.000132     -0.000169
     -1.24132      2.46806      6.41140        -0.000342     -0.000045      0.000017
      2.20137      1.45764      7.30315        -0.000716     -0.000263     -0.000258
     -1.20693     -0.19754      8.80363        -0.000252      0.000069      0.000202
      3.46372      5.71521      8.60954        -0.000247     -0.000349     -0.000045
     -0.26892      7.15262      6.86185        -0.000295     -0.000015     -0.000078
     -0.74683      6.70427      1.99277        -0.000533     -0.000180     -0.000213
      0.40034      0.35956      3.60744         0.000471      0.000019     -0.000002
      2.81611      8.96656      1.57475         0.000175      0.001054      0.000776
      4.49527      5.40094      4.88031         0.000177      0.000360      0.000264
      1.33450      4.73686      5.11041         0.000018     -0.000343     -0.000192
     -1.09535      7.55754     12.57269         0.000129      0.000233      0.000293
      3.61715      1.42877      5.52171         0.000026      0.000205      0.000091
      5.10502      8.73692      1.69622         0.000184     -0.000064     -0.000498
     -1.55941      7.17207      8.77112         0.000206      0.000100      0.000028
     -3.44464      7.82218     12.49330        -0.000056      0.000235     -0.000274
      0.10151      7.22998     10.54908        -0.000092      0.000194      0.000120
      3.34821      2.37117      3.31987         0.000126     -0.000024     -0.000455
 -----------------------------------------------------------------------------------
    total drift:                               -0.005796      0.000568      0.003829
```

Strain 2 is ε₂ = 1%.

```
point 1
DAV:  12    -0.271876162814E+03    0.10425E-05   -0.14105E-06  1824   0.625E-03
   1 F= -.27187616E+03 E0= -.27187616E+03  d E =-.345734E-13
  in kB      -2.49583    -9.00214    -2.40137     0.67995    -0.21481    -0.14564
  largest force 295.4 meV/Å
point 2
DAV:  11    -0.271894666002E+03   -0.85001E-06   -0.21676E-06  1848   0.822E-03
   1 F= -.27189467E+03 E0= -.27189467E+03  d E =-.105110E-28
  in kB      -1.27932    -1.85325    -1.47568     0.12526    -0.01905     0.01231
  largest force 21.7 meV/Å
point 3
DAV:   8    -0.271894494048E+03   -0.55210E-07   -0.38892E-06  2128   0.124E-02
   1 F= -.27189449E+03 E0= -.27189449E+03  d E =-.448108E-26
  in kB      -1.14059    -1.57281    -1.29850     0.00800     0.04499     0.00860
  largest force 22.7 meV/Å
point 4
DAV:  10    -0.271894915673E+03    0.11230E-06   -0.11108E-06  1600   0.776E-03
   1 F= -.27189492E+03 E0= -.27189492E+03  d E =-.684047E-25
  in kB      -1.29694    -2.05989    -1.45501     0.10765    -0.00509     0.01485
  largest force 3.3 meV/Å
point 5
DAV:  14    -0.271894935805E+03    0.31618E-07   -0.73550E-07  1408   0.801E-03
   1 F= -.27189494E+03 E0= -.27189494E+03  d E =-.764661E-23
  in kB      -1.32259    -2.13636    -1.52322     0.09318    -0.01099     0.01001
  largest force 7.2 meV/Å
point 6
DAV:  14    -0.271894963905E+03   -0.29798E-06   -0.37792E-07  1408   0.327E-03
   1 F= -.27189496E+03 E0= -.27189496E+03  d E =-.870903E-23
  in kB      -1.35323    -2.16215    -1.52294     0.10787    -0.00723     0.01482
  largest force 3.2 meV/Å
point 7
DAV:  14    -0.271894972449E+03   -0.52394E-07   -0.17872E-07  1408   0.756E-03
   1 F= -.27189497E+03 E0= -.27189497E+03  d E =-.269671E-22
  in kB      -1.34420    -2.13110    -1.51471     0.10875    -0.00733     0.01176
  largest force 2.5 meV/Å
point 8
DAV:  14    -0.271894974960E+03    0.15767E-07   -0.11000E-07  1408   0.339E-03
   1 F= -.27189497E+03 E0= -.27189497E+03  d E =-.322115E-22
  in kB      -1.33892    -2.13477    -1.50986     0.10794    -0.01451     0.01238
  largest force 2.4 meV/Å
point 9
DAV:  14    -0.271894974967E+03   -0.55297E-09   -0.25054E-09  1336   0.539E-04
   1 F= -.27189497E+03 E0= -.27189497E+03  d E =-.366515E-22
  in kB      -1.35039    -2.14640    -1.52154     0.10800    -0.01446     0.01249
  largest force 2.2 meV/Å
```

The last point's cell, positions and forces are:

```
  volume of cell :      840.95
      direct lattice vectors                 reciprocal lattice vectors
     6.801953800 -0.000494600 -0.000740600     0.147021775  0.019785685  0.034479566
    -1.284630900  9.556582300 -0.006230100     0.000009057  0.104649804  0.013294382
    -2.813186800 -1.643431200 12.938565700     0.000008420  0.000051523  0.077296695

 POSITION                                       TOTAL-FORCE (eV/Angst)
 -----------------------------------------------------------------------------------
      1.16416      7.90168      3.45654         0.000027     -0.000458     -0.000227
      4.12426      3.07963      8.69048        -0.001335     -0.000789     -0.000287
      2.01181      8.10663      7.95047         0.000319     -0.000065     -0.000060
     -0.06270      0.05955      6.32722         0.000133     -0.000056     -0.001055
     -0.47552      2.96581      3.88141        -0.000272      0.002209      0.000040
      0.03890      5.08698     10.90014         0.000125     -0.000107     -0.000138
      3.00729      4.48873      3.90936         0.000041      0.000147     -0.000044
     -2.21090      0.58484     12.40737         0.000026      0.000111     -0.000006
      2.59185      5.58565      2.23400        -0.000154      0.000077      0.000230
      0.15068      3.99937      9.15352        -0.000082     -0.000271      0.000064
      1.57500      4.48566     12.07656         0.000341     -0.000313     -0.000110
     -1.71613      4.53696     11.80432         0.000077      0.000001      0.000250
     -0.33709      1.30576     12.05926         0.000384     -0.000040      0.000781
     -0.15361      3.24341      1.09675        -0.000249      0.000107     -0.000035
      3.30948      1.24010     10.91442         0.000085     -0.000103     -0.000182
      2.87858      8.75203      5.34949        -0.000051      0.000031     -0.000033
     -1.26871      2.46113      6.42137        -0.000017      0.000151      0.000276
      2.22338      1.46620      7.28599        -0.000028     -0.000524      0.000166
     -1.23400     -0.24422      8.79080        -0.000245     -0.000102      0.000114
      3.51939      5.77179      8.61184        -0.000174     -0.000382     -0.000055
     -0.27528      7.23035      6.85312        -0.000016     -0.000027     -0.000132
     -0.76841      6.81012      2.01256         0.000073      0.000270      0.000035
      0.40500      0.38769      3.60319         0.000045      0.000445     -0.000060
      2.86938      9.06701      1.55955        -0.000195      0.000024     -0.000149
      4.51077      5.42837      4.90837         0.000378      0.000070     -0.000074
      1.34540      4.73079      5.12878         0.000357      0.000118      0.000443
     -1.10976      7.63574     12.57197         0.000094      0.000134      0.000318
      3.65217      1.43759      5.51523         0.000090     -0.000093     -0.000048
      5.16344      8.84677      1.69726        -0.000000     -0.000206      0.000026
     -1.57017      7.23549      8.76343        -0.000003     -0.000110      0.000022
     -3.45737      7.92332     12.50304         0.000119     -0.000195      0.000082
      0.08830      7.28533     10.54829         0.000053      0.000226      0.000064
      3.39016      2.40712      3.31889         0.000056     -0.000277     -0.000216
 -----------------------------------------------------------------------------------
    total drift:                               -0.008096      0.002794      0.003345
```

Strain 2 reversed is ε₂ = −1%.

```
point 1
DAV:  12    -0.271874472073E+03    0.15258E-05   -0.10836E-06  1800   0.523E-03
   1 F= -.27187447E+03 E0= -.27187447E+03  d E =-.374825E-19
  in kB       1.82428     9.15166     1.82240    -0.72759     0.03877     0.08193
  largest force 324.6 meV/Å
point 2
DAV:  11    -0.271892241328E+03   -0.27220E-06   -0.36770E-06  1848   0.942E-03
   1 F= -.27189224E+03 E0= -.27189224E+03  d E =-.190533E-15
  in kB       0.53941     1.83225     0.94430    -0.18106    -0.12480    -0.12706
  largest force 18.8 meV/Å
point 3
DAV:   8    -0.271892409549E+03    0.18023E-06   -0.21496E-06  1784   0.968E-03
   1 F= -.27189241E+03 E0= -.27189241E+03  d E =-.359696E-15
  in kB       0.69246     1.88119     0.97983    -0.16218    -0.11741    -0.14653
  largest force 12.2 meV/Å
point 4
DAV:   7    -0.271892448040E+03    0.73742E-07   -0.85212E-06  2520   0.134E-02
   1 F= -.27189245E+03 E0= -.27189245E+03  d E =-.788402E-15
  in kB       0.63708     1.82563     0.95609    -0.15204    -0.08610    -0.14481
  largest force 5.9 meV/Å
point 5
DAV:  14    -0.271892480924E+03   -0.13686E-07   -0.22144E-07  1408   0.343E-03
   1 F= -.27189248E+03 E0= -.27189248E+03  d E =-.142455E-14
  in kB       0.62874     1.83896     1.00230    -0.14621    -0.07824    -0.15483
  largest force 6.0 meV/Å
point 6
DAV:  14    -0.271892520118E+03   -0.71028E-07   -0.25921E-07  1408   0.575E-03
   1 F= -.27189252E+03 E0= -.27189252E+03  d E =-.254422E-14
  in kB       0.59001     1.83860     0.94025    -0.15548    -0.08629    -0.16045
  largest force 2.9 meV/Å
point 7
DAV:  14    -0.271892494517E+03   -0.20507E-07   -0.12247E-07  1408   0.400E-03
   1 F= -.27189249E+03 E0= -.27189249E+03  d E =-.392401E-14
  in kB       0.54637     1.80063     0.89799    -0.14120    -0.08183    -0.18766
  largest force 7.1 meV/Å
point 8
DAV:  14    -0.271892522521E+03   -0.27165E-07   -0.20893E-07  1408   0.462E-03
   1 F= -.27189252E+03 E0= -.27189252E+03  d E =-.311333E-14
  in kB       0.59609     1.80588     0.94023    -0.14688    -0.08747    -0.16699
  largest force 3.6 meV/Å
point 9
DAV:  14    -0.271892526219E+03   -0.26157E-08   -0.75191E-08  1384   0.382E-03
   1 F= -.27189253E+03 E0= -.27189253E+03  d E =-.365751E-14
  in kB       0.56760     1.79753     0.94093    -0.14946    -0.09377    -0.18703
  largest force 3.0 meV/Å
point 10
DAV:  14    -0.271892526160E+03   -0.72760E-11   -0.35852E-09  1360   0.676E-04
   1 F= -.27189253E+03 E0= -.27189253E+03  d E =-.366438E-14
  in kB       0.57189     1.80161     0.94517    -0.14939    -0.09407    -0.18719
  largest force 2.5 meV/Å
```

The last point's cell, positions and forces are:

```
  volume of cell :      824.30
      direct lattice vectors                 reciprocal lattice vectors
     6.801953800 -0.000484800 -0.000740600     0.147021775  0.020185396  0.034479566
    -1.284630900  9.367343100 -0.006230100     0.000009057  0.106763940  0.013294382
    -2.813186800 -1.610888000 12.938565700     0.000008420  0.000052564  0.077296695

 POSITION                                       TOTAL-FORCE (eV/Angst)
 -----------------------------------------------------------------------------------
      1.16098      7.74320      3.45765         0.001291     -0.002026      0.000669
      4.17320      2.96351      8.70986         0.000661     -0.000180      0.000705
      2.00213      7.95795      7.97601        -0.000796      0.001160      0.000313
     -0.06368      0.06188      6.31926         0.000176     -0.000074      0.001124
     -0.50220      2.96272      3.85487        -0.001064     -0.001361     -0.000464
      0.05051      4.97923     10.90650         0.000238      0.000190     -0.000202
      3.00143      4.42334      3.88891        -0.000057     -0.000103      0.000090
     -2.21784      0.56426     12.40080         0.000121     -0.000121     -0.000161
      2.60309      5.49527      2.19634        -0.000148      0.000651      0.000442
      0.16762      3.88467      9.16659        -0.000007     -0.000048      0.000008
      1.58291      4.38061     12.08838         0.000129      0.000114     -0.000158
     -1.70997      4.43923     11.80735         0.000270     -0.000483      0.000329
     -0.33764      1.27118     12.05342        -0.000242      0.000383     -0.000018
     -0.15317      3.19317      1.08833        -0.000635      0.000522      0.000073
      3.29252      1.22254     10.91716        -0.000283      0.000072     -0.000046
      2.88048      8.53999      5.36611         0.000214      0.000003     -0.000411
     -1.26269      2.45149      6.40121         0.000263      0.000308     -0.000490
      2.22850      1.44287      7.29170         0.000148      0.000247     -0.000036
     -1.23797     -0.18711      8.78883        -0.000458     -0.000570     -0.000607
      3.51233      5.63993      8.63985         0.000409     -0.000341     -0.000045
     -0.27909      7.06403      6.87881         0.000089     -0.000205     -0.000343
     -0.75555      6.61293      2.02004        -0.000260      0.000123      0.000042
      0.38931      0.37948      3.60054         0.000332      0.000628     -0.000445
      2.87342      8.89105      1.55743        -0.000304      0.000381     -0.000562
      4.49545      5.36397      4.89849         0.000486      0.000173     -0.000033
      1.33210      4.68928      5.09249         0.000374     -0.000079      0.000666
     -1.10859      7.48818     12.57783        -0.000138      0.000070      0.000190
      3.65827      1.41261      5.52116        -0.000236      0.000032      0.000044
      5.16057      8.64146      1.69738        -0.000130      0.000066      0.000100
     -1.57634      7.09896      8.78154         0.000293      0.000296     -0.000403
     -3.46222      7.71743     12.49498        -0.000143     -0.000036      0.000085
      0.09518      7.17588     10.55133        -0.000468      0.000277     -0.000109
      3.38667      2.34205      3.31386        -0.000124     -0.000070     -0.000347
 -----------------------------------------------------------------------------------
    total drift:                                0.003877      0.011728      0.005937
```

Strain 3 is ε₃ = 1%.

```
point 1
DAV:  12    -0.271877508976E+03    0.14393E-05   -0.10965E-06  1800   0.506E-03
   1 F= -.27187751E+03 E0= -.27187751E+03  d E =-.251186E-28
  in kB      -3.43917    -2.35097    -8.36536     0.29217    -0.21623    -0.07101
  largest force 249.7 meV/Å
point 2
DAV:  13    -0.271893652027E+03   -0.11575E-05   -0.13340E-06  1624   0.159E-02
   1 F= -.27189365E+03 E0= -.27189365E+03  d E =-.582257E-25
  in kB      -1.18774    -1.49105    -1.93436     0.02216    -0.07027    -0.28606
  largest force 16.1 meV/Å
point 3
DAV:   8    -0.271893962811E+03    0.60641E-07   -0.27484E-06  2032   0.110E-02
   1 F= -.27189396E+03 E0= -.27189396E+03  d E =-.176205E-22
  in kB      -1.19209    -1.36171    -2.18552     0.02540    -0.05005    -0.25287
  largest force 15.2 meV/Å
point 4
DAV:   8    -0.271894015930E+03    0.13718E-06   -0.10284E-06  1672   0.794E-03
   1 F= -.27189402E+03 E0= -.27189402E+03  d E =-.128571E-21
  in kB      -1.21337    -1.40967    -2.37213     0.00255    -0.01575    -0.25221
  largest force 10.3 meV/Å
point 5
DAV:  14    -0.271893755809E+03   -0.25845E-06   -0.80571E-07  1408   0.835E-03
   1 F= -.27189376E+03 E0= -.27189376E+03  d E =-.179190E-22
  in kB      -1.25581    -1.57820    -2.53571     0.00083     0.01704    -0.23362
  largest force 18.3 meV/Å
point 6
DAV:  14    -0.271894173255E+03   -0.37260E-07   -0.44570E-07  1408   0.545E-03
   1 F= -.27189417E+03 E0= -.27189417E+03  d E =-.288963E-22
  in kB      -1.20981    -1.43938    -2.29501     0.00750    -0.02742    -0.26001
  largest force 5.6 meV/Å
point 7
DAV:  14    -0.271894158892E+03   -0.63482E-06   -0.69739E-07  1408   0.788E-03
   1 F= -.27189416E+03 E0= -.27189416E+03  d E =-.630149E-23
  in kB      -1.32905    -1.55669    -2.35912     0.01442    -0.03212    -0.22703
  largest force 8.3 meV/Å
point 8
DAV:  14    -0.271894206871E+03   -0.96687E-07   -0.32759E-07  1408   0.603E-03
   1 F= -.27189421E+03 E0= -.27189421E+03  d E =-.212996E-22
  in kB      -1.26395    -1.46745    -2.30136     0.00170    -0.02597    -0.24553
  largest force 3.4 meV/Å
point 9
DAV:  14    -0.271894208525E+03    0.49356E-07   -0.35698E-07  1408   0.639E-03
   1 F= -.27189421E+03 E0= -.27189421E+03  d E =-.145332E-22
  in kB      -1.28459    -1.46456    -2.32250     0.01273    -0.04798    -0.25595
  largest force 3.4 meV/Å
point 10
DAV:  14    -0.271894208585E+03   -0.60390E-09   -0.30449E-09  1360   0.520E-04
   1 F= -.27189421E+03 E0= -.27189421E+03  d E =-.147676E-22
  in kB      -1.30311    -1.48329    -2.34140     0.01281    -0.04807    -0.25606
  largest force 3.3 meV/Å
```

The last point's cell, positions and forces are:

```
  volume of cell :      840.95
      direct lattice vectors                 reciprocal lattice vectors
     6.801953800 -0.000489700 -0.000748000     0.147021775  0.019983542  0.034138184
    -1.284630900  9.461962700 -0.006292400     0.000009057  0.105696301  0.013162754
    -2.813186800 -1.627159600 13.067951400     0.000008420  0.000052038  0.076531380

 POSITION                                       TOTAL-FORCE (eV/Angst)
 -----------------------------------------------------------------------------------
      1.17897      7.83914      3.44917         0.000769     -0.000942     -0.000432
      4.16786      3.00147      8.77470        -0.001532     -0.000158      0.000168
      2.01495      8.00947      8.01747         0.000298     -0.001908     -0.002622
     -0.06820      0.04073      6.37823        -0.000783     -0.001224      0.000756
     -0.48428      2.95170      3.90373         0.000530     -0.000293      0.000050
      0.03654      5.03479     11.02382        -0.000269     -0.000061      0.000032
      3.00245      4.46791      3.93695        -0.000197      0.000642     -0.000502
     -2.21101      0.57606     12.54002        -0.000533      0.000637      0.000238
      2.61629      5.54197      2.24046        -0.000212     -0.000679      0.001421
      0.15219      3.93409      9.28436         0.000132      0.000340      0.000859
      1.57324      4.44372     12.20515        -0.000707      0.000091     -0.000047
     -1.71734      4.49117     11.93280         0.000059     -0.000064     -0.000437
     -0.33355      1.28750     12.18669         0.000233      0.000093      0.001118
     -0.14665      3.21495      1.10440        -0.000480     -0.000505     -0.001220
      3.31164      1.23412     11.04732         0.000578      0.000193      0.000558
      2.85832      8.65064      5.40239         0.000080      0.000224      0.000293
     -1.25677      2.45325      6.46253         0.000656      0.000247     -0.000065
      2.22729      1.45975      7.35386         0.000408      0.000010      0.000048
     -1.24758     -0.21706      8.86227        -0.000131      0.000655     -0.000171
      3.51903      5.69411      8.72786        -0.000157      0.000510     -0.000110
     -0.28829      7.13113      6.96676        -0.000075     -0.000002      0.000642
     -0.75734      6.71332      2.02772        -0.000193      0.000252     -0.000191
      0.38460      0.36912      3.63391        -0.000158      0.000098     -0.000315
      2.87601      8.99399      1.55447        -0.000405      0.000149     -0.000385
      4.49821      5.40582      4.94853         0.000299      0.000101     -0.000479
      1.32590      4.73904      5.12996         0.000782      0.000160     -0.000098
     -1.10159      7.56334     12.69278         0.000180      0.000027      0.000164
      3.65181      1.43527      5.58074        -0.000044      0.000503     -0.000455
      5.16600      8.74626      1.70945         0.000313      0.000321      0.000002
     -1.57733      7.16638      8.87735         0.000382      0.000227      0.000033
     -3.45590      7.82169     12.63883        -0.000077      0.000196      0.000465
      0.08408      7.23142     10.65893        -0.000028     -0.000094     -0.000139
      3.38017      2.37909      3.37441         0.000285      0.000256      0.000819
 -----------------------------------------------------------------------------------
    total drift:                                0.003082     -0.008787      0.002608
```

Strain 3 reversed is ε₃ = −1%.

```
point 1
DAV:  12    -0.271876965392E+03    0.12123E-05   -0.12382E-06  1824   0.643E-03
   1 F= -.27187697E+03 E0= -.27187697E+03  d E =-.977008E-18
  in kB       2.85057     1.88045     8.29841    -0.24159     0.02318    -0.01388
  largest force 268.0 meV/Å
point 2
DAV:  12    -0.271892193685E+03    0.10830E-05   -0.11060E-06  1608   0.135E-02
   1 F= -.27189219E+03 E0= -.27189219E+03  d E =-.509629E-15
  in kB       0.57287     0.94940     1.76345     0.00337    -0.09331     0.18924
  largest force 15.2 meV/Å
point 3
DAV:   8    -0.271892280004E+03    0.15587E-05   -0.53650E-06  2152   0.146E-02
   1 F= -.27189228E+03 E0= -.27189228E+03  d E =-.105672E-13
  in kB       0.52880     1.16326     1.84799    -0.00716    -0.06646     0.15623
  largest force 21.2 meV/Å
point 4
DAV:   8    -0.271892726914E+03   -0.28171E-06   -0.75337E-07  1608   0.792E-03
   1 F= -.27189273E+03 E0= -.27189273E+03  d E =-.190520E-13
  in kB       0.46713     1.01520     1.88244    -0.00000    -0.08585     0.16709
  largest force 7.5 meV/Å
point 5
DAV:  14    -0.271892711961E+03   -0.19593E-06   -0.26617E-07  1408   0.686E-03
   1 F= -.27189271E+03 E0= -.27189271E+03  d E =-.207611E-13
  in kB       0.51998     1.08311     1.94760    -0.03214    -0.10781     0.19263
  largest force 15.4 meV/Å
point 6
DAV:  14    -0.271892804077E+03   -0.17006E-06   -0.29390E-07  1408   0.479E-03
   1 F= -.27189280E+03 E0= -.27189280E+03  d E =-.691380E-13
  in kB       0.45293     1.00770     1.82919    -0.01525    -0.09870     0.17100
  largest force 6.1 meV/Å
point 7
DAV:  14    -0.271892804959E+03   -0.30239E-07   -0.14145E-07  1384   0.417E-03
   1 F= -.27189280E+03 E0= -.27189280E+03  d E =-.733324E-13
  in kB       0.45653     1.03273     1.85675    -0.01239    -0.09464     0.18379
  largest force 6.2 meV/Å
point 8
DAV:  14    -0.271892829449E+03   -0.23283E-07   -0.19129E-07  1384   0.402E-03
   1 F= -.27189283E+03 E0= -.27189283E+03  d E =-.666451E-13
  in kB       0.49698     1.08110     1.86917    -0.02247    -0.09221     0.19249
  largest force 5.0 meV/Å
point 9
DAV:  14    -0.271892833465E+03    0.87479E-07   -0.93263E-08  1384   0.506E-03
   1 F= -.27189283E+03 E0= -.27189283E+03  d E =-.918674E-13
  in kB       0.46605     1.08606     1.84281    -0.02752    -0.10019     0.18124
  largest force 3.8 meV/Å
point 10
DAV:  14    -0.271892833472E+03   -0.26012E-08   -0.45811E-09  1312   0.398E-04
   1 F= -.27189283E+03 E0= -.27189283E+03  d E =-.918977E-13
  in kB       0.45557     1.07576     1.83259    -0.02755    -0.10036     0.18124
  largest force 3.7 meV/Å
```

The last point's cell, positions and forces are:

```
  volume of cell :      824.30
      direct lattice vectors                 reciprocal lattice vectors
     6.801953800 -0.000489700 -0.000733200     0.147021775  0.019983542  0.034827844
    -1.284630900  9.461962700 -0.006167800     0.000009057  0.105696301  0.013428668
    -2.813186800 -1.627159600 12.809180000     0.000008420  0.000052038  0.078077470

 POSITION                                       TOTAL-FORCE (eV/Angst)
 -----------------------------------------------------------------------------------
      1.13788      7.79912      3.46547         0.000034      0.000171     -0.000313
      4.12773      3.04415      8.62209         0.000084     -0.000337     -0.000464
      2.00470      8.04505      7.90485        -0.002739     -0.002110     -0.001438
     -0.06069      0.07224      6.26244        -0.000272     -0.001094      0.000047
     -0.48769      2.97520      3.83684        -0.000500      0.001716     -0.000512
      0.05383      5.03510     10.78502        -0.000022      0.000104      0.000117
      3.00838      4.44429      3.86308         0.000171     -0.000081      0.000083
     -2.21778      0.57888     12.27032         0.000362      0.000055      0.000044
      2.57799      5.54229      2.19439         0.000174     -0.000036      0.000078
      0.16357      3.95252      9.03814         0.000403      0.000176     -0.000021
      1.58824      4.42613     11.95823        -0.000203      0.000064      0.000576
     -1.70572      4.49019     11.68566        -0.000142      0.000366     -0.000003
     -0.34071      1.29444     11.92917        -0.000089      0.000294     -0.000487
     -0.16092      3.22869      1.08201         0.000214      0.000466      0.000264
      3.29226      1.23412     10.78473        -0.000205     -0.000139     -0.000142
      2.89986      8.63618      5.30710         0.000032     -0.000022      0.000136
     -1.27569      2.45290      6.35926         0.000372     -0.000224     -0.000060
      2.22359      1.44431      7.22024        -0.000240      0.000337     -0.000205
     -1.22526     -0.21707      8.71459        -0.000033     -0.000065     -0.000341
      3.51483      5.71641      8.52658         0.000330      0.000390      0.000313
     -0.26401      7.16001      6.76459         0.000277     -0.000295      0.000275
     -0.77150      6.71017      2.00169         0.000020     -0.000248     -0.000037
      0.41046      0.39815      3.56668         0.000481      0.000079      0.000173
      2.86278      8.96312      1.56309         0.000069      0.000087      0.000357
      4.51117      5.38570      4.85970        -0.000089      0.000123      0.000575
      1.35537      4.67964      5.09562        -0.000072     -0.000024      0.000034
     -1.11918      7.56369     12.45713         0.000068      0.000117      0.000069
      3.65735      1.40972      5.45261         0.000388      0.000030      0.000265
      5.15378      8.74313      1.68361         0.000152      0.000070      0.000193
     -1.56693      7.16775      8.66824         0.000289      0.000179      0.000184
     -3.46565      7.82459     12.35998         0.000536     -0.000123      0.000243
      0.09990      7.23340     10.44193         0.000192     -0.000111     -0.000300
      3.39778      2.37114      3.25688        -0.000041      0.000087      0.000296
 -----------------------------------------------------------------------------------
    total drift:                               -0.006702     -0.004942     -0.005378
```

Strain 4 is ε₄ = 1.5%.

```
point 1
DAV:  15    -0.271883841546E+03   -0.15099E-05   -0.93867E-07  1600   0.854E-03
   1 F= -.27188384E+03 E0= -.27188384E+03  d E =-.511230E-18
  in kB      -0.47304    -0.42608    -0.45299    -0.21213    -3.76615     0.39669
  largest force 239.9 meV/Å
point 2
DAV:  11    -0.271895059918E+03   -0.14941E-05   -0.62973E-06  2376   0.135E-02
   1 F= -.27189506E+03 E0= -.27189506E+03  d E =-.436788E-12
  in kB      -0.43852    -0.17940    -0.20544    -0.08141    -0.82764     0.00329
  largest force 18.1 meV/Å
point 3
DAV:   8    -0.271895217637E+03    0.48237E-06   -0.83623E-07  1672   0.673E-03
   1 F= -.27189522E+03 E0= -.27189522E+03  d E =-.409390E-11
  in kB      -0.45697    -0.06677    -0.19298    -0.11912    -0.79886    -0.04507
  largest force 12.1 meV/Å
point 4
DAV:   7    -0.271895272304E+03   -0.31284E-06   -0.70653E-06  2232   0.133E-02
   1 F= -.27189527E+03 E0= -.27189527E+03  d E =-.113325E-10
  in kB      -0.52431    -0.19111    -0.31407    -0.10545    -0.86709    -0.05280
  largest force 3.8 meV/Å
point 5
DAV:  14    -0.271895302675E+03   -0.30195E-07   -0.28209E-07  1408   0.727E-03
   1 F= -.27189530E+03 E0= -.27189530E+03  d E =-.132289E-28
  in kB      -0.49254    -0.22130    -0.27159    -0.10002    -0.88291    -0.03823
  largest force 6.0 meV/Å
point 6
DAV:  14    -0.271895300548E+03   -0.53107E-07   -0.65176E-08  1408   0.380E-03
   1 F= -.27189530E+03 E0= -.27189530E+03  d E =-.384439E-28
  in kB      -0.50808    -0.19879    -0.28255    -0.10049    -0.85485    -0.04259
  largest force 3.7 meV/Å
point 7
DAV:  14    -0.271895304859E+03   -0.21227E-06   -0.73394E-08  1360   0.780E-03
   1 F= -.27189530E+03 E0= -.27189530E+03  d E =-.309418E-28
  in kB      -0.53266    -0.21168    -0.31206    -0.08944    -0.86391    -0.03831
  largest force 3.4 meV/Å
point 8
DAV:  14    -0.271895308760E+03    0.44638E-08   -0.88462E-08  1384   0.330E-03
   1 F= -.27189531E+03 E0= -.27189531E+03  d E =-.425352E-28
  in kB      -0.50712    -0.21133    -0.28621    -0.09589    -0.85950    -0.03809
  largest force 2.1 meV/Å
point 9
DAV:  14    -0.271895308932E+03   -0.29577E-08   -0.22099E-09  1336   0.511E-04
   1 F= -.27189531E+03 E0= -.27189531E+03  d E =-.431535E-28
  in kB      -0.52045    -0.22471    -0.29955    -0.09578    -0.85962    -0.03843
  largest force 1.9 meV/Å
```

The last point's cell, positions and forces are:

```
  volume of cell :      832.58
      direct lattice vectors                 reciprocal lattice vectors
     6.801953800 -0.000495300 -0.000744300     0.147021775  0.019726055  0.034331621
    -1.284630900  9.461916000  0.064734600     0.000009058  0.105602533  0.012502363
    -2.813186800 -1.530120400 12.926362000     0.000008420 -0.000527717  0.077300653

 POSITION                                       TOTAL-FORCE (eV/Angst)
 -----------------------------------------------------------------------------------
      1.15931      7.85163      3.52544         0.000582      0.000586      0.000441
      4.15903      3.07853      8.69544        -0.000329      0.001306      0.001374
      2.00122      8.07821      8.03191        -0.000540      0.000008     -0.000419
     -0.05921      0.11012      6.32046         0.000068     -0.000110      0.000144
     -0.48593      3.00055      3.86507         0.000340     -0.000589      0.000494
      0.04923      5.10054     10.95782         0.000030     -0.000003     -0.000046
      2.99199      4.50549      3.93928         0.000000      0.000050     -0.000107
     -2.20421      0.66310     12.38725         0.000089     -0.000031      0.000003
      2.59203      5.59878      2.25960        -0.000120     -0.000007     -0.000140
      0.15058      4.00704      9.21328         0.000048      0.000186      0.000169
      1.59322      4.50279     12.12499        -0.000168     -0.000245      0.000019
     -1.70239      4.56676     11.87528        -0.000053     -0.000034     -0.000455
     -0.32460      1.36721     12.03262        -0.000026      0.000010     -0.000093
     -0.13308      3.21947      1.08719         0.000185     -0.000209     -0.000053
      3.30832      1.32098     10.90178        -0.000052      0.000273      0.000139
      2.87694      8.69184      5.42681         0.000143     -0.000094      0.000010
     -1.25726      2.50097      6.41583        -0.000211      0.000131      0.000090
      2.22857      1.50162      7.29942        -0.000160     -0.000247      0.000140
     -1.24304     -0.16516      8.78207        -0.000099     -0.000045      0.000194
      3.51499      5.75688      8.69052        -0.000122      0.000099     -0.000629
     -0.28179      7.19161      6.92198         0.000039     -0.000020     -0.000241
     -0.77049      6.72558      2.09330         0.000222      0.000062     -0.000132
      0.40043      0.41239      3.59510        -0.000246      0.000115     -0.000086
      2.87149      9.03038      1.63063        -0.000240     -0.000027     -0.000098
      4.47302      5.44408      4.96865         0.000338     -0.000372     -0.000497
      1.31350      4.74539      5.13696         0.000255     -0.000303      0.000133
     -1.10394      7.65171     12.62543         0.000051     -0.000024     -0.000085
      3.65786      1.46899      5.52993        -0.000221     -0.000015     -0.000274
      5.15777      8.76005      1.77030         0.000080     -0.000276     -0.000090
     -1.57559      7.22141      8.83032         0.000024     -0.000039     -0.000046
     -3.45707      7.90941     12.55551        -0.000111      0.000008      0.000067
      0.09454      7.29821     10.60269         0.000063     -0.000076     -0.000013
      3.38429      2.43107      3.33569         0.000142     -0.000068      0.000088
 -----------------------------------------------------------------------------------
    total drift:                                0.010157      0.021764      0.012460
```

Strain 4 reversed is ε₄ = −1.5%.

```
point 1
DAV:  12    -0.271885275150E+03    0.97995E-06   -0.98453E-07  1792   0.587E-03
   1 F= -.27188528E+03 E0= -.27188528E+03  d E =-.133233E-15
  in kB      -0.26354    -0.05212    -0.09644     0.25514     3.57535    -0.45792
  largest force 230.1 meV/Å
point 2
DAV:  13    -0.271895720100E+03   -0.42808E-06   -0.70362E-07  1600   0.112E-02
   1 F= -.27189572E+03 E0= -.27189572E+03  d E =-.638080E-11
  in kB      -0.32623    -0.41730    -0.21898     0.10845     0.67510    -0.07602
  largest force 13.9 meV/Å
point 3
DAV:   8    -0.271895980321E+03    0.72829E-06   -0.16561E-06  1848   0.878E-03
   1 F= -.27189598E+03 E0= -.27189598E+03  d E =-.558159E-11
  in kB      -0.12813    -0.33006    -0.15999     0.12826     0.72356    -0.05821
  largest force 9.4 meV/Å
point 4
DAV:   8    -0.271895963989E+03    0.61899E-06   -0.14376E-06  1728   0.782E-03
   1 F= -.27189596E+03 E0= -.27189596E+03  d E =-.498825E-11
  in kB      -0.20978    -0.29314    -0.27026     0.09696     0.81477    -0.06298
  largest force 10.0 meV/Å
point 5
DAV:  14    -0.271896076119E+03   -0.28427E-07   -0.24882E-07  1408   0.460E-03
   1 F= -.27189608E+03 E0= -.27189608E+03  d E =-.863995E-11
  in kB      -0.33493    -0.35968    -0.33630     0.10095     0.78136    -0.09545
  largest force 4.2 meV/Å
point 6
DAV:  14    -0.271896088106E+03   -0.14042E-06   -0.42177E-07  1408   0.609E-03
   1 F= -.27189609E+03 E0= -.27189609E+03  d E =-.190905E-28
  in kB      -0.32541    -0.37789    -0.28148     0.12748     0.76357    -0.10261
  largest force 8.2 meV/Å
point 7
DAV:  14    -0.271896181785E+03   -0.16632E-06   -0.27941E-07  1408   0.559E-03
   1 F= -.27189618E+03 E0= -.27189618E+03  d E =-.276952E-28
  in kB      -0.42413    -0.46986    -0.40118     0.12282     0.76715    -0.10695
  largest force 3.9 meV/Å
point 8
DAV:  14    -0.271896147248E+03   -0.62755E-07   -0.28847E-07  1408   0.472E-03
   1 F= -.27189615E+03 E0= -.27189615E+03  d E =-.620307E-28
  in kB      -0.36472    -0.42783    -0.31424     0.13141     0.78762    -0.12950
  largest force 13.7 meV/Å
point 9
DAV:  14    -0.271896189666E+03   -0.42716E-06   -0.82550E-08  1384   0.605E-03
   1 F= -.27189619E+03 E0= -.27189619E+03  d E =-.181382E-28
  in kB      -0.38936    -0.44229    -0.35285     0.12078     0.77638    -0.11103
  largest force 6.9 meV/Å
point 10
DAV:  14    -0.271896145966E+03   -0.95188E-07   -0.25168E-07  1408   0.483E-03
   1 F= -.27189615E+03 E0= -.27189615E+03  d E =-.858468E-28
  in kB      -0.39842    -0.42401    -0.36074     0.12024     0.76122    -0.12936
  largest force 9.3 meV/Å
point 11
DAV:  14    -0.271896222002E+03   -0.14723E-06   -0.41756E-07  1408   0.945E-03
   1 F= -.27189622E+03 E0= -.27189622E+03  d E =-.482773E-28
  in kB      -0.36291    -0.41122    -0.31854     0.11650     0.77324    -0.12461
  largest force 3.7 meV/Å
point 12
DAV:  14    -0.271896222157E+03   -0.88039E-09   -0.44069E-09  1296   0.686E-04
   1 F= -.27189622E+03 E0= -.27189622E+03  d E =-.474413E-28
  in kB      -0.36315    -0.41205    -0.31916     0.11650     0.77367    -0.12420
  largest force 2.0 meV/Å
```

The last point's cell, positions and forces are:

```
  volume of cell :      832.58
      direct lattice vectors                 reciprocal lattice vectors
     6.801953800 -0.000484100 -0.000736900     0.147021775  0.020243277  0.034631390
    -1.284630900  9.462009400 -0.077194800     0.000009056  0.105801961  0.014087896
    -2.813186800 -1.724198800 12.950769400     0.000008420  0.000631799  0.077301433

 POSITION                                       TOTAL-FORCE (eV/Angst)
 -----------------------------------------------------------------------------------
      1.16260      7.79214      3.39215        -0.000362      0.000924     -0.000022
      4.15455      2.96019      8.70504         0.000384      0.000177      0.000095
      2.01389      7.98259      7.89307         0.000620      0.001948     -0.000001
     -0.06251      0.01870      6.32527         0.000502      0.000421      0.000498
     -0.48555      2.94045      3.86490        -0.000738     -0.000144      0.000042
      0.03938      4.96315     10.84920         0.000078     -0.000212      0.000165
      3.01773      4.40970      3.86402        -0.000060     -0.000208      0.000125
     -2.23060      0.48180     12.41866        -0.000047     -0.000126     -0.000110
      2.59876      5.48789      2.17823        -0.000355     -0.000188     -0.000106
      0.17445      3.87694      9.10629         0.000103      0.000174     -0.000457
      1.56039      4.36036     12.04426        -0.000060     -0.000545     -0.000094
     -1.72686      4.40332     11.73002        -0.000165     -0.000522     -0.000602
     -0.35638      1.20663     12.07948        -0.000053     -0.000458      0.000452
     -0.18360      3.21532      1.09270        -0.000192     -0.000439     -0.000045
      3.28920      1.13515     10.92529         0.000220     -0.000319     -0.000104
      2.88499      8.60065      5.28635         0.000297     -0.000090     -0.000133
     -1.26939      2.41459      6.40058         0.000014     -0.000093     -0.000102
      2.23000      1.40766      7.27837         0.000253      0.000045      0.000287
     -1.22957     -0.26672      8.79548         0.000575      0.000274     -0.000035
      3.52039      5.65054      8.56023        -0.000069      0.000893     -0.000029
     -0.27268      7.10641      6.80925         0.000672      0.000135     -0.000083
     -0.75719      6.69709      1.94185        -0.000300      0.000020     -0.000184
      0.39386      0.35973      3.60607        -0.000359     -0.000136      0.000199
      2.86739      8.92816      1.48800        -0.000249     -0.000303      0.000060
      4.53447      5.35187      4.84144        -0.000023     -0.000216      0.000026
      1.36776      4.67520      5.09315        -0.000003     -0.000137      0.000199
     -1.11738      7.46968     12.52668        -0.000183     -0.000088     -0.000150
      3.65641      1.38211      5.50418        -0.000257     -0.000071      0.000105
      5.16215      8.72814      1.62691        -0.000319     -0.000332     -0.000028
     -1.57081      7.11254      8.71464        -0.000010     -0.000138      0.000051
     -3.46622      7.72727     12.44373        -0.000186     -0.000190     -0.000164
      0.08669      7.16092     10.49936         0.000237      0.000035      0.000016
      3.39341      2.32289      3.29662         0.000036     -0.000091      0.000131
 -----------------------------------------------------------------------------------
    total drift:                               -0.000351      0.021126     -0.008905
```

Strain 5 is ε₅ = 1.5%.

```
point 1
DAV:  12    -0.271879624555E+03    0.11372E-05   -0.12833E-06  1816   0.640E-03
   1 F= -.27187962E+03 E0= -.27187962E+03  d E =-.214384E-18
  in kB      -0.45968    -0.43092    -0.24832     0.03146     0.34640    -4.89111
  largest force 256.9 meV/Å
point 2
DAV:  11    -0.271893907646E+03   -0.65078E-06   -0.20970E-06  1728   0.110E-02
   1 F= -.27189391E+03 E0= -.27189391E+03  d E =-.990534E-15
  in kB      -0.60332    -0.18563    -0.55366    -0.11115    -0.02525    -0.98111
  largest force 11.2 meV/Å
point 3
DAV:   8    -0.271894231523E+03   -0.55421E-06   -0.31262E-06  2200   0.155E-02
   1 F= -.27189423E+03 E0= -.27189423E+03  d E =-.240095E-12
  in kB      -0.58625     0.04192    -0.55154    -0.09427    -0.07675    -1.00870
  largest force 8.3 meV/Å
point 4
DAV:   8    -0.271894094000E+03   -0.11135E-06   -0.16828E-06  1864   0.892E-03
   1 F= -.27189409E+03 E0= -.27189409E+03  d E =-.126575E-10
  in kB      -0.71592    -0.09169    -0.73374    -0.11804    -0.07955    -1.05574
  largest force 6.8 meV/Å
point 5
DAV:  14    -0.271894291111E+03   -0.34700E-06   -0.13236E-06  1408   0.742E-03
   1 F= -.27189429E+03 E0= -.27189429E+03  d E =-.613533E-28
  in kB      -0.71384    -0.13510    -0.70024    -0.11647    -0.06139    -1.07306
  largest force 5.9 meV/Å
point 6
DAV:  14    -0.271894247739E+03   -0.41400E-07   -0.26944E-07  1408   0.515E-03
   1 F= -.27189425E+03 E0= -.27189425E+03  d E =-.555788E-27
  in kB      -0.69912    -0.16731    -0.70898    -0.13388    -0.05312    -1.11710
  largest force 8.7 meV/Å
point 7
DAV:  14    -0.271894347727E+03   -0.11373E-06   -0.20075E-07  1408   0.439E-03
   1 F= -.27189435E+03 E0= -.27189435E+03  d E =-.153824E-26
  in kB      -0.67047    -0.12854    -0.70836    -0.13231    -0.04746    -1.07406
  largest force 5.1 meV/Å
point 8
DAV:  14    -0.271894358686E+03   -0.87046E-07   -0.41597E-07  1392   0.710E-03
   1 F= -.27189436E+03 E0= -.27189436E+03  d E =-.684710E-27
  in kB      -0.66652    -0.10897    -0.67376    -0.12220    -0.06183    -1.02956
  largest force 6.3 meV/Å
point 9
DAV:  14    -0.271894405642E+03   -0.16757E-07   -0.17550E-07  1408   0.396E-03
   1 F= -.27189441E+03 E0= -.27189441E+03  d E =-.165938E-26
  in kB      -0.63522    -0.08223    -0.67136    -0.13973    -0.04426    -1.04154
  largest force 2.9 meV/Å
point 10
DAV:  14    -0.271894405637E+03   -0.16440E-07   -0.15926E-09  1360   0.509E-04
   1 F= -.27189441E+03 E0= -.27189441E+03  d E =-.170939E-26
  in kB      -0.65065    -0.09727    -0.68670    -0.13979    -0.04449    -1.04151
  largest force 2.8 meV/Å
```

The last point's cell, positions and forces are:

```
  volume of cell :      832.58
      direct lattice vectors                 reciprocal lattice vectors
     6.801948200 -0.000489700  0.050274100     0.146771435  0.019983541  0.033378781
    -1.284677600  9.461962700 -0.015864800    -0.000090656  0.105696301  0.013295062
    -2.716147600 -1.627159600 12.917466800    -0.000571338  0.000052038  0.077300979

 POSITION                                       TOTAL-FORCE (eV/Angst)
 -----------------------------------------------------------------------------------
      1.15703      7.82209      3.47290         0.001672     -0.000467      0.000557
      4.19551      3.00739      8.74015        -0.001461     -0.000425      0.000860
      2.06666      7.99495      7.95911        -0.000853      0.000105     -0.000185
     -0.02159      0.06202      6.31913        -0.000058      0.000130     -0.000366
     -0.44497      2.97646      3.87460         0.000305      0.000368      0.002742
      0.12892      5.04305     10.89496         0.000142      0.000214     -0.000088
      3.04526      4.44937      3.93852        -0.000250      0.000243     -0.000014
     -2.10952      0.58824     12.38314        -0.000539     -0.000053     -0.000139
      2.62007      5.54011      2.26206        -0.000191     -0.000265      0.000333
      0.23175      3.94355      9.15628        -0.000096     -0.000723      0.000238
      1.67036      4.45450     12.07127         0.000114     -0.000038     -0.000648
     -1.62047      4.50168     11.81334         0.000595      0.000367      0.001370
     -0.23612      1.29610     12.00519        -0.000514      0.000593     -0.001052
     -0.10920      3.23688      1.10546        -0.001652     -0.000163     -0.000771
      3.38140      1.25042     10.96981         0.000248     -0.000369     -0.000958
      2.91782      8.63626      5.35962         0.000439      0.000133     -0.000412
     -1.22987      2.44877      6.40526         0.000636     -0.000566     -0.000202
      2.26651      1.43691      7.31771         0.000665     -0.000014     -0.000671
     -1.20157     -0.23152      8.77562         0.001037      0.000176     -0.000149
      3.58811      5.69041      8.66826         0.000598      0.000717      0.000860
     -0.22997      7.15039      6.84650         0.000988     -0.000120     -0.000165
     -0.75175      6.72016      1.99565        -0.000069      0.000482      0.000532
      0.41489      0.39089      3.59037        -0.000646      0.000697     -0.000693
      2.87247      8.97248      1.57247        -0.000502     -0.000165     -0.000413
      4.54857      5.39027      4.93719        -0.001102     -0.000235      0.000053
      1.38705      4.68955      5.16136        -0.000164     -0.001064      0.000392
     -1.00998      7.56894     12.57039         0.000119     -0.000028     -0.000174
      3.69656      1.41436      5.54898        -0.000150      0.000238     -0.000506
      5.16581      8.75090      1.73190         0.000182      0.000319      0.000218
     -1.51111      7.16514      8.76568        -0.000003     -0.000301     -0.000453
     -3.36026      7.83410     12.46450         0.000293     -0.000071     -0.000197
      0.17008      7.23973     10.52910        -0.000136      0.000135     -0.000170
      3.43356      2.37079      3.34888         0.000352      0.000148      0.000270
 -----------------------------------------------------------------------------------
    total drift:                               -0.001397      0.010160      0.004785
```

Strain 5 reversed is ε₅ = −1.5%.

```
point 1
DAV:  12    -0.271880281608E+03    0.13326E-05   -0.10451E-06  1792   0.546E-03
   1 F= -.27188028E+03 E0= -.27188028E+03  d E =-.337269E-20
  in kB      -0.08878    -0.09322    -0.16373     0.04437    -0.51187     4.83441
  largest force 262.1 meV/Å
point 2
DAV:  11    -0.271894904371E+03   -0.13254E-05   -0.21467E-06  1784   0.882E-03
   1 F= -.27189490E+03 E0= -.27189490E+03  d E =-.892798E-14
  in kB      -0.02894    -0.45860     0.19005     0.14275    -0.11242     0.86858
  largest force 16.8 meV/Å
point 3
DAV:   8    -0.271894997863E+03   -0.93199E-06   -0.51656E-06  2272   0.163E-02
   1 F= -.27189500E+03 E0= -.27189500E+03  d E =-.845179E-12
  in kB       0.13854    -0.18911     0.21779     0.19832    -0.13344     0.90418
  largest force 13.7 meV/Å
point 4
DAV:   8    -0.271894966610E+03    0.11221E-06   -0.77254E-07  1608   0.714E-03
   1 F= -.27189497E+03 E0= -.27189497E+03  d E =-.256874E-11
  in kB      -0.07695    -0.42098    -0.05405     0.18235    -0.12863     1.03423
  largest force 12.1 meV/Å
point 5
DAV:  14    -0.271895191434E+03   -0.49287E-07   -0.58562E-07  1408   0.608E-03
   1 F= -.27189519E+03 E0= -.27189519E+03  d E =-.585184E-11
  in kB      -0.15187    -0.44003    -0.01740     0.15312    -0.12733     1.09799
  largest force 10.2 meV/Å
point 6
DAV:  14    -0.271895246197E+03   -0.11754E-06   -0.52469E-07  1408   0.526E-03
   1 F= -.27189525E+03 E0= -.27189525E+03  d E =-.115891E-10
  in kB      -0.12204    -0.41010    -0.00336     0.15381    -0.12421     1.02015
  largest force 8.8 meV/Å
point 7
DAV:  14    -0.271895277356E+03   -0.24949E-07   -0.16542E-07  1408   0.407E-03
   1 F= -.27189528E+03 E0= -.27189528E+03  d E =-.779336E-11
  in kB      -0.12242    -0.44574    -0.00140     0.17219    -0.13509     0.96826
  largest force 5.6 meV/Å
point 8
DAV:  14    -0.271895308282E+03   -0.50477E-07   -0.37523E-07  1408   0.490E-03
   1 F= -.27189531E+03 E0= -.27189531E+03  d E =-.868070E-11
  in kB      -0.08698    -0.41804     0.03498     0.16974    -0.12279     1.00124
  largest force 3.0 meV/Å
point 9
DAV:  14    -0.271895303810E+03    0.38119E-07   -0.13928E-07  1384   0.436E-03
   1 F= -.27189530E+03 E0= -.27189530E+03  d E =-.859545E-11
  in kB      -0.10703    -0.41423     0.02070     0.16996    -0.14001     0.99967
  largest force 2.8 meV/Å
point 10
DAV:  14    -0.271895303922E+03   -0.14334E-08   -0.20784E-09  1336   0.428E-04
   1 F= -.27189530E+03 E0= -.27189530E+03  d E =-.868201E-11
  in kB      -0.14217    -0.44979    -0.01441     0.17003    -0.14020     0.99941
  largest force 2.1 meV/Å
```

The last point's cell, positions and forces are:

```
  volume of cell :      832.58
      direct lattice vectors                 reciprocal lattice vectors
     6.801959400 -0.000489700 -0.051755300     0.147288656  0.019983542  0.035584230
    -1.284584200  9.461962700  0.003404600     0.000108771  0.105696301  0.013295197
    -2.910226000 -1.627159600 12.959664600     0.000588179  0.000052038  0.077301106

 POSITION                                       TOTAL-FORCE (eV/Angst)
 -----------------------------------------------------------------------------------
      1.15309      7.83127      3.43774        -0.000078      0.000098     -0.000046
      4.09848      3.01894      8.66966         0.001185      0.000429      0.001336
      1.95273      8.04651      7.95607        -0.000368     -0.000471     -0.000331
     -0.10790      0.06668      6.32697         0.000478      0.001677     -0.001210
     -0.51979      2.96576      3.87768        -0.000610      0.000310      0.000114
     -0.04120      5.02149     10.90866        -0.000509     -0.000201      0.000439
      2.97196      4.46666      3.86491        -0.000417     -0.000149     -0.000080
     -2.31859      0.56146     12.42776         0.000011      0.000147      0.000369
      2.56868      5.54893      2.17921         0.000070     -0.000046     -0.000160
      0.09047      3.94051      9.16063         0.000237     -0.000600      0.000832
      1.48276      4.41128     12.09493         0.000308      0.000469      0.000066
     -1.80915      4.47087     11.79052         0.000626      0.000045     -0.000213
     -0.43965      1.27939     12.09891         0.000174      0.000154      0.001378
     -0.18567      3.20206      1.08561        -0.000343      0.000089     -0.000417
      3.21453      1.21204     10.87028         0.000679      0.000633     -0.000406
      2.84098      8.65434      5.34790        -0.000062     -0.000218     -0.000316
     -1.30618      2.46538      6.42211         0.000255     -0.000302     -0.000006
      2.18328      1.46791      7.25571         0.000290     -0.000240     -0.000143
     -1.28076     -0.20631      8.80225        -0.000150     -0.000589     -0.000157
      3.44981      5.71035      8.57460         0.000069     -0.000654      0.000085
     -0.32759      7.14966      6.87996        -0.000347     -0.000493     -0.000020
     -0.77910      6.70535      2.03435        -0.000300      0.000042      0.000115
      0.37816      0.38331      3.61226        -0.000459      0.000354     -0.000255
      2.86562      8.98795      1.54400        -0.000251      0.000423     -0.000329
      4.47276      5.40574      4.86546        -0.000059     -0.000196      0.000361
      1.30858      4.72986      5.07964         0.000025     -0.000042     -0.000564
     -1.20966      7.55430     12.57667         0.000062     -0.000048     -0.000214
      3.61340      1.43436      5.48443        -0.000116     -0.000191      0.000190
      5.15273      8.74114      1.66413         0.000032     -0.000116     -0.000577
     -1.63648      7.16691      8.77585         0.000081     -0.000177     -0.000171
     -3.56077      7.80733     12.53583        -0.000086      0.000126      0.000023
      0.01118      7.21998     10.56761        -0.000372     -0.000162      0.000292
      3.35070      2.38389      3.28237        -0.000055     -0.000102      0.000015
 -----------------------------------------------------------------------------------
    total drift:                               -0.011414      0.007044      0.007806
```

Strain 6 is ε₆ = 1.5%.

```
point 1
DAV:  12    -0.271885585209E+03    0.13657E-05   -0.10564E-06  1792   0.547E-03
   1 F= -.27188559E+03 E0= -.27188559E+03  d E =-.959149E-14
  in kB      -1.42498     0.81435     0.07916    -3.44426    -0.31319    -0.02644
  largest force 168.7 meV/Å
point 2
DAV:   8    -0.271894220325E+03   -0.81551E-06   -0.13103E-05  3272   0.199E-02
   1 F= -.27189422E+03 E0= -.27189422E+03  d E =-.404520E-28
  in kB      -0.22203     0.38368     0.07340    -0.97337    -0.17109    -0.17266
  largest force 20.9 meV/Å
point 3
DAV:   8    -0.271894343206E+03    0.59001E-06   -0.30210E-06  2064   0.104E-02
   1 F= -.27189434E+03 E0= -.27189434E+03  d E =-.393706E-27
  in kB      -0.52066     0.01176    -0.21418    -0.94505    -0.11920    -0.22622
  largest force 20.9 meV/Å
point 4
DAV:   7    -0.271894543018E+03   -0.11981E-05   -0.12284E-05  3088   0.153E-02
   1 F= -.27189454E+03 E0= -.27189454E+03  d E =-.275739E-26
  in kB      -0.69140    -0.11162    -0.35069    -1.07842    -0.16114    -0.24065
  largest force 6.9 meV/Å
point 5
DAV:  14    -0.271894498813E+03   -0.18304E-06   -0.18249E-07  1408   0.798E-03
   1 F= -.27189450E+03 E0= -.27189450E+03  d E =-.549298E-26
  in kB      -0.68469     0.00232    -0.29594    -1.20470    -0.19950    -0.19634
  largest force 22.5 meV/Å
point 6
DAV:  14    -0.271894618428E+03   -0.45893E-07   -0.36861E-07  1408   0.525E-03
   1 F= -.27189462E+03 E0= -.27189462E+03  d E =-.915258E-26
  in kB      -0.68261    -0.05142    -0.31539    -1.13002    -0.16199    -0.21088
  largest force 4.6 meV/Å
point 7
DAV:  14    -0.271894599198E+03   -0.11689E-06   -0.44031E-07  1408   0.720E-03
   1 F= -.27189460E+03 E0= -.27189460E+03  d E =-.908204E-26
  in kB      -0.66969    -0.03473    -0.33260    -1.09837    -0.17951    -0.20529
  largest force 5.7 meV/Å
point 8
DAV:  14    -0.271894640316E+03    0.28267E-08   -0.18901E-07  1384   0.434E-03
   1 F= -.27189464E+03 E0= -.27189464E+03  d E =-.649200E-26
  in kB      -0.64800    -0.02262    -0.28888    -1.11927    -0.17757    -0.20535
  largest force 2.5 meV/Å
point 9
DAV:  14    -0.271894620176E+03   -0.56167E-07   -0.77758E-08  1384   0.305E-03
   1 F= -.27189462E+03 E0= -.27189462E+03  d E =-.779352E-26
  in kB      -0.72427    -0.07816    -0.37352    -1.13304    -0.17889    -0.20300
  largest force 4.1 meV/Å
point 10
DAV:  14    -0.271894620014E+03    0.50568E-09   -0.28954E-09  1360   0.405E-04
   1 F= -.27189462E+03 E0= -.27189462E+03  d E =-.791295E-26
  in kB      -0.69467    -0.04861    -0.34387    -1.13309    -0.17900    -0.20325
  largest force 4.0 meV/Å
```

The last point's cell, positions and forces are:

```
  volume of cell :      832.58
      direct lattice vectors                 reciprocal lattice vectors
     6.801950100  0.050525000 -0.000740600     0.146880161  0.018881941  0.034479566
    -1.213666200  9.452328000 -0.006230100    -0.000783710  0.105702179  0.013294381
    -2.825390500 -1.648258500 12.938565700     0.000008030  0.000051978  0.077296695

 POSITION                                       TOTAL-FORCE (eV/Angst)
 -----------------------------------------------------------------------------------
      1.22635      7.83018      3.46096         0.001516      0.000936     -0.003597
      4.17583      3.03994      8.71726        -0.000083     -0.000149      0.000932
      2.06711      8.05569      7.94810         0.000144      0.000341     -0.000215
     -0.05819      0.06669      6.32439        -0.001014     -0.001447     -0.001318
     -0.46681      2.97780      3.88169        -0.000318     -0.000295     -0.002103
      0.09061      5.02267     10.90596        -0.000380      0.000097      0.000182
      3.03721      4.47865      3.88705         0.000591      0.000181      0.000556
     -2.22280      0.55914     12.41033         0.000356      0.000010      0.000295
      2.64558      5.55947      2.19812         0.000408      0.000344     -0.000167
      0.21140      3.92845      9.16521         0.000336     -0.000396      0.000532
      1.62070      4.42742     12.09318         0.000161      0.000186      0.001061
     -1.67066      4.47586     11.80159         0.000230      0.000725      0.000002
     -0.34226      1.26203     12.05343        -0.001048     -0.000334      0.000307
     -0.13325      3.23425      1.09931        -0.000257      0.000453      0.000403
      3.29208      1.26972     10.92382        -0.000544      0.000479      0.000077
      2.95975      8.66526      5.35133         0.000188     -0.000222     -0.000033
     -1.26116      2.45096      6.41613         0.000059     -0.000373      0.000575
      2.23485      1.47197      7.28574        -0.000230     -0.000013      0.000182
     -1.25372     -0.22057      8.78439        -0.001491     -0.000437      0.000092
      3.57476      5.73748      8.61875         0.000549     -0.000336      0.000195
     -0.21819      7.14146      6.86483        -0.000262     -0.000699      0.000194
     -0.70484      6.70824      2.03041         0.000291      0.000162      0.000430
      0.40195      0.39768      3.60044         0.000204      0.000300      0.000158
      2.93204      8.99670      1.56166         0.000139      0.000485     -0.000328
      4.53590      5.42207      4.89155         0.000096     -0.000286     -0.000414
      1.36928      4.74110      5.09331         0.000089      0.000700      0.000717
     -1.05784      7.54801     12.57588         0.000243     -0.000146      0.000310
      3.66845      1.45420      5.51841        -0.000104      0.000163      0.000460
      5.22409      8.79128      1.70409        -0.000035      0.000131     -0.000108
     -1.51805      7.15242      8.76939        -0.000009     -0.000270      0.000074
     -3.41102      7.79542     12.50488         0.000309      0.000198      0.000263
      0.14151      7.21941     10.55048        -0.000163     -0.000372      0.000120
      3.41261      2.39462      3.31295         0.000029     -0.000117      0.000164
 -----------------------------------------------------------------------------------
    total drift:                                0.001931      0.014026     -0.002593
```

Strain 6 reversed is ε₆ = −1.5%.

```
point 1
DAV:  12    -0.271885039827E+03    0.12600E-05   -0.10983E-06  1792   0.552E-03
   1 F= -.27188504E+03 E0= -.27188504E+03  d E =-.625859E-19
  in kB       0.76278    -1.28041    -0.71477     3.53733     0.15223    -0.01288
  largest force 177.7 meV/Å
point 2
DAV:  11    -0.271894198596E+03   -0.98906E-06   -0.21834E-06  1800   0.928E-03
   1 F= -.27189420E+03 E0= -.27189420E+03  d E =-.726937E-18
  in kB      -0.17166    -0.52681    -0.28920     1.02481     0.01999     0.10018
  largest force 15.0 meV/Å
point 3
DAV:   8    -0.271894413236E+03    0.36669E-06   -0.10121E-06  1728   0.725E-03
   1 F= -.27189441E+03 E0= -.27189441E+03  d E =-.144320E-15
  in kB      -0.13057    -0.36217    -0.23995     1.03536     0.06908     0.06506
  largest force 13.1 meV/Å
point 4
DAV:   7    -0.271894488261E+03   -0.68585E-06   -0.69381E-06  2256   0.123E-02
   1 F= -.27189449E+03 E0= -.27189449E+03  d E =-.415987E-14
  in kB      -0.15783    -0.41034    -0.25227     1.11744     0.09650     0.07092
  largest force 8.9 meV/Å
point 5
DAV:  14    -0.271894544309E+03    0.15258E-07   -0.27881E-07  1408   0.641E-03
   1 F= -.27189454E+03 E0= -.27189454E+03  d E =-.704238E-13
  in kB      -0.20563    -0.45737    -0.25636     1.12755     0.08212     0.07272
  largest force 9.8 meV/Å
point 6
DAV:  14    -0.271894547568E+03   -0.78355E-07   -0.27893E-07  1408   0.498E-03
   1 F= -.27189455E+03 E0= -.27189455E+03  d E =-.272274E-12
  in kB      -0.17841    -0.47563    -0.28923     1.08829     0.09844     0.08846
  largest force 6.7 meV/Å
point 7
DAV:  14    -0.271894549719E+03   -0.27219E-07   -0.15477E-07  1392   0.248E-03
   1 F= -.27189455E+03 E0= -.27189455E+03  d E =-.812674E-12
  in kB      -0.19787    -0.44134    -0.27293     1.07835     0.08499     0.07133
  largest force 4.9 meV/Å
point 8
DAV:  14    -0.271894567802E+03   -0.14301E-07   -0.22061E-07  1392   0.549E-03
   1 F= -.27189457E+03 E0= -.27189457E+03  d E =-.584016E-12
  in kB      -0.20650    -0.46108    -0.24865     1.09723     0.09964     0.07380
  largest force 7.3 meV/Å
point 9
DAV:  14    -0.271894571064E+03   -0.38352E-07   -0.13339E-07  1384   0.385E-03
   1 F= -.27189457E+03 E0= -.27189457E+03  d E =-.629195E-12
  in kB      -0.20986    -0.49956    -0.29815     1.09946     0.08590     0.08605
  largest force 5.0 meV/Å
point 10
DAV:  14    -0.271894571134E+03    0.10659E-08   -0.55458E-09  1312   0.674E-04
   1 F= -.27189457E+03 E0= -.27189457E+03  d E =-.641021E-12
  in kB      -0.18905    -0.47863    -0.27767     1.09955     0.08601     0.08588
  largest force 4.7 meV/Å
```

The last point's cell, positions and forces are:

```
  volume of cell :      832.58
      direct lattice vectors                 reciprocal lattice vectors
     6.801957500 -0.051504400 -0.000740600     0.147179930  0.021087391  0.034479566
    -1.355595600  9.471597400 -0.006230100     0.000801825  0.105702315  0.013294382
    -2.800983100 -1.606060700 12.938565700     0.000008811  0.000052104  0.077296695

 POSITION                                       TOTAL-FORCE (eV/Angst)
 -----------------------------------------------------------------------------------
      1.08756      7.80939      3.46349         0.000498     -0.000665      0.000573
      4.13956      2.98967      8.69448        -0.001106     -0.001160     -0.000375
      1.95567      7.99292      7.96519        -0.001228      0.001919      0.000439
     -0.06767      0.06869      6.32459         0.000145     -0.000056     -0.000138
     -0.50046      2.94487      3.85032         0.000541     -0.003424     -0.003136
     -0.00037      5.04396     10.90146         0.000558     -0.000041      0.000337
      2.97051      4.43832      3.91016        -0.000152      0.000011     -0.000247
     -2.20871      0.58764     12.39840        -0.000614      0.000170      0.000197
      2.54484      5.52558      2.23157         0.000179      0.000020      0.000173
      0.11315      3.95757      9.15485         0.000314     -0.000060      0.000328
      1.53693      4.44041     12.07415        -0.000564      0.000349      0.000255
     -1.75523      4.49666     11.80754        -0.000315     -0.000005      0.000151
     -0.33559      1.31299     12.05884         0.000135      0.000487      0.000164
     -0.17697      3.20340      1.08409        -0.000452     -0.000186     -0.000306
      3.30728      1.18884     10.90738        -0.000016     -0.000061     -0.000030
      2.80116      8.63312      5.35994         0.000030      0.000285      0.000025
     -1.27053      2.46972      6.40332         0.000704      0.000341     -0.000138
      2.21918      1.44199      7.29278         0.000283      0.000205     -0.000324
     -1.22167     -0.21259      8.79444        -0.000097     -0.000240      0.000177
      3.46581      5.66641      8.63122        -0.000328     -0.000595      0.000273
     -0.33734      7.16192      6.86374        -0.000142      0.000187      0.000539
     -0.82338      6.71201      2.00150         0.000031      0.000038     -0.000188
      0.39302      0.36638      3.60313         0.000490      0.000011      0.000522
      2.80537      8.95852      1.55974         0.000270      0.000444     -0.000241
      4.46625      5.37820      4.91513         0.000445      0.000534      0.000618
      1.30618      4.68155      5.12677        -0.000006      0.000027      0.000072
     -1.16230      7.57338     12.57629        -0.000075      0.000120      0.000004
      3.64073      1.40261      5.51754         0.000204     -0.000274      0.000163
      5.09430      8.69398      1.69201        -0.000072      0.000371     -0.000245
     -1.62604      7.18163      8.77546         0.000353      0.000536      0.000269
     -3.51108      7.84329     12.49585         0.000029      0.000137      0.000226
      0.04159      7.24237     10.55089         0.000138      0.000213      0.000031
      3.36443      2.35958      3.31873        -0.000182      0.000363     -0.000169
 -----------------------------------------------------------------------------------
    total drift:                                0.009874      0.006768     -0.009776
```

### From the stresses to their changes

With a finite basis, VASP's normal stresses carry an offset, which its energies don't, and which falls as one over the volume. It can be read from any strain that changes the volume, provided that both its cells settled and stayed in the same state. Between the two signs, Simpson's rule gives the work per volume as (σ₊ + 4σ₀ + σ₋)·ε/3, and the excess of that over the rise in energy per volume, divided by the change in relative volume, is the offset.

| strain | work (MPa) | rise in energy (MPa) | change in relative volume | offset (GPa) |
| --- | --- | --- | --- | --- |
| 1 | 0.78 | -0.08 | 0.020 | 0.043 |
| 2 | 0.52 | -0.47 | 0.020 | 0.049 |
| 3 | 0.65 | -0.26 | 0.020 | 0.046 |

Their median, 0.046 GPa, times the unstrained volume over the cell's own, is taken off every normal stress from here on. The values span 0.006 GPa. That leaves the unstrained cell with a stress of -0.004 -0.016 -0.010 0.009 0.004 -0.003 GPa.

Strain 1. Less the offset, the relaxed stress is 0.233 0.073 0.077 0.010 0.020 0.014 GPa, and the opposite strain's -0.255 -0.117 -0.106 0.009 -0.010 -0.017. Half their difference is 0.244 0.095 0.091 0.001 0.015 0.016 GPa. From the first points, with the atoms clamped, it is 0.869 0.217 0.315 0.007 0.013 0.073 GPa. The atoms relaxed away from where the strain put them. Taking half the difference between the two signs, the root mean square and the largest shift of each element are, in mÅ: Na 36.9 and 56.5; Si 17.3 and 22.1; Cl 27.6 and 56.9; Cu 5.0 and 5.0; Zn 5.9 and 7.6; Se 15.0 and 20.7.

Strain 2. Less the offset, the relaxed stress is 0.090 0.169 0.107 0.001 -0.001 -0.011 GPa, and the opposite strain's -0.103 -0.226 -0.141 0.009 0.019 0.015. Half their difference is 0.097 0.198 0.124 -0.004 -0.010 -0.013 GPa. From the first points, with the atoms clamped, it is 0.216 0.908 0.212 0.013 0.011 -0.070 GPa. The atoms relaxed away from where the strain put them. Taking half the difference between the two signs, the root mean square and the largest shift of each element are, in mÅ: Na 23.9 and 38.4; Si 10.9 and 15.9; Cl 18.7 and 32.7; Cu 3.5 and 3.5; Zn 10.9 and 15.3; Se 18.6 and 25.2.

Strain 3. Less the offset, the relaxed stress is 0.085 0.103 0.189 0.005 0.026 -0.001 GPa, and the opposite strain's -0.092 -0.154 -0.229 0.010 -0.018 0.003. Half their difference is 0.088 0.128 0.209 -0.003 0.022 -0.002 GPa. From the first points, with the atoms clamped, it is 0.315 0.212 0.834 0.012 0.003 -0.027 GPa. The atoms relaxed away from where the strain put them. Taking half the difference between the two signs, the root mean square and the largest shift of each element are, in mÅ: Na 31.5 and 51.5; Si 12.4 and 13.5; Cl 22.3 and 47.5; Cu 11.8 and 11.8; Zn 14.3 and 17.6; Se 18.8 and 27.4.

Strain 4. Less the offset, the relaxed stress is 0.006 -0.023 -0.016 0.086 0.004 0.010 GPa, and the opposite strain's -0.009 -0.005 -0.014 -0.077 0.012 -0.012. Half their difference is 0.008 -0.009 -0.001 0.082 -0.004 0.011 GPa. From the first points, with the atoms clamped, it is 0.010 0.019 0.018 0.367 -0.043 0.023 GPa. The atoms relaxed away from where the strain put them. Taking half the difference between the two signs, the root mean square and the largest shift of each element are, in mÅ: Na 18.2 and 28.2; Si 23.0 and 24.1; Cl 28.2 and 41.4; Cu 10.5 and 10.5; Zn 8.4 and 12.3; Se 18.7 and 29.6.

Strain 5. Less the offset, the relaxed stress is 0.019 -0.036 0.023 0.004 0.104 0.014 GPa, and the opposite strain's -0.032 -0.001 -0.044 0.014 -0.100 -0.017. Half their difference is 0.025 -0.018 0.034 -0.005 0.102 0.015 GPa. From the first points, with the atoms clamped, it is 0.019 0.017 0.004 -0.043 0.486 0.001 GPa. The atoms relaxed away from where the strain put them. Taking half the difference between the two signs, the root mean square and the largest shift of each element are, in mÅ: Na 20.0 and 29.3; Si 16.9 and 18.5; Cl 25.7 and 46.5; Cu 10.5 and 10.5; Zn 9.4 and 11.1; Se 19.9 and 22.3.

Strain 6. Less the offset, the relaxed stress is 0.024 -0.041 -0.011 0.018 0.020 0.113 GPa, and the opposite strain's -0.027 0.002 -0.018 -0.009 -0.009 -0.110. Half their difference is 0.025 -0.022 0.003 0.013 0.014 0.112 GPa. From the first points, with the atoms clamped, it is 0.109 -0.105 -0.040 0.023 0.001 0.349 GPa. The atoms relaxed away from where the strain put them. Taking half the difference between the two signs, the root mean square and the largest shift of each element are, in mÅ: Na 16.5 and 26.1; Si 12.8 and 13.6; Cl 18.1 and 26.5; Cu 6.3 and 6.3; Zn 7.4 and 11.7; Se 11.2 and 12.9.

### Checks

The energies give a second estimate of each strain's stiffness, ε·Cε/|ε|², which owes nothing to the stresses. It can be much noisier, since the number of plane waves changes in steps with the cell, and so is only a check against gross errors. The sag is the work done on a cell, by the trapezoid rule, less its rise in energy, as a mean over the two signs. It is near zero if the response is linear, and large if the atoms or electrons fell into another state.

| strain | stiffness from the stresses (GPa) | from the energies (GPa) | mean sag (meV/atom) | largest shift of an atom (mÅ) | largest stress that the fit misses (GPa) |
| --- | --- | --- | --- | --- | --- |
| 1 | 24.4 | 24.5 | -0.001 | 62.7 | 0.003 |
| 2 | 19.8 | 19.8 | 0.000 | 51.2 | 0.002 |
| 3 | 20.9 | 20.6 | 0.002 | 54.3 | 0.003 |
| 4 | 5.4 | 5.3 | 0.002 | 44.3 | 0.002 |
| 5 | 6.8 | 6.9 | -0.002 | 48.3 | 0.001 |
| 6 | 7.4 | 7.3 | 0.002 | 41.6 | 0.002 |

To test the k-mesh, strain 1's relaxed cells were calculated again on a 4×3×2 mesh, without relaxing further. Less the offset, the stress came out, in GPa, as:

```
strain 1          0.2349 0.0746 0.0780 0.0104 0.0200 0.0144
strain 1 reversed -0.2549 -0.1176 -0.1066 0.0090 -0.0099 -0.0165
```

Divided by the strain's smallest component, 1%, the change in half their difference moves a constant by at most 0.10 GPa.

To test the strain's size, strain 6 was repeated at half of it.

For ε₆ = 0.75%, the points were:

```
point 1
DAV:  12    -0.271895617807E+03    0.12411E-05   -0.11115E-06  1792   0.580E-03
   1 F= -.27189562E+03 E0= -.27189562E+03  d E =-.221266E-16
  in kB      -0.93566     0.23679    -0.14661    -1.70888    -0.20401    -0.03459
  largest force 85.1 meV/Å
point 2
DAV:   8    -0.271897734697E+03   -0.25249E-06   -0.31169E-06  2048   0.996E-03
   1 F= -.27189773E+03 E0= -.27189773E+03  d E =-.304160E-12
  in kB      -0.31449     0.03210    -0.14664    -0.47062    -0.12723    -0.10725
  largest force 15.1 meV/Å
point 3
DAV:   8    -0.271897596397E+03    0.76739E-06   -0.14949E-06  1776   0.816E-03
   1 F= -.27189760E+03 E0= -.27189760E+03  d E =-.880999E-11
  in kB      -0.44712    -0.10288    -0.28273    -0.40505    -0.07303    -0.11838
  largest force 15.5 meV/Å
point 4
DAV:   8    -0.271897820901E+03    0.15506E-06   -0.11272E-06  1648   0.901E-03
   1 F= -.27189782E+03 E0= -.27189782E+03  d E =-.352127E-28
  in kB      -0.46518    -0.10950    -0.26589    -0.49433    -0.12116    -0.10889
  largest force 5.3 meV/Å
point 5
DAV:  14    -0.271897846547E+03    0.85176E-07   -0.24747E-07  1408   0.645E-03
   1 F= -.27189785E+03 E0= -.27189785E+03  d E =-.262190E-27
  in kB      -0.53327    -0.13075    -0.34119    -0.58137    -0.12198    -0.10572
  largest force 8.6 meV/Å
point 6
DAV:  14    -0.271897874047E+03   -0.76390E-07   -0.11957E-07  1408   0.316E-03
   1 F= -.27189787E+03 E0= -.27189787E+03  d E =-.521927E-27
  in kB      -0.54587    -0.15543    -0.33884    -0.54392    -0.11544    -0.12164
  largest force 2.9 meV/Å
point 7
DAV:  14    -0.271897872438E+03   -0.88003E-08   -0.14770E-07  1408   0.396E-03
   1 F= -.27189787E+03 E0= -.27189787E+03  d E =-.526690E-27
  in kB      -0.53559    -0.15725    -0.34785    -0.51118    -0.12388    -0.12079
  largest force 4.1 meV/Å
point 8
DAV:  14    -0.271897882983E+03    0.19259E-07   -0.47245E-08  1392   0.299E-03
   1 F= -.27189788E+03 E0= -.27189788E+03  d E =-.819053E-27
  in kB      -0.54979    -0.16996    -0.34543    -0.53043    -0.12804    -0.12794
  largest force 1.5 meV/Å
point 9
DAV:  14    -0.271897882988E+03    0.76034E-09   -0.46640E-09  1360   0.601E-04
   1 F= -.27189788E+03 E0= -.27189788E+03  d E =-.838415E-27
  in kB      -0.55744    -0.17756    -0.35323    -0.53028    -0.12794    -0.12794
  largest force 1.5 meV/Å
```

For ε₆ = −0.75%, the points were:

```
point 1
DAV:  12    -0.271895424179E+03    0.11148E-05   -0.12113E-06  1800   0.565E-03
   1 F= -.27189542E+03 E0= -.27189542E+03  d E =-.575046E-12
  in kB       0.15223    -0.81276    -0.54845     1.78151     0.03023    -0.02760
  largest force 88.1 meV/Å
point 2
DAV:   8    -0.271897647383E+03   -0.28710E-06   -0.32137E-06  2016   0.101E-02
   1 F= -.27189765E+03 E0= -.27189765E+03  d E =-.179593E-11
  in kB      -0.13141    -0.27625    -0.14373     0.52692    -0.03719     0.03149
  largest force 12.5 meV/Å
point 3
DAV:   7    -0.271897608831E+03   -0.67135E-06   -0.15052E-05  2984   0.180E-02
   1 F= -.27189761E+03 E0= -.27189761E+03  d E =-.436801E-11
  in kB      -0.33951    -0.37929    -0.35196     0.47400    -0.02176     0.02116
  largest force 8.3 meV/Å
point 4
DAV:   7    -0.271897691894E+03   -0.62108E-07   -0.35764E-06  2024   0.847E-03
   1 F= -.27189769E+03 E0= -.27189769E+03  d E =-.220909E-11
  in kB      -0.29249    -0.40589    -0.33564     0.57087    -0.01961     0.00630
  largest force 5.4 meV/Å
point 5
DAV:  14    -0.271897722811E+03   -0.41767E-06   -0.34091E-07  1408   0.343E-03
   1 F= -.27189772E+03 E0= -.27189772E+03  d E =-.173173E-11
  in kB      -0.35322    -0.52677    -0.43749     0.64104    -0.01235     0.01207
  largest force 5.9 meV/Å
point 6
DAV:  14    -0.271897752791E+03    0.13424E-08   -0.79046E-08  1408   0.355E-03
   1 F= -.27189775E+03 E0= -.27189775E+03  d E =-.229805E-11
  in kB      -0.27632    -0.41572    -0.34030     0.57980    -0.01199     0.00931
  largest force 2.3 meV/Å
point 7
DAV:  14    -0.271897770245E+03   -0.12195E-07   -0.13710E-07  1408   0.360E-03
   1 F= -.27189777E+03 E0= -.27189777E+03  d E =-.173388E-11
  in kB      -0.27687    -0.41218    -0.30873     0.54677    -0.01095     0.01043
  largest force 3.0 meV/Å
point 8
DAV:  14    -0.271897780573E+03    0.27103E-08   -0.82054E-08  1408   0.313E-03
   1 F= -.27189778E+03 E0= -.27189778E+03  d E =-.187254E-11
  in kB      -0.27003    -0.41781    -0.30278     0.55992    -0.00684     0.01318
  largest force 2.2 meV/Å
point 9
DAV:  14    -0.271897780653E+03    0.97280E-08   -0.23973E-09  1344   0.570E-04
   1 F= -.27189778E+03 E0= -.27189778E+03  d E =-.189034E-11
  in kB      -0.26858    -0.41664    -0.30137     0.56003    -0.00683     0.01336
  largest force 2.2 meV/Å
```

Less the offset, the relaxed stress is 0.010 -0.028 -0.010 0.013 0.013 0.053 GPa, and the opposite strain's -0.019 -0.004 -0.016 0.001 -0.001 -0.056. Half their difference is 0.014 -0.012 0.003 0.006 0.007 0.055 GPa. Doubled, that is 0.029 -0.024 0.005 0.012 0.014 0.109 GPa, against the whole strain's 0.025 -0.022 0.003 0.013 0.014 0.112. The difference has a part of 0.0010 GPa that is common to the three normal stresses, and at most 0.0034 GPa besides. The first is read as noise in the pressure, which any strain would have, and over a normal strain of 1% it is 0.10 GPa in a constant. The second holds noise as well as any curvature, and over the whole strain's smallest component, 1.5%, it is 0.23 GPa.

### The tensor

A least-squares fit of a tensor with the crystal's symmetry to all these stresses has 15 to spare. It leaves at most 0.32 GPa unexplained in a constant, and a standard deviation of 0.19 GPa. With the atoms relaxed it is, in GPa:

```
    24.4      9.6      9.0      0.4      1.6      1.6
     9.6     19.8     12.6     -0.6     -1.1     -1.4
     9.0     12.6     20.9     -0.1      2.2      0.1
     0.4     -0.6     -0.1      5.4     -0.3      0.8
     1.6     -1.1      2.2     -0.3      6.8      1.0
     1.6     -1.4      0.1      0.8      1.0      7.4
```

With the atoms clamped it is:

```
    86.9     21.7     31.5      0.7      1.2      7.3
    21.7     90.8     21.2      1.3      1.1     -7.0
    31.5     21.2     83.4      1.2      0.3     -2.7
     0.7      1.3      1.2     24.5     -2.9      1.6
     1.2      1.1      0.3     -2.9     32.4      0.0
     7.3     -7.0     -2.7      1.6      0.0     23.3
```

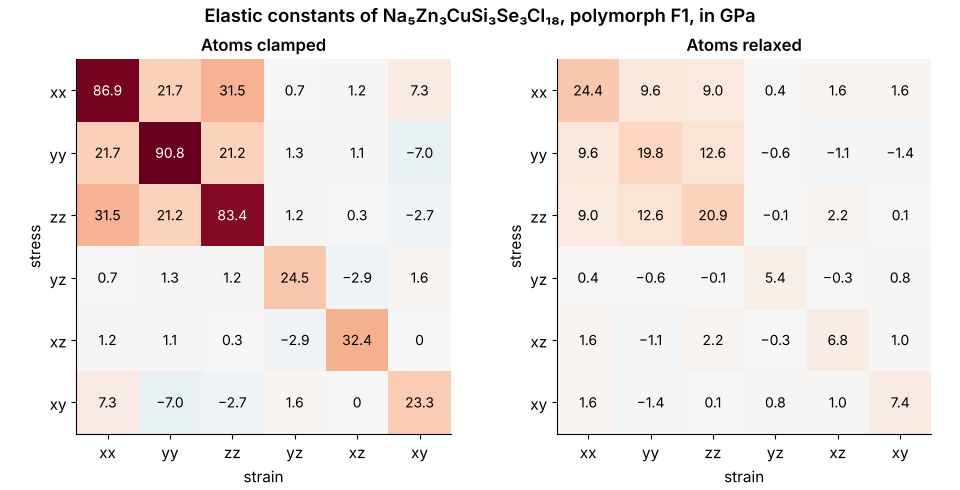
The elastic constants of polymorph F1 in GPa, with the atoms carried along by the strain (left) and after they relax (right). The atoms' own relaxation lowers the six diagonal constants by 68 to 79%.

The error bar of a constant is taken as the root of the summed squares of the fit's scatter, the change with the mesh and the change with the size of the strain, which is √(0.19² + 0.10² + 0.23²) = 0.31 GPa. A constant with an index of 1, 2 or 3 also has the noise in the pressure, which makes √(0.31² + 0.10²) = 0.33 GPa. It covers those alone, as far as the runs here test them. It leaves out the cutoff, the Fourier grids, the limit on forces, the stress left in the unstrained cell, the functional's error and the effect of temperature.

A crystal is mechanically stable if every strain costs energy, which needs all six eigenvalues to be positive in Kelvin's form, where each shear's row and column is multiplied by √2. They are 5.9, 10.0, 12.4, 14.3, 19.1 and 42.7 GPa. It is mechanically stable, since the tensor's least eigenvalue is 5.9 GPa, for a strain in the proportions ε₁ = −0.2, ε₂ = 1, ε₃ = −0.84, ε₄ = 0.26, ε₅ = 0.84, ε₆ = 0.17. This tests uniform strains only. The atoms relax within each strained cell's own size and symmetry, so an unstable vibration need not show.

### A polycrystal's moduli

The compliance is the tensor's inverse. In 1/TPa it is:

```
   55.01   -23.21    -8.29    -5.04   -12.47   -14.18
  -23.21   100.19   -54.45     9.99    37.63    18.37
   -8.29   -54.45    87.95    -4.28   -35.31    -4.20
   -5.04     9.99    -4.28   188.62    15.46   -19.21
  -12.47    37.63   -35.31    15.46   170.52   -14.32
  -14.18    18.37    -4.20   -19.21   -14.32   144.96
```

Voigt's bound gives every grain the same strain. With A = C₁₁ + C₂₂ + C₃₃ = 65.1, B = C₁₂ + C₁₃ + C₂₃ = 31.2 and D = C₄₄ + C₅₅ + C₆₆ = 19.7 GPa, the bulk modulus is (A + 2B)/9 = 14.2 GPa and the shear modulus (A − B + 3D)/15 = 6.2 GPa. Reuss's bound gives every grain the same stress. The same sums of the compliance are A′ = 243.15, B′ = -85.95 and D′ = 504.09 per TPa, so the bulk modulus is 1/(A′ + 2B′) = 14.0 GPa and the shear modulus 15/(4A′ − 4B′ + 3D′) = 5.3 GPa.

Hill's means of the two bounds are K = 14.1 GPa and G = 5.8 GPa. Young's modulus is then 9KG/(3K + G) = 15.2 GPa, and Poisson's ratio (3K − 2G)/(6K + 2G) = 0.320. The universal index of anisotropy comes from the ratios of the bounds, as 5 × 6.200/5.303 + 14.163/14.035 − 6 = 0.85, where an isotropic solid has 0.

Pugh's ratio K/G is 2.45. The larger it is, the more easily the crystal shears for its resistance to compression.

### How it depends on direction

Written with four indices, C_ijkl is the entry of Voigt's matrix, and S_ijkl is that of the compliance above, halved for each of its two pairs of indices that is a shear. Along a unit vector n, Young's modulus is 1/(S_ijkl n_i n_j n_k n_l), and the linear compressibility, by which a pressure shortens that direction, is S_ijkk n_i n_j. The shear modulus and Poisson's ratio also depend on a second direction at right angles, so the table has their ranges. The squares of the three sound speeds are the eigenvalues of C_ijkl n_j n_l over the density. The directions are those of the conventional cell.

| direction | Young's modulus (GPa) | linear compressibility (1/TPa) | shear modulus (GPa) | Poisson's ratio | sound speeds (km/s) |
| --- | --- | --- | --- | --- | --- |
| [1 0 0] | 18.2 | 23.52 | 5.7 to 7.2 | 0.14 to 0.43 | 1.51, 1.72, 3.05 |
| [0 1 0] | 10.7 | 22.55 | 5.2 to 6.3 | 0.10 to 0.66 | 1.41, 1.57, 2.80 |
| [0 0 1] | 9.9 | 27.09 | 5.1 to 6.6 | 0.13 to 0.60 | 1.39, 1.59, 2.71 |
| [1 1 0] | 11.5 | 22.78 | 4.4 to 7.7 | 0.19 to 0.54 | 1.33, 1.75, 2.83 |
| [1 −1 0] | 15.9 | 22.95 | 4.6 to 6.4 | 0.02 to 0.61 | 1.44, 1.58, 2.95 |
| [1 0 1] | 14.9 | 22.13 | 5.1 to 6.0 | 0.04 to 0.63 | 1.45, 1.59, 3.00 |
| [1 0 −1] | 9.5 | 29.34 | 5.1 to 6.9 | 0.14 to 0.58 | 1.41, 1.63, 2.62 |
| [0 1 1] | 13.5 | 26.89 | 3.2 to 7.5 | 0.17 to 0.47 | 1.10, 1.70, 2.79 |
| [0 1 −1] | 14.6 | 24.43 | 3.2 to 6.4 | 0.20 to 0.44 | 1.15, 1.55, 2.89 |
| [1 1 1] | 15.4 | 23.24 | 3.4 to 8.0 | 0.23 to 0.41 | 1.22, 1.76, 2.92 |
| [1 1 −1] | 12.6 | 26.74 | 3.1 to 7.6 | 0.26 to 0.41 | 1.10, 1.71, 2.74 |
| [1 −1 1] | 17.6 | 21.55 | 4.0 to 5.9 | 0.17 to 0.45 | 1.34, 1.53, 3.01 |
| [1 −1 −1] | 13.0 | 28.47 | 3.6 to 6.5 | 0.11 to 0.52 | 1.23, 1.57, 2.80 |

Over all directions, given as Cartesian unit vectors, Young's modulus runs from 9.2 GPa along (-0.45, -0.06, 0.89) to 22.9 GPa along (0.89, 0.30, 0.33), and the linear compressibility runs from 19.20 per TPa along (0.76, -0.06, 0.65) to 29.52 per TPa along (-0.65, 0.04, 0.76). The shear modulus runs from 3.0 to 9.0 GPa, and Poisson's ratio from -0.03 to 0.71.

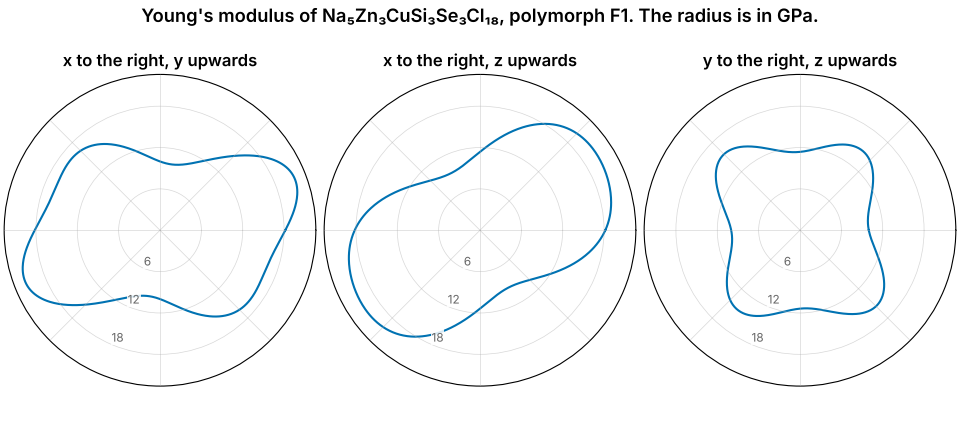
Young's modulus of polymorph F1 along each direction in the three Cartesian planes. An isotropic solid would give three equal circles. Over all directions, in these planes or not, it runs from 9.2 to 22.9 GPa.

### Sound and the Debye temperature

With the standard atomic masses, the cell's 1333.90 u in 832.63 Å³ make a density ρ of 2.660 g/cm³. In a polycrystal the longitudinal speed is √((K + 4G/3)/ρ) = 2.860 km/s and the transverse √(G/ρ) = 1.470 km/s. With these as v_l and v_t, Debye's mean speed is v = [(2/v_t³ + 1/v_l³)/3]^(−1/3) = 1.647 km/s. Averaging the single crystal's own 1/v³ over directions gives 1.627 km/s instead. With 33 atoms in the cell, Debye's wave number is k_D = (6π² N/V)^(1/3) = 1.3289 per Å, and the Debye temperature is ħ k_D v/k_B = 167 K. It governs the lattice's heat capacity at low temperatures, and ignores the optical branches.

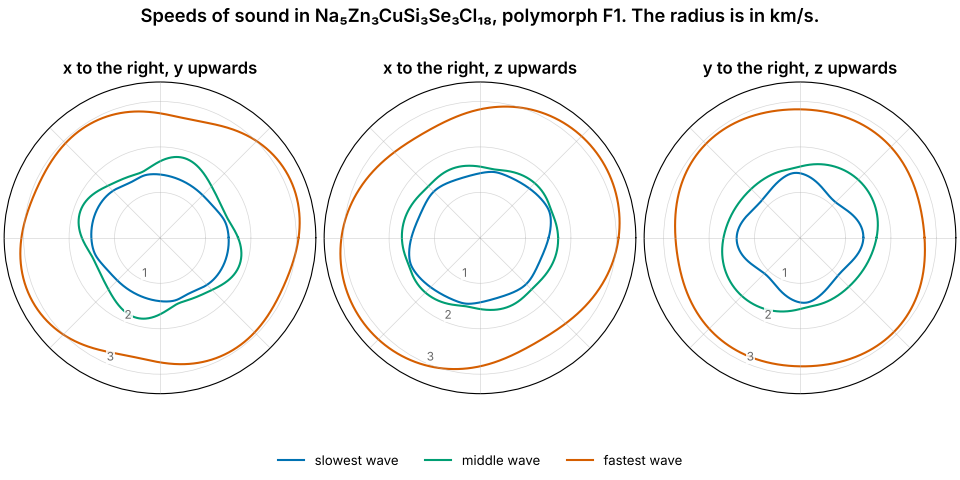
The phase speeds of the three sound waves of polymorph F1 along each direction in the three Cartesian planes. In these planes the slowest falls to 1.10 km/s, and the fastest reaches 3.17 km/s.

For error bars, the working above was repeated on 1,000 tensors. In each, every independent constant was shifted by a Gaussian draw with a standard deviation of 0.31 GPa. The noise in the pressure, 0.10 GPa, was drawn once for all the constants whose indices are both at most 3, and separately for each that has one such index. Half the range that holds the middle 68% of the results gives K = 14.1 ± 0.2 GPa, G = 5.8 ± 0.1 GPa, a Young's modulus of 15.2 ± 0.3 GPa, a Poisson's ratio of 0.320 ± 0.005, a longitudinal speed of 2.86 ± 0.02 km/s, a transverse speed of 1.47 ± 0.02 km/s and a Debye temperature of 167 ± 2 K. These leave out the uncertainty of Hill's mean itself, which the bounds put within ±0.1 GPa for K and ±0.4 GPa for G.

### Films

A film that is held to a substrate has an equal strain e in its plane and no stress on its faces. Its energy per volume is M e², where M is the plane's biaxial modulus, and its strain along the normal is proportional to e. The tensor gives these for the low-index planes:

| plane | biaxial modulus (GPa) | normal strain over e | energy at a misfit of 2% (meV/atom) |
| --- | --- | --- | --- |
| (1 0 0) | 26.6 | -0.68 | 1.7 |
| (0 1 0) | 18.2 | -1.17 | 1.1 |
| (0 0 1) | 20.3 | -1.06 | 1.3 |
| (1 1 0) | 25.1 | -0.78 | 1.6 |
| (1 0 1) | 25.5 | -0.68 | 1.6 |
| (1 0 −1) | 25.4 | -0.86 | 1.6 |
| (1 −1 0) | 22.9 | -0.88 | 1.4 |
| (0 1 1) | 21.5 | -1.00 | 1.4 |
| (0 1 −1) | 22.7 | -0.95 | 1.4 |
| (1 1 1) | 25.2 | -0.74 | 1.6 |
| (1 1 −1) | 24.2 | -0.87 | 1.5 |
| (1 −1 1) | 22.3 | -0.86 | 1.4 |
| (1 −1 −1) | 25.6 | -0.86 | 1.6 |

### How far to trust it

These are the constants of a perfect crystal at 0 K without vibrations. Warming usually softens a crystal, and pores soften a polycrystal much more. No error bar here covers the functional's own error. The cell has no centre of inversion, so a strain may polarise it. These constants are at zero electric field, and the sound speeds leave out the stiffening that such a polarisation would bring.

## Ideal strength of Na5Zn3CuSi3Se3Cl18, polymorph F1

The ideal strength is the highest stress that a perfect crystal bears before it gives way. A real one fails at its flaws far sooner, but the ideal strength sets the limit, and shows which bonds go first and whether shear or tension is the easier way to fail.

The values are for this polymorph's structure F1-1.

The settings and the unstrained structure are those of the elastic constants: VASP with plane waves up to 600 eV and r²SCAN+rVV10, in a cell of 33 atoms with a 3×2×2 k-mesh. There is no spin polarisation or spin–orbit coupling. A load is applied in steps, each to the last one's relaxed cell. One strain is imposed, and the other five and the atoms relax until those stresses match the unstrained cell's, to forces under 10 meV/Å, or 20 after eight points. A relaxation starts from a guess in the open learned potential PET-OMat, where that stays near the start. That guess could break a bond too soon, so where the stress falls by over 3% straight after its highest, the step is done again without it. A load ends once its stress has fallen by about 2% from its highest, or after twelve steps, or at a step that doesn't settle. So only the first peak is found, which may be a slip or a change of structure rather than a fracture. The first pull is across the most widely spaced planes. The shear slides the most widely spaced planes along their shortest repeat, in one sense only. The cell keeps whatever symmetry the load leaves it, so a weaker way of failing that breaks that symmetry, or needs a larger cell, would be missed. The numbers of k-points and of points in the Fourier grids stay as they were, so along a stretch the k-mesh gets finer and the grids coarser.

For each point the listings have VASP's last cycle, its energy in eV and its stress, and then the largest force. The stress is in kbar, in the order xx, yy, zz, xy, yz, zx, and is positive in compression. In the tables it is multiplied by −0.1 and resolved on the load. It is the true stress, and the strain is the engineering one. Normal stresses first have the finite basis's offset taken off, which is 0.046 GPa, with tension positive, times the unstrained volume over the cell's own. The unstrained cell keeps a stress of -0.004 -0.016 -0.010 0.009 0.004 -0.003 GPa, with tension positive and in the order xx, yy, zz, yz, xz, xy. Indices are the conventional cell's, and Cartesian directions refer to the frame that has x along a and y in the plane of a and b. The unstrained cell's last point was:

```
DAV:  14    -0.271898885761E+03   -0.96952E-08   -0.22417E-09  1336   0.603E-04
   1 F= -.27189889E+03 E0= -.27189889E+03  d E =-.119911E-28
  in kB      -0.41282    -0.30079    -0.36059     0.03414    -0.08709    -0.03653
```

Gaps are followed on the k-mesh alone, whose points are in the calculated cell's reciprocal vectors, so the true one may be smaller.

The levels, in eV, are:

```
on the mesh  k = 0.0000 0.5000 0.0000  highest filled 1.7072  lowest empty 5.0968
on the mesh  k = 0.0000 0.0000 0.0000  highest filled 1.7036  lowest empty 4.6965
```

The gap is 4.6965 − 1.7072 = 2.9893 eV.

### The pull across (0 0 1)

In Cartesian axes the pull is along (0.00, 0.00, 1.00). Each step adds a strain of 4% to the last cell.

Step 1:

```
point 1
DAV:  11    -0.271584662424E+03   -0.10577E-05   -0.15351E-05  3392   0.148E-02
   1 F= -.27158466E+03 E0= -.27158466E+03  d E =-.368425E-21
  in kB     -11.30278    -7.72109   -29.12548     0.99233    -0.65279    -0.31655
  largest force 914.0 meV/Å
point 2
DAV:  13    -0.271841760866E+03   -0.67409E-06   -0.32039E-06  1936   0.103E-02
   1 F= -.27184176E+03 E0= -.27184176E+03  d E =-.408118E-18
  in kB       0.08864    -0.41909    -3.94312    -0.16375    -0.11736    -0.34202
  largest force 179.6 meV/Å
point 3
DAV:  10    -0.271850231510E+03   -0.32149E-06   -0.79774E-06  2872   0.189E-02
   1 F= -.27185023E+03 E0= -.27185023E+03  d E =-.680726E-19
  in kB      -0.57284    -0.44250    -5.39604     0.10243    -0.02365     0.07666
  largest force 58.5 meV/Å
point 4
DAV:  10    -0.271851343733E+03   -0.95968E-06   -0.12601E-05  2936   0.159E-02
   1 F= -.27185134E+03 E0= -.27185134E+03  d E =-.255006E-18
  in kB      -0.44035    -0.32264    -5.15950     0.08766    -0.09419    -0.00853
  largest force 33.9 meV/Å
point 5
DAV:   8    -0.271851846621E+03    0.79704E-06   -0.55085E-06  2192   0.189E-02
   1 F= -.27185185E+03 E0= -.27185185E+03  d E =-.704324E-18
  in kB      -0.35896    -0.21357    -4.86913     0.03115    -0.11420    -0.03304
  largest force 12.4 meV/Å
point 6
DAV:   8    -0.271852048298E+03   -0.66062E-06   -0.98290E-06  2728   0.206E-02
   1 F= -.27185205E+03 E0= -.27185205E+03  d E =-.134865E-17
  in kB      -0.46117    -0.35545    -4.92873     0.03436    -0.09169    -0.05982
  largest force 11.9 meV/Å
point 7
DAV:   9    -0.271852120772E+03   -0.27878E-06   -0.12580E-06  1448   0.111E-02
   1 F= -.27185212E+03 E0= -.27185212E+03  d E =-.700053E-18
  in kB      -0.45649    -0.35783    -5.01753     0.04097    -0.07329    -0.01839
  largest force 7.5 meV/Å
```

The last point's cell, positions and forces are:

```
  volume of cell :      843.88
      direct lattice vectors                 reciprocal lattice vectors
     6.755169031  0.005718375 -0.040120231     0.148219760  0.020264385  0.034033032
    -1.267136284  9.283992044 -0.009395271    -0.000014569  0.107723352  0.012900911
    -2.873166441 -1.614053992 13.474199034     0.000441323  0.000135452  0.074326245

 POSITION                                       TOTAL-FORCE (eV/Angst)
 -----------------------------------------------------------------------------------
      1.21142      7.72820      3.45685         0.002050      0.002945      0.003898
      4.18412      2.84999      8.97916        -0.006824      0.000860     -0.002249
      1.96981      7.85330      8.19085         0.001406     -0.000205     -0.001250
     -0.10849      0.00395      6.54398         0.002154     -0.003574     -0.000107
     -0.49728      2.90293      4.00034        -0.000081     -0.000450     -0.000848
     -0.04286      4.91329     11.37883        -0.001616      0.001726      0.000783
      2.96577      4.43322      3.99730        -0.000810      0.000620     -0.003827
     -2.29278      0.53358     12.96640        -0.000549     -0.000160      0.002100
      2.63142      5.44329      2.25346        -0.001009     -0.003081      0.006755
      0.11953      3.79133      9.65342        -0.000840     -0.001261     -0.002340
      1.46871      4.33847     12.60023         0.000464     -0.001420      0.001133
     -1.81171      4.37398     12.25677        -0.000913     -0.001434      0.000184
     -0.40249      1.23727     12.65384         0.002125     -0.000553     -0.001736
     -0.20764      3.13207      1.12112         0.003057      0.000006      0.000106
      3.23248      1.19978     11.39839         0.000488      0.000789     -0.002709
      2.77576      8.46812      5.54893        -0.000817      0.000663     -0.002032
     -1.24784      2.44478      6.60997        -0.003057      0.000588      0.003388
      2.18454      1.45360      7.52804        -0.001035      0.000346      0.001021
     -1.29468     -0.15317      9.09105         0.001169      0.000294      0.000827
      3.43642      5.55813      8.99238        -0.003279      0.003949     -0.000524
     -0.35024      6.93244      7.27680        -0.001546      0.000890     -0.000756
     -0.72041      6.53303      2.06551         0.001445      0.000219     -0.000676
      0.31321      0.30995      3.73699         0.000623      0.000908      0.001446
      2.85719      8.86039      1.52555         0.003352     -0.001790     -0.003336
      4.47019      5.36623      4.99948         0.000874     -0.003571      0.003272
      1.28046      4.78724      5.15675         0.003358     -0.003230      0.001800
     -1.14509      7.40512     13.04155         0.000636     -0.000054     -0.001255
      3.59379      1.44155      5.74292         0.000873      0.001400      0.000005
      5.13815      8.56387      1.70982        -0.000429     -0.000530     -0.001669
     -1.62317      7.03408      9.19161        -0.000452     -0.000549     -0.000601
     -3.51355      7.60518     13.06644        -0.000605      0.001116     -0.000828
      0.01371      7.10660     10.99262         0.000362      0.001329      0.000546
      3.30044      2.32012      3.51359        -0.000575      0.003210     -0.000522
 -----------------------------------------------------------------------------------
    total drift:                                0.007148     -0.001205      0.011053
```

The levels, in eV, are:

```
on the mesh  k = 0.0000 0.5000 0.5000  highest filled 1.6021  lowest empty 5.0629
on the mesh  k = 0.0000 0.0000 0.0000  highest filled 1.5998  lowest empty 4.6019
```

The gap is 4.6019 − 1.6021 = 2.9998 eV.

Step 2:

```
point 1
DAV:  12    -0.271446563160E+03    0.31279E-06   -0.22743E-06  1928   0.131E-02
   1 F= -.27144656E+03 E0= -.27144656E+03  d E =-.933949E-16
  in kB     -10.98435    -7.52081   -32.72989     1.23725    -0.53771    -0.40116
  largest force 979.4 meV/Å
point 2
DAV:  12    -0.271702859104E+03    0.25180E-06   -0.43065E-06  2304   0.154E-02
   1 F= -.27170286E+03 E0= -.27170286E+03  d E =-.103025E-28
  in kB       0.60711     0.25516    -5.61706    -0.25274    -0.14618    -0.48325
  largest force 231.2 meV/Å
point 3
DAV:  11    -0.271711426841E+03    0.81702E-06   -0.28686E-06  2040   0.219E-02
   1 F= -.27171143E+03 E0= -.27171143E+03  d E =-.107127E-27
  in kB      -0.59932    -0.55078    -9.91037     0.08507    -0.11311     0.04816
  largest force 44.7 meV/Å
point 4
DAV:  10    -0.271712627188E+03    0.12182E-05   -0.11303E-05  3152   0.111E-02
   1 F= -.27171263E+03 E0= -.27171263E+03  d E =-.132430E-27
  in kB      -0.67383    -0.38654    -9.63829     0.09354    -0.13935    -0.06503
  largest force 37.1 meV/Å
point 5
DAV:  10    -0.271713607615E+03    0.20206E-06   -0.20210E-06  1728   0.974E-03
   1 F= -.27171361E+03 E0= -.27171361E+03  d E =-.680253E-28
  in kB      -0.38128    -0.16303    -8.97288     0.04183    -0.14316    -0.07641
  largest force 16.2 meV/Å
point 6
DAV:  12    -0.271714698121E+03   -0.40964E-08   -0.14152E-06  1672   0.940E-03
   1 F= -.27171470E+03 E0= -.27171470E+03  d E =-.720962E-11
  in kB      -0.12184    -0.07412    -8.02676    -0.03220    -0.20003    -0.03598
  largest force 60.8 meV/Å
point 7
DAV:  11    -0.271716458818E+03   -0.55126E-06   -0.12817E-06  1640   0.101E-02
   1 F= -.27171646E+03 E0= -.27171646E+03  d E =-.100756E-10
  in kB      -0.16438    -0.13164    -8.21864    -0.00112    -0.15254     0.00246
  largest force 36.4 meV/Å
point 8
DAV:  12    -0.271720984668E+03   -0.16250E-06   -0.53515E-06  2496   0.106E-02
   1 F= -.27172098E+03 E0= -.27172098E+03  d E =-.315955E-27
  in kB      -0.72889    -0.66305    -9.33745     0.11520    -0.05422     0.13810
  largest force 68.2 meV/Å
point 9
DAV:  11    -0.271725698905E+03   -0.13198E-05   -0.91497E-06  2608   0.146E-02
   1 F= -.27172570E+03 E0= -.27172570E+03  d E =-.269347E-26
  in kB      -0.82677    -0.57953    -9.22398     0.09321    -0.00019     0.13534
  largest force 87.8 meV/Å
point 10
DAV:  12    -0.271730998139E+03    0.32696E-06   -0.26183E-06  1928   0.982E-03
   1 F= -.27173100E+03 E0= -.27173100E+03  d E =-.209781E-27
  in kB      -0.94527    -0.59700    -8.57208    -0.01597     0.03712     0.04245
  largest force 101.3 meV/Å
point 11
DAV:  11    -0.271731564949E+03   -0.67417E-06   -0.11036E-06  1624   0.106E-02
   1 F= -.27173156E+03 E0= -.27173156E+03  d E =-.278226E-26
  in kB       0.17798     0.03946    -6.97895    -0.00507     0.06940    -0.05812
  largest force 108.0 meV/Å
point 12
DAV:  12    -0.271735187694E+03    0.22839E-06   -0.17837E-06  1640   0.101E-02
   1 F= -.27173519E+03 E0= -.27173519E+03  d E =-.106889E-26
  in kB      -0.30234    -0.10474    -6.99919    -0.06239    -0.08434     0.03496
  largest force 32.3 meV/Å
point 13
DAV:  10    -0.271735485634E+03    0.60150E-06   -0.31207E-06  1840   0.109E-02
   1 F= -.27173549E+03 E0= -.27173549E+03  d E =-.226333E-25
  in kB      -0.39400    -0.29565    -7.38888     0.10013     0.04423     0.10785
  largest force 20.4 meV/Å
point 14
DAV:  10    -0.271735925376E+03    0.10425E-05   -0.48328E-06  2040   0.135E-02
   1 F= -.27173593E+03 E0= -.27173593E+03  d E =-.594447E-26
  in kB      -0.44543    -0.29277    -7.19180     0.09221     0.03398    -0.01140
  largest force 19.9 meV/Å
point 15
DAV:  10    -0.271735877361E+03   -0.17557E-06   -0.83841E-06  2480   0.183E-02
   1 F= -.27173588E+03 E0= -.27173588E+03  d E =-.163946E-26
  in kB      -0.42740    -0.25355    -6.85825    -0.04185    -0.04989    -0.03347
  largest force 22.9 meV/Å
point 16
DAV:  10    -0.271736167691E+03   -0.11198E-05   -0.93474E-06  2760   0.214E-02
   1 F= -.27173617E+03 E0= -.27173617E+03  d E =-.462090E-26
  in kB      -0.38103    -0.30313    -7.07266     0.03557     0.02120     0.00966
  largest force 6.8 meV/Å
```

The last point's cell, positions and forces are:

```
  volume of cell :      862.04
      direct lattice vectors                 reciprocal lattice vectors
     6.705332416  0.072188756 -0.164984922     0.149805891  0.020055329  0.036040072
    -1.167715643  9.187455586 -0.258788731    -0.000791857  0.109182547  0.015589819
    -3.122567212 -2.037856569 14.113424764     0.001736700  0.002236455  0.071561691

 POSITION                                       TOTAL-FORCE (eV/Angst)
 -----------------------------------------------------------------------------------
      1.23914      7.55520      3.28147        -0.002248     -0.002809      0.000987
     -2.54570      2.75706      9.16663         0.003283      0.002142     -0.005584
      2.04587      7.83352      8.06764         0.000058     -0.002466      0.002389
     -0.14642     -0.17561      6.82248         0.000300      0.000595      0.002250
     -0.44562      2.74719      4.13295         0.000289      0.004257     -0.000429
     -0.29458      4.46930     11.56685        -0.003245     -0.001194     -0.001485
      2.96811      4.33069      3.99011        -0.000322     -0.001847      0.002532
     -2.72886     -0.07148     13.73735         0.002112     -0.000761     -0.002051
      2.65294      5.27855      2.21077         0.000141      0.002830     -0.002540
      0.20549      3.54991      9.79199         0.000796      0.001300     -0.000089
      0.99715      3.80644     12.98506        -0.000824     -0.000337      0.001329
     -2.16014      3.72892     12.03093         0.003166     -0.000001     -0.001660
     -0.86991      0.76535     13.62071         0.000588      0.002061      0.000711
     -0.60866      2.82979      1.20676        -0.003121     -0.000057      0.002164
      2.89518      0.60881     11.93691         0.000815      0.001999     -0.000157
      2.79359      8.28409      5.41514         0.000052     -0.000578      0.000761
     -1.23729      2.28962      6.75692         0.000693     -0.000443     -0.000962
      2.16373      1.38197      7.63286        -0.001373     -0.000894     -0.000134
     -1.30136     -0.17878      9.46665        -0.002322     -0.000602      0.000341
      3.34688      5.51586      8.87656         0.001866     -0.002951      0.002166
     -0.29306      6.73329      7.54314        -0.001329     -0.000652      0.000482
     -0.68412      6.27464      1.93100         0.000112      0.000142     -0.000708
      0.23146      0.11594      3.91919         0.000357     -0.001028     -0.000793
      2.84359      8.64943      1.30202         0.000519      0.000102      0.001325
      4.54496      5.23847      4.90860         0.001623      0.000890      0.000665
      1.32675      4.78950      5.17215        -0.000712      0.000771      0.001271
     -1.38509      6.83074     13.44129        -0.002283      0.000308      0.000932
      3.53828      1.36361      5.81245         0.000725     -0.000240      0.000041
      5.12445      8.37390      1.48035         0.000035     -0.000451      0.000066
     -1.63534      6.86015      9.41143        -0.000818     -0.000158     -0.001319
     -3.74988      6.90533     13.59122         0.000411     -0.000599     -0.000633
     -0.23188      6.68625     11.39327         0.000710      0.000119     -0.000588
      3.19183      2.18954      3.58056        -0.000054      0.000551     -0.001283
 -----------------------------------------------------------------------------------
    total drift:                               -0.004759      0.010324     -0.001211
```

The levels, in eV, are:

```
on the mesh  k = 0.0000 0.0000 0.0000  highest filled 1.4873  lowest empty 4.4503
```

The gap is 4.4503 − 1.4873 = 2.9630 eV.

Step 3:

```
point 1
DAV:  12    -0.271551811290E+03    0.69544E-07   -0.16789E-06  1752   0.155E-02
   1 F= -.27155181E+03 E0= -.27155181E+03  d E =-.194459E-20
  in kB       0.18239     0.15763   -10.34478     0.01655     0.09400    -0.08661
  largest force 30.9 meV/Å
point 2
DAV:  13    -0.271555723025E+03   -0.59022E-06   -0.46266E-07  1600   0.894E-03
   1 F= -.27155572E+03 E0= -.27155572E+03  d E =-.156341E-15
  in kB      -0.30898    -0.26181   -10.59537    -0.01498    -0.09292    -0.03692
  largest force 30.9 meV/Å
point 3
DAV:  10    -0.271556840462E+03    0.13292E-05   -0.61634E-06  2328   0.143E-02
   1 F= -.27155684E+03 E0= -.27155684E+03  d E =-.356940E-14
  in kB      -0.37358    -0.29717   -10.53097    -0.00675    -0.11941    -0.04957
  largest force 10.4 meV/Å
point 4
DAV:  10    -0.271557107590E+03   -0.97466E-06   -0.11487E-05  2944   0.124E-02
   1 F= -.27155711E+03 E0= -.27155711E+03  d E =-.357656E-14
  in kB      -0.49135    -0.38223   -10.58212     0.01909    -0.10754    -0.02871
  largest force 11.9 meV/Å
point 5
DAV:   7    -0.271557351800E+03    0.59568E-06   -0.66897E-06  2520   0.199E-02
   1 F= -.27155735E+03 E0= -.27155735E+03  d E =-.283127E-14
  in kB      -0.30490    -0.24149   -10.47357     0.02445    -0.11318    -0.02594
  largest force 6.7 meV/Å
```

The last point's cell, positions and forces are:

```
  volume of cell :      879.66
      direct lattice vectors                 reciprocal lattice vectors
     6.660395277  0.089440701 -0.200270283     0.150935892  0.020130246  0.035417962
    -1.134860360  9.075950252 -0.322151603    -0.001013870  0.110611110  0.015680602
    -3.168500746 -2.113534054 14.704020554     0.002033550  0.002697564  0.068834554

 POSITION                                       TOTAL-FORCE (eV/Angst)
 -----------------------------------------------------------------------------------
      1.25641      7.52233      3.27710         0.002241     -0.006319      0.000553
     -2.45787      2.65118      9.42215        -0.005818      0.002437     -0.001847
      2.07560      7.69302      8.20164         0.000596     -0.002708      0.004623
     -0.14694     -0.25148      7.09450         0.000437      0.000144      0.000351
     -0.41697      2.67771      4.28768         0.001643      0.000171     -0.003921
     -0.35660      4.33079     11.96483         0.000948      0.001152     -0.000394
      2.97057      4.28642      4.15158        -0.001065      0.000183     -0.000090
     -2.84443     -0.18284     14.42625        -0.000427     -0.000379      0.000754
      2.67190      5.22260      2.36494         0.000247      0.000393     -0.001603
      0.24786      3.46487     10.19270         0.001333     -0.000109     -0.000832
      0.87484      3.66410     13.43489         0.002325     -0.000104      0.000378
     -2.22112      3.53464     12.32010        -0.000105     -0.001293      0.000600
     -1.00941      0.71286     14.40805         0.002467      0.001655     -0.001388
      5.90248      2.78643      1.10249        -0.001715      0.001829      0.000845
      2.80283      0.52862     12.55987        -0.002957      0.001945     -0.002630
      2.76796      8.14531      5.53127        -0.000412     -0.000104      0.000766
     -1.19854      2.22384      6.96352         0.000404      0.001171      0.001662
      2.15585      1.35475      7.84065         0.000396      0.001450      0.002188
     -1.34260     -0.18024      9.80142        -0.000123      0.001220      0.000906
      3.32864      5.41250      9.14594         0.000210     -0.001597      0.001509
     -0.29222      6.59635      7.90931         0.000888      0.000293      0.000627
     -0.64882      6.14270      1.94253        -0.000374     -0.000293     -0.001677
      0.15153      0.04724      4.02195         0.000292      0.001329     -0.000478
      2.81235      8.52050      1.20637        -0.000542      0.000796      0.000143
      4.58343      5.16827      5.03674        -0.000150      0.000484      0.001076
      1.35127      4.76922      5.34795        -0.001717     -0.001624      0.000199
     -1.43899      6.63895     13.90825        -0.000742     -0.001185     -0.000443
      3.51383      1.34255      6.00972        -0.000163     -0.001269      0.000599
      5.09211      8.24551      1.43750         0.000526     -0.001101      0.000365
     -1.63228      6.75353      9.78513        -0.000093      0.000241     -0.000182
     -3.79698      6.68295     14.16698        -0.000554      0.000535     -0.000599
     -0.32158      6.55406     11.83536         0.000747      0.000068      0.000631
      3.14428      2.13517      3.76837         0.001257      0.000590     -0.002693
 -----------------------------------------------------------------------------------
    total drift:                               -0.000334     -0.000516      0.010070
```

The levels, in eV, are:

```
on the mesh  k = 0.0000 0.5000 0.0000  highest filled 1.3697  lowest empty 4.7420
on the mesh  k = 0.0000 0.0000 0.0000  highest filled 1.3692  lowest empty 4.2841
```

The gap is 4.2841 − 1.3697 = 2.9144 eV.

Step 4:

```
point 1
DAV:  12    -0.271026868462E+03   -0.34690E-06   -0.14574E-06  1664   0.147E-02
   1 F= -.27102687E+03 E0= -.27102687E+03  d E =-.100382E-17
  in kB     -10.17868    -6.64190   -36.95751     2.00213     0.70335    -0.34320
  largest force 1033.6 meV/Å
point 2
DAV:  14    -0.271288390519E+03   -0.89394E-06   -0.14468E-06  1656   0.133E-02
   1 F= -.27128839E+03 E0= -.27128839E+03  d E =-.287713E-12
  in kB       0.66779     0.14145   -10.33728    -0.50526    -0.40632    -0.26179
  largest force 262.2 meV/Å
point 3
DAV:  11    -0.271298945200E+03    0.67618E-06   -0.12546E-05  2792   0.151E-02
   1 F= -.27129895E+03 E0= -.27129895E+03  d E =-.755067E-12
  in kB      -0.34372    -0.23335   -14.27097    -0.03242    -0.19888    -0.06907
  largest force 53.9 meV/Å
point 4
DAV:  11    -0.271302291437E+03    0.34129E-06   -0.79163E-06  2784   0.121E-02
   1 F= -.27130229E+03 E0= -.27130229E+03  d E =-.456553E-24
  in kB      -0.72977    -0.39959   -14.58825     0.11629    -0.14297    -0.01622
  largest force 73.9 meV/Å
point 5
DAV:  11    -0.271304902198E+03   -0.48007E-06   -0.19593E-06  1768   0.797E-03
   1 F= -.27130490E+03 E0= -.27130490E+03  d E =-.503360E-23
  in kB      -0.47959    -0.25069   -13.50997     0.05445    -0.14293     0.01589
  largest force 23.5 meV/Å
point 6
DAV:  11    -0.271306141103E+03   -0.50474E-06   -0.11193E-06  1760   0.559E-03
   1 F= -.27130614E+03 E0= -.27130614E+03  d E =-.240306E-23
  in kB      -0.33716    -0.22914   -13.11761     0.00435    -0.05704     0.02398
  largest force 13.4 meV/Å
point 7
DAV:  12    -0.271306709477E+03   -0.33464E-06   -0.68825E-06  2712   0.116E-02
   1 F= -.27130671E+03 E0= -.27130671E+03  d E =-.147793E-25
  in kB      -0.33865    -0.28651   -12.43093    -0.08825     0.14922     0.00117
  largest force 61.8 meV/Å
point 8
DAV:  11    -0.271307223909E+03   -0.10862E-06   -0.97623E-06  2832   0.163E-02
   1 F= -.27130722E+03 E0= -.27130722E+03  d E =-.751790E-24
  in kB      -0.21593    -0.13904   -12.84813    -0.02697    -0.02310    -0.02689
  largest force 19.7 meV/Å
point 9
DAV:  11    -0.271308130770E+03   -0.66057E-06   -0.29216E-06  1888   0.786E-03
   1 F= -.27130813E+03 E0= -.27130813E+03  d E =-.187945E-24
  in kB      -0.36047    -0.21557   -12.92877     0.01313     0.01806    -0.00713
  largest force 16.5 meV/Å
```

The last point's cell, positions and forces are:

```
  volume of cell :      899.09
      direct lattice vectors                 reciprocal lattice vectors
     6.606241013  0.048101896 -0.222330173     0.152377967  0.021651178  0.034574875
    -1.183096903  9.004437861 -0.424550766    -0.000268503  0.111785212  0.016206918
    -3.159465333 -2.228724747 15.320009776     0.002203930  0.003412022  0.066225003

 POSITION                                       TOTAL-FORCE (eV/Angst)
 -----------------------------------------------------------------------------------
      1.16442      7.49388      3.21742         0.001832      0.002883      0.004541
     -2.43037      2.56144      9.67102         0.002606      0.008441      0.004015
      2.04927      7.48738      8.32446         0.000917      0.001115     -0.006863
     -0.15543     -0.33688      7.49985        -0.003261     -0.003273     -0.001527
     -0.36708      2.57758      4.48273         0.005814     -0.007593     -0.006327
     -0.44417      4.19317     12.31402         0.001128      0.001055     -0.002287
      2.98157      4.16880      4.38013        -0.002413      0.010954     -0.004338
     -2.89281     -0.28153     15.14651        -0.002140      0.002118     -0.005499
      2.54544      5.12322      2.62995         0.003185     -0.010781      0.012052
      0.21665      3.39346     10.52842        -0.000202     -0.004828     -0.008426
      0.76762      3.50763     13.78782         0.005093      0.002688      0.003993
     -2.29448      3.34372     12.60539        -0.005730      0.002212      0.002286
      2.08437      2.87636     -0.15435        -0.000032     -0.000930     -0.000950
      5.78732      2.64943      1.23025        -0.000480      0.002684      0.005567
      2.69200      0.44627     13.28998         0.001042     -0.002581      0.004179
      2.68710      7.95657      5.62208         0.000193     -0.001237      0.004155
     -1.16290      2.14035      7.19204        -0.001674     -0.000745      0.000864
      2.15610      1.23867      8.05130        -0.000482      0.000348      0.001462
     -1.36493     -0.23133     10.17017         0.000583     -0.001787     -0.003518
      3.23796      5.24909      9.42503        -0.001103      0.000341     -0.000227
     -0.35208      6.46190      8.26171        -0.003814     -0.004320     -0.005804
     -0.70471      6.04729      1.83424        -0.000451     -0.001321     -0.003888
      0.06640     -0.02961      4.04829        -0.000729     -0.000324      0.000036
      2.67768      8.32591      1.04163        -0.002953      0.000479     -0.002649
      4.67176      5.04641      5.12380        -0.003878     -0.002961     -0.001655
      1.46716      4.58930      5.71898         0.003717     -0.000297     -0.001926
     -1.53462      6.42906     14.34432         0.001600     -0.000744      0.002446
      3.49917      1.22408      6.20443         0.001444     -0.001147     -0.003235
      4.96456      8.09745      1.30385         0.002501      0.002960      0.005071
     -1.68943      6.63983     10.14662        -0.003389      0.002904      0.004119
     -3.88216      6.51277     14.67782        -0.000374      0.001223      0.000539
     -0.45149      6.42100     12.24458         0.002219      0.005391      0.004395
      3.13586      2.02020      3.96051        -0.000770     -0.002929     -0.000602
 -----------------------------------------------------------------------------------
    total drift:                                0.014755     -0.003169      0.003785
```

The levels, in eV, are:

```
on the mesh  k = 0.0000 0.5000 0.0000  highest filled 1.2620  lowest empty 4.5284
on the mesh  k = 0.0000 0.0000 0.0000  highest filled 1.2570  lowest empty 4.0981
```

The gap is 4.0981 − 1.2620 = 2.8361 eV.

Step 5:

```
point 1
DAV:  12    -0.270726129168E+03    0.70286E-07   -0.95921E-07  1656   0.105E-02
   1 F= -.27072613E+03 E0= -.27072613E+03  d E =-.900410E-16
  in kB      -9.98878    -6.40736   -38.19282     2.11793     1.07223    -0.08101
  largest force 991.3 meV/Å
point 2
DAV:  12    -0.270995601883E+03    0.10028E-05   -0.18726E-06  1904   0.881E-03
   1 F= -.27099560E+03 E0= -.27099560E+03  d E =-.156490E-13
  in kB       0.50961     0.00288   -12.93339    -0.43647    -0.30934    -0.19605
  largest force 208.7 meV/Å
point 3
DAV:  12    -0.271010704772E+03   -0.13221E-05   -0.11179E-06  1688   0.771E-03
   1 F= -.27101070E+03 E0= -.27101070E+03  d E =-.925196E-17
  in kB      -0.50661    -0.30597   -15.43515    -0.00400    -0.31422     0.04182
  largest force 64.5 meV/Å
point 4
DAV:  13    -0.271020940748E+03   -0.78102E-06   -0.19670E-06  1928   0.945E-03
   1 F= -.27102094E+03 E0= -.27102094E+03  d E =-.126959E-17
  in kB      -1.13574    -0.54578   -15.76189     0.20095    -0.19864     0.18186
  largest force 151.7 meV/Å
point 5
DAV:  12    -0.271031768378E+03   -0.28788E-06   -0.82240E-06  2808   0.161E-02
   1 F= -.27103177E+03 E0= -.27103177E+03  d E =-.432611E-17
  in kB      -1.33111    -0.69837   -15.19691     0.23051     0.00156     0.13656
  largest force 153.0 meV/Å
point 6
DAV:  12    -0.271048105354E+03   -0.35323E-06   -0.65658E-06  2656   0.142E-02
   1 F= -.27104811E+03 E0= -.27104811E+03  d E =-.246440E-19
  in kB      -0.64726    -0.67765   -13.32668     0.19554     0.19450    -0.04296
  largest force 125.4 meV/Å
point 7
DAV:  13    -0.271064644664E+03   -0.12201E-05   -0.17848E-06  2000   0.124E-02
   1 F= -.27106464E+03 E0= -.27106464E+03  d E =-.282009E-20
  in kB       0.45415    -0.25521   -10.39893    -0.03895     0.27599    -0.19130
  largest force 97.8 meV/Å
point 8
DAV:  14    -0.271074774864E+03   -0.11465E-05   -0.11164E-06  1816   0.103E-02
   1 F= -.27107477E+03 E0= -.27107477E+03  d E =-.352548E-19
  in kB      -0.86443    -0.61573   -10.50933    -0.23755     0.25988    -0.18364
  largest force 262.4 meV/Å
point 9
DAV:  11    -0.271082954177E+03   -0.41783E-06   -0.73990E-06  2592   0.182E-02
   1 F= -.27108295E+03 E0= -.27108295E+03  d E =-.456069E-18
  in kB      -0.23368     0.14170    -9.97712    -0.01630     0.02778    -0.23088
  largest force 96.4 meV/Å
point 10
DAV:  13    -0.271092406940E+03    0.80365E-06   -0.16121E-05  3536   0.227E-02
   1 F= -.27109241E+03 E0= -.27109241E+03  d E =-.172861E-21
  in kB       0.19027    -0.24859   -10.61100    -0.00616     0.07461     0.27378
  largest force 99.1 meV/Å
point 11
DAV:  14    -0.271112416783E+03   -0.14629E-05   -0.15193E-06  1928   0.110E-02
   1 F= -.27111242E+03 E0= -.27111242E+03  d E =-.199978E-21
  in kB      -0.08556    -0.03126    -8.69000    -0.27727     0.25639     0.06343
  largest force 264.4 meV/Å
point 12
DAV:  15    -0.271129518872E+03   -0.67507E-06   -0.13374E-06  1600   0.123E-02
   1 F= -.27112952E+03 E0= -.27112952E+03  d E =-.923417E-28
  in kB      -0.73852    -1.01875    -7.94954     0.42044     0.63132    -0.42639
  largest force 226.1 meV/Å
point 13
DAV:  13    -0.271140573994E+03   -0.13572E-05   -0.18055E-06  2000   0.138E-02
   1 F= -.27114057E+03 E0= -.27114057E+03  d E =-.784612E-12
  in kB      -1.40809    -1.01987    -8.84092     0.27614    -0.16366    -0.05685
  largest force 310.9 meV/Å
point 14
DAV:  12    -0.271155307956E+03   -0.13662E-05   -0.60623E-06  2496   0.247E-02
   1 F= -.27115531E+03 E0= -.27115531E+03  d E =-.519563E-11
  in kB      -0.73591    -1.12207    -8.33942    -0.39923    -0.01307    -0.56756
  largest force 114.8 meV/Å
point 15
DAV:  12    -0.271157607854E+03    0.88171E-06   -0.21120E-06  1992   0.103E-02
   1 F= -.27115761E+03 E0= -.27115761E+03  d E =-.282391E-26
  in kB      -0.99795    -0.14495    -7.54047     0.38096     0.50610    -0.71285
  largest force 334.3 meV/Å
point 16
DAV:  12    -0.271156873979E+03   -0.14370E-05   -0.12948E-05  3384   0.183E-02
   1 F= -.27115687E+03 E0= -.27115687E+03  d E =-.523717E-11
  in kB      -1.57605    -0.51591    -8.95731    -0.06293     0.12717    -0.51578
  largest force 425.8 meV/Å
point 17
DAV:  12    -0.271165184501E+03   -0.89596E-06   -0.38324E-06  2536   0.130E-02
   1 F= -.27116518E+03 E0= -.27116518E+03  d E =-.411584E-20
  in kB       0.50955     0.25966    -7.52543     0.34921    -0.50698     0.33694
  largest force 344.7 meV/Å
point 18
DAV:  11    -0.271173548783E+03    0.29097E-06   -0.13364E-06  1824   0.930E-03
   1 F= -.27117355E+03 E0= -.27117355E+03  d E =-.876931E-21
  in kB      -0.68067    -0.34913    -7.67237    -0.34255    -0.06532    -0.27295
  largest force 131.8 meV/Å
```

The last point's cell, positions and forces are:

```
  volume of cell :      916.29
      direct lattice vectors                 reciprocal lattice vectors
     6.564412332  0.045264978  0.216632051     0.151418623  0.022219166  0.023172817
    -1.214354215  8.905462120 -0.603987638    -0.001332229  0.113242116  0.016707586
    -2.064318534 -2.346353345 15.738711644    -0.002135294  0.004039940  0.063859814

 POSITION                                       TOTAL-FORCE (eV/Angst)
 -----------------------------------------------------------------------------------
      0.92684      6.71236      2.32167         0.021765     -0.021989      0.001299
     -1.74349      2.70893      9.97616         0.002196      0.006847     -0.001108
      2.70659      7.44147      9.17201         0.005920      0.003441      0.012891
      0.57303     -0.06302      8.32560         0.017928     -0.002035      0.009992
     -0.03408      2.03323      4.46737        -0.003357      0.010158      0.000939
      0.53293      4.29074     12.40758        -0.028663      0.002244     -0.031631
      3.21580      3.65041      5.15038         0.009437      0.077336     -0.045804
     -1.92032     -0.22674     15.59588         0.048411      0.037116      0.060170
      1.97528      4.29403      3.58102         0.031289     -0.019954      0.086398
      0.89820      3.52290     10.52443         0.009982      0.021379      0.025300
      1.92482      3.53927     13.66615         0.022492     -0.022615      0.020279
     -1.25255      3.43870     12.95521         0.013000      0.001826      0.002014
      1.90497      3.15054      0.01454        -0.046586     -0.036089     -0.009036
      5.64561      2.45688      1.82149         0.009890     -0.007589     -0.002620
      3.52773      0.66094     14.33824        -0.018781      0.016874     -0.039396
      3.77516      7.74343      6.64436         0.015123     -0.030079     -0.008064
     -0.51792      2.22902      7.31294         0.016284      0.008906      0.003941
      2.92423      1.17363      8.99792        -0.018613     -0.019254     -0.007353
     -0.66206     -0.05202     10.81592         0.002475      0.001487      0.007963
      3.91268      5.33691     10.43723        -0.010173      0.007441     -0.005422
      0.30546      6.50925      8.58962        -0.006083      0.005528      0.002119
      5.55900      5.76332      1.03737        -0.008305     -0.017215     -0.007454
      0.18563     -0.43862      3.51359        -0.022180      0.011358     -0.036743
      2.55328      8.17058      0.78291        -0.009360      0.004248     -0.011115
      5.01110      4.62167      4.87067        -0.113674     -0.065096     -0.014994
      2.39626      4.34466      6.86599         0.052175     -0.007749     -0.038634
     -0.47259      6.37586     14.53920         0.018795     -0.003579      0.025223
      4.20519      0.94706      7.10960        -0.012856      0.012679      0.011278
      4.85818      7.88912      0.99335         0.003007      0.017783      0.045224
     -0.93690      6.74448     10.51457        -0.001934      0.000982     -0.009027
     -2.83253      6.52490     14.53060        -0.009254     -0.009661     -0.012555
      0.56427      6.52040     12.42526         0.009369     -0.001534     -0.023571
      3.30198      1.46033      4.93480         0.000279      0.016807     -0.010502
 -----------------------------------------------------------------------------------
    total drift:                               -0.003841      0.001971      0.029587
```

The levels, in eV, are:

```
on the mesh  k = 0.0000 0.5000 0.0000  highest filled 1.1373  lowest empty 4.3126
on the mesh  k = 0.0000 0.0000 0.0000  highest filled 1.1259  lowest empty 3.9153
```

The gap is 3.9153 − 1.1373 = 2.7780 eV.

The table follows the longest of each kind of bond that the unstrained crystal has, which are the contacts within 1.2 times an atom's nearest distance and under 1 Å longer than the sum of the covalent radii, or else under 1.1 times that sum, counting only a cation's distances to anions. Together, the steps are:

| strain (%) | stress (GPa) | energy (meV/atom) | volume (Å³/atom) | space group | gap on the mesh (eV) | longest Cu–Cl (Å) | longest Cu–Se (Å) | longest Na–Cl (Å) | longest Na–Se (Å) | longest Si–Cl (Å) | longest Si–Se (Å) | longest Zn–Cl (Å) | longest Zn–Se (Å) |
| --- | --- | --- | --- | --- | --- | --- | --- | --- | --- | --- | --- | --- | --- |
| 0.00 | -0.010 | 0.00 | 25.231 | P1 | 2.989 | 2.259 | 2.378 | 3.195 | 3.037 | 2.076 | 2.226 | 2.324 | 2.460 |
| 4.00 | 0.457 | 1.42 | 25.572 | P1 | 3.000 | 2.266 | 2.377 | 3.212 | 3.048 | 2.076 | 2.228 | 2.329 | 2.459 |
| 8.17 | 0.663 | 4.93 | 26.123 | P1 | 2.963 | 2.273 | 2.371 | 3.892 | 3.156 | 2.074 | 2.225 | 2.341 | 2.453 |
| 12.53 | 1.004 | 10.35 | 26.656 | P1 | 2.914 | 2.288 | 2.373 | 4.242 | 3.179 | 2.070 | 2.227 | 2.351 | 2.454 |
| 17.08 | 1.251 | 17.90 | 27.245 | P1 | 2.836 | 2.300 | 2.373 | 4.652 | 3.176 | 2.065 | 2.229 | 2.352 | 2.455 |
| 21.59 | 0.726 | 21.98 | 27.766 | P1 | 2.778 | 2.271 | 2.365 | 5.278 | 3.297 | 2.101 | 2.230 | 2.332 | 2.440 |

At step 5 the atoms were still moving when the relaxation stopped, with a force of 132 meV/Å, so that row is no relaxed state. In the relaxed steps the other five stresses stay within 0.011 GPa of the unstrained cell's. The first step's rise in stress over its strain is 11.7 GPa, where the elastic tensor, calculated separately, gives 11.4 for a very small one. The work of a step is the mean of stress times volume at its two ends, times its logarithmic strain, summed over the components. Up to step 4 that comes to 17.8 meV per atom, against a rise in energy of 17.9.

The stress was at its highest in the last relaxed step, and the next step did not settle, so that stress, 1.25 GPa at a strain of 17.1%, is only a lower bound on this path's strength. By the last relaxed step a new bond has formed, Na–Cl, from 3.53 Å at rest to 3.03, so the structure is rearranging and not only stretching. A contact that was no bond at rest counts as a new one once it comes from beyond 1.25 to within 1.15 times its atom's nearest distance at rest, or from beyond 1.5 to within 1.2, if it is then under 1 Å longer than the sum of the covalent radii.

### The shear on (0 0 −1) along [1 0 0]

In Cartesian axes the plane's normal is (0.00, 0.00, -1.00), and the side that it faces slides along (1.00, 0.00, 0.00). Each step adds a strain of 5.3% to the last cell.

Step 1:

```
point 1
DAV:  12    -0.271661089565E+03    0.80436E-06   -0.97682E-07  1792   0.602E-03
   1 F= -.27166109E+03 E0= -.27166109E+03  d E =-.336770E-20
  in kB       1.01430     0.65602     1.72212     0.24111    -1.54205    17.21045
  largest force 961.3 meV/Å
point 2
DAV:  12    -0.271851538986E+03   -0.82951E-06   -0.38187E-06  2112   0.125E-02
   1 F= -.27185154E+03 E0= -.27185154E+03  d E =-.565714E-21
  in kB       0.90442    -0.29341     1.08625     0.07117    -0.05866     3.14026
  largest force 103.6 meV/Å
point 3
DAV:  11    -0.271857432471E+03   -0.69563E-06   -0.72803E-06  2272   0.126E-02
   1 F= -.27185743E+03 E0= -.27185743E+03  d E =-.471377E-18
  in kB      -0.49768    -0.43364    -0.60625     0.01326    -0.05127     3.26067
  largest force 58.8 meV/Å
point 4
DAV:  11    -0.271859622226E+03   -0.51934E-06   -0.16859E-06  1704   0.812E-03
   1 F= -.27185962E+03 E0= -.27185962E+03  d E =-.131818E-19
  in kB      -0.99050    -0.46319    -0.83771     0.05854    -0.15697     2.93326
  largest force 41.3 meV/Å
point 5
DAV:  10    -0.271860592833E+03   -0.42982E-06   -0.34938E-06  1960   0.128E-02
   1 F= -.27186059E+03 E0= -.27186059E+03  d E =-.111523E-19
  in kB      -0.55890    -0.29873    -0.45246     0.03608    -0.10675     2.69882
  largest force 18.6 meV/Å
point 6
DAV:  10    -0.271860855050E+03   -0.78669E-06   -0.12662E-05  2944   0.180E-02
   1 F= -.27186086E+03 E0= -.27186086E+03  d E =-.305317E-20
  in kB      -0.25577    -0.22642    -0.23183     0.04120    -0.07571     2.57854
  largest force 19.5 meV/Å
point 7
DAV:   7    -0.271861022797E+03   -0.16157E-05   -0.72100E-06  2432   0.158E-02
   1 F= -.27186102E+03 E0= -.27186102E+03  d E =-.547197E-20
  in kB      -0.44152    -0.38218    -0.39607     0.03207    -0.08569     2.68328
  largest force 9.2 meV/Å
```

The last point's cell, positions and forces are:

```
  volume of cell :      837.25
      direct lattice vectors                 reciprocal lattice vectors
     6.829895964  0.020147128 -0.000757537     0.146361010  0.019920652  0.042002322
    -1.261212035  9.378791595 -0.053315583    -0.000313110  0.106659253  0.013688450
    -3.522517911 -1.688401518 13.075308982     0.000007203  0.000436065  0.076538277

 POSITION                                       TOTAL-FORCE (eV/Angst)
 -----------------------------------------------------------------------------------
      1.08896      7.78697      3.36706        -0.001089      0.000054      0.002016
      3.80039      2.98091      8.74608         0.002920     -0.008101      0.003267
      1.65902      8.03586      7.99647         0.001631      0.000670      0.000944
     -0.39017      0.02735      6.38826        -0.000431      0.001534      0.001064
     -0.72665      2.91476      3.88817        -0.001099      0.000591      0.000521
     -0.55108      4.89094     11.00848         0.001848      0.000978     -0.000245
      2.79585      4.44892      3.86837         0.000933     -0.001735     -0.003510
     -2.93615      0.43256     12.57300         0.003872      0.000266     -0.000850
      2.48068      5.50386      2.14732        -0.000298     -0.001286     -0.001119
     -0.28879      3.84565      9.25416        -0.000792      0.000504     -0.001216
      0.89341      4.25895     12.27981        -0.000422     -0.000337     -0.003542
     -2.37528      4.30170     11.74944        -0.003656     -0.000848      0.003054
     -1.04035      1.15194     12.35165        -0.000132     -0.000378     -0.000400
     -0.29730      3.13075      1.06167        -0.002526      0.001490      0.004017
      2.73364      1.08479     10.97678        -0.001120      0.000849     -0.001541
      2.62925      8.57178      5.39534         0.002064     -0.001817     -0.000906
     -1.56966      2.44512      6.44106        -0.000009      0.000173      0.000368
      1.91233      1.47897      7.28808        -0.001922     -0.002318      0.000891
     -1.61970     -0.17231      8.87169         0.000829     -0.000315     -0.000539
      3.09615      5.67691      8.59127        -0.003551      0.002790      0.000939
     -0.60703      7.04500      6.99618        -0.000775     -0.000589      0.000156
     -0.86020      6.58616      2.06020         0.001572      0.002561      0.000689
      0.22130      0.34696      3.68822         0.000552      0.001751     -0.001224
      2.85692      8.92890      1.54078        -0.000561      0.000208     -0.001854
      4.26909      5.38749      4.90805         0.003106      0.000840     -0.000403
      1.09045      4.75064      5.01496        -0.002635     -0.000070      0.003214
     -1.79408      7.39906     12.65678         0.001033      0.000910      0.000286
      3.38475      1.43953      5.54721        -0.000191      0.000670     -0.000753
      5.13038      8.64710      1.69905        -0.000207     -0.001122     -0.000182
     -2.00589      7.08677      8.81974         0.000109      0.001800     -0.001824
     -4.15015      7.59670     12.65590         0.000329     -0.000845     -0.000746
     -0.48184      7.09278     10.71236         0.000602      0.000173      0.000145
      3.17645      2.35621      3.32666         0.000015      0.000950     -0.000715
 -----------------------------------------------------------------------------------
    total drift:                               -0.014366     -0.024154      0.016981
```

The levels, in eV, are:

```
on the mesh  k = 0.0000 0.5000 0.0000  highest filled 1.6766  lowest empty 5.0832
on the mesh  k = 0.0000 0.0000 0.0000  highest filled 1.6714  lowest empty 4.6578
```

The gap is 4.6578 − 1.6766 = 2.9812 eV.

Step 2:

```
point 1
DAV:  13    -0.271551338628E+03   -0.10084E-05   -0.10667E-05  3304   0.215E-02
   1 F= -.27155134E+03 E0= -.27155134E+03  d E =-.837724E-26
  in kB       0.68888     0.72930     2.45656     0.81003    -1.81464    19.54281
  largest force 957.9 meV/Å
point 2
DAV:  12    -0.271749572166E+03   -0.66911E-06   -0.11114E-05  2960   0.188E-02
   1 F= -.27174957E+03 E0= -.27174957E+03  d E =-.441576E-13
  in kB       1.11123    -0.08351     1.11658    -0.00402    -0.12323     4.76207
  largest force 113.8 meV/Å
point 3
DAV:  11    -0.271760200986E+03   -0.13778E-05   -0.76845E-06  2368   0.117E-02
   1 F= -.27176020E+03 E0= -.27176020E+03  d E =-.373048E-11
  in kB      -0.69234    -0.58354    -0.61643     0.07233    -0.15174     5.05460
  largest force 77.1 meV/Å
point 4
DAV:  11    -0.271767313397E+03   -0.76392E-06   -0.36101E-06  2112   0.110E-02
   1 F= -.27176731E+03 E0= -.27176731E+03  d E =-.749223E-15
  in kB      -1.50630    -0.62619    -1.33411     0.13980    -0.21279     4.59586
  largest force 76.9 meV/Å
point 5
DAV:  11    -0.271771773483E+03   -0.74666E-06   -0.23517E-06  1792   0.107E-02
   1 F= -.27177177E+03 E0= -.27177177E+03  d E =-.133710E-15
  in kB      -1.14617    -0.38799    -1.00051     0.06472    -0.17061     3.99918
  largest force 67.6 meV/Å
point 6
DAV:  11    -0.271774667830E+03   -0.63060E-06   -0.34461E-06  1944   0.109E-02
   1 F= -.27177467E+03 E0= -.27177467E+03  d E =-.102874E-15
  in kB      -0.25624    -0.18512    -0.10542     0.00392    -0.03064     3.58156
  largest force 33.5 meV/Å
point 7
DAV:  10    -0.271776248988E+03    0.55049E-06   -0.53596E-06  2064   0.124E-02
   1 F= -.27177625E+03 E0= -.27177625E+03  d E =-.587211E-15
  in kB      -0.10781    -0.18784    -0.11044    -0.03785    -0.07721     3.78465
  largest force 29.0 meV/Å
point 8
DAV:  13    -0.271775122190E+03    0.13648E-05   -0.70454E-06  2576   0.105E-02
   1 F= -.27177512E+03 E0= -.27177512E+03  d E =-.803680E-14
  in kB      -0.76534    -0.65007    -0.89935    -0.11746    -0.21926     3.88767
  largest force 79.0 meV/Å
point 9
DAV:  12    -0.271777301423E+03    0.12972E-05   -0.42703E-06  2112   0.863E-03
   1 F= -.27177730E+03 E0= -.27177730E+03  d E =-.352953E-14
  in kB      -0.38893    -0.20615    -0.30392     0.01703    -0.14701     3.85715
  largest force 22.8 meV/Å
point 10
DAV:  10    -0.271777993778E+03    0.21095E-06   -0.11366E-05  2888   0.153E-02
   1 F= -.27177799E+03 E0= -.27177799E+03  d E =-.606037E-14
  in kB      -0.60591    -0.32538    -0.57562     0.03945    -0.13839     3.72723
  largest force 26.6 meV/Å
point 11
DAV:  11    -0.271778455823E+03    0.36344E-06   -0.18193E-06  1800   0.728E-03
   1 F= -.27177846E+03 E0= -.27177846E+03  d E =-.165839E-12
  in kB      -0.36325    -0.26834    -0.33600     0.00617    -0.14407     3.63783
  largest force 36.6 meV/Å
point 12
DAV:  10    -0.271778574407E+03   -0.25249E-06   -0.19413E-06  1680   0.946E-03
   1 F= -.27177857E+03 E0= -.27177857E+03  d E =-.101062E-12
  in kB      -0.33868    -0.33025    -0.34839    -0.03309    -0.07089     3.64010
  largest force 10.2 meV/Å
```

The last point's cell, positions and forces are:

```
  volume of cell :      849.64
      direct lattice vectors                 reciprocal lattice vectors
     6.858235274  0.056678864 -0.001158397     0.145651985  0.020141694  0.049369345
    -1.213610166  9.324243812 -0.223647625    -0.000885827  0.107500517  0.015363817
    -4.246329032 -1.938464568 13.318593011    -0.000002207  0.001806915  0.075345291

 POSITION                                       TOTAL-FORCE (eV/Angst)
 -----------------------------------------------------------------------------------
      0.98368      7.68426      3.25723         0.002737      0.003068      0.001878
      3.50741      3.07317      8.62378        -0.000282      0.004647     -0.005179
      1.42739      8.13343      7.92749         0.002965     -0.003660     -0.002942
     -0.64728     -0.05364      6.51117         0.001241      0.001194      0.000103
     -0.90756      2.83043      3.86982        -0.001217     -0.005620     -0.000077
     -1.18109      4.60727     11.05483        -0.001692      0.010097     -0.000524
      2.62347      4.39435      3.84509         0.000414      0.002619     -0.006896
     -3.77619     -0.00551     12.85469         0.006811     -0.003468      0.000918
      2.35080      5.41384      2.09447         0.002287     -0.000183      0.001669
     -0.61262      3.74968      9.27613         0.001292     -0.002269     -0.006076
      0.07207      3.89497     12.47778         0.005046     -0.001445      0.006350
     -3.06439      3.85297     11.45011        -0.006183     -0.000016      0.002467
     -1.89772      0.78715     12.79031         0.000178     -0.002055     -0.001750
     -0.60037      2.92900      0.99222        -0.001272      0.003855      0.001801
      2.09397      0.59820     11.12905        -0.002115      0.001471     -0.002640
      2.45720      8.47758      5.32795        -0.000783      0.001957      0.003489
     -1.80272      2.37408      6.42738        -0.000270     -0.000225     -0.000589
      1.67431      1.48593      7.28313        -0.002046      0.000385      0.002217
     -1.90801     -0.12142      9.02519         0.000190      0.000519     -0.000919
      2.74407      5.72944      8.43965         0.000452     -0.000031      0.000179
     -0.83656      6.95900      7.14861        -0.000384     -0.001568     -0.002597
     -0.98910      6.40401      2.04642        -0.000384     -0.001226     -0.000193
      0.05403      0.24954      3.80886        -0.000212      0.001815      0.000453
      2.81015      8.81078      1.48213        -0.001676     -0.002409      0.002900
      4.09937      5.33686      4.88065        -0.002695     -0.003505      0.004408
      0.90713      4.73326      4.96542        -0.000709      0.000698      0.001905
     -2.54095      7.01822     12.82121         0.001263      0.001286      0.000275
      3.17584      1.39902      5.55537         0.000900     -0.001957     -0.001580
      5.07222      8.51017      1.64568        -0.000840      0.001959      0.000487
     -2.36419      7.03531      8.85988        -0.002257     -0.002783      0.002967
     -4.89291      7.11061     12.86443        -0.001834      0.002035     -0.000454
     -1.14178      6.82278     10.94423         0.001908     -0.005805     -0.000609
      2.98376      2.29179      3.33089        -0.000834      0.000620     -0.001445
 -----------------------------------------------------------------------------------
    total drift:                               -0.005557     -0.013515     -0.001090
```

The levels, in eV, are:

```
on the mesh  k = 0.0000 0.5000 0.0000  highest filled 1.6088  lowest empty 5.0109
on the mesh  k = 0.0000 0.0000 0.0000  highest filled 1.6065  lowest empty 4.5497
```

The gap is 4.5497 − 1.6088 = 2.9409 eV.

Step 3:

```
point 1
DAV:  12    -0.271644981146E+03    0.51663E-07   -0.12647E-06  1808   0.654E-03
   1 F= -.27164498E+03 E0= -.27164498E+03  d E =-.377997E-23
  in kB      -0.06477    -0.09403     0.11351     0.05073    -0.14332     4.83675
  largest force 36.5 meV/Å
point 2
DAV:  12    -0.271651307445E+03    0.97154E-06   -0.12825E-06  1648   0.830E-03
   1 F= -.27165131E+03 E0= -.27165131E+03  d E =-.519792E-19
  in kB      -0.54450    -0.24382    -0.46914     0.02184    -0.06543     5.11952
  largest force 19.6 meV/Å
point 3
DAV:  10    -0.271652249783E+03    0.42237E-07   -0.88251E-06  3032   0.121E-02
   1 F= -.27165225E+03 E0= -.27165225E+03  d E =-.327607E-19
  in kB      -0.39853    -0.22857    -0.33947     0.04784    -0.08153     5.07895
  largest force 13.6 meV/Å
point 4
DAV:  10    -0.271652618177E+03    0.54642E-08   -0.13776E-06  1704   0.722E-03
   1 F= -.27165262E+03 E0= -.27165262E+03  d E =-.616277E-19
  in kB      -0.34203    -0.22433    -0.29247     0.03957    -0.07510     5.05977
  largest force 6.5 meV/Å
```

The last point's cell, positions and forces are:

```
  volume of cell :      861.26
      direct lattice vectors                 reciprocal lattice vectors
     6.926009957  0.020971607 -0.001423814     0.144330603  0.021260928  0.056937442
    -1.262223803  9.314323154 -0.278439440    -0.000323129  0.107791494  0.015847873
    -4.995695981 -1.985840633 13.405109302     0.000008618  0.002241211  0.074933648

 POSITION                                       TOTAL-FORCE (eV/Angst)
 -----------------------------------------------------------------------------------
      0.79717      7.66384      3.19827        -0.002576      0.000586      0.003306
     -3.74065      3.22245      8.38494        -0.002150      0.001627      0.002246
      2.34315     -1.07568      8.19550        -0.000904      0.000602      0.000686
     -0.93937     -0.05329      6.57954        -0.006378      0.000819      0.000793
     -1.15309      2.76221      3.80363        -0.002846      0.000382     -0.002688
     -1.88844      4.50842     11.09546         0.000086     -0.002582      0.001692
      2.39545      4.36026      3.84221         0.000459     -0.000745      0.000460
     -4.56713     -0.19122     12.94504        -0.001687      0.001533      0.000946
      2.15100      5.39158      2.09282         0.001090     -0.000806     -0.000949
     -1.09604      3.80198      9.33577         0.000616     -0.001292     -0.002570
     -0.76869      3.74182     12.59901         0.000918     -0.000196      0.000116
     -3.76665      3.65456     11.24079        -0.001022     -0.000705      0.001860
     -2.70535      0.63948     12.96740         0.002587      0.001439     -0.000865
     -0.75689      2.81423      0.89012         0.002641     -0.000516      0.000488
      1.51177      0.30393     11.12819        -0.000946      0.000405      0.000771
      2.18598      8.44448      5.32382         0.000600     -0.000099     -0.000496
     -2.06951      2.37366      6.38337        -0.000070     -0.000059     -0.000032
      1.41917      1.51947      7.22045         0.000223     -0.000143      0.000010
     -2.25982     -0.02777      9.10072        -0.001212     -0.000383     -0.000053
      2.32811      5.81482      8.34114        -0.001338     -0.001317      0.001153
     -1.20755      6.98856      7.30616         0.000192     -0.001274     -0.001852
     -1.22111      6.31585      2.12498         0.000786      0.000659      0.000453
     -0.10978      0.20921      3.88703         0.000154     -0.000227     -0.001103
      2.71394      8.76607      1.50571         0.001289     -0.000613     -0.001421
      3.82971      5.31011      4.92652         0.000449     -0.000441      0.000353
      0.64925      4.65869      4.92847         0.000356     -0.000285     -0.000182
     -3.39483      6.86814     12.92097         0.000564     -0.000193      0.000153
      2.96017      1.36783      5.52520         0.000121     -0.000558     -0.000945
      4.95880      8.39669      1.67465         0.001621      0.001557     -0.000476
     -2.84274      7.10420      8.91009         0.001639     -0.000881     -0.002825
     -5.73679      6.92542     13.00513         0.002051     -0.001848      0.001393
     -1.90998      6.72524     11.11767         0.002887      0.004650     -0.000048
      2.79689      2.26903      3.30352        -0.000202      0.000905     -0.000373
 -----------------------------------------------------------------------------------
    total drift:                               -0.012399      0.007106     -0.008684
```

The levels, in eV, are:

```
on the mesh  k = 0.0000 0.5000 0.0000  highest filled 1.5304  lowest empty 4.8778
on the mesh  k = 0.0000 0.0000 0.0000  highest filled 1.5297  lowest empty 4.4276
```

The gap is 4.4276 − 1.5304 = 2.8972 eV.

Step 4:

```
point 1
DAV:  12    -0.271476552389E+03   -0.10782E-05   -0.15879E-06  1832   0.884E-03
   1 F= -.27147655E+03 E0= -.27147655E+03  d E =-.275439E-12
  in kB      -0.06669    -0.03224     0.00166    -0.04717    -0.20341     5.64492
  largest force 47.5 meV/Å
point 2
DAV:  11    -0.271482642967E+03    0.10089E-05   -0.97174E-06  2520   0.141E-02
   1 F= -.27148264E+03 E0= -.27148264E+03  d E =-.164739E-21
  in kB      -0.48787    -0.14204    -0.39714     0.06975    -0.06410     6.01837
  largest force 18.5 meV/Å
point 3
DAV:  10    -0.271483528455E+03    0.15543E-06   -0.27260E-06  1800   0.103E-02
   1 F= -.27148353E+03 E0= -.27148353E+03  d E =-.566346E-18
  in kB      -0.45723    -0.26434    -0.42625     0.04582    -0.09075     6.05238
  largest force 11.4 meV/Å
point 4
DAV:  10    -0.271483918700E+03    0.29184E-06   -0.15904E-05  3264   0.166E-02
   1 F= -.27148392E+03 E0= -.27148392E+03  d E =-.278235E-18
  in kB      -0.31904    -0.28369    -0.32685     0.04305    -0.09482     6.10628
  largest force 15.8 meV/Å
point 5
DAV:  10    -0.271484385450E+03   -0.22487E-06   -0.16283E-06  1656   0.783E-03
   1 F= -.27148439E+03 E0= -.27148439E+03  d E =-.102729E-16
  in kB      -0.39409    -0.32507    -0.36724     0.02605    -0.07809     6.13293
  largest force 9.1 meV/Å
point 6
DAV:   9    -0.271484432155E+03    0.14216E-05   -0.16270E-05  3184   0.167E-02
   1 F= -.27148443E+03 E0= -.27148443E+03  d E =-.246220E-15
  in kB      -0.43186    -0.33836    -0.35025     0.05361    -0.07474     6.20288
  largest force 9.9 meV/Å
```

The last point's cell, positions and forces are:

```
  volume of cell :      871.40
      direct lattice vectors                 reciprocal lattice vectors
     6.998524260 -0.071256667 -0.001325611     0.143136419  0.023269429  0.064572828
    -1.384375235  9.330546557 -0.293652573     0.001101029  0.107841069  0.015977661
    -5.744079591 -1.930916873 13.428532355     0.000038207  0.002360545  0.074824073

 POSITION                                       TOTAL-FORCE (eV/Angst)
 -----------------------------------------------------------------------------------
      0.56414      7.65667      3.15460         0.005702      0.001087     -0.000343
     -4.13907      3.49733      8.12883        -0.002301      0.005359     -0.007000
      2.01400     -0.99699      8.20833        -0.007999     -0.005768      0.000854
     -1.26059      0.00973      6.65744         0.006049     -0.001628     -0.001231
     -1.41741      2.65330      3.72615        -0.000263     -0.002635     -0.000324
     -2.65653      4.50668     11.10761         0.002377     -0.000711      0.000633
      2.13530      4.31304      3.82750        -0.000337      0.000223      0.000848
     -5.32768     -0.23698     12.96822        -0.000743     -0.002240      0.000070
      1.91029      5.36690      2.08755        -0.000694      0.000140     -0.001010
     -1.64968      3.94131      9.40613         0.001085      0.001756      0.005128
     -1.66632      3.70007     12.67885        -0.003526      0.002474     -0.003060
     -4.49582      3.57387     11.00240         0.005769     -0.000972      0.002521
     -3.47548      0.61066     13.03189         0.002226     -0.002041     -0.000821
      6.16504      2.67978      0.80067        -0.000239      0.001458      0.000562
      0.92699      0.09582     11.09263        -0.000692      0.002098      0.001096
      1.83690      8.43470      5.34082        -0.000279     -0.000148      0.000694
     -2.35544      2.42989      6.34010        -0.002155      0.000329      0.002862
      1.16329      1.54760      7.16042         0.000282     -0.000827     -0.000174
     -2.66321      0.08986      9.15988         0.000233     -0.000341     -0.000509
      1.82271      5.89041      8.25864         0.000625      0.000546     -0.001091
     -1.70848      7.08530      7.46174        -0.000606     -0.000734     -0.000633
     -1.49992      6.27879      2.20105        -0.000391      0.001100      0.001232
     -0.27072      0.16401      3.96730         0.000212      0.000509     -0.000135
      2.56857      8.74329      1.54678        -0.002027     -0.002501     -0.000543
      3.50128      5.28609      4.97713         0.000541      0.000549     -0.001208
      0.35193      4.54392      4.86767         0.000476      0.000288      0.000488
     -4.31143      6.83697     12.98108        -0.000242      0.000542      0.000276
      2.73007      1.33101      5.49516         0.000898      0.001067      0.000677
      4.79166      8.27677      1.72792        -0.001004      0.000550      0.000485
     -3.43295      7.23027      8.96473         0.000797      0.000096      0.000697
     -6.64269      6.90865     13.11007        -0.001155      0.002631     -0.000404
     -2.75896      6.71847     11.24214        -0.001190     -0.001462     -0.001853
      2.60252      2.23806      3.27111        -0.001431     -0.000792      0.001216
 -----------------------------------------------------------------------------------
    total drift:                                0.002388      0.007417      0.002258
```

The levels, in eV, are:

```
on the mesh  k = 0.0000 0.5000 0.0000  highest filled 1.4464  lowest empty 4.7465
on the mesh  k = 0.0000 0.0000 0.0000  highest filled 1.4455  lowest empty 4.3094
```

The gap is 4.3094 − 1.4464 = 2.8630 eV.

Step 5:

```
point 1
DAV:  12    -0.271084992085E+03   -0.75301E-06   -0.19082E-06  1936   0.112E-02
   1 F= -.27108499E+03 E0= -.27108499E+03  d E =-.502638E-12
  in kB      -0.59649     1.00197     2.45217     2.58572    -1.66325    21.21523
  largest force 839.6 meV/Å
point 2
DAV:  13    -0.271276559049E+03    0.11873E-05   -0.83824E-06  2712   0.118E-02
   1 F= -.27127656E+03 E0= -.27127656E+03  d E =-.158175E-25
  in kB       0.94644    -0.32338     0.99577    -0.39658    -0.13941     7.56617
  largest force 138.1 meV/Å
point 3
DAV:  11    -0.271285122721E+03   -0.84823E-06   -0.35283E-06  2000   0.954E-03
   1 F= -.27128512E+03 E0= -.27128512E+03  d E =-.826399E-24
  in kB      -0.49778    -0.14990    -0.50179    -0.19712    -0.00149     7.73235
  largest force 48.1 meV/Å
point 4
DAV:  10    -0.271287998022E+03   -0.10158E-05   -0.25025E-06  1888   0.145E-02
   1 F= -.27128800E+03 E0= -.27128800E+03  d E =-.587702E-24
  in kB      -0.92726    -0.54070    -0.99578     0.04293    -0.26742     7.68721
  largest force 79.2 meV/Å
point 5
DAV:  10    -0.271289973789E+03    0.39432E-06   -0.50881E-06  1976   0.111E-02
   1 F= -.27128997E+03 E0= -.27128997E+03  d E =-.469023E-20
  in kB      -0.48862    -0.34282    -0.53122     0.07403    -0.17112     7.28447
  largest force 16.2 meV/Å
point 6
DAV:  11    -0.271288597810E+03   -0.16351E-05   -0.82194E-06  2528   0.155E-02
   1 F= -.27128860E+03 E0= -.27128860E+03  d E =-.994449E-22
  in kB       0.24891    -0.13461     0.02092     0.01840    -0.02524     6.26042
  largest force 87.7 meV/Å
point 7
DAV:  11    -0.271291011977E+03   -0.40755E-06   -0.31771E-06  1912   0.968E-03
   1 F= -.27129101E+03 E0= -.27129101E+03  d E =-.477372E-18
  in kB      -0.14536    -0.14042    -0.12395    -0.03420    -0.11492     7.07211
  largest force 35.0 meV/Å
point 8
DAV:  11    -0.271291868498E+03   -0.44961E-06   -0.21830E-06  1680   0.874E-03
   1 F= -.27129187E+03 E0= -.27129187E+03  d E =-.173223E-20
  in kB      -0.16250    -0.15060    -0.10233     0.00870    -0.11080     6.94373
  largest force 19.6 meV/Å
point 9
DAV:  11    -0.271292338535E+03   -0.51470E-07   -0.47594E-06  2296   0.122E-02
   1 F= -.27129234E+03 E0= -.27129234E+03  d E =-.689415E-25
  in kB      -0.18381    -0.12523    -0.11995     0.11712    -0.15530     6.76368
  largest force 32.5 meV/Å
point 10
DAV:  11    -0.271293150784E+03    0.40939E-06   -0.19313E-06  1768   0.946E-03
   1 F= -.27129315E+03 E0= -.27129315E+03  d E =-.416831E-25
  in kB      -0.18722    -0.16769    -0.12857     0.09448    -0.10652     6.72902
  largest force 41.8 meV/Å
point 11
DAV:  10    -0.271294305080E+03   -0.31791E-06   -0.59808E-06  2176   0.120E-02
   1 F= -.27129431E+03 E0= -.27129431E+03  d E =-.394708E-22
  in kB      -0.25416    -0.21247    -0.18714    -0.10107    -0.13726     6.80912
  largest force 34.6 meV/Å
point 12
DAV:  10    -0.271294439067E+03    0.12769E-05   -0.93505E-06  2792   0.157E-02
   1 F= -.27129444E+03 E0= -.27129444E+03  d E =-.485109E-23
  in kB      -0.39004    -0.32479    -0.26692    -0.05017    -0.20902     6.82329
  largest force 16.5 meV/Å
```

The last point's cell, positions and forces are:

```
  volume of cell :      876.24
      direct lattice vectors                 reciprocal lattice vectors
     7.063698543 -0.221838863 -0.000902568     0.142417780  0.026735280  0.072391180
    -1.582457628  9.341295709 -0.336671581     0.003400949  0.108224216  0.016551891
    -6.477114207 -1.849812399 13.425827252     0.000094858  0.002715672  0.074903235

 POSITION                                       TOTAL-FORCE (eV/Angst)
 -----------------------------------------------------------------------------------
      0.26679      7.57834      3.08679         0.003863      0.008939      0.005052
     -4.47311      3.92317      7.74157         0.002725     -0.002567      0.012706
      1.65936     -0.94259      8.22558        -0.009798     -0.009250     -0.009444
     -1.58130      0.09691      6.74501         0.000201      0.007359     -0.007031
     -1.70745      2.44233      3.60506         0.000721     -0.006855      0.007306
     -3.47699      4.52220     11.04552         0.001137      0.008766      0.004325
      1.82655      4.20651      3.78790         0.004090      0.001552     -0.000687
     -6.05942     -0.27654     12.96672         0.001376     -0.000219     -0.001998
      1.63353      5.28840      2.06141         0.001298     -0.000932     -0.009142
     -2.21700      4.11832      9.47314         0.000132      0.000857     -0.010642
     -2.66195      3.67751     12.69519        -0.000075     -0.002206      0.006165
     -5.22106      3.51772     10.63252        -0.008564     -0.001539      0.000540
     -4.20900      0.57010     13.07543        -0.001906      0.001634      0.000884
      6.17081      2.45418      0.69752        -0.004434      0.005882      0.012217
      0.38192     -0.16071     11.03846        -0.002193     -0.000276     -0.005115
      2.97927     -0.95319      5.67028         0.000389      0.002292      0.000839
     -2.63043      2.50671      6.27379         0.009564     -0.003601     -0.001951
      0.93157      1.58625      7.13050        -0.000381      0.001844      0.002287
     -3.07456      0.23361      9.21723         0.001464     -0.004235      0.000035
      1.20519      5.93296      8.15637         0.004366      0.007449      0.003129
     -2.33443      7.17719      7.57969         0.002391      0.005013      0.000972
     -1.84597      6.21144      2.22999         0.001172     -0.002687     -0.000349
     -0.43429      0.06448      4.06902        -0.001000      0.000246     -0.000545
      2.35194      8.67249      1.56242        -0.007331      0.002991     -0.000154
      3.10899      5.21311      5.01522         0.001774      0.000526     -0.002835
      0.00386      4.37266      4.76048        -0.006270      0.002171      0.002501
     -5.29457      6.80492     12.99168         0.003370     -0.003007     -0.007136
      2.48612      1.26373      5.48370        -0.003414     -0.003348     -0.000317
      4.54379      8.07035      1.75766         0.008285     -0.002630      0.001424
     -4.13340      7.37700      8.99707        -0.003079      0.004031      0.006624
     -1.14013      8.74817     -0.26387         0.005199     -0.005178     -0.001761
     -3.69467      6.71991     11.29843        -0.005186     -0.006783     -0.004669
      2.37022      2.14983      3.24308         0.000111     -0.006241     -0.003231
 -----------------------------------------------------------------------------------
    total drift:                                0.002036      0.009791      0.001646
```

The levels, in eV, are:

```
on the mesh  k = 0.0000 0.5000 0.0000  highest filled 1.3857  lowest empty 4.6523
on the mesh  k = 0.0000 0.0000 0.0000  highest filled 1.3836  lowest empty 4.2243
```

The gap is 4.2243 − 1.3857 = 2.8386 eV.

Step 6:

```
point 1
DAV:  12    -0.270880673780E+03    0.66335E-07   -0.26849E-06  2048   0.118E-02
   1 F= -.27088067E+03 E0= -.27088067E+03  d E =-.784323E-19
  in kB      -1.23669     0.88975     2.63624     2.86575    -1.29539    21.40111
  largest force 831.7 meV/Å
point 2
DAV:  12    -0.271066960802E+03    0.13785E-05   -0.52357E-06  2080   0.191E-02
   1 F= -.27106696E+03 E0= -.27106696E+03  d E =-.749872E-21
  in kB       0.90145    -0.08299     0.93289    -0.44850    -0.03717     8.73100
  largest force 99.8 meV/Å
point 3
DAV:  11    -0.271077274967E+03   -0.59415E-06   -0.26062E-06  2056   0.160E-02
   1 F= -.27107727E+03 E0= -.27107727E+03  d E =-.267760E-25
  in kB      -0.62547    -0.46103    -0.58779    -0.27304    -0.31234     8.34691
  largest force 63.5 meV/Å
point 4
DAV:  11    -0.271079940880E+03    0.27139E-06   -0.24166E-06  1920   0.139E-02
   1 F= -.27107994E+03 E0= -.27107994E+03  d E =-.473255E-11
  in kB      -0.89112    -0.43203    -0.53532     0.12434    -0.23825     7.97370
  largest force 49.5 meV/Å
point 5
DAV:  11    -0.271081535873E+03   -0.55637E-06   -0.49588E-06  2384   0.899E-03
   1 F= -.27108154E+03 E0= -.27108154E+03  d E =-.602743E-13
  in kB      -0.49187    -0.22766    -0.51748     0.17742    -0.21666     7.57211
  largest force 38.4 meV/Å
point 6
DAV:  11    -0.271083111548E+03   -0.60278E-07   -0.65941E-07  1608   0.646E-03
   1 F= -.27108311E+03 E0= -.27108311E+03  d E =-.452734E-13
  in kB      -0.27513    -0.23552    -0.36789    -0.02804    -0.20087     7.57470
  largest force 24.2 meV/Å
point 7
DAV:  10    -0.271083549666E+03   -0.11613E-06   -0.32574E-06  1960   0.135E-02
   1 F= -.27108355E+03 E0= -.27108355E+03  d E =-.153984E-11
  in kB      -0.25330    -0.18992    -0.22517    -0.12333    -0.11017     7.84538
  largest force 22.6 meV/Å
point 8
DAV:  11    -0.271083218783E+03   -0.11912E-05   -0.92676E-06  2984   0.138E-02
   1 F= -.27108322E+03 E0= -.27108322E+03  d E =-.129289E-11
  in kB      -0.43531    -0.12476    -0.19952    -0.16473    -0.09010     7.92382
  largest force 41.9 meV/Å
point 9
DAV:   9    -0.271084888917E+03   -0.63794E-06   -0.70110E-06  2496   0.121E-02
   1 F= -.27108489E+03 E0= -.27108489E+03  d E =-.268969E-11
  in kB      -0.44341    -0.15017    -0.23128    -0.01817    -0.14738     7.72534
  largest force 20.0 meV/Å
point 10
DAV:   9    -0.271085008697E+03   -0.49184E-06   -0.28104E-06  1792   0.943E-03
   1 F= -.27108501E+03 E0= -.27108501E+03  d E =-.113988E-11
  in kB      -0.30147    -0.21685    -0.25124     0.06414    -0.21450     7.51886
  largest force 16.3 meV/Å
```

The last point's cell, positions and forces are:

```
  volume of cell :      881.18
      direct lattice vectors                 reciprocal lattice vectors
     7.085055378 -0.372273066  0.001530452     0.142754069  0.031003011  0.079126269
    -1.770655504  9.276617448 -0.440243058     0.005762003  0.109734202  0.017625919
    -7.169662721 -1.815454682 13.646328958     0.000169877  0.003536649  0.073839535

 POSITION                                       TOTAL-FORCE (eV/Angst)
 -----------------------------------------------------------------------------------
      0.02913      7.47152      2.93000        -0.002118     -0.004050     -0.005452
     -4.77609      4.10746      7.67257         0.004766     -0.000195      0.003683
      1.27782     -1.05040      8.21807         0.015673      0.004416     -0.000554
     -1.92876      0.12118      6.91760         0.007285     -0.002165      0.012482
     -1.98657      2.23358      3.61958        -0.004070      0.000285     -0.002925
     -4.33938      4.51350     11.17098         0.002808      0.003719      0.004449
      1.55571      4.06520      3.78385        -0.002006     -0.000870      0.000419
     -6.72816     -0.34648     13.21934         0.001315      0.001902      0.000632
      1.39293      5.13491      2.04634         0.000024     -0.000456      0.001138
     -2.87322      4.14581      9.77403        -0.001644     -0.001813     -0.002256
     -3.74337      3.65706     12.90644         0.000708      0.003945     -0.006788
     -5.99896      3.50483     10.52908        -0.007771     -0.002732     -0.001231
     -4.87299      0.48157     13.43529         0.002174      0.003072      0.002722
      6.15249      2.22735      0.61784        -0.002025      0.001721      0.004364
     -0.07997     -0.43944     11.24127        -0.001436     -0.000519     -0.008316
      2.71786     -1.05529      5.73224        -0.000802     -0.002448     -0.000264
     -2.91666      2.54087      6.34159        -0.005092      0.004025     -0.000869
      0.65127      1.52244      7.18083        -0.001979     -0.000958     -0.000428
     -3.54499      0.29813      9.33942        -0.000773      0.001245     -0.000408
      0.61524      5.76855      8.09926         0.000254     -0.002572     -0.001342
     -2.97794      7.12333      7.75514        -0.004330     -0.001855      0.000228
     -2.11686      6.07687      2.17937         0.000898      0.001099      0.000337
     -0.64263     -0.06208      4.21386         0.000002     -0.002547      0.004796
      2.14556      8.53596      1.46625         0.000819     -0.000955     -0.001743
      2.80888      5.09993      5.02147        -0.001364      0.002402     -0.001063
     -0.28695      4.21955      4.71168         0.003290     -0.001893     -0.002783
     -6.21826      6.72244     13.10177         0.002148      0.001298      0.001863
      2.20763      1.16424      5.55785         0.002755      0.000663     -0.000370
      4.29387      7.79203      1.74401        -0.002193      0.000308     -0.003782
     -4.84507      7.38200      9.09929        -0.002003     -0.002865      0.002396
     -1.36387      8.59456     -0.27218        -0.004518     -0.003450      0.004112
     -4.59943      6.70777     11.42803         0.001521      0.000583     -0.001861
      2.12818      2.00334      3.29511        -0.002315      0.001662     -0.001185
 -----------------------------------------------------------------------------------
    total drift:                                0.012119     -0.001840      0.001377
```

The levels, in eV, are:

```
on the mesh  k = 0.0000 0.5000 0.0000  highest filled 1.3095  lowest empty 4.5785
on the mesh  k = 0.0000 0.0000 0.0000  highest filled 1.3071  lowest empty 4.1597
```

The gap is 4.1597 − 1.3095 = 2.8502 eV.

Step 7:

```
point 1
DAV:  12    -0.270657279235E+03   -0.59612E-06   -0.25844E-06  2008   0.118E-02
   1 F= -.27065728E+03 E0= -.27065728E+03  d E =-.458237E-19
  in kB      -1.82404     0.72399     2.68011     3.30654    -0.56488    21.47111
  largest force 799.6 meV/Å
point 2
DAV:  12    -0.270845133526E+03   -0.79075E-07   -0.64015E-06  2496   0.194E-02
   1 F= -.27084513E+03 E0= -.27084513E+03  d E =-.630464E-27
  in kB       0.67832    -0.04953     0.71339    -0.50787    -0.20243     8.62957
  largest force 99.2 meV/Å
point 3
DAV:  11    -0.270859216920E+03    0.40286E-06   -0.17105E-06  1968   0.930E-03
   1 F= -.27085922E+03 E0= -.27085922E+03  d E =-.119050E-10
  in kB      -0.59117    -0.48220    -0.31971    -0.26911    -0.31565     8.49310
  largest force 30.9 meV/Å
point 4
DAV:  11    -0.270871127160E+03   -0.80099E-06   -0.11010E-05  3128   0.146E-02
   1 F= -.27087113E+03 E0= -.27087113E+03  d E =-.203599E-12
  in kB      -1.38867    -0.62454    -1.01834     0.20003    -0.43402     7.80717
  largest force 112.3 meV/Å
point 5
DAV:  12    -0.270884793805E+03   -0.72644E-06   -0.44411E-06  2288   0.146E-02
   1 F= -.27088479E+03 E0= -.27088479E+03  d E =-.170540E-28
  in kB      -1.40618    -0.41662    -1.08477     0.38153    -0.38679     7.15567
  largest force 106.3 meV/Å
point 6
DAV:  15    -0.270900341869E+03   -0.10761E-06   -0.27534E-06  1760   0.115E-02
   1 F= -.27090034E+03 E0= -.27090034E+03  d E =-.380902E-25
  in kB      -1.00738    -0.27686    -0.78715    -0.09818    -0.22358     6.85217
  largest force 67.7 meV/Å
point 7
DAV:  12    -0.270911889827E+03   -0.89772E-06   -0.54503E-06  2296   0.127E-02
   1 F= -.27091189E+03 E0= -.27091189E+03  d E =-.837675E-22
  in kB      -0.50288    -0.15145    -0.15247    -0.27823    -0.19086     6.24985
  largest force 86.9 meV/Å
point 8
DAV:  11    -0.270918736168E+03   -0.61630E-06   -0.29157E-06  2056   0.126E-02
   1 F= -.27091874E+03 E0= -.27091874E+03  d E =-.175223E-11
  in kB       0.18410    -0.03989     0.29233    -0.32104    -0.17558     6.21642
  largest force 78.2 meV/Å
point 9
DAV:  15    -0.270927701866E+03    0.11926E-05   -0.92107E-06  3000   0.162E-02
   1 F= -.27092770E+03 E0= -.27092770E+03  d E =-.194070E-18
  in kB      -0.50006    -0.33425    -0.11391    -0.01933    -0.08834     5.88853
  largest force 52.2 meV/Å
point 10
DAV:  16    -0.270938622143E+03    0.57539E-06   -0.91334E-07  1600   0.870E-03
   1 F= -.27093862E+03 E0= -.27093862E+03  d E =-.163196E-13
  in kB      -0.90879    -1.19642    -0.21377     0.07925    -0.23828     5.49617
  largest force 101.5 meV/Å
point 11
DAV:  15    -0.270949969901E+03    0.17490E-06   -0.17016E-06  1640   0.158E-02
   1 F= -.27094997E+03 E0= -.27094997E+03  d E =-.394158E-22
  in kB      -1.55507    -1.31039    -1.17939     0.39815    -0.28175     5.05462
  largest force 106.3 meV/Å
point 12
DAV:  12    -0.270961441221E+03   -0.71746E-06   -0.41079E-06  2152   0.108E-02
   1 F= -.27096144E+03 E0= -.27096144E+03  d E =-.398240E-23
  in kB      -0.50005    -0.36563    -0.88040     0.36538    -0.23946     4.77344
  largest force 145.4 meV/Å
point 13
DAV:  12    -0.270969294049E+03   -0.10386E-05   -0.15776E-05  3200   0.171E-02
   1 F= -.27096929E+03 E0= -.27096929E+03  d E =-.559655E-23
  in kB      -0.85310    -0.01131    -0.91610    -0.35052    -0.37309     4.04950
  largest force 96.0 meV/Å
point 14
DAV:  12    -0.270976622016E+03   -0.11850E-05   -0.88526E-07  1696   0.866E-03
   1 F= -.27097662E+03 E0= -.27097662E+03  d E =-.871873E-11
  in kB      -0.32312     0.68996     0.08056    -0.21563    -0.32618     3.93526
  largest force 106.3 meV/Å
point 15
DAV:  12    -0.270982460057E+03   -0.80994E-06   -0.29497E-06  2056   0.104E-02
   1 F= -.27098246E+03 E0= -.27098246E+03  d E =-.830385E-18
  in kB      -0.52197    -0.98486    -1.40617     0.33884     0.68437     2.77101
  largest force 244.7 meV/Å
point 16
DAV:  12    -0.270997212531E+03    0.12043E-05   -0.20339E-06  1864   0.145E-02
   1 F= -.27099721E+03 E0= -.27099721E+03  d E =-.696365E-22
  in kB       0.46398    -0.27083     0.39398     0.05259     0.01192     3.26543
  largest force 211.5 meV/Å
point 17
DAV:  12    -0.270993705389E+03   -0.83633E-06   -0.33302E-06  2264   0.101E-02
   1 F= -.27099371E+03 E0= -.27099371E+03  d E =-.122180E-19
  in kB      -1.11444    -0.43736     0.74510    -0.48157    -0.85941     2.42400
  largest force 373.9 meV/Å
point 18
DAV:  12    -0.271005233753E+03   -0.18995E-06   -0.13684E-06  1768   0.641E-03
   1 F= -.27100523E+03 E0= -.27100523E+03  d E =-.366611E-19
  in kB      -0.47332    -0.05860     0.00390    -0.12407    -0.07153     2.81778
  largest force 61.8 meV/Å
```

The last point's cell, positions and forces are:

```
  volume of cell :      869.51
      direct lattice vectors                 reciprocal lattice vectors
     6.787722072 -0.773605128  0.011000011     0.151993686  0.042156111  0.083753510
    -2.199249406  9.294790707 -0.687257245     0.012739596  0.112059405  0.019717755
    -7.437918209 -1.678145049 14.342809922     0.000493867  0.005337163  0.070601917

 POSITION                                       TOTAL-FORCE (eV/Angst)
 -----------------------------------------------------------------------------------
     -0.40166      7.05076      3.03059         0.005326      0.005659      0.003462
     -4.98255      4.79556      7.59409        -0.012939      0.012060      0.005191
      0.86970     -1.36371      8.09194         0.000035      0.001249     -0.008387
     -2.23110      0.64114      8.09520         0.002620     -0.007277      0.006199
     -1.72743      1.68586      3.58787         0.011567      0.001195     -0.016908
     -5.85167      4.53250     11.48029        -0.059884      0.012812      0.008214
      1.50162      3.83526      3.88586         0.002164     -0.009573     -0.001651
     -6.98636     -0.30929     13.99516         0.019428      0.005185     -0.002603
      1.15474      4.82932      2.14271         0.009871     -0.006254      0.011265
     -4.44851      3.86252     10.13503         0.025920     -0.029828     -0.035408
     -5.46118      3.56829     13.22919        -0.009315     -0.000114     -0.000388
     -0.89356      3.12969     10.84764         0.006040      0.004291      0.018329
      2.33282      2.06405      0.08867        -0.016105     -0.013653      0.004048
     -0.91769      2.39326      0.81620         0.004073      0.005679     -0.007709
     -0.54249     -0.48815     12.09433         0.014514     -0.003710     -0.003091
      2.80316     -1.13797      6.02356         0.004140      0.002749      0.002058
     -3.00664      2.97036      6.96505        -0.014609      0.004817      0.014996
      0.33315      1.28194      7.25916        -0.002980     -0.004143     -0.000563
     -4.19827      0.36398      9.95245         0.009016      0.003573      0.005450
     -0.42468      5.47447      8.13965         0.005596     -0.005839     -0.003696
     -3.84928      7.34120      8.26952        -0.000010      0.001701      0.006308
     -2.28327      5.80266      1.55717        -0.003053     -0.000541     -0.002115
     -0.38041     -0.56803      4.12664        -0.004513      0.000240     -0.005156
      1.58426      8.10558      1.29302         0.000171     -0.007906     -0.001732
     -4.09610      5.80764      5.03398         0.002112      0.007659     -0.002074
     -0.34894      3.90411      4.84073        -0.002634     -0.000538      0.000124
     -6.98492      6.75076     13.67996        -0.009287      0.006399     -0.016005
      2.12592      1.06157      5.86739         0.003225      0.000156     -0.002699
      3.75927      7.14329      1.33867         0.016077      0.004260     -0.012231
     -5.87886      7.48417      9.49209        -0.003760     -0.007061      0.007949
     -9.31885      6.77537     13.57750         0.000745     -0.011479      0.016727
     -5.60815      6.72103     11.76379        -0.008388      0.021554      0.006064
      2.17210      1.77804      3.55716         0.004838      0.006678      0.006034
 -----------------------------------------------------------------------------------
    total drift:                                0.010118      0.004720     -0.001686
```

The levels, in eV, are:

```
on the mesh  k = 0.0000 0.0000 0.5000  highest filled 1.5930  lowest empty 4.5037
on the mesh  k = 0.0000 0.0000 0.0000  highest filled 1.5924  lowest empty 4.2757
```

The gap is 4.2757 − 1.5930 = 2.6827 eV.

The table follows the longest of each kind of bond that the unstrained crystal has, which are the contacts within 1.2 times an atom's nearest distance and under 1 Å longer than the sum of the covalent radii, or else under 1.1 times that sum, counting only a cation's distances to anions. Together, the steps are:

| strain (%) | stress (GPa) | energy (meV/atom) | volume (Å³/atom) | space group | gap on the mesh (eV) | longest Cu–Cl (Å) | longest Cu–Se (Å) | longest Na–Cl (Å) | longest Na–Se (Å) | longest Si–Cl (Å) | longest Si–Se (Å) | longest Zn–Cl (Å) | longest Zn–Se (Å) |
| --- | --- | --- | --- | --- | --- | --- | --- | --- | --- | --- | --- | --- | --- |
| 0.00 | -0.004 | 0.00 | 25.231 | P1 | 2.989 | 2.259 | 2.378 | 3.195 | 3.037 | 2.076 | 2.226 | 2.324 | 2.460 |
| 5.36 | 0.268 | 1.15 | 25.371 | P1 | 2.981 | 2.267 | 2.366 | 3.228 | 3.036 | 2.077 | 2.223 | 2.321 | 2.464 |
| 10.79 | 0.364 | 3.65 | 25.747 | P1 | 2.941 | 2.272 | 2.354 | 3.795 | 3.073 | 2.077 | 2.223 | 2.325 | 2.463 |
| 16.41 | 0.506 | 7.46 | 26.099 | P1 | 2.897 | 2.282 | 2.344 | 4.356 | 3.061 | 2.078 | 2.226 | 2.325 | 2.470 |
| 22.11 | 0.620 | 12.56 | 26.406 | P1 | 2.863 | 2.295 | 2.336 | 4.860 | 3.033 | 2.077 | 2.229 | 2.330 | 2.479 |
| 27.82 | 0.682 | 18.32 | 26.553 | P1 | 2.839 | 2.314 | 2.331 | 5.538 | 3.009 | 2.073 | 2.231 | 2.336 | 2.490 |
| 33.35 | 0.752 | 24.66 | 26.703 | P1 | 2.850 | 2.339 | 2.332 | 5.988 | 2.992 | 2.069 | 2.232 | 2.339 | 2.506 |
| 37.02 | 0.282 | 27.08 | 26.349 | P1 | 2.683 | 2.282 | 2.360 | 6.783 | 3.015 | 2.084 | 2.230 | 2.379 | 2.446 |

At step 7 the atoms were still moving when the relaxation stopped, with a force of 62 meV/Å, so that row is no relaxed state. In the relaxed steps the other five stresses stay within 0.013 GPa of the unstrained cell's. The first step's rise in stress over its strain is 5.1 GPa, where the elastic tensor, calculated separately, gives 5.9 for a very small one. The work of a step is the mean of stress times volume at its two ends, times its logarithmic strain, summed over the components. Up to step 6 that comes to 24.4 meV per atom, against a rise in energy of 24.7.

The stress was at its highest in the last relaxed step, and the next step did not settle, so that stress, 0.75 GPa at a strain of 33.3%, is only a lower bound on this path's strength. By the last relaxed step a new bond has formed, Na–Cl, from 4.51 Å at rest to 3.02, so the structure is rearranging and not only stretching. A contact that was no bond at rest counts as a new one once it comes from beyond 1.25 to within 1.15 times its atom's nearest distance at rest, or from beyond 1.5 to within 1.2, if it is then under 1 Å longer than the sum of the covalent radii.

### All the loads

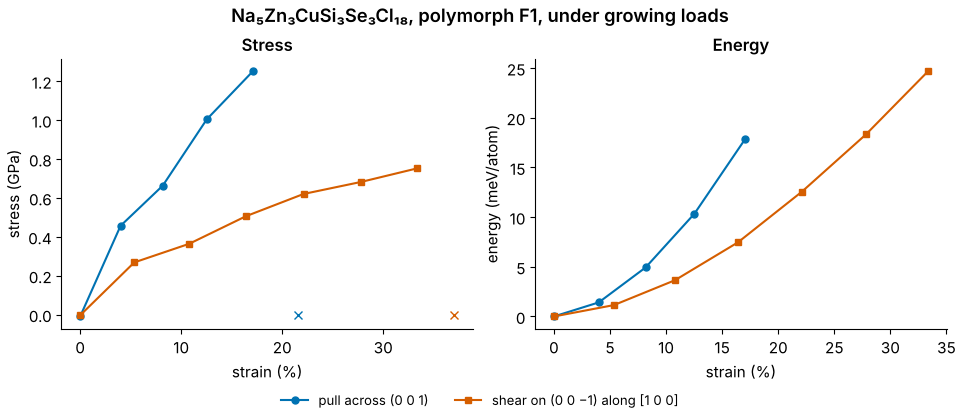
The stress (left) and the energy (right) of polymorph F1 along each load, with the other strains and the atoms relaxed at every step. A curve that ends without a peak gives only a lower bound on its strength. A cross at zero stress marks the strain of a further step, which isn't drawn since its atoms didn't settle.

In the pull across (0 0 1), the atoms were still moving when the last step stopped, with a force of 132 meV/Å. By then one Na–Cl contact had come from 3.53 Å at rest to a bond's 3.08, so the structure may have been changing into another. In the shear on (0 0 −1) along [1 0 0], the atoms were still moving when the last step stopped, with a force of 62 meV/Å. By then one Na–Cl contact had come from 5.11 Å at rest to a bond's 2.87, so the structure may have been changing into another. These strengths are for a perfect crystal at 0 K, with its symmetry kept, and along these loads alone. The weakest direction may be another, and vibrations and flaws would lower them all. Their ranges come from the steps' size alone, and leave out the k-mesh and the functional's error.

## Vibrations at the zone centre, in DFT: polymorph F1 of Na5Zn3CuSi3Se3Cl18

The state of this polymorph that was run is F1-1.

### The relaxed cell

Frequencies are curvatures of the energy at its minimum, and a low one moves a lot with a small error in the structure. So the cell and the atoms were relaxed again with the settings that give the forces: r²SCAN+rVV10 in our DFT code, with projector-augmented waves up to 500 eV and a mesh of 4×3×2 k-points through Γ. All the runs here are without spin polarisation or spin–orbit coupling. Our DFT code's steps follow, between which the energy can also shift slightly as the basis follows the cell. The aim was forces under 0.004 eV/Å and stresses under 0.01 GPa.

| Step | Energy above the lowest (meV/atom) | Largest force component (eV/Å) | Pressure (GPa) |
| --- | --- | --- | --- |
| 1 | 0.075 | 0.0274 | 0.058 |
| 2 | 0.029 | 0.0266 | -0.005 |
| 3 | 0.021 | 0.0219 | -0.013 |
| 4 | 0.012 | 0.0167 | 0.007 |
| 5 | 0.001 | 0.0041 | 0.000 |
| 6 | 0.000 | 0.0013 | 0.000 |

The volume went from 25.263 to 25.349 Å³ per atom. The total energy at rest is -1876.6399 eV per atom, which compares only with runs of the same build and settings. The space group is P1 and the point group 1. The gap on this mesh is 2.98 eV. The primitive cell that it returned, averaged over that symmetry, has these vectors, as rows in Å. They fix the Cartesian axes x, y and z of every tensor below:

```
 6.8089   0.0015  -0.0070
-1.2832   9.4730  -0.0128
-2.8285  -1.6405  12.9741
```

| Atom | Fractional coordinates in the primitive cell |
| --- | --- |
| Na1 | 0.44694 0.87253 0.26668 |
| Na2 | 0.97073 0.43501 0.67280 |
| Na3 | 0.73043 0.95454 0.61583 |
| Na4 | 0.20966 0.08974 0.48842 |
| Na5 | 0.12136 0.36467 0.29934 |
| Si1 | 0.48301 0.67717 0.84334 |
| Si2 | 0.66549 0.52293 0.30146 |
| Si3 | 0.11294 0.22521 0.95907 |
| Cl1 | 0.56945 0.61434 0.17125 |
| Cl2 | 0.41833 0.53869 0.70871 |
| Cl3 | 0.73732 0.62956 0.93436 |
| Cl4 | 0.24502 0.63128 0.91273 |
| Cl5 | 0.39106 0.29626 0.93260 |
| Cl6 | 0.07813 0.35444 0.08441 |
| Cl7 | 0.88583 0.27427 0.84393 |
| Cl8 | 0.77992 0.98573 0.41440 |
| Cl9 | 0.08392 0.34465 0.49557 |
| Cl10 | 0.60780 0.25140 0.56289 |
| Cl11 | 0.11744 0.09382 0.67933 |
| Cl12 | 0.92935 0.71806 0.66747 |
| Cl13 | 0.33879 0.84630 0.53211 |
| Cl14 | 0.09138 0.73655 0.15579 |
| Cl15 | 0.18972 0.08824 0.27803 |
| Cl16 | 0.65574 0.96987 0.12059 |
| Cl17 | 0.93942 0.63574 0.37892 |
| Cl18 | 0.46789 0.56708 0.39473 |
| Cu1 | 0.42118 0.96638 0.97236 |
| Zn1 | 0.75610 0.22452 0.42667 |
| Zn2 | 0.99213 0.94696 0.13145 |
| Zn3 | 0.21485 0.87428 0.67894 |
| Se1 | 0.07860 0.99267 0.96694 |
| Se2 | 0.52128 0.90444 0.81637 |
| Se3 | 0.65976 0.29520 0.25701 |

### Displaced cells and force constants

Each atom that symmetry doesn't relate to an earlier one was moved by 0.015 Å, in as many directions as its site's symmetry needs, and in both senses unless symmetry turns one into the other. That takes 198 cells, where there would be 198 without symmetry. Our DFT code returned these energies in eV (at zero smearing) and forces along x, y and z in eV/Å, with the shifts in Å:

```
at rest; energy -61929.116567
Na1 0.00031 0.00040 -0.00022
Na2 0.00033 -0.00015 0.00020
Na3 -0.00021 -0.00029 -0.00004
Na4 0.00006 0.00024 0.00031
Na5 -0.00009 -0.00046 -0.00053
Si1 -0.00002 0.00020 -0.00113
Si2 0.00024 -0.00126 -0.00085
Si3 0.00072 -0.00063 0.00038
Cl1 0.00005 0.00037 0.00040
Cl2 -0.00018 -0.00022 0.00013
Cl3 -0.00044 0.00011 -0.00015
Cl4 -0.00001 -0.00007 0.00016
Cl5 -0.00081 -0.00066 0.00008
Cl6 0.00010 0.00007 0.00043
Cl7 -0.00002 0.00070 -0.00036
Cl8 -0.00016 -0.00011 0.00021
Cl9 0.00016 0.00057 0.00043
Cl10 -0.00047 -0.00021 0.00005
Cl11 0.00020 -0.00052 -0.00041
Cl12 -0.00068 -0.00019 -0.00022
Cl13 0.00042 -0.00006 -0.00016
Cl14 0.00036 0.00008 0.00031
Cl15 -0.00007 -0.00079 0.00020
Cl16 -0.00076 -0.00016 -0.00043
Cl17 -0.00029 0.00045 0.00026
Cl18 -0.00052 0.00053 0.00047
Cu1 -0.00099 -0.00025 0.00101
Zn1 0.00022 -0.00036 -0.00057
Zn2 0.00015 0.00080 -0.00044
Zn3 0.00051 0.00081 0.00070
Se1 0.00030 0.00039 -0.00038
Se2 0.00113 0.00035 -0.00056
Se3 0.00042 0.00055 0.00068

Na1 moved by 0.01500 0.00000 -0.00002; energy -61929.116292
Na1 -0.03689 -0.00855 -0.01754
Na2 0.00036 -0.00008 0.00043
Na3 -0.00077 -0.00062 0.00086
Na4 0.00157 -0.00025 -0.00119
Na5 0.00037 -0.00124 -0.00103
Si1 0.00010 -0.00028 -0.00082
Si2 0.00143 -0.00447 0.00294
Si3 0.00037 -0.00143 0.00087
Cl1 0.00101 -0.00060 -0.00215
Cl2 -0.00021 -0.00024 -0.00014
Cl3 -0.00067 0.00036 -0.00013
Cl4 0.00009 0.00012 0.00021
Cl5 -0.00037 -0.00043 0.00000
Cl6 0.00026 0.00020 0.00000
Cl7 -0.00019 0.00097 -0.00066
Cl8 0.00903 0.00257 0.01019
Cl9 -0.00054 0.00014 0.00044
Cl10 0.00024 -0.00055 -0.00045
Cl11 -0.00015 -0.00035 -0.00082
Cl12 -0.00086 -0.00015 -0.00033
Cl13 0.00003 -0.00023 0.00135
Cl14 0.01318 0.00926 0.01008
Cl15 0.00199 -0.00248 -0.00048
Cl16 0.00241 0.00309 -0.00491
Cl17 -0.00110 0.00071 -0.00049
Cl18 0.00038 0.00097 -0.00014
Cu1 -0.00209 -0.00035 -0.00012
Zn1 -0.00064 0.00303 0.00007
Zn2 0.00890 -0.00212 0.00442
Zn3 0.00124 0.00059 0.00016
Se1 -0.00001 0.00107 -0.00077
Se2 0.00123 0.00052 -0.00004
Se3 0.00024 0.00103 0.00019

Na1 moved by -0.01500 0.00000 0.00002; energy -61929.116281
Na1 0.03792 0.00926 0.01759
Na2 0.00030 -0.00022 -0.00002
Na3 0.00035 0.00004 -0.00095
Na4 -0.00145 0.00074 0.00182
Na5 -0.00056 0.00033 -0.00003
Si1 -0.00014 0.00067 -0.00143
Si2 -0.00100 0.00193 -0.00466
Si3 0.00107 0.00018 -0.00010
Cl1 -0.00088 0.00126 0.00292
Cl2 -0.00016 -0.00019 0.00040
Cl3 -0.00022 -0.00014 -0.00017
Cl4 -0.00011 -0.00026 0.00011
Cl5 -0.00125 -0.00090 0.00016
Cl6 -0.00005 -0.00007 0.00086
Cl7 0.00016 0.00043 -0.00006
Cl8 -0.00906 -0.00256 -0.00929
Cl9 0.00085 0.00101 0.00042
Cl10 -0.00119 0.00012 0.00055
Cl11 0.00055 -0.00069 0.00001
Cl12 -0.00049 -0.00023 -0.00011
Cl13 0.00080 0.00010 -0.00168
Cl14 -0.01310 -0.00956 -0.01007
Cl15 -0.00235 0.00112 0.00090
Cl16 -0.00375 -0.00325 0.00382
Cl17 0.00054 0.00021 0.00102
Cl18 -0.00140 0.00008 0.00108
Cu1 0.00011 -0.00016 0.00214
Zn1 0.00109 -0.00376 -0.00120
Zn2 -0.00866 0.00376 -0.00538
Zn3 -0.00022 0.00103 0.00124
Se1 0.00062 -0.00030 0.00002
Se2 0.00104 0.00018 -0.00107
Se3 0.00060 0.00007 0.00118

Na1 moved by -0.00201 0.01486 -0.00002; energy -61929.116440
Na1 -0.00339 -0.01783 -0.00795
Na2 0.00037 0.00012 0.00023
Na3 -0.00040 -0.00073 0.00018
Na4 -0.00036 0.00033 0.00208
Na5 0.00011 0.00218 -0.00011
Si1 0.00007 -0.00095 -0.00051
Si2 -0.00615 0.00934 -0.00319
Si3 0.00076 0.00105 0.00044
Cl1 -0.00073 0.00015 0.00496
Cl2 -0.00019 -0.00005 -0.00003
Cl3 -0.00074 0.00044 -0.00044
Cl4 0.00022 0.00025 0.00002
Cl5 -0.00104 -0.00098 0.00012
Cl6 0.00026 -0.00044 0.00016
Cl7 0.00001 0.00049 -0.00030
Cl8 0.00263 0.00120 0.00277
Cl9 0.00008 -0.00019 0.00015
Cl10 -0.00059 -0.00077 -0.00029
Cl11 0.00000 -0.00035 -0.00054
Cl12 -0.00057 0.00007 -0.00004
Cl13 0.00016 0.00068 0.00019
Cl14 0.00635 0.00734 0.00495
Cl15 -0.00295 0.00360 0.00199
Cl16 0.00145 0.00218 -0.00318
Cl17 0.00066 -0.00104 0.00014
Cl18 0.00104 -0.00235 0.00009
Cu1 -0.00136 -0.00025 0.00027
Zn1 0.00117 0.00240 0.00067
Zn2 -0.00086 -0.00461 -0.00404
Zn3 0.00063 0.00050 0.00022
Se1 0.00012 -0.00004 0.00044
Se2 0.00119 0.00071 -0.00033
Se3 0.00200 -0.00220 0.00085

Na1 moved by 0.00201 -0.01486 0.00002; energy -61929.116430
Na1 0.00416 0.01868 0.00773
Na2 0.00030 -0.00041 0.00018
Na3 -0.00002 0.00016 -0.00028
Na4 0.00048 0.00014 -0.00146
Na5 -0.00030 -0.00310 -0.00096
Si1 -0.00011 0.00135 -0.00174
Si2 0.00669 -0.01191 0.00149
Si3 0.00069 -0.00232 0.00031
Cl1 0.00100 0.00035 -0.00430
Cl2 -0.00018 -0.00038 0.00029
Cl3 -0.00015 -0.00022 0.00014
Cl4 -0.00024 -0.00038 0.00030
Cl5 -0.00058 -0.00035 0.00004
Cl6 -0.00005 0.00058 0.00071
Cl7 -0.00005 0.00091 -0.00042
Cl8 -0.00296 -0.00144 -0.00238
Cl9 0.00023 0.00135 0.00070
Cl10 -0.00036 0.00035 0.00038
Cl11 0.00040 -0.00070 -0.00027
Cl12 -0.00079 -0.00045 -0.00040
Cl13 0.00067 -0.00080 -0.00051
Cl14 -0.00572 -0.00712 -0.00437
Cl15 0.00246 -0.00487 -0.00155
Cl16 -0.00292 -0.00251 0.00227
Cl17 -0.00125 0.00193 0.00036
Cl18 -0.00209 0.00341 0.00086
Cu1 -0.00061 -0.00025 0.00176
Zn1 -0.00069 -0.00315 -0.00177
Zn2 0.00114 0.00618 0.00316
Zn3 0.00040 0.00112 0.00118
Se1 0.00050 0.00082 -0.00119
Se2 0.00107 -0.00001 -0.00078
Se3 -0.00115 0.00329 0.00051

Na1 moved by -0.00317 -0.00184 0.01455; energy -61929.116405
Na1 -0.00811 -0.00551 -0.02430
Na2 0.00047 -0.00010 0.00113
Na3 0.00013 -0.00023 0.00206
Na4 -0.00052 0.00180 0.00121
Na5 -0.00031 -0.00063 -0.00159
Si1 -0.00033 0.00019 0.00131
Si2 0.00197 -0.00070 -0.00937
Si3 0.00114 -0.00301 0.00109
Cl1 -0.00090 0.00068 0.00583
Cl2 -0.00014 -0.00080 -0.00099
Cl3 -0.00075 0.00032 -0.00069
Cl4 0.00044 0.00006 -0.00047
Cl5 -0.00068 -0.00017 -0.00010
Cl6 -0.00003 0.00044 0.00068
Cl7 -0.00046 0.00138 -0.00116
Cl8 0.00729 0.00132 0.00856
Cl9 0.00005 -0.00002 0.00041
Cl10 -0.00042 -0.00098 -0.00057
Cl11 0.00035 -0.00078 -0.00164
Cl12 -0.00056 0.00019 -0.00110
Cl13 0.00231 0.00048 -0.00442
Cl14 0.00701 0.00384 0.00582
Cl15 0.00017 0.00023 0.00435
Cl16 -0.00527 -0.00426 0.00662
Cl17 0.00005 0.00095 0.00186
Cl18 -0.00241 0.00176 0.00269
Cu1 -0.00022 -0.00055 0.00300
Zn1 -0.00015 0.00355 -0.00139
Zn2 -0.00160 -0.00136 -0.00246
Zn3 -0.00042 0.00073 0.00467
Se1 0.00073 0.00165 -0.00087
Se2 0.00084 0.00056 -0.00206
Se3 0.00026 -0.00080 0.00189

Na1 moved by 0.00317 0.00184 -0.01455; energy -61929.116413
Na1 0.00800 0.00594 0.02412
Na2 0.00019 -0.00020 -0.00073
Na3 -0.00053 -0.00033 -0.00214
Na4 0.00062 -0.00129 -0.00060
Na5 0.00012 -0.00029 0.00052
Si1 0.00030 0.00019 -0.00355
Si2 -0.00150 -0.00179 0.00762
Si3 0.00031 0.00177 -0.00030
Cl1 0.00103 -0.00001 -0.00503
Cl2 -0.00023 0.00037 0.00125
Cl3 -0.00015 -0.00009 0.00039
Cl4 -0.00046 -0.00019 0.00079
Cl5 -0.00094 -0.00116 0.00025
Cl6 0.00024 -0.00032 0.00017
Cl7 0.00043 0.00002 0.00044
Cl8 -0.00732 -0.00138 -0.00797
Cl9 0.00026 0.00117 0.00046
Cl10 -0.00053 0.00055 0.00068
Cl11 0.00006 -0.00027 0.00083
Cl12 -0.00079 -0.00056 0.00066
Cl13 -0.00145 -0.00060 0.00404
Cl14 -0.00640 -0.00373 -0.00516
Cl15 -0.00030 -0.00183 -0.00395
Cl16 0.00420 0.00427 -0.00792
Cl17 -0.00062 -0.00005 -0.00134
Cl18 0.00137 -0.00071 -0.00173
Cu1 -0.00176 0.00006 -0.00098
Zn1 0.00061 -0.00429 0.00024
Zn2 0.00192 0.00294 0.00163
Zn3 0.00141 0.00089 -0.00324
Se1 -0.00012 -0.00088 0.00011
Se2 0.00143 0.00014 0.00094
Se3 0.00058 0.00190 -0.00051

Na2 moved by 0.01500 0.00000 -0.00002; energy -61929.116456
Na1 0.00034 0.00044 -0.00006
Na2 -0.01516 -0.00209 0.00480
Na3 -0.00051 0.00035 -0.00027
Na4 0.00139 -0.00005 0.00020
Na5 0.00022 -0.00031 -0.00112
Si1 0.00088 0.00403 0.00480
Si2 -0.00019 -0.00155 -0.00046
Si3 -0.00257 -0.00041 -0.00120
Cl1 0.00009 0.00047 0.00033
Cl2 0.00434 -0.00103 -0.00239
Cl3 -0.00159 0.00015 -0.00145
Cl4 0.00006 -0.00072 -0.00076
Cl5 0.00011 -0.00038 -0.00011
Cl6 0.00030 0.00013 0.00101
Cl7 0.00266 0.00157 -0.00043
Cl8 0.00063 -0.00024 -0.00005
Cl9 0.00621 -0.00016 -0.00606
Cl10 0.00485 0.00202 0.00065
Cl11 0.00009 0.00147 -0.00023
Cl12 0.00200 -0.00289 0.00011
Cl13 0.00025 -0.00045 0.00006
Cl14 0.00035 -0.00002 0.00021
Cl15 -0.00023 -0.00071 0.00015
Cl16 -0.00077 -0.00017 -0.00054
Cl17 -0.00008 0.00047 0.00025
Cl18 -0.00043 0.00059 0.00017
Cu1 -0.00106 -0.00029 0.00118
Zn1 -0.00498 -0.00101 0.00164
Zn2 0.00025 0.00093 -0.00041
Zn3 -0.00055 -0.00030 0.00028
Se1 0.00063 0.00006 -0.00014
Se2 0.00139 -0.00042 -0.00086
Se3 0.00110 0.00067 0.00070

Na2 moved by -0.01500 0.00000 0.00002; energy -61929.116448
Na1 0.00027 0.00036 -0.00037
Na2 0.01551 0.00194 -0.00401
Na3 0.00010 -0.00093 0.00019
Na4 -0.00126 0.00054 0.00041
Na5 -0.00041 -0.00061 0.00006
Si1 -0.00095 -0.00356 -0.00692
Si2 0.00068 -0.00097 -0.00124
Si3 0.00397 -0.00084 0.00195
Cl1 0.00001 0.00028 0.00048
Cl2 -0.00430 0.00068 0.00264
Cl3 0.00070 0.00006 0.00113
Cl4 -0.00005 0.00059 0.00105
Cl5 -0.00171 -0.00094 0.00026
Cl6 -0.00009 0.00000 -0.00015
Cl7 -0.00266 -0.00020 -0.00026
Cl8 -0.00095 0.00003 0.00046
Cl9 -0.00582 0.00124 0.00665
Cl10 -0.00605 -0.00269 -0.00075
Cl11 0.00032 -0.00251 -0.00058
Cl12 -0.00330 0.00252 -0.00054
Cl13 0.00060 0.00032 -0.00039
Cl14 0.00036 0.00017 0.00041
Cl15 0.00009 -0.00089 0.00025
Cl16 -0.00075 -0.00014 -0.00032
Cl17 -0.00049 0.00042 0.00026
Cl18 -0.00061 0.00047 0.00077
Cu1 -0.00092 -0.00022 0.00084
Zn1 0.00544 0.00030 -0.00276
Zn2 0.00005 0.00067 -0.00046
Zn3 0.00154 0.00192 0.00112
Se1 -0.00002 0.00071 -0.00061
Se2 0.00089 0.00110 -0.00026
Se3 -0.00026 0.00043 0.00067

Na2 moved by -0.00201 0.01486 -0.00002; energy -61929.116403
Na1 0.00037 0.00067 -0.00014
Na2 0.00070 -0.02212 -0.00443
Na3 -0.00051 0.00311 -0.00023
Na4 0.00001 0.00148 0.00109
Na5 -0.00016 -0.00084 -0.00026
Si1 0.00163 0.00253 0.00076
Si2 0.00004 -0.00305 -0.00194
Si3 -0.00244 0.00211 -0.00385
Cl1 0.00006 0.00067 0.00053
Cl2 0.00017 -0.00059 -0.00058
Cl3 -0.00062 -0.00019 -0.00054
Cl4 -0.00080 -0.00069 -0.00037
Cl5 -0.00030 -0.00108 0.00056
Cl6 0.00027 0.00003 0.00164
Cl7 0.00338 0.00080 -0.00055
Cl8 -0.00013 -0.00112 -0.00018
Cl9 -0.00220 0.00186 0.00357
Cl10 0.00201 0.00232 0.00048
Cl11 0.00171 -0.00658 -0.00052
Cl12 -0.00670 0.01097 -0.00074
Cl13 0.00011 -0.00162 0.00033
Cl14 0.00036 -0.00029 0.00021
Cl15 -0.00011 -0.00115 -0.00022
Cl16 -0.00083 -0.00025 -0.00069
Cl17 0.00005 0.00114 0.00063
Cl18 -0.00054 0.00087 0.00071
Cu1 -0.00106 0.00010 0.00141
Zn1 -0.00017 0.00035 0.00309
Zn2 0.00042 0.00131 -0.00021
Zn3 0.00370 0.00931 0.00085
Se1 0.00051 -0.00049 0.00003
Se2 0.00082 -0.00095 -0.00077
Se3 0.00028 0.00136 0.00031

Na2 moved by 0.00201 -0.01486 0.00002; energy -61929.116417
Na1 0.00024 0.00013 -0.00030
Na2 0.00051 0.02019 0.00488
Na3 0.00007 -0.00368 0.00013
Na4 0.00012 -0.00098 -0.00049
Na5 -0.00003 -0.00008 -0.00080
Si1 -0.00167 -0.00220 -0.00304
Si2 0.00043 0.00051 0.00023
Si3 0.00387 -0.00336 0.00461
Cl1 0.00004 0.00008 0.00028
Cl2 -0.00056 0.00017 0.00086
Cl3 -0.00026 0.00042 0.00025
Cl4 0.00078 0.00058 0.00068
Cl5 -0.00132 -0.00025 -0.00040
Cl6 -0.00006 0.00010 -0.00078
Cl7 -0.00345 0.00054 -0.00006
Cl8 -0.00019 0.00089 0.00059
Cl9 0.00250 -0.00068 -0.00274
Cl10 -0.00306 -0.00282 -0.00047
Cl11 -0.00133 0.00556 -0.00029
Cl12 0.00511 -0.01035 0.00027
Cl13 0.00072 0.00149 -0.00065
Cl14 0.00036 0.00044 0.00041
Cl15 -0.00003 -0.00044 0.00062
Cl16 -0.00069 -0.00006 -0.00017
Cl17 -0.00062 -0.00024 -0.00011
Cl18 -0.00049 0.00018 0.00023
Cu1 -0.00091 -0.00060 0.00062
Zn1 0.00062 -0.00105 -0.00421
Zn2 -0.00012 0.00029 -0.00066
Zn3 -0.00263 -0.00769 0.00056
Se1 0.00010 0.00126 -0.00078
Se2 0.00144 0.00167 -0.00034
Se3 0.00057 -0.00026 0.00105

Na2 moved by -0.00317 -0.00184 0.01455; energy -61929.116400
Na1 0.00051 0.00042 0.00073
Na2 0.00786 -0.00079 -0.02134
Na3 -0.00027 -0.00003 -0.00136
Na4 -0.00027 0.00211 0.00026
Na5 -0.00057 -0.00069 0.00198
Si1 0.00340 0.00211 -0.00563
Si2 0.00110 -0.00214 0.00260
Si3 0.00523 -0.00382 0.00784
Cl1 -0.00033 0.00126 -0.00103
Cl2 -0.00149 0.00016 0.00188
Cl3 -0.00004 -0.00040 0.00090
Cl4 -0.00262 -0.00172 0.00091
Cl5 -0.00142 -0.00005 -0.00069
Cl6 0.00031 -0.00045 -0.00218
Cl7 -0.00504 -0.00025 -0.00095
Cl8 -0.00046 -0.00134 -0.00026
Cl9 -0.00826 0.00180 0.01075
Cl10 0.00011 -0.00026 0.00261
Cl11 0.00002 -0.00056 0.00099
Cl12 -0.00018 -0.00139 0.00089
Cl13 0.00005 -0.00012 0.00106
Cl14 0.00030 0.00028 -0.00074
Cl15 -0.00019 -0.00164 -0.00171
Cl16 -0.00086 -0.00020 -0.00124
Cl17 -0.00088 0.00023 -0.00065
Cl18 -0.00017 0.00054 -0.00043
Cu1 -0.00047 -0.00008 0.00135
Zn1 0.00390 0.00343 0.00439
Zn2 0.00011 0.00097 0.00195
Zn3 -0.00007 0.00025 -0.00113
Se1 -0.00006 0.00183 -0.00163
Se2 0.00092 -0.00043 0.00052
Se3 -0.00020 0.00115 -0.00068

Na2 moved by 0.00317 0.00184 -0.01455; energy -61929.116393
Na1 0.00010 0.00039 -0.00116
Na2 -0.00763 0.00113 0.02238
Na3 -0.00014 -0.00055 0.00128
Na4 0.00040 -0.00163 0.00037
Na5 0.00039 -0.00023 -0.00304
Si1 -0.00342 -0.00172 0.00327
Si2 -0.00064 -0.00039 -0.00432
Si3 -0.00377 0.00254 -0.00704
Cl1 0.00043 -0.00052 0.00184
Cl2 0.00111 -0.00059 -0.00158
Cl3 -0.00084 0.00062 -0.00119
Cl4 0.00257 0.00158 -0.00057
Cl5 -0.00021 -0.00128 0.00084
Cl6 -0.00010 0.00058 0.00304
Cl7 0.00490 0.00144 0.00044
Cl8 0.00014 0.00114 0.00066
Cl9 0.00913 -0.00091 -0.01075
Cl10 -0.00106 -0.00018 -0.00253
Cl11 0.00039 -0.00048 -0.00180
Cl12 -0.00114 0.00096 -0.00131
Cl13 0.00079 -0.00001 -0.00140
Cl14 0.00041 -0.00013 0.00137
Cl15 0.00006 0.00005 0.00211
Cl16 -0.00067 -0.00011 0.00038
Cl17 0.00032 0.00067 0.00117
Cl18 -0.00086 0.00052 0.00137
Cu1 -0.00150 -0.00042 0.00067
Zn1 -0.00349 -0.00420 -0.00554
Zn2 0.00019 0.00063 -0.00282
Zn3 0.00105 0.00136 0.00253
Se1 0.00067 -0.00106 0.00088
Se2 0.00134 0.00113 -0.00161
Se3 0.00105 -0.00005 0.00204

Na3 moved by 0.01500 0.00000 -0.00002; energy -61929.116225
Na1 -0.00025 0.00014 -0.00003
Na2 0.00003 -0.00048 0.00003
Na3 -0.04535 -0.01162 -0.01096
Na4 0.00357 -0.00045 -0.00010
Na5 0.00002 -0.00039 -0.00057
Si1 -0.00038 0.00264 -0.00091
Si2 -0.00035 -0.00127 -0.00048
Si3 0.00036 -0.00053 0.00118
Cl1 0.00009 0.00034 0.00030
Cl2 -0.00030 -0.00065 -0.00007
Cl3 -0.00006 -0.00026 -0.00001
Cl4 -0.00081 -0.00096 0.00031
Cl5 -0.00074 -0.00066 -0.00017
Cl6 0.00017 0.00002 0.00034
Cl7 0.00019 0.00062 -0.00061
Cl8 0.00249 -0.00015 -0.00243
Cl9 0.00027 0.00019 0.00082
Cl10 0.00155 0.00074 -0.00070
Cl11 0.01240 0.00850 0.00495
Cl12 0.00058 -0.00261 0.00063
Cl13 0.01364 0.00642 0.00966
Cl14 0.00034 0.00016 0.00024
Cl15 -0.00018 -0.00070 -0.00003
Cl16 -0.00068 -0.00016 0.00016
Cl17 -0.00010 0.00057 0.00042
Cl18 -0.00029 0.00066 0.00034
Cu1 -0.00063 -0.00066 0.00036
Zn1 -0.00172 0.00141 0.00017
Zn2 -0.00002 0.00070 -0.00030
Zn3 0.01373 -0.00199 -0.00086
Se1 0.00040 0.00058 -0.00044
Se2 0.00131 -0.00008 -0.00172
Se3 0.00070 0.00016 0.00048

Na3 moved by -0.01500 0.00000 0.00002; energy -61929.116231
Na1 0.00087 0.00067 -0.00040
Na2 0.00064 0.00018 0.00037
Na3 0.04497 0.01116 0.01099
Na4 -0.00345 0.00096 0.00069
Na5 -0.00021 -0.00052 -0.00050
Si1 0.00034 -0.00226 -0.00134
Si2 0.00082 -0.00125 -0.00122
Si3 0.00108 -0.00073 -0.00041
Cl1 0.00001 0.00040 0.00050
Cl2 -0.00007 0.00022 0.00033
Cl3 -0.00083 0.00049 -0.00029
Cl4 0.00079 0.00083 0.00000
Cl5 -0.00087 -0.00067 0.00033
Cl6 0.00004 0.00011 0.00052
Cl7 -0.00022 0.00077 -0.00012
Cl8 -0.00283 -0.00004 0.00281
Cl9 0.00005 0.00096 0.00005
Cl10 -0.00252 -0.00115 0.00079
Cl11 -0.01112 -0.00903 -0.00541
Cl12 -0.00183 0.00209 -0.00102
Cl13 -0.01381 -0.00699 -0.01054
Cl14 0.00038 -0.00001 0.00039
Cl15 0.00004 -0.00089 0.00043
Cl16 -0.00085 -0.00015 -0.00102
Cl17 -0.00047 0.00032 0.00009
Cl18 -0.00074 0.00040 0.00060
Cu1 -0.00135 0.00016 0.00166
Zn1 0.00216 -0.00216 -0.00130
Zn2 0.00032 0.00090 -0.00058
Zn3 -0.01266 0.00353 0.00233
Se1 0.00021 0.00019 -0.00031
Se2 0.00094 0.00078 0.00066
Se3 0.00014 0.00094 0.00089

Na3 moved by -0.00201 0.01486 -0.00002; energy -61929.116456
Na1 0.00005 -0.00005 -0.00032
Na2 0.00102 0.00338 0.00108
Na3 -0.00563 -0.01542 0.00060
Na4 -0.00088 -0.00104 -0.00082
Na5 -0.00003 -0.00001 -0.00076
Si1 0.00014 0.00084 -0.00256
Si2 -0.00014 0.00060 0.00045
Si3 0.00217 -0.00242 0.00242
Cl1 0.00011 0.00013 0.00024
Cl2 -0.00018 -0.00037 0.00045
Cl3 -0.00037 0.00008 0.00007
Cl4 0.00013 -0.00005 0.00041
Cl5 -0.00109 -0.00043 -0.00012
Cl6 0.00000 0.00026 -0.00006
Cl7 -0.00122 0.00149 -0.00155
Cl8 0.00007 0.00207 -0.00048
Cl9 -0.00040 -0.00022 0.00073
Cl10 -0.00149 -0.00161 0.00251
Cl11 0.00537 0.00648 0.00175
Cl12 -0.00211 0.00679 -0.00127
Cl13 0.00486 0.00367 0.00198
Cl14 0.00036 0.00030 0.00039
Cl15 0.00002 -0.00049 0.00084
Cl16 -0.00071 -0.00015 0.00011
Cl17 -0.00056 -0.00010 -0.00011
Cl18 -0.00014 0.00010 0.00011
Cu1 -0.00083 -0.00047 0.00026
Zn1 0.00303 0.00084 -0.00561
Zn2 -0.00003 0.00051 -0.00103
Zn3 -0.00315 -0.00607 -0.00082
Se1 0.00013 0.00091 -0.00039
Se2 0.00108 0.00111 0.00032
Se3 0.00040 -0.00045 0.00115

Na3 moved by 0.00201 -0.01486 0.00002; energy -61929.116462
Na1 0.00056 0.00086 -0.00010
Na2 -0.00034 -0.00367 -0.00066
Na3 0.00476 0.01514 -0.00086
Na4 0.00099 0.00149 0.00143
Na5 -0.00016 -0.00091 -0.00031
Si1 -0.00019 -0.00041 0.00034
Si2 0.00063 -0.00312 -0.00217
Si3 -0.00070 0.00115 -0.00164
Cl1 -0.00001 0.00061 0.00057
Cl2 -0.00018 -0.00007 -0.00020
Cl3 -0.00051 0.00014 -0.00037
Cl4 -0.00016 -0.00009 -0.00010
Cl5 -0.00053 -0.00089 0.00028
Cl6 0.00020 -0.00013 0.00092
Cl7 0.00117 -0.00008 0.00081
Cl8 -0.00041 -0.00228 0.00092
Cl9 0.00071 0.00137 0.00014
Cl10 0.00047 0.00136 -0.00243
Cl11 -0.00487 -0.00755 -0.00254
Cl12 0.00112 -0.00773 0.00101
Cl13 -0.00401 -0.00373 -0.00228
Cl14 0.00035 -0.00015 0.00023
Cl15 -0.00015 -0.00109 -0.00043
Cl16 -0.00082 -0.00016 -0.00097
Cl17 -0.00001 0.00099 0.00062
Cl18 -0.00090 0.00096 0.00085
Cu1 -0.00114 -0.00003 0.00176
Zn1 -0.00255 -0.00159 0.00441
Zn2 0.00032 0.00110 0.00015
Zn3 0.00420 0.00774 0.00220
Se1 0.00047 -0.00013 -0.00036
Se2 0.00120 -0.00043 -0.00144
Se3 0.00045 0.00154 0.00023

Na3 moved by -0.00317 -0.00184 0.01455; energy -61929.116435
Na1 0.00134 0.00087 0.00209
Na2 0.00009 -0.00072 -0.00126
Na3 0.00001 0.00335 -0.01763
Na4 -0.00089 -0.00062 -0.00066
Na5 -0.00022 -0.00054 0.00023
Si1 0.00079 -0.00485 -0.00139
Si2 0.00050 -0.00176 0.00059
Si3 0.00160 -0.00010 0.00285
Cl1 -0.00020 0.00101 -0.00050
Cl2 -0.00024 0.00092 0.00095
Cl3 -0.00098 0.00088 -0.00049
Cl4 0.00092 0.00151 -0.00026
Cl5 -0.00096 -0.00071 -0.00007
Cl6 0.00043 -0.00057 -0.00106
Cl7 -0.00097 0.00085 -0.00137
Cl8 -0.00408 0.00067 0.00956
Cl9 0.00064 0.00156 0.00129
Cl10 -0.00119 0.00096 0.00233
Cl11 0.00132 -0.00031 0.00219
Cl12 -0.00021 -0.00173 0.00208
Cl13 0.00314 0.00094 0.00484
Cl14 0.00017 0.00030 -0.00068
Cl15 -0.00019 -0.00092 -0.00171
Cl16 -0.00082 -0.00003 -0.00225
Cl17 -0.00046 0.00024 -0.00013
Cl18 -0.00037 0.00037 -0.00003
Cu1 -0.00087 0.00027 0.00283
Zn1 0.00099 -0.00689 -0.00018
Zn2 0.00000 0.00059 0.00235
Zn3 0.00014 0.00124 -0.00504
Se1 0.00067 0.00045 -0.00154
Se2 -0.00046 0.00136 0.00158
Se3 0.00031 0.00162 0.00047

Na3 moved by 0.00317 0.00184 -0.01455; energy -61929.116429
Na1 -0.00073 -0.00006 -0.00253
Na2 0.00057 0.00042 0.00167
Na3 -0.00058 -0.00412 0.01836
Na4 0.00104 0.00110 0.00130
Na5 0.00003 -0.00037 -0.00129
Si1 -0.00083 0.00521 -0.00087
Si2 -0.00003 -0.00076 -0.00228
Si3 -0.00014 -0.00114 -0.00208
Cl1 0.00030 -0.00026 0.00130
Cl2 -0.00013 -0.00134 -0.00067
Cl3 0.00009 -0.00065 0.00019
Cl4 -0.00094 -0.00164 0.00057
Cl5 -0.00066 -0.00062 0.00023
Cl6 -0.00022 0.00069 0.00192
Cl7 0.00093 0.00054 0.00065
Cl8 0.00406 -0.00067 -0.01005
Cl9 -0.00033 -0.00042 -0.00044
Cl10 0.00025 -0.00138 -0.00227
Cl11 -0.00100 -0.00079 -0.00305
Cl12 -0.00113 0.00135 -0.00253
Cl13 -0.00225 -0.00104 -0.00509
Cl14 0.00055 -0.00015 0.00131
Cl15 0.00005 -0.00067 0.00211
Cl16 -0.00071 -0.00028 0.00139
Cl17 -0.00011 0.00065 0.00064
Cl18 -0.00066 0.00068 0.00097
Cu1 -0.00111 -0.00077 -0.00081
Zn1 -0.00056 0.00622 -0.00094
Zn2 0.00030 0.00101 -0.00323
Zn3 0.00083 0.00040 0.00638
Se1 -0.00006 0.00031 0.00078
Se2 0.00262 -0.00071 -0.00254
Se3 0.00054 -0.00053 0.00089

Na4 moved by 0.01500 0.00000 -0.00002; energy -61929.116342
Na1 0.00181 0.00018 -0.00051
Na2 0.00166 -0.00002 0.00017
Na3 0.00330 -0.00077 -0.00031
Na4 -0.02996 0.01420 0.00257
Na5 -0.00080 -0.00047 0.00006
Si1 0.00016 0.00019 -0.00091
Si2 0.00094 -0.00094 -0.00102
Si3 0.00120 -0.00067 0.00017
Cl1 -0.00002 0.00042 0.00035
Cl2 -0.00025 -0.00017 0.00002
Cl3 -0.00045 0.00009 -0.00013
Cl4 0.00007 -0.00002 0.00009
Cl5 -0.00093 -0.00066 0.00022
Cl6 0.00005 0.00002 0.00041
Cl7 -0.00029 0.00085 -0.00043
Cl8 0.00207 0.00286 0.00166
Cl9 0.00300 -0.00757 0.00021
Cl10 0.00211 0.00269 0.00389
Cl11 0.00413 -0.00097 -0.00579
Cl12 -0.00046 -0.00073 -0.00022
Cl13 0.00555 -0.00870 0.00077
Cl14 0.00034 0.00030 0.00039
Cl15 0.00116 -0.00035 -0.00112
Cl16 -0.00053 -0.00004 -0.00068
Cl17 -0.00063 0.00039 -0.00001
Cl18 -0.00074 0.00030 0.00062
Cu1 -0.00097 -0.00020 0.00111
Zn1 0.01027 -0.00437 -0.00234
Zn2 -0.00034 0.00001 -0.00120
Zn3 -0.00273 0.00300 0.00201
Se1 0.00023 0.00033 -0.00015
Se2 0.00127 0.00018 -0.00080
Se3 -0.00026 0.00086 0.00089

Na4 moved by -0.01500 0.00000 0.00002; energy -61929.116339
Na1 -0.00122 0.00062 0.00005
Na2 -0.00099 -0.00027 0.00025
Na3 -0.00372 0.00016 0.00027
Na4 0.03034 -0.01389 -0.00218
Na5 0.00062 -0.00046 -0.00112
Si1 -0.00020 0.00020 -0.00134
Si2 -0.00047 -0.00157 -0.00067
Si3 0.00024 -0.00059 0.00059
Cl1 0.00012 0.00032 0.00046
Cl2 -0.00012 -0.00027 0.00025
Cl3 -0.00043 0.00013 -0.00017
Cl4 -0.00009 -0.00011 0.00023
Cl5 -0.00069 -0.00067 -0.00006
Cl6 0.00015 0.00011 0.00045
Cl7 0.00025 0.00055 -0.00029
Cl8 -0.00291 -0.00324 -0.00143
Cl9 -0.00274 0.00893 0.00065
Cl10 -0.00266 -0.00285 -0.00361
Cl11 -0.00376 -0.00010 0.00514
Cl12 -0.00089 0.00036 -0.00022
Cl13 -0.00471 0.00838 -0.00105
Cl14 0.00037 -0.00016 0.00023
Cl15 -0.00134 -0.00126 0.00155
Cl16 -0.00100 -0.00027 -0.00017
Cl17 0.00005 0.00051 0.00052
Cl18 -0.00029 0.00075 0.00032
Cu1 -0.00101 -0.00031 0.00091
Zn1 -0.00985 0.00377 0.00117
Zn2 0.00065 0.00161 0.00033
Zn3 0.00376 -0.00136 -0.00064
Se1 0.00038 0.00044 -0.00061
Se2 0.00100 0.00052 -0.00031
Se3 0.00111 0.00022 0.00048

Na4 moved by -0.00201 0.01486 -0.00002; energy -61929.116179
Na1 -0.00038 0.00047 0.00130
Na2 -0.00014 0.00103 0.00221
Na3 -0.00138 -0.00158 -0.00121
Na4 0.01803 -0.04993 0.00914
Na5 -0.00010 0.00136 -0.00339
Si1 -0.00020 0.00215 -0.00041
Si2 0.00084 0.00089 -0.00047
Si3 0.00100 -0.00116 0.00015
Cl1 0.00004 -0.00007 0.00050
Cl2 -0.00014 -0.00087 -0.00039
Cl3 -0.00036 -0.00021 -0.00021
Cl4 -0.00008 -0.00036 0.00011
Cl5 -0.00084 -0.00056 0.00017
Cl6 0.00001 0.00029 0.00063
Cl7 -0.00026 0.00095 -0.00038
Cl8 0.00132 0.00419 0.00081
Cl9 -0.00733 0.02076 0.00178
Cl10 0.00225 0.00340 0.00145
Cl11 -0.00075 0.00220 0.00003
Cl12 -0.00126 -0.00137 0.00034
Cl13 -0.00918 0.01989 -0.00229
Cl14 0.00028 0.00038 0.00011
Cl15 -0.00007 0.00143 -0.00035
Cl16 -0.00063 -0.00008 -0.00015
Cl17 -0.00070 -0.00009 0.00014
Cl18 -0.00075 0.00020 0.00050
Cu1 -0.00089 -0.00036 0.00072
Zn1 -0.00419 -0.00482 -0.00497
Zn2 -0.00036 0.00024 -0.00101
Zn3 0.00377 0.00204 -0.00676
Se1 0.00033 0.00053 -0.00017
Se2 0.00108 -0.00027 0.00041
Se3 0.00100 -0.00047 0.00164

Na4 moved by 0.00201 -0.01486 0.00002; energy -61929.116172
Na1 0.00100 0.00035 -0.00174
Na2 0.00080 -0.00133 -0.00180
Na3 0.00097 0.00102 0.00112
Na4 -0.01797 0.05048 -0.00901
Na5 -0.00009 -0.00226 0.00229
Si1 0.00016 -0.00176 -0.00184
Si2 -0.00038 -0.00342 -0.00126
Si3 0.00044 -0.00011 0.00061
Cl1 0.00006 0.00081 0.00031
Cl2 -0.00023 0.00043 0.00064
Cl3 -0.00053 0.00043 -0.00010
Cl4 0.00006 0.00023 0.00020
Cl5 -0.00078 -0.00077 -0.00001
Cl6 0.00020 -0.00016 0.00023
Cl7 0.00023 0.00045 -0.00034
Cl8 -0.00164 -0.00437 -0.00039
Cl9 0.00693 -0.01832 -0.00086
Cl10 -0.00311 -0.00381 -0.00133
Cl11 0.00120 -0.00325 -0.00094
Cl12 -0.00009 0.00099 -0.00078
Cl13 0.01072 -0.02141 0.00236
Cl14 0.00043 -0.00024 0.00052
Cl15 -0.00009 -0.00304 0.00082
Cl16 -0.00090 -0.00024 -0.00071
Cl17 0.00014 0.00099 0.00038
Cl18 -0.00029 0.00085 0.00045
Cu1 -0.00109 -0.00014 0.00131
Zn1 0.00459 0.00405 0.00383
Zn2 0.00066 0.00139 0.00015
Zn3 -0.00277 -0.00042 0.00824
Se1 0.00027 0.00025 -0.00059
Se2 0.00119 0.00097 -0.00153
Se3 -0.00015 0.00157 -0.00027

Na4 moved by -0.00317 -0.00184 0.01455; energy -61929.116290
Na1 -0.00140 0.00198 0.00044
Na2 -0.00002 0.00044 -0.00002
Na3 -0.00126 -0.00117 -0.00105
Na4 0.00714 0.01246 -0.03522
Na5 0.00069 -0.00330 -0.00012
Si1 -0.00007 -0.00099 0.00036
Si2 0.00068 -0.00261 -0.00175
Si3 0.00030 -0.00175 0.00394
Cl1 0.00001 0.00053 0.00052
Cl2 -0.00021 -0.00024 -0.00042
Cl3 -0.00091 0.00061 -0.00067
Cl4 0.00033 0.00020 -0.00024
Cl5 -0.00032 -0.00033 -0.00053
Cl6 0.00049 -0.00017 -0.00108
Cl7 -0.00035 0.00114 -0.00183
Cl8 0.00070 0.00018 0.00271
Cl9 -0.00070 0.00123 0.00260
Cl10 0.00005 0.00015 0.00349
Cl11 -0.00623 -0.00002 0.01343
Cl12 -0.00039 0.00139 -0.00019
Cl13 0.00133 -0.00412 0.00276
Cl14 0.00041 -0.00122 -0.00083
Cl15 -0.00350 -0.00391 0.00897
Cl16 -0.00155 -0.00022 -0.00169
Cl17 -0.00015 0.00081 0.00046
Cl18 -0.00080 0.00083 0.00088
Cu1 -0.00081 -0.00031 0.00206
Zn1 0.00020 -0.00182 -0.00417
Zn2 0.00194 0.00346 0.00559
Zn3 0.00262 -0.00683 0.00362
Se1 0.00054 0.00121 -0.00219
Se2 0.00086 0.00125 -0.00120
Se3 0.00037 0.00136 0.00137

Na4 moved by 0.00317 0.00184 -0.01455; energy -61929.116283
Na1 0.00204 -0.00119 -0.00087
Na2 0.00068 -0.00073 0.00041
Na3 0.00082 0.00060 0.00095
Na4 -0.00671 -0.01182 0.03587
Na5 -0.00089 0.00242 -0.00095
Si1 0.00003 0.00137 -0.00262
Si2 -0.00020 0.00009 0.00006
Si3 0.00114 0.00049 -0.00317
Cl1 0.00009 0.00022 0.00029
Cl2 -0.00016 -0.00019 0.00068
Cl3 0.00002 -0.00039 0.00037
Cl4 -0.00036 -0.00033 0.00055
Cl5 -0.00129 -0.00100 0.00069
Cl6 -0.00029 0.00030 0.00195
Cl7 0.00032 0.00026 0.00111
Cl8 -0.00099 -0.00038 -0.00229
Cl9 0.00107 -0.00021 -0.00176
Cl10 -0.00102 -0.00059 -0.00341
Cl11 0.00609 -0.00115 -0.01316
Cl12 -0.00095 -0.00176 -0.00024
Cl13 -0.00051 0.00405 -0.00312
Cl14 0.00031 0.00139 0.00146
Cl15 0.00353 0.00244 -0.00963
Cl16 0.00004 -0.00009 0.00084
Cl17 -0.00043 0.00008 0.00005
Cl18 -0.00023 0.00022 0.00006
Cu1 -0.00116 -0.00019 -0.00004
Zn1 0.00028 0.00108 0.00308
Zn2 -0.00165 -0.00186 -0.00650
Zn3 -0.00159 0.00835 -0.00220
Se1 0.00007 -0.00044 0.00143
Se2 0.00141 -0.00054 0.00010
Se3 0.00047 -0.00027 -0.00001

Na5 moved by 0.01500 0.00000 -0.00002; energy -61929.116404
Na1 0.00077 0.00068 -0.00030
Na2 0.00065 -0.00018 -0.00023
Na3 -0.00009 -0.00021 -0.00013
Na4 -0.00065 0.00015 0.00095
Na5 -0.02156 -0.00479 0.00194
Si1 0.00008 0.00013 -0.00143
Si2 0.01465 -0.00438 -0.00286
Si3 0.00183 -0.00088 -0.00070
Cl1 -0.00120 0.00108 0.00028
Cl2 -0.00023 -0.00012 0.00033
Cl3 -0.00041 0.00010 -0.00005
Cl4 -0.00007 -0.00007 0.00020
Cl5 -0.00092 -0.00074 0.00008
Cl6 -0.00165 0.00046 -0.00032
Cl7 0.00003 0.00067 0.00020
Cl8 -0.00029 -0.00068 0.00026
Cl9 0.00157 0.00144 -0.00466
Cl10 -0.00114 -0.00018 0.00036
Cl11 0.00025 -0.00076 -0.00024
Cl12 -0.00075 -0.00016 -0.00011
Cl13 0.00067 -0.00004 -0.00024
Cl14 0.00040 0.00069 0.00049
Cl15 0.00168 -0.00624 0.00052
Cl16 -0.00052 -0.00028 -0.00044
Cl17 -0.00270 0.00041 0.00007
Cl18 0.00024 0.00663 0.00646
Cu1 -0.00089 -0.00024 0.00105
Zn1 0.00362 0.00181 -0.00315
Zn2 -0.00072 0.00024 -0.00165
Zn3 0.00032 0.00087 0.00063
Se1 0.00026 0.00046 -0.00012
Se2 0.00111 0.00035 -0.00051
Se3 0.00564 0.00397 0.00331

Na5 moved by -0.01500 0.00000 0.00002; energy -61929.116403
Na1 -0.00017 0.00013 -0.00014
Na2 0.00002 -0.00012 0.00064
Na3 -0.00033 -0.00037 0.00005
Na4 0.00077 0.00034 -0.00034
Na5 0.02205 0.00375 -0.00319
Si1 -0.00012 0.00026 -0.00082
Si2 -0.01424 0.00200 0.00120
Si3 -0.00041 -0.00035 0.00150
Cl1 0.00130 -0.00035 0.00054
Cl2 -0.00014 -0.00031 -0.00007
Cl3 -0.00048 0.00013 -0.00025
Cl4 0.00005 -0.00007 0.00011
Cl5 -0.00069 -0.00058 0.00008
Cl6 0.00186 -0.00037 0.00123
Cl7 -0.00006 0.00073 -0.00094
Cl8 -0.00004 0.00048 0.00015
Cl9 -0.00124 -0.00030 0.00553
Cl10 0.00019 -0.00025 -0.00028
Cl11 0.00015 -0.00028 -0.00057
Cl12 -0.00060 -0.00021 -0.00033
Cl13 0.00017 -0.00008 -0.00009
Cl14 0.00031 -0.00055 0.00013
Cl15 -0.00186 0.00456 -0.00012
Cl16 -0.00101 -0.00003 -0.00041
Cl17 0.00211 0.00049 0.00043
Cl18 -0.00105 -0.00532 -0.00536
Cu1 -0.00109 -0.00026 0.00097
Zn1 -0.00317 -0.00259 0.00212
Zn2 0.00104 0.00137 0.00078
Zn3 0.00070 0.00075 0.00077
Se1 0.00035 0.00031 -0.00064
Se2 0.00115 0.00034 -0.00060
Se3 -0.00553 -0.00300 -0.00208

Na5 moved by -0.00201 0.01486 -0.00002; energy -61929.116387
Na1 -0.00053 0.00290 -0.00023
Na2 0.00044 -0.00051 0.00001
Na3 -0.00016 0.00016 -0.00004
Na4 0.00015 0.00206 -0.00246
Na5 -0.00169 -0.02383 0.00040
Si1 -0.00007 0.00061 -0.00135
Si2 -0.00143 -0.00888 -0.00786
Si3 0.00109 -0.00179 0.00003
Cl1 0.00003 0.00090 0.00157
Cl2 -0.00018 -0.00027 0.00023
Cl3 -0.00032 0.00000 -0.00003
Cl4 -0.00008 -0.00018 0.00019
Cl5 -0.00081 -0.00050 0.00014
Cl6 -0.00005 0.00000 -0.00092
Cl7 0.00000 0.00075 -0.00016
Cl8 -0.00052 -0.00083 0.00050
Cl9 0.00022 0.00194 -0.00145
Cl10 -0.00023 -0.00002 0.00046
Cl11 0.00030 -0.00080 -0.00037
Cl12 -0.00083 -0.00036 -0.00056
Cl13 0.00044 -0.00080 -0.00042
Cl14 0.00109 -0.00385 0.00042
Cl15 -0.00491 0.01224 -0.00096
Cl16 -0.00140 -0.00048 -0.00095
Cl17 0.00151 0.00322 0.00241
Cl18 0.00230 0.00665 0.00627
Cu1 -0.00090 -0.00026 0.00135
Zn1 0.00199 -0.00066 -0.00116
Zn2 0.00110 0.00573 0.00430
Zn3 0.00052 0.00124 0.00119
Se1 0.00031 0.00067 -0.00111
Se2 0.00110 0.00021 -0.00069
Se3 0.00151 0.00496 0.00124

Na5 moved by 0.00201 -0.01486 0.00002; energy -61929.116394
Na1 0.00115 -0.00210 -0.00020
Na2 0.00023 0.00021 0.00040
Na3 -0.00026 -0.00073 -0.00004
Na4 -0.00002 -0.00159 0.00311
Na5 0.00089 0.02396 -0.00152
Si1 0.00003 -0.00022 -0.00091
Si2 0.00182 0.00627 0.00614
Si3 0.00034 0.00060 0.00078
Cl1 0.00007 -0.00014 -0.00076
Cl2 -0.00019 -0.00016 0.00004
Cl3 -0.00057 0.00023 -0.00027
Cl4 0.00006 0.00005 0.00012
Cl5 -0.00079 -0.00083 0.00001
Cl6 0.00027 0.00006 0.00183
Cl7 -0.00004 0.00064 -0.00057
Cl8 0.00021 0.00061 -0.00010
Cl9 0.00010 -0.00076 0.00224
Cl10 -0.00073 -0.00042 -0.00036
Cl11 0.00010 -0.00025 -0.00044
Cl12 -0.00052 -0.00001 0.00013
Cl13 0.00040 0.00068 0.00008
Cl14 -0.00037 0.00397 0.00022
Cl15 0.00522 -0.01504 0.00124
Cl16 -0.00012 0.00017 0.00010
Cl17 -0.00211 -0.00221 -0.00183
Cl18 -0.00313 -0.00549 -0.00521
Cu1 -0.00108 -0.00024 0.00067
Zn1 -0.00153 -0.00002 0.00004
Zn2 -0.00081 -0.00414 -0.00521
Zn3 0.00050 0.00038 0.00022
Se1 0.00030 0.00009 0.00036
Se2 0.00117 0.00049 -0.00042
Se3 -0.00063 -0.00383 0.00015

Na5 moved by -0.00317 -0.00184 0.01455; energy -61929.116286
Na1 -0.00018 0.00038 -0.00131
Na2 -0.00032 0.00009 0.00274
Na3 -0.00028 -0.00059 0.00070
Na4 0.00079 -0.00267 0.00071
Na5 0.00769 0.00480 -0.03604
Si1 -0.00037 0.00065 0.00164
Si2 -0.00169 -0.00292 -0.00780
Si3 -0.00323 0.00539 0.00967
Cl1 0.00066 -0.00039 0.00269
Cl2 -0.00009 -0.00101 -0.00118
Cl3 -0.00091 0.00021 -0.00083
Cl4 0.00057 -0.00004 -0.00044
Cl5 0.00086 -0.00100 -0.00107
Cl6 0.00181 -0.00582 0.00762
Cl7 -0.00081 0.00078 -0.00342
Cl8 0.00035 0.00087 0.00098
Cl9 -0.00254 -0.00231 0.02024
Cl10 0.00010 0.00045 -0.00062
Cl11 0.00013 0.00021 -0.00145
Cl12 -0.00073 -0.00050 -0.00079
Cl13 0.00051 0.00000 -0.00077
Cl14 0.00012 0.00112 0.00068
Cl15 0.00016 0.00034 0.00289
Cl16 -0.00100 -0.00024 -0.00015
Cl17 0.00042 0.00148 0.00205
Cl18 0.00057 0.00355 0.00401
Cu1 -0.00128 -0.00010 0.00119
Zn1 -0.00600 -0.00341 -0.00339
Zn2 0.00029 0.00101 -0.00164
Zn3 0.00101 0.00059 0.00201
Se1 0.00059 -0.00099 -0.00091
Se2 0.00114 0.00044 -0.00125
Se3 0.00163 -0.00014 0.00325

Na5 moved by 0.00317 0.00184 -0.01455; energy -61929.116302
Na1 0.00079 0.00042 0.00088
Na2 0.00099 -0.00039 -0.00233
Na3 -0.00014 0.00001 -0.00079
Na4 -0.00066 0.00313 -0.00009
Na5 -0.00749 -0.00552 0.03448
Si1 0.00033 -0.00026 -0.00389
Si2 0.00216 0.00037 0.00614
Si3 0.00470 -0.00667 -0.00899
Cl1 -0.00057 0.00114 -0.00190
Cl2 -0.00028 0.00058 0.00144
Cl3 0.00003 0.00001 0.00053
Cl4 -0.00060 -0.00009 0.00075
Cl5 -0.00248 -0.00032 0.00123
Cl6 -0.00151 0.00603 -0.00760
Cl7 0.00078 0.00062 0.00270
Cl8 -0.00067 -0.00107 -0.00056
Cl9 0.00241 0.00316 -0.01796
Cl10 -0.00106 -0.00087 0.00072
Cl11 0.00027 -0.00125 0.00064
Cl12 -0.00062 0.00012 0.00036
Cl13 0.00032 -0.00012 0.00045
Cl14 0.00060 -0.00098 -0.00006
Cl15 -0.00033 -0.00185 -0.00248
Cl16 -0.00052 -0.00007 -0.00071
Cl17 -0.00100 -0.00057 -0.00154
Cl18 -0.00160 -0.00249 -0.00311
Cu1 -0.00069 -0.00040 0.00084
Zn1 0.00638 0.00266 0.00223
Zn2 0.00002 0.00060 0.00080
Zn3 0.00001 0.00102 -0.00061
Se1 0.00001 0.00178 0.00015
Se2 0.00113 0.00026 0.00015
Se3 -0.00072 0.00125 -0.00186

Si1 moved by 0.01500 0.00000 -0.00002; energy -61929.114051
Na1 0.00043 0.00051 -0.00050
Na2 0.00126 0.00162 0.00413
Na3 -0.00058 -0.00016 0.00073
Na4 0.00024 0.00008 0.00027
Na5 0.00001 -0.00049 -0.00088
Si1 -0.33494 0.01094 -0.02640
Si2 0.00086 -0.00144 -0.00040
Si3 -0.00021 0.00275 0.00009
Cl1 -0.00128 0.00031 -0.00036
Cl2 0.02396 -0.00548 -0.00934
Cl3 0.14407 -0.05134 0.09702
Cl4 0.14910 0.04431 -0.06645
Cl5 -0.00017 -0.00332 0.00019
Cl6 -0.00012 -0.00022 0.00134
Cl7 -0.00076 0.00024 -0.00081
Cl8 -0.00007 0.00003 0.00017
Cl9 0.00084 0.00120 0.00147
Cl10 -0.00017 -0.00038 -0.00041
Cl11 0.00206 -0.00164 0.00068
Cl12 -0.00315 0.00059 -0.00158
Cl13 0.00024 -0.00012 -0.00028
Cl14 -0.00249 -0.00032 -0.00049
Cl15 0.00005 -0.00092 0.00035
Cl16 0.00058 -0.00053 -0.00016
Cl17 -0.00018 0.00039 0.00046
Cl18 -0.00042 0.00068 0.00010
Cu1 -0.00262 -0.00688 0.00014
Zn1 -0.00043 -0.00061 -0.00049
Zn2 0.00083 0.00315 0.00115
Zn3 0.00095 -0.00479 0.00275
Se1 0.00342 0.00074 -0.00072
Se2 0.01819 0.01078 -0.00254
Se3 0.00048 0.00053 0.00074

Si1 moved by -0.01500 0.00000 0.00002; energy -61929.114034
Na1 0.00018 0.00030 0.00007
Na2 -0.00057 -0.00196 -0.00377
Na3 0.00014 -0.00040 -0.00082
Na4 -0.00011 0.00041 0.00035
Na5 -0.00020 -0.00042 -0.00018
Si1 0.33842 -0.00253 0.00950
Si2 -0.00039 -0.00111 -0.00128
Si3 0.00166 -0.00396 0.00067
Cl1 0.00138 0.00045 0.00113
Cl2 -0.02458 0.00569 0.01082
Cl3 -0.13798 0.04797 -0.09038
Cl4 -0.15933 -0.04831 0.07301
Cl5 -0.00146 0.00203 -0.00003
Cl6 0.00033 0.00034 -0.00049
Cl7 0.00072 0.00116 0.00009
Cl8 -0.00025 -0.00025 0.00024
Cl9 -0.00055 -0.00006 -0.00063
Cl10 -0.00077 -0.00005 0.00050
Cl11 -0.00166 0.00057 -0.00148
Cl12 0.00176 -0.00102 0.00119
Cl13 0.00059 0.00000 -0.00006
Cl14 0.00321 0.00049 0.00113
Cl15 -0.00019 -0.00067 0.00005
Cl16 -0.00210 0.00022 -0.00069
Cl17 -0.00039 0.00051 0.00005
Cl18 -0.00061 0.00038 0.00084
Cu1 0.00068 0.00636 0.00181
Zn1 0.00088 -0.00011 -0.00063
Zn2 -0.00053 -0.00156 -0.00201
Zn3 0.00017 0.00644 -0.00137
Se1 -0.00281 -0.00001 -0.00003
Se2 -0.01604 -0.01125 0.00177
Se3 0.00036 0.00057 0.00062

Si1 moved by -0.00201 0.01486 -0.00002; energy -61929.114081
Na1 -0.00019 -0.00083 -0.00044
Na2 0.00397 0.00250 0.00283
Na3 0.00227 0.00066 -0.00465
Na4 0.00003 0.00222 -0.00065
Na5 -0.00017 -0.00004 0.00002
Si1 0.05050 -0.32973 0.01278
Si2 -0.00128 0.00086 -0.00269
Si3 0.00490 0.00811 -0.00050
Cl1 0.00069 -0.00067 0.00128
Cl2 -0.01060 0.07159 0.07595
Cl3 -0.06770 0.04971 -0.05109
Cl4 0.02194 0.02998 -0.01282
Cl5 -0.00388 -0.00246 0.00080
Cl6 0.00009 -0.00137 -0.00061
Cl7 -0.00016 -0.00129 0.00109
Cl8 -0.00006 -0.00142 0.00033
Cl9 -0.00103 -0.00157 -0.00130
Cl10 -0.00040 -0.00221 -0.00036
Cl11 0.00428 -0.00641 0.00250
Cl12 0.00255 0.00727 0.00146
Cl13 -0.00009 0.00096 0.00764
Cl14 0.00088 0.00289 0.00290
Cl15 -0.00046 -0.00101 -0.00075
Cl16 -0.00140 0.00125 -0.00413
Cl17 0.00009 0.00013 0.00060
Cl18 -0.00026 -0.00004 0.00101
Cu1 -0.00517 -0.00056 0.01201
Zn1 0.00112 0.00153 0.00030
Zn2 0.00250 -0.00441 0.00126
Zn3 -0.01518 -0.00116 -0.01921
Se1 -0.00068 -0.00249 -0.00307
Se2 0.01254 0.17790 -0.02333
Se3 0.00033 0.00034 0.00078

Si1 moved by 0.00201 -0.01486 0.00002; energy -61929.114132
Na1 0.00079 0.00162 0.00000
Na2 -0.00330 -0.00277 -0.00240
Na3 -0.00267 -0.00121 0.00454
Na4 0.00009 -0.00172 0.00126
Na5 -0.00002 -0.00087 -0.00108
Si1 -0.05343 0.31837 -0.00972
Si2 0.00174 -0.00335 0.00096
Si3 -0.00357 -0.00928 0.00128
Cl1 -0.00059 0.00140 -0.00046
Cl2 0.01035 -0.07320 -0.07938
Cl3 0.06822 -0.04901 0.05193
Cl4 -0.02117 -0.02945 0.01266
Cl5 0.00235 0.00114 -0.00066
Cl6 0.00014 0.00148 0.00145
Cl7 0.00014 0.00267 -0.00180
Cl8 -0.00026 0.00119 0.00008
Cl9 0.00133 0.00270 0.00215
Cl10 -0.00055 0.00177 0.00045
Cl11 -0.00385 0.00534 -0.00329
Cl12 -0.00388 -0.00759 -0.00188
Cl13 0.00093 -0.00110 -0.00788
Cl14 -0.00017 -0.00270 -0.00226
Cl15 0.00032 -0.00058 0.00115
Cl16 -0.00013 -0.00154 0.00323
Cl17 -0.00066 0.00076 -0.00008
Cl18 -0.00077 0.00109 -0.00006
Cu1 0.00316 -0.00001 -0.00989
Zn1 -0.00066 -0.00224 -0.00142
Zn2 -0.00218 0.00596 -0.00211
Zn3 0.01602 0.00277 0.02039
Se1 0.00129 0.00324 0.00226
Se2 -0.00956 -0.16542 0.02000
Se3 0.00052 0.00075 0.00059

Si1 moved by -0.00317 -0.00184 0.01455; energy -61929.114121
Na1 0.00063 0.00118 0.00245
Na2 0.00534 0.00174 -0.00390
Na3 -0.00022 -0.00181 -0.00004
Na4 0.00023 0.00077 0.00206
Na5 -0.00040 -0.00075 0.00214
Si1 0.05423 0.05114 -0.31636
Si2 0.00068 -0.00495 0.00751
Si3 -0.00081 -0.00373 -0.00199
Cl1 -0.00089 0.00320 -0.00306
Cl2 -0.01731 0.06751 0.13432
Cl3 0.06884 -0.03370 0.07778
Cl4 -0.10964 -0.04001 0.07684
Cl5 -0.00106 -0.00011 0.00027
Cl6 0.00008 0.00059 0.00073
Cl7 0.00093 0.00176 0.00128
Cl8 -0.00021 -0.00081 -0.00160
Cl9 -0.00136 -0.00106 -0.00371
Cl10 0.00048 -0.00121 -0.00222
Cl11 -0.00055 0.00033 0.00011
Cl12 -0.00055 0.00105 0.00171
Cl13 0.00046 0.00186 -0.00112
Cl14 0.00063 -0.00142 -0.00182
Cl15 -0.00036 -0.00197 -0.00245
Cl16 -0.00118 -0.00197 0.00080
Cl17 -0.00126 0.00029 -0.00132
Cl18 0.00115 0.00065 -0.00170
Cu1 0.00279 0.00616 -0.00369
Zn1 0.00143 0.00029 0.00426
Zn2 0.00074 0.00497 0.00205
Zn3 0.00334 -0.00651 0.00324
Se1 -0.00049 0.00103 0.00174
Se2 -0.00563 -0.04623 0.02726
Se3 -0.00010 0.00196 -0.00163

Si1 moved by 0.00317 0.00184 -0.01455; energy -61929.114140
Na1 -0.00003 -0.00038 -0.00288
Na2 -0.00469 -0.00205 0.00431
Na3 -0.00019 0.00126 -0.00004
Na4 -0.00011 -0.00028 -0.00144
Na5 0.00022 -0.00016 -0.00321
Si1 -0.05097 -0.04214 0.31893
Si2 -0.00020 0.00241 -0.00920
Si3 0.00224 0.00253 0.00274
Cl1 0.00099 -0.00244 0.00385
Cl2 0.01720 -0.07379 -0.14138
Cl3 -0.06729 0.03313 -0.07762
Cl4 0.10373 0.03802 -0.07486
Cl5 -0.00055 -0.00121 -0.00011
Cl6 0.00013 -0.00047 0.00013
Cl7 -0.00095 -0.00037 -0.00199
Cl8 -0.00012 0.00059 0.00200
Cl9 0.00166 0.00221 0.00456
Cl10 -0.00143 0.00078 0.00231
Cl11 0.00094 -0.00138 -0.00093
Cl12 -0.00084 -0.00145 -0.00215
Cl13 0.00038 -0.00200 0.00077
Cl14 0.00009 0.00158 0.00246
Cl15 0.00022 0.00038 0.00285
Cl16 -0.00035 0.00166 -0.00166
Cl17 0.00069 0.00061 0.00183
Cl18 -0.00219 0.00041 0.00264
Cu1 -0.00470 -0.00681 0.00565
Zn1 -0.00098 -0.00101 -0.00538
Zn2 -0.00041 -0.00338 -0.00293
Zn3 -0.00233 0.00818 -0.00178
Se1 0.00107 -0.00030 -0.00252
Se2 0.00780 0.04695 -0.02796
Se3 0.00094 -0.00086 0.00300

Si2 moved by 0.01500 0.00000 -0.00002; energy -61929.114234
Na1 0.00154 -0.00590 0.00104
Na2 -0.00010 -0.00040 0.00097
Na3 -0.00079 -0.00075 0.00005
Na4 0.00077 0.00095 0.00101
Na5 0.01437 -0.00019 0.00069
Si1 0.00060 -0.00125 -0.00071
Si2 -0.31115 -0.00277 -0.02948
Si3 0.00007 0.00076 0.00087
Cl1 0.02706 -0.02084 0.03111
Cl2 -0.00019 0.00031 0.00014
Cl3 -0.00060 0.00052 -0.00105
Cl4 -0.00017 0.00009 0.00023
Cl5 -0.00099 -0.00091 0.00013
Cl6 0.00096 -0.00066 -0.00028
Cl7 0.00004 0.00053 -0.00059
Cl8 0.00048 0.00005 -0.00020
Cl9 -0.00259 0.00202 -0.00044
Cl10 0.00049 -0.00160 -0.00131
Cl11 -0.00011 -0.00023 -0.00066
Cl12 0.00012 -0.00008 -0.00152
Cl13 -0.00300 0.00042 -0.00027
Cl14 -0.00058 -0.00052 0.00165
Cl15 0.00228 -0.00051 0.00060
Cl16 -0.00121 0.00063 -0.00045
Cl17 0.13012 0.07420 0.07673
Cl18 0.11510 -0.01926 -0.07364
Cu1 -0.00096 -0.00039 0.00089
Zn1 0.00152 -0.00136 0.00474
Zn2 -0.00083 0.00090 -0.00204
Zn3 0.00143 0.00130 0.00149
Se1 0.00038 -0.00011 -0.00009
Se2 0.00108 0.00073 -0.00072
Se3 0.02483 -0.02544 -0.00888

Si2 moved by -0.01500 0.00000 0.00002; energy -61929.114221
Na1 -0.00088 0.00671 -0.00149
Na2 0.00077 0.00010 -0.00056
Na3 0.00037 0.00018 -0.00013
Na4 -0.00064 -0.00048 -0.00038
Na5 -0.01452 -0.00084 -0.00174
Si1 -0.00065 0.00163 -0.00151
Si2 0.31273 -0.00652 0.01518
Si3 0.00140 -0.00203 -0.00014
Cl1 -0.02639 0.02127 -0.02963
Cl2 -0.00017 -0.00074 0.00012
Cl3 -0.00028 -0.00029 0.00074
Cl4 0.00015 -0.00022 0.00007
Cl5 -0.00064 -0.00042 0.00004
Cl6 -0.00077 0.00080 0.00117
Cl7 -0.00007 0.00087 -0.00012
Cl8 -0.00079 -0.00031 0.00063
Cl9 0.00292 -0.00085 0.00129
Cl10 -0.00144 0.00118 0.00140
Cl11 0.00051 -0.00081 -0.00015
Cl12 -0.00148 -0.00030 0.00107
Cl13 0.00386 -0.00052 -0.00003
Cl14 0.00129 0.00063 -0.00099
Cl15 -0.00240 -0.00105 -0.00019
Cl16 -0.00030 -0.00092 -0.00041
Cl17 -0.12465 -0.06838 -0.07093
Cl18 -0.12341 0.02174 0.08092
Cu1 -0.00101 -0.00012 0.00114
Zn1 -0.00109 0.00064 -0.00590
Zn2 0.00109 0.00071 0.00114
Zn3 -0.00040 0.00032 -0.00010
Se1 0.00023 0.00088 -0.00066
Se2 0.00119 -0.00003 -0.00039
Se3 -0.02452 0.02737 0.01054

Si2 moved by -0.00201 0.01486 -0.00002; energy -61929.113887
Na1 -0.00307 0.01147 0.00076
Na2 0.00010 -0.00192 -0.00109
Na3 -0.00015 0.00162 -0.00033
Na4 0.00028 0.00233 -0.00081
Na5 -0.00516 -0.00844 -0.00405
Si1 -0.00028 0.00246 -0.00472
Si2 0.04270 -0.35150 -0.01272
Si3 0.00021 0.00108 0.00318
Cl1 -0.02405 0.08056 -0.08979
Cl2 -0.00020 -0.00002 0.00139
Cl3 0.00039 -0.00088 0.00142
Cl4 -0.00072 -0.00086 0.00123
Cl5 -0.00016 -0.00077 -0.00063
Cl6 0.00060 -0.00079 -0.00176
Cl7 0.00007 0.00040 -0.00070
Cl8 0.00122 -0.01022 0.00204
Cl9 0.00606 0.00468 0.00638
Cl10 -0.00148 -0.00149 0.00576
Cl11 0.00061 -0.00188 -0.00009
Cl12 -0.00094 -0.00081 -0.00097
Cl13 0.00026 -0.00128 -0.00015
Cl14 0.00131 -0.00579 0.00166
Cl15 -0.00173 -0.00681 -0.00258
Cl16 -0.00046 -0.00315 -0.00092
Cl17 0.04945 0.06053 0.03886
Cl18 -0.03276 0.03045 0.02445
Cu1 -0.00077 0.00037 0.00164
Zn1 -0.00652 0.01416 -0.02388
Zn2 -0.00029 0.00934 0.00246
Zn3 0.00033 0.00269 0.00146
Se1 0.00029 -0.00054 -0.00109
Se2 0.00113 -0.00047 -0.00035
Se3 -0.02631 0.17570 0.05391

Si2 moved by 0.00201 -0.01486 0.00002; energy -61929.113866
Na1 0.00362 -0.01062 -0.00123
Na2 0.00056 0.00165 0.00151
Na3 -0.00028 -0.00222 0.00025
Na4 -0.00015 -0.00187 0.00144
Na5 0.00504 0.00763 0.00301
Si1 0.00023 -0.00208 0.00248
Si2 -0.04505 0.36062 0.01864
Si3 0.00123 -0.00237 -0.00243
Cl1 0.02330 -0.07837 0.08640
Cl2 -0.00017 -0.00041 -0.00114
Cl3 -0.00128 0.00111 -0.00173
Cl4 0.00070 0.00073 -0.00092
Cl5 -0.00145 -0.00055 0.00080
Cl6 -0.00039 0.00093 0.00266
Cl7 -0.00010 0.00101 -0.00003
Cl8 -0.00155 0.00999 -0.00167
Cl9 -0.00581 -0.00353 -0.00560
Cl10 0.00054 0.00106 -0.00571
Cl11 -0.00021 0.00085 -0.00073
Cl12 -0.00041 0.00045 0.00054
Cl13 0.00059 0.00119 -0.00016
Cl14 -0.00060 0.00598 -0.00103
Cl15 0.00163 0.00527 0.00301
Cl16 -0.00104 0.00281 0.00004
Cl17 -0.04891 -0.05997 -0.03772
Cl18 0.03198 -0.02995 -0.02371
Cu1 -0.00120 -0.00088 0.00039
Zn1 0.00703 -0.01506 0.02300
Zn2 0.00058 -0.00777 -0.00338
Zn3 0.00070 -0.00109 -0.00007
Se1 0.00032 0.00132 0.00034
Se2 0.00114 0.00117 -0.00076
Se3 0.02941 -0.18679 -0.05650

Si2 moved by -0.00317 -0.00184 0.01455; energy -61929.114137
Na1 0.00412 -0.00132 -0.00853
Na2 0.00085 -0.00087 0.00361
Na3 0.00027 0.00091 0.00165
Na4 -0.00030 0.00017 -0.00061
Na5 -0.00474 -0.00665 -0.00867
Si1 0.00029 -0.00147 0.00745
Si2 0.04885 0.01912 -0.31959
Si3 0.00216 0.00092 0.00414
Cl1 0.02348 -0.08290 0.15286
Cl2 -0.00026 -0.00177 -0.00296
Cl3 -0.00230 0.00125 -0.00260
Cl4 0.00149 0.00073 -0.00203
Cl5 -0.00153 -0.00114 -0.00024
Cl6 -0.00016 -0.00113 -0.00121
Cl7 -0.00086 0.00121 -0.00195
Cl8 0.00104 -0.00417 0.00368
Cl9 0.00340 0.00389 0.00201
Cl10 -0.00077 0.00150 0.00073
Cl11 0.00055 -0.00102 -0.00200
Cl12 -0.00181 -0.00104 -0.00258
Cl13 0.00244 -0.00139 -0.00407
Cl14 -0.00058 0.00274 0.00254
Cl15 -0.00073 0.00031 0.00291
Cl16 -0.00066 0.00457 -0.00115
Cl17 0.03530 0.02604 0.04833
Cl18 -0.09895 0.01786 0.09744
Cu1 -0.00082 -0.00042 0.00232
Zn1 -0.00158 -0.00712 -0.01053
Zn2 -0.00158 -0.00322 -0.00130
Zn3 0.00081 0.00173 0.00570
Se1 0.00033 0.00025 -0.00081
Se2 0.00067 0.00131 -0.00298
Se3 -0.00848 0.03133 0.03842

Si2 moved by 0.00317 0.00184 -0.01455; energy -61929.114135
Na1 -0.00351 0.00214 0.00813
Na2 -0.00018 0.00057 -0.00320
Na3 -0.00070 -0.00149 -0.00174
Na4 0.00042 0.00030 0.00122
Na5 0.00453 0.00576 0.00761
Si1 -0.00035 0.00187 -0.00972
Si2 -0.03854 -0.03070 0.32360
Si3 -0.00073 -0.00219 -0.00338
Cl1 -0.02649 0.09044 -0.16116
Cl2 -0.00011 0.00134 0.00322
Cl3 0.00142 -0.00103 0.00232
Cl4 -0.00152 -0.00086 0.00234
Cl5 -0.00008 -0.00018 0.00041
Cl6 0.00038 0.00127 0.00207
Cl7 0.00083 0.00018 0.00123
Cl8 -0.00137 0.00397 -0.00327
Cl9 -0.00309 -0.00274 -0.00113
Cl10 -0.00019 -0.00190 -0.00063
Cl11 -0.00015 -0.00002 0.00119
Cl12 0.00045 0.00065 0.00214
Cl13 -0.00159 0.00129 0.00377
Cl14 0.00130 -0.00263 -0.00191
Cl15 0.00059 -0.00191 -0.00251
Cl16 -0.00086 -0.00489 0.00029
Cl17 -0.03581 -0.02498 -0.04861
Cl18 0.09138 -0.01547 -0.09292
Cu1 -0.00116 -0.00008 -0.00030
Zn1 0.00208 0.00635 0.00942
Zn2 0.00187 0.00485 0.00044
Zn3 0.00022 -0.00011 -0.00433
Se1 0.00028 0.00052 0.00005
Se2 0.00160 -0.00061 0.00188
Se3 0.00903 -0.02946 -0.03657

Si3 moved by 0.01500 0.00000 -0.00002; energy -61929.114076
Na1 -0.00005 0.00039 0.00013
Na2 -0.00294 -0.00376 0.00366
Na3 -0.00057 0.00111 0.00095
Na4 0.00054 0.00059 0.00001
Na5 0.00103 0.00007 -0.00434
Si1 -0.00095 0.00432 -0.00238
Si2 -0.00043 -0.00186 0.00042
Si3 -0.33478 -0.00755 0.01633
Cl1 0.00035 0.00118 -0.00039
Cl2 -0.00007 -0.00091 0.00095
Cl3 -0.00068 -0.00074 0.00018
Cl4 0.00130 -0.00264 0.00055
Cl5 0.19072 0.07273 -0.03321
Cl6 0.04089 -0.03329 -0.04689
Cl7 0.08029 -0.02638 0.06453
Cl8 0.00004 -0.00032 0.00010
Cl9 0.00009 0.00051 0.00026
Cl10 -0.00073 -0.00045 -0.00237
Cl11 0.00260 -0.00076 0.00101
Cl12 -0.00035 0.00052 0.00003
Cl13 0.00024 -0.00038 0.00030
Cl14 -0.00066 0.00192 -0.00093
Cl15 0.00019 -0.00200 -0.00010
Cl16 0.00075 -0.00004 -0.00142
Cl17 -0.00060 0.00029 -0.00003
Cl18 0.00022 0.00078 0.00024
Cu1 -0.00184 -0.00987 0.00224
Zn1 -0.00065 -0.00044 0.00079
Zn2 0.00044 0.00240 0.00479
Zn3 0.00034 0.00046 -0.00047
Se1 0.02077 0.00288 -0.00473
Se2 0.00371 0.00057 -0.00068
Se3 0.00075 0.00089 0.00046

Si3 moved by -0.01500 0.00000 0.00002; energy -61929.114113
Na1 0.00065 0.00041 -0.00057
Na2 0.00359 0.00347 -0.00326
Na3 0.00015 -0.00168 -0.00104
Na4 -0.00042 -0.00010 0.00059
Na5 -0.00121 -0.00098 0.00323
Si1 0.00092 -0.00398 0.00013
Si2 0.00090 -0.00066 -0.00212
Si3 0.32453 -0.00379 -0.00920
Cl1 -0.00025 -0.00043 0.00119
Cl2 -0.00030 0.00048 -0.00068
Cl3 -0.00022 0.00097 -0.00049
Cl4 -0.00130 0.00247 -0.00023
Cl5 -0.17854 -0.06784 0.03037
Cl6 -0.04030 0.03412 0.04879
Cl7 -0.08276 0.02968 -0.06953
Cl8 -0.00036 0.00011 0.00032
Cl9 0.00022 0.00064 0.00061
Cl10 -0.00021 0.00001 0.00246
Cl11 -0.00220 -0.00026 -0.00179
Cl12 -0.00099 -0.00089 -0.00047
Cl13 0.00059 0.00026 -0.00061
Cl14 0.00137 -0.00178 0.00156
Cl15 -0.00033 0.00040 0.00053
Cl16 -0.00229 -0.00027 0.00056
Cl17 0.00002 0.00061 0.00054
Cl18 -0.00125 0.00027 0.00070
Cu1 -0.00019 0.00942 -0.00020
Zn1 0.00110 -0.00028 -0.00192
Zn2 -0.00005 -0.00078 -0.00567
Zn3 0.00066 0.00116 0.00185
Se1 -0.02022 -0.00088 0.00386
Se2 -0.00144 0.00015 -0.00043
Se3 0.00009 0.00020 0.00090

Si3 moved by -0.00201 0.01486 -0.00002; energy -61929.114082
Na1 -0.00044 0.00196 -0.00267
Na2 0.00097 0.00308 -0.00311
Na3 -0.00006 -0.00224 0.00015
Na4 -0.00004 -0.00033 -0.00087
Na5 -0.00050 -0.00173 0.00590
Si1 0.00347 0.00872 -0.00229
Si2 0.00170 0.00072 0.00110
Si3 0.04459 -0.32557 -0.00938
Cl1 -0.00010 -0.00005 -0.00018
Cl2 -0.00064 -0.00245 -0.00102
Cl3 -0.00033 -0.00073 0.00039
Cl4 -0.00318 -0.00182 0.00073
Cl5 0.03893 0.03864 -0.00910
Cl6 -0.03673 0.06889 0.07118
Cl7 -0.04142 0.04196 -0.04786
Cl8 -0.00041 0.00094 0.00098
Cl9 -0.00034 0.00097 0.00040
Cl10 -0.00038 0.00026 0.00192
Cl11 -0.00085 0.00294 -0.00100
Cl12 -0.00090 -0.00156 -0.00133
Cl13 0.00045 0.00027 -0.00110
Cl14 0.00187 -0.00893 0.00470
Cl15 0.00024 0.00328 0.00726
Cl16 -0.00208 -0.00099 0.00301
Cl17 -0.00089 0.00008 -0.00014
Cl18 -0.00077 -0.00005 0.00000
Cu1 -0.01298 -0.00072 0.00265
Zn1 0.00142 -0.00238 -0.00075
Zn2 0.00829 0.00921 -0.02169
Zn3 0.00124 -0.00093 0.00448
Se1 -0.00289 0.17145 0.00052
Se2 0.00191 -0.00296 -0.00171
Se3 0.00081 0.00028 -0.00116

Si3 moved by 0.00201 -0.01486 0.00002; energy -61929.114043
Na1 0.00106 -0.00118 0.00226
Na2 -0.00033 -0.00342 0.00355
Na3 -0.00035 0.00169 -0.00024
Na4 0.00017 0.00082 0.00151
Na5 0.00031 0.00085 -0.00699
Si1 -0.00342 -0.00844 0.00000
Si2 -0.00124 -0.00326 -0.00281
Si3 -0.04040 0.33689 0.00701
Cl1 0.00019 0.00080 0.00098
Cl2 0.00027 0.00205 0.00131
Cl3 -0.00058 0.00097 -0.00069
Cl4 0.00309 0.00169 -0.00038
Cl5 -0.04084 -0.04078 0.00937
Cl6 0.03548 -0.06774 -0.06676
Cl7 0.04045 -0.04077 0.04588
Cl8 0.00009 -0.00116 -0.00058
Cl9 0.00066 0.00017 0.00046
Cl10 -0.00057 -0.00070 -0.00186
Cl11 0.00126 -0.00403 0.00019
Cl12 -0.00044 0.00119 0.00091
Cl13 0.00039 -0.00040 0.00078
Cl14 -0.00116 0.00911 -0.00409
Cl15 -0.00038 -0.00488 -0.00695
Cl16 0.00057 0.00070 -0.00390
Cl17 0.00032 0.00082 0.00065
Cl18 -0.00026 0.00111 0.00094
Cu1 0.01115 0.00023 -0.00065
Zn1 -0.00099 0.00168 -0.00036
Zn2 -0.00807 -0.00780 0.02103
Zn3 -0.00025 0.00259 -0.00312
Se1 0.00343 -0.18307 -0.00065
Se2 0.00034 0.00369 0.00065
Se3 0.00004 0.00081 0.00253

Si3 moved by -0.00317 -0.00184 0.01455; energy -61929.114382
Na1 0.00095 0.00034 0.00082
Na2 -0.00054 -0.00405 0.00639
Na3 0.00062 0.00173 0.00260
Na4 -0.00023 -0.00001 0.00399
Na5 -0.00136 -0.00090 0.00857
Si1 -0.00052 -0.00275 -0.00322
Si2 0.00070 0.00146 0.00283
Si3 0.08564 0.02945 -0.27912
Cl1 -0.00053 -0.00001 -0.00088
Cl2 -0.00002 0.00095 0.00140
Cl3 -0.00004 0.00141 0.00011
Cl4 -0.00062 0.00147 0.00077
Cl5 -0.07769 -0.03626 0.03506
Cl6 -0.05531 0.07163 0.12691
Cl7 0.05460 -0.03458 0.08701
Cl8 -0.00035 -0.00001 -0.00206
Cl9 0.00007 0.00076 -0.00297
Cl10 0.00010 0.00000 -0.00457
Cl11 0.00230 -0.00489 -0.00382
Cl12 -0.00088 -0.00039 -0.00036
Cl13 0.00155 -0.00095 -0.00243
Cl14 0.00129 -0.00447 0.00312
Cl15 -0.00059 0.00128 -0.00214
Cl16 -0.00061 0.00032 0.00127
Cl17 -0.00083 -0.00045 -0.00066
Cl18 -0.00022 -0.00034 -0.00081
Cu1 0.00150 0.00275 -0.00133
Zn1 -0.00040 -0.00150 0.00552
Zn2 0.00002 -0.00464 -0.00354
Zn3 -0.00179 0.00550 0.00099
Se1 -0.00829 -0.02365 0.02192
Se2 0.00071 0.00033 0.00110
Se3 0.00074 0.00071 -0.00249

Si3 moved by 0.00317 0.00184 -0.01455; energy -61929.114396
Na1 -0.00034 0.00046 -0.00126
Na2 0.00118 0.00377 -0.00597
Na3 -0.00105 -0.00231 -0.00269
Na4 0.00036 0.00050 -0.00339
Na5 0.00116 0.00001 -0.00963
Si1 0.00048 0.00309 0.00100
Si2 -0.00023 -0.00396 -0.00455
Si3 -0.07829 -0.03969 0.27528
Cl1 0.00062 0.00074 0.00169
Cl2 -0.00035 -0.00139 -0.00115
Cl3 -0.00085 -0.00117 -0.00042
Cl4 0.00060 -0.00162 -0.00047
Cl5 0.07777 0.03559 -0.03416
Cl6 0.05180 -0.06583 -0.11903
Cl7 -0.05845 0.03778 -0.09066
Cl8 0.00003 -0.00020 0.00248
Cl9 0.00024 0.00038 0.00384
Cl10 -0.00104 -0.00043 0.00466
Cl11 -0.00194 0.00391 0.00309
Cl12 -0.00047 0.00004 -0.00009
Cl13 -0.00072 0.00084 0.00210
Cl14 -0.00057 0.00462 -0.00249
Cl15 0.00045 -0.00285 0.00256
Cl16 -0.00091 -0.00063 -0.00211
Cl17 0.00026 0.00134 0.00118
Cl18 -0.00082 0.00139 0.00175
Cu1 -0.00357 -0.00321 0.00334
Zn1 0.00084 0.00079 -0.00665
Zn2 0.00025 0.00618 0.00265
Zn3 0.00284 -0.00395 0.00043
Se1 0.00900 0.02525 -0.02300
Se2 0.00157 0.00040 -0.00222
Se3 0.00010 0.00037 0.00385

Cl1 moved by 0.01500 0.00000 -0.00002; energy -61929.116258
Na1 0.00124 -0.00031 -0.00110
Na2 0.00037 -0.00013 -0.00016
Na3 -0.00017 -0.00022 -0.00028
Na4 -0.00001 0.00022 0.00025
Na5 -0.00134 -0.00064 -0.00020
Si1 -0.00137 0.00066 -0.00230
Si2 0.02667 -0.02124 0.02770
Si3 0.00103 -0.00073 -0.00015
Cl1 -0.04114 0.02402 -0.03334
Cl2 -0.00001 -0.00016 0.00044
Cl3 0.00067 0.00012 -0.00063
Cl4 0.00063 -0.00015 0.00067
Cl5 -0.00077 -0.00073 0.00006
Cl6 0.00096 0.00151 0.00146
Cl7 0.00002 0.00063 -0.00014
Cl8 -0.00004 -0.00101 0.00040
Cl9 0.00052 0.00034 0.00063
Cl10 -0.00064 -0.00012 0.00063
Cl11 0.00024 -0.00057 -0.00020
Cl12 -0.00078 -0.00019 0.00013
Cl13 0.00081 0.00016 0.00029
Cl14 0.00892 -0.00076 0.00069
Cl15 -0.00044 -0.00117 -0.00032
Cl16 -0.00077 -0.00069 -0.00059
Cl17 0.00583 -0.00258 0.01531
Cl18 0.00006 0.00556 -0.01298
Cu1 -0.00103 -0.00025 0.00085
Zn1 -0.00057 -0.00024 -0.00258
Zn2 0.00085 0.00189 0.00017
Zn3 0.00037 0.00074 0.00011
Se1 0.00027 0.00040 -0.00036
Se2 0.00127 0.00022 -0.00029
Se3 -0.00167 -0.00433 0.00583

Cl1 moved by -0.01500 0.00000 0.00002; energy -61929.116254
Na1 -0.00064 0.00118 0.00068
Na2 0.00029 -0.00016 0.00059
Na3 -0.00025 -0.00035 0.00020
Na4 0.00014 0.00026 0.00037
Na5 0.00116 -0.00027 -0.00088
Si1 0.00130 -0.00027 0.00009
Si2 -0.02677 0.01899 -0.02993
Si3 0.00042 -0.00052 0.00092
Cl1 0.04187 -0.02381 0.03445
Cl2 -0.00035 -0.00027 -0.00018
Cl3 -0.00154 0.00011 0.00030
Cl4 -0.00065 0.00002 -0.00039
Cl5 -0.00085 -0.00060 0.00010
Cl6 -0.00080 -0.00143 -0.00063
Cl7 -0.00005 0.00077 -0.00059
Cl8 -0.00028 0.00081 0.00001
Cl9 -0.00021 0.00081 0.00022
Cl10 -0.00030 -0.00031 -0.00054
Cl11 0.00016 -0.00047 -0.00062
Cl12 -0.00057 -0.00019 -0.00057
Cl13 0.00003 -0.00028 -0.00063
Cl14 -0.00824 0.00109 -0.00010
Cl15 0.00031 -0.00041 0.00074
Cl16 -0.00075 0.00039 -0.00025
Cl17 -0.00635 0.00349 -0.01453
Cl18 -0.00105 -0.00449 0.01401
Cu1 -0.00094 -0.00026 0.00118
Zn1 0.00101 -0.00050 0.00148
Zn2 -0.00056 -0.00028 -0.00107
Zn3 0.00065 0.00088 0.00131
Se1 0.00034 0.00038 -0.00039
Se2 0.00100 0.00048 -0.00082
Se3 0.00246 0.00545 -0.00453

Cl1 moved by -0.00201 0.01486 -0.00002; energy -61929.115796
Na1 -0.00082 0.00039 0.00008
Na2 0.00042 0.00016 0.00123
Na3 -0.00024 -0.00054 0.00060
Na4 0.00012 -0.00019 0.00043
Na5 0.00078 0.00017 -0.00113
Si1 0.00008 -0.00091 0.00179
Si2 -0.02395 0.07739 -0.08620
Si3 0.00147 -0.00095 0.00019
Cl1 0.02916 -0.09980 0.10548
Cl2 -0.00019 -0.00064 -0.00094
Cl3 -0.00082 0.00069 -0.00165
Cl4 0.00037 0.00051 -0.00117
Cl5 -0.00110 -0.00047 0.00039
Cl6 0.00091 0.00098 0.00125
Cl7 -0.00024 0.00088 -0.00056
Cl8 -0.00060 0.00372 -0.00053
Cl9 -0.00088 0.00016 -0.00105
Cl10 -0.00023 0.00011 -0.00138
Cl11 0.00010 -0.00027 -0.00090
Cl12 -0.00077 -0.00013 -0.00072
Cl13 0.00050 -0.00014 -0.00087
Cl14 -0.00224 0.00328 -0.00017
Cl15 0.00022 0.00083 0.00165
Cl16 -0.00039 0.00724 -0.00229
Cl17 0.00040 -0.00311 -0.00045
Cl18 0.00074 -0.00269 -0.00247
Cu1 -0.00086 -0.00028 0.00136
Zn1 0.00095 -0.00191 0.00627
Zn2 -0.00030 -0.00254 -0.00133
Zn3 0.00075 0.00058 0.00175
Se1 0.00025 0.00062 -0.00030
Se2 0.00104 0.00078 -0.00116
Se3 -0.00466 0.01630 -0.01724

Cl1 moved by 0.00201 -0.01486 0.00002; energy -61929.115778
Na1 0.00127 0.00064 -0.00038
Na2 0.00025 -0.00046 -0.00082
Na3 -0.00017 -0.00003 -0.00069
Na4 0.00000 0.00067 0.00018
Na5 -0.00098 -0.00111 0.00007
Si1 -0.00014 0.00129 -0.00401
Si2 0.02527 -0.08129 0.08885
Si3 -0.00004 -0.00035 0.00054
Cl1 -0.02976 0.10189 -0.10913
Cl2 -0.00017 0.00020 0.00119
Cl3 -0.00006 -0.00047 0.00135
Cl4 -0.00039 -0.00064 0.00146
Cl5 -0.00050 -0.00085 -0.00023
Cl6 -0.00072 -0.00084 -0.00038
Cl7 0.00021 0.00052 -0.00016
Cl8 0.00029 -0.00395 0.00097
Cl9 0.00120 0.00101 0.00192
Cl10 -0.00072 -0.00054 0.00148
Cl11 0.00030 -0.00078 0.00009
Cl12 -0.00058 -0.00025 0.00027
Cl13 0.00033 0.00001 0.00053
Cl14 0.00288 -0.00314 0.00079
Cl15 -0.00036 -0.00241 -0.00124
Cl16 -0.00111 -0.00729 0.00134
Cl17 -0.00108 0.00406 0.00081
Cl18 -0.00173 0.00384 0.00328
Cu1 -0.00110 -0.00022 0.00067
Zn1 -0.00050 0.00115 -0.00745
Zn2 0.00058 0.00412 0.00046
Zn3 0.00027 0.00104 -0.00034
Se1 0.00036 0.00017 -0.00046
Se2 0.00122 -0.00008 0.00005
Se3 0.00566 -0.01570 0.01896

Cl1 moved by -0.00317 -0.00184 0.01455; energy -61929.115029
Na1 -0.00227 0.00487 0.00539
Na2 0.00024 -0.00008 -0.00127
Na3 -0.00031 -0.00045 -0.00101
Na4 0.00002 0.00038 0.00043
Na5 -0.00004 0.00063 0.00188
Si1 -0.00045 0.00096 -0.00471
Si2 0.02842 -0.09189 0.16095
Si3 -0.00019 -0.00124 -0.00102
Cl1 -0.02879 0.11111 -0.20564
Cl2 -0.00013 0.00054 0.00158
Cl3 -0.00088 -0.00120 0.00392
Cl4 -0.00031 -0.00073 0.00222
Cl5 -0.00029 -0.00022 0.00043
Cl6 0.00046 0.00056 0.00087
Cl7 0.00041 0.00040 0.00031
Cl8 -0.00016 -0.00077 0.00005
Cl9 -0.00025 -0.00028 0.00093
Cl10 -0.00058 -0.00061 0.00067
Cl11 0.00017 -0.00050 0.00043
Cl12 -0.00043 -0.00004 0.00074
Cl13 0.00019 0.00069 0.00143
Cl14 -0.00045 -0.00230 -0.00059
Cl15 -0.00034 -0.00214 -0.00157
Cl16 -0.00123 -0.00502 0.00012
Cl17 0.01001 -0.00339 0.01043
Cl18 -0.00873 -0.01009 0.02239
Cu1 -0.00115 -0.00015 0.00032
Zn1 0.00084 0.00057 -0.00188
Zn2 0.00111 0.00382 0.00058
Zn3 0.00034 0.00061 -0.00152
Se1 0.00031 0.00038 -0.00031
Se2 0.00133 -0.00010 0.00044
Se3 0.00311 -0.00409 0.00300

Cl1 moved by 0.00317 0.00184 -0.01455; energy -61929.115067
Na1 0.00280 -0.00391 -0.00581
Na2 0.00043 -0.00021 0.00169
Na3 -0.00011 -0.00013 0.00093
Na4 0.00011 0.00010 0.00020
Na5 -0.00014 -0.00155 -0.00293
Si1 0.00042 -0.00060 0.00249
Si2 -0.02480 0.08256 -0.15365
Si3 0.00167 -0.00001 0.00176
Cl1 0.02581 -0.10345 0.19678
Cl2 -0.00023 -0.00097 -0.00133
Cl3 0.00006 0.00146 -0.00440
Cl4 0.00027 0.00062 -0.00199
Cl5 -0.00135 -0.00113 -0.00028
Cl6 -0.00025 -0.00041 0.00001
Cl7 -0.00045 0.00099 -0.00103
Cl8 -0.00017 0.00056 0.00034
Cl9 0.00054 0.00142 -0.00009
Cl10 -0.00037 0.00018 -0.00059
Cl11 0.00022 -0.00054 -0.00125
Cl12 -0.00092 -0.00033 -0.00119
Cl13 0.00065 -0.00081 -0.00177
Cl14 0.00123 0.00242 0.00127
Cl15 0.00021 0.00056 0.00199
Cl16 -0.00029 0.00475 -0.00094
Cl17 -0.01036 0.00424 -0.00976
Cl18 0.00735 0.01084 -0.02067
Cu1 -0.00083 -0.00036 0.00170
Zn1 -0.00039 -0.00128 0.00081
Zn2 -0.00082 -0.00221 -0.00148
Zn3 0.00068 0.00100 0.00294
Se1 0.00030 0.00039 -0.00044
Se2 0.00093 0.00081 -0.00156
Se3 -0.00226 0.00523 -0.00177

Cl2 moved by 0.01500 0.00000 -0.00002; energy -61929.116289
Na1 0.00028 0.00040 -0.00017
Na2 0.00446 0.00074 -0.00011
Na3 -0.00032 -0.00031 -0.00013
Na4 -0.00001 0.00028 0.00028
Na5 -0.00013 -0.00046 -0.00044
Si1 0.02438 -0.00744 -0.01514
Si2 0.00022 -0.00128 -0.00092
Si3 0.00083 -0.00106 0.00051
Cl1 0.00022 0.00039 0.00049
Cl2 -0.03676 0.00772 0.01408
Cl3 0.00097 0.00389 0.01470
Cl4 0.00491 -0.00521 -0.01580
Cl5 -0.00082 -0.00031 -0.00013
Cl6 0.00011 0.00009 0.00033
Cl7 -0.00011 0.00092 -0.00040
Cl8 -0.00019 -0.00018 0.00024
Cl9 0.00012 0.00122 0.00190
Cl10 -0.00016 -0.00065 -0.00036
Cl11 0.00007 -0.00054 -0.00042
Cl12 0.00365 -0.00076 0.00017
Cl13 0.00045 0.00001 -0.00015
Cl14 0.00103 0.00016 0.00053
Cl15 -0.00008 -0.00078 0.00018
Cl16 -0.00098 -0.00010 -0.00048
Cl17 -0.00033 0.00046 0.00020
Cl18 -0.00055 0.00051 0.00062
Cu1 -0.00068 0.00034 0.00072
Zn1 0.00062 -0.00024 -0.00065
Zn2 0.00004 0.00052 -0.00063
Zn3 0.00077 0.00096 0.00039
Se1 -0.00017 0.00037 -0.00025
Se2 -0.00223 0.00000 0.00022
Se3 0.00036 0.00057 0.00063

Cl2 moved by -0.01500 0.00000 0.00002; energy -61929.116294
Na1 0.00033 0.00041 -0.00025
Na2 -0.00419 -0.00117 0.00045
Na3 -0.00009 -0.00027 0.00004
Na4 0.00013 0.00021 0.00035
Na5 -0.00005 -0.00045 -0.00061
Si1 -0.02416 0.00730 0.01199
Si2 0.00024 -0.00125 -0.00076
Si3 0.00060 -0.00018 0.00025
Cl1 -0.00012 0.00036 0.00031
Cl2 0.03662 -0.00748 -0.01310
Cl3 -0.00190 -0.00368 -0.01488
Cl4 -0.00498 0.00511 0.01637
Cl5 -0.00079 -0.00102 0.00028
Cl6 0.00010 0.00004 0.00053
Cl7 0.00008 0.00047 -0.00031
Cl8 -0.00013 -0.00004 0.00017
Cl9 0.00017 -0.00009 -0.00106
Cl10 -0.00077 0.00021 0.00043
Cl11 0.00033 -0.00051 -0.00038
Cl12 -0.00499 0.00050 -0.00062
Cl13 0.00039 -0.00013 -0.00017
Cl14 -0.00032 -0.00001 0.00008
Cl15 -0.00006 -0.00081 0.00021
Cl16 -0.00054 -0.00021 -0.00039
Cl17 -0.00024 0.00043 0.00031
Cl18 -0.00048 0.00054 0.00032
Cu1 -0.00130 -0.00086 0.00132
Zn1 -0.00017 -0.00048 -0.00046
Zn2 0.00026 0.00109 -0.00023
Zn3 0.00020 0.00065 0.00096
Se1 0.00078 0.00040 -0.00051
Se2 0.00453 0.00062 -0.00138
Se3 0.00049 0.00053 0.00073

Cl2 moved by -0.00201 0.01486 -0.00002; energy -61929.115918
Na1 0.00029 0.00057 -0.00080
Na2 -0.00109 -0.00079 0.00037
Na3 -0.00062 -0.00048 0.00100
Na4 0.00012 -0.00040 0.00022
Na5 0.00001 -0.00050 -0.00134
Si1 -0.00876 0.07337 0.08241
Si2 0.00076 -0.00101 -0.00228
Si3 0.00003 -0.00289 0.00110
Cl1 0.00008 -0.00003 0.00112
Cl2 0.01223 -0.08579 -0.10090
Cl3 -0.00083 -0.00383 -0.00135
Cl4 -0.00133 -0.00303 0.00345
Cl5 -0.00006 0.00058 -0.00065
Cl6 0.00010 0.00044 0.00065
Cl7 0.00003 0.00135 -0.00114
Cl8 -0.00016 0.00053 0.00060
Cl9 0.00198 0.00269 0.00414
Cl10 -0.00118 0.00140 0.00139
Cl11 -0.00057 0.00078 -0.00115
Cl12 -0.00195 -0.00098 -0.00113
Cl13 0.00049 0.00041 -0.00190
Cl14 0.00040 -0.00009 0.00073
Cl15 0.00008 -0.00036 0.00111
Cl16 -0.00067 -0.00050 0.00074
Cl17 -0.00023 0.00056 0.00051
Cl18 -0.00107 0.00073 0.00085
Cu1 -0.00040 0.00144 -0.00044
Zn1 -0.00061 -0.00109 -0.00180
Zn2 -0.00048 0.00104 -0.00155
Zn3 0.00336 0.00152 0.00475
Se1 0.00069 0.00086 0.00016
Se2 -0.00125 0.01343 0.00991
Se3 0.00060 0.00027 0.00122

Cl2 moved by 0.00201 -0.01486 0.00002; energy -61929.115930
Na1 0.00033 0.00024 0.00037
Na2 0.00177 0.00045 0.00003
Na3 0.00021 -0.00007 -0.00109
Na4 0.00000 0.00090 0.00040
Na5 -0.00020 -0.00041 0.00028
Si1 0.00865 -0.07191 -0.08087
Si2 -0.00028 -0.00154 0.00058
Si3 0.00144 0.00166 -0.00036
Cl1 0.00002 0.00079 -0.00032
Cl2 -0.01248 0.08403 0.09741
Cl3 -0.00011 0.00399 0.00091
Cl4 0.00136 0.00281 -0.00321
Cl5 -0.00158 -0.00193 0.00084
Cl6 0.00011 -0.00031 0.00023
Cl7 -0.00006 0.00004 0.00043
Cl8 -0.00016 -0.00076 -0.00019
Cl9 -0.00171 -0.00156 -0.00335
Cl10 0.00026 -0.00188 -0.00134
Cl11 0.00097 -0.00185 0.00033
Cl12 0.00059 0.00059 0.00069
Cl13 0.00035 -0.00054 0.00156
Cl14 0.00031 0.00023 -0.00011
Cl15 -0.00021 -0.00123 -0.00071
Cl16 -0.00085 0.00018 -0.00159
Cl17 -0.00034 0.00034 0.00000
Cl18 0.00004 0.00032 0.00009
Cu1 -0.00156 -0.00192 0.00244
Zn1 0.00107 0.00038 0.00069
Zn2 0.00078 0.00058 0.00068
Zn3 -0.00237 0.00020 -0.00332
Se1 -0.00009 -0.00010 -0.00091
Se2 0.00349 -0.01233 -0.01073
Se3 0.00024 0.00083 0.00014

Cl2 moved by -0.00317 -0.00184 0.01455; energy -61929.115319
Na1 0.00005 0.00019 -0.00136
Na2 -0.00292 -0.00132 0.00128
Na3 -0.00033 0.00003 0.00065
Na4 -0.00004 -0.00020 -0.00031
Na5 0.00010 -0.00033 -0.00170
Si1 -0.01420 0.07074 0.14061
Si2 0.00018 -0.00006 -0.00358
Si3 0.00156 -0.00128 0.00160
Cl1 0.00031 -0.00057 0.00168
Cl2 0.01984 -0.09001 -0.18002
Cl3 0.00749 0.00697 0.01355
Cl4 -0.01180 0.00819 0.01740
Cl5 -0.00109 -0.00087 0.00060
Cl6 0.00002 0.00022 0.00047
Cl7 -0.00040 0.00118 -0.00136
Cl8 -0.00019 0.00049 0.00097
Cl9 0.00258 0.00351 0.00573
Cl10 -0.00151 0.00106 0.00187
Cl11 -0.00005 0.00017 -0.00113
Cl12 -0.00150 -0.00227 -0.00120
Cl13 0.00071 -0.00177 -0.00009
Cl14 0.00060 0.00089 0.00218
Cl15 0.00007 -0.00013 0.00155
Cl16 -0.00079 0.00011 -0.00010
Cl17 -0.00005 0.00052 0.00070
Cl18 -0.00101 0.00050 0.00100
Cu1 -0.00153 -0.00056 0.00128
Zn1 -0.00046 -0.00083 -0.00266
Zn2 0.00001 -0.00067 -0.00181
Zn3 0.00189 0.00286 0.00392
Se1 0.00032 0.00049 -0.00047
Se2 0.00139 0.00303 -0.00289
Se3 0.00071 -0.00006 0.00164

Cl2 moved by 0.00317 0.00184 -0.01455; energy -61929.115347
Na1 0.00056 0.00061 0.00093
Na2 0.00356 0.00103 -0.00095
Na3 -0.00010 -0.00061 -0.00075
Na4 0.00017 0.00069 0.00093
Na5 -0.00029 -0.00058 0.00065
Si1 0.01398 -0.06445 -0.13570
Si2 0.00029 -0.00247 0.00189
Si3 -0.00014 0.00002 -0.00079
Cl1 -0.00021 0.00132 -0.00089
Cl2 -0.01984 0.08349 0.17259
Cl3 -0.00813 -0.00660 -0.01352
Cl4 0.01136 -0.00811 -0.01659
Cl5 -0.00051 -0.00047 -0.00043
Cl6 0.00019 -0.00010 0.00037
Cl7 0.00036 0.00022 0.00063
Cl8 -0.00013 -0.00072 -0.00057
Cl9 -0.00236 -0.00245 -0.00497
Cl10 0.00059 -0.00153 -0.00180
Cl11 0.00045 -0.00120 0.00033
Cl12 0.00019 0.00190 0.00078
Cl13 0.00012 0.00169 -0.00024
Cl14 0.00011 -0.00073 -0.00155
Cl15 -0.00021 -0.00146 -0.00116
Cl16 -0.00073 -0.00041 -0.00077
Cl17 -0.00053 0.00037 -0.00018
Cl18 -0.00001 0.00056 -0.00006
Cu1 -0.00044 0.00002 0.00074
Zn1 0.00092 0.00012 0.00154
Zn2 0.00030 0.00226 0.00096
Zn3 -0.00088 -0.00126 -0.00256
Se1 0.00029 0.00028 -0.00030
Se2 0.00090 -0.00237 0.00171
Se3 0.00013 0.00116 -0.00028

Cl3 moved by 0.01500 0.00000 -0.00002; energy -61929.115238
Na1 0.00007 0.00008 -0.00062
Na2 -0.00082 -0.00048 0.00034
Na3 0.00017 -0.00017 -0.00049
Na4 0.00005 0.00033 -0.00016
Na5 -0.00006 -0.00033 -0.00100
Si1 0.13757 -0.04736 0.09004
Si2 0.00009 -0.00046 -0.00268
Si3 0.00046 -0.00052 0.00077
Cl1 0.00115 0.00015 0.00012
Cl2 0.00129 -0.00037 0.00844
Cl3 -0.17563 0.05241 -0.11151
Cl4 0.02876 -0.00175 0.00416
Cl5 0.00059 0.00100 -0.00008
Cl6 0.00026 -0.00003 0.00009
Cl7 0.00092 -0.00029 -0.00035
Cl8 -0.00011 -0.00008 0.00058
Cl9 0.00047 0.00081 0.00115
Cl10 -0.00059 -0.00026 0.00040
Cl11 0.00113 -0.00125 -0.00008
Cl12 0.00027 0.00023 -0.00025
Cl13 0.00043 -0.00011 0.00099
Cl14 0.00368 0.00162 0.00552
Cl15 -0.00012 -0.00052 0.00062
Cl16 -0.00101 -0.00001 -0.00081
Cl17 -0.00016 0.00045 0.00048
Cl18 -0.00077 0.00045 0.00091
Cu1 -0.00090 0.00025 0.00183
Zn1 -0.00004 -0.00034 -0.00142
Zn2 0.00031 -0.00124 -0.00134
Zn3 -0.00153 0.00030 -0.00114
Se1 -0.00035 0.00101 -0.00083
Se2 0.00387 -0.00356 0.00515
Se3 0.00052 0.00026 0.00116

Cl3 moved by -0.01500 0.00000 0.00002; energy -61929.115215
Na1 0.00052 0.00073 0.00018
Na2 0.00147 0.00019 0.00010
Na3 -0.00059 -0.00041 0.00041
Na4 0.00007 0.00015 0.00078
Na5 -0.00013 -0.00059 -0.00008
Si1 -0.14448 0.05130 -0.09929
Si2 0.00041 -0.00209 0.00101
Si3 0.00092 -0.00072 0.00001
Cl1 -0.00107 0.00061 0.00068
Cl2 -0.00157 -0.00006 -0.00823
Cl3 0.18207 -0.05583 0.11833
Cl4 -0.02945 0.00169 -0.00404
Cl5 -0.00217 -0.00234 0.00023
Cl6 -0.00004 0.00016 0.00077
Cl7 -0.00093 0.00165 -0.00037
Cl8 -0.00022 -0.00014 -0.00017
Cl9 -0.00016 0.00034 -0.00029
Cl10 -0.00035 -0.00017 -0.00030
Cl11 -0.00071 0.00020 -0.00072
Cl12 -0.00160 -0.00058 -0.00020
Cl13 0.00041 -0.00002 -0.00131
Cl14 -0.00293 -0.00143 -0.00476
Cl15 -0.00002 -0.00106 -0.00020
Cl16 -0.00051 -0.00031 -0.00005
Cl17 -0.00042 0.00044 0.00003
Cl18 -0.00026 0.00061 0.00002
Cu1 -0.00109 -0.00075 0.00018
Zn1 0.00049 -0.00039 0.00029
Zn2 0.00002 0.00283 0.00046
Zn3 0.00252 0.00130 0.00251
Se1 0.00095 -0.00024 0.00006
Se2 -0.00152 0.00430 -0.00625
Se3 0.00032 0.00084 0.00020

Cl3 moved by -0.00201 0.01486 -0.00002; energy -61929.116066
Na1 0.00058 0.00081 0.00015
Na2 0.00053 -0.00040 -0.00036
Na3 -0.00063 -0.00038 0.00071
Na4 0.00004 -0.00009 0.00084
Na5 -0.00011 -0.00059 -0.00039
Si1 -0.06911 0.04926 -0.05409
Si2 0.00066 -0.00231 0.00053
Si3 -0.00008 -0.00159 0.00133
Cl1 -0.00009 0.00098 -0.00085
Cl2 0.00341 -0.00357 0.00638
Cl3 0.07818 -0.05695 0.05850
Cl4 -0.00257 -0.00461 -0.00003
Cl5 0.00148 0.00079 -0.00024
Cl6 0.00014 0.00023 0.00057
Cl7 -0.00102 0.00225 -0.00042
Cl8 -0.00022 0.00004 -0.00009
Cl9 0.00022 0.00084 0.00026
Cl10 -0.00042 0.00008 -0.00016
Cl11 -0.00169 0.00126 -0.00144
Cl12 -0.00132 -0.00131 -0.00051
Cl13 0.00062 -0.00030 -0.00202
Cl14 -0.00001 -0.00125 -0.00077
Cl15 0.00000 -0.00104 0.00000
Cl16 -0.00079 -0.00003 0.00029
Cl17 -0.00042 0.00053 0.00006
Cl18 -0.00035 0.00072 0.00004
Cu1 -0.00077 -0.00004 -0.00001
Zn1 0.00021 -0.00064 -0.00014
Zn2 -0.00056 0.00314 -0.00014
Zn3 0.00380 0.00294 0.00464
Se1 0.00106 0.00281 -0.00029
Se2 -0.01118 0.00790 -0.01281
Se3 0.00037 0.00076 0.00045

Cl3 moved by 0.00201 -0.01486 0.00002; energy -61929.116060
Na1 0.00002 -0.00001 -0.00059
Na2 0.00012 0.00010 0.00078
Na3 0.00021 -0.00019 -0.00079
Na4 0.00008 0.00057 -0.00022
Na5 -0.00007 -0.00032 -0.00068
Si1 0.06746 -0.04937 0.05056
Si2 -0.00019 -0.00021 -0.00225
Si3 0.00154 0.00037 -0.00059
Cl1 0.00019 -0.00024 0.00166
Cl2 -0.00368 0.00317 -0.00598
Cl3 -0.07746 0.05738 -0.05744
Cl4 0.00269 0.00444 0.00036
Cl5 -0.00317 -0.00218 0.00041
Cl6 0.00007 -0.00011 0.00030
Cl7 0.00104 -0.00093 -0.00031
Cl8 -0.00010 -0.00025 0.00051
Cl9 0.00010 0.00032 0.00062
Cl10 -0.00053 -0.00051 0.00025
Cl11 0.00208 -0.00230 0.00062
Cl12 -0.00004 0.00092 0.00008
Cl13 0.00022 0.00017 0.00168
Cl14 0.00071 0.00144 0.00137
Cl15 -0.00014 -0.00054 0.00041
Cl16 -0.00075 -0.00027 -0.00115
Cl17 -0.00015 0.00036 0.00046
Cl18 -0.00069 0.00034 0.00090
Cu1 -0.00121 -0.00043 0.00203
Zn1 0.00023 -0.00009 -0.00100
Zn2 0.00088 -0.00152 -0.00070
Zn3 -0.00277 -0.00128 -0.00323
Se1 -0.00043 -0.00199 -0.00045
Se2 0.01322 -0.00695 0.01146
Se3 0.00048 0.00033 0.00093

Cl3 moved by -0.00317 -0.00184 0.01455; energy -61929.115956
Na1 0.00034 0.00014 -0.00074
Na2 -0.00067 -0.00060 0.00094
Na3 -0.00011 -0.00007 -0.00032
Na4 0.00008 0.00021 -0.00017
Na5 0.00000 -0.00034 -0.00109
Si1 0.06584 -0.03225 0.07621
Si2 -0.00067 0.00012 -0.00309
Si3 0.00120 0.00005 0.00060
Cl1 -0.00066 -0.00120 0.00458
Cl2 0.01323 0.00104 0.01404
Cl3 -0.07932 0.03598 -0.09673
Cl4 -0.00660 0.00124 -0.00563
Cl5 -0.00138 -0.00095 0.00014
Cl6 0.00016 -0.00011 0.00045
Cl7 -0.00028 0.00085 -0.00053
Cl8 -0.00009 0.00000 0.00066
Cl9 0.00065 0.00106 0.00157
Cl10 -0.00057 -0.00018 0.00043
Cl11 0.00114 -0.00140 -0.00004
Cl12 -0.00077 -0.00036 -0.00004
Cl13 0.00029 -0.00022 0.00047
Cl14 0.00364 0.00096 0.00545
Cl15 -0.00003 -0.00064 0.00069
Cl16 -0.00103 0.00061 -0.00024
Cl17 0.00006 0.00051 0.00061
Cl18 -0.00103 0.00032 0.00134
Cu1 -0.00125 -0.00058 0.00192
Zn1 -0.00019 -0.00045 -0.00164
Zn2 -0.00037 -0.00019 -0.00131
Zn3 -0.00036 0.00056 -0.00074
Se1 0.00006 -0.00020 -0.00071
Se2 0.00803 -0.00387 0.00173
Se3 0.00063 0.00017 0.00118

Cl3 moved by 0.00317 0.00184 -0.01455; energy -61929.115958
Na1 0.00027 0.00066 0.00030
Na2 0.00136 0.00029 -0.00055
Na3 -0.00031 -0.00050 0.00022
Na4 0.00004 0.00027 0.00078
Na5 -0.00019 -0.00057 0.00002
Si1 -0.06850 0.03337 -0.07896
Si2 0.00111 -0.00261 0.00136
Si3 0.00025 -0.00129 0.00019
Cl1 0.00070 0.00189 -0.00359
Cl2 -0.01394 -0.00159 -0.01416
Cl3 0.08132 -0.03639 0.09689
Cl4 0.00666 -0.00140 0.00597
Cl5 -0.00023 -0.00038 0.00002
Cl6 0.00006 0.00022 0.00040
Cl7 0.00023 0.00055 -0.00020
Cl8 -0.00023 -0.00021 -0.00024
Cl9 -0.00035 0.00008 -0.00070
Cl10 -0.00038 -0.00025 -0.00032
Cl11 -0.00072 0.00034 -0.00077
Cl12 -0.00057 -0.00001 -0.00041
Cl13 0.00054 0.00010 -0.00078
Cl14 -0.00282 -0.00078 -0.00468
Cl15 -0.00010 -0.00095 -0.00028
Cl16 -0.00050 -0.00090 -0.00061
Cl17 -0.00062 0.00039 -0.00009
Cl18 -0.00001 0.00072 -0.00038
Cu1 -0.00072 0.00008 0.00011
Zn1 0.00065 -0.00027 0.00050
Zn2 0.00066 0.00177 0.00043
Zn3 0.00137 0.00106 0.00212
Se1 0.00054 0.00096 -0.00004
Se2 -0.00580 0.00463 -0.00276
Se3 0.00022 0.00092 0.00019

Cl4 moved by 0.01500 0.00000 -0.00002; energy -61929.115056
Na1 0.00040 0.00065 0.00030
Na2 0.00037 -0.00094 -0.00256
Na3 -0.00101 -0.00024 0.00074
Na4 0.00014 0.00018 0.00067
Na5 -0.00016 -0.00054 0.00004
Si1 0.15919 0.04470 -0.07537
Si2 0.00008 -0.00201 0.00059
Si3 0.00197 -0.00361 -0.00033
Cl1 0.00068 0.00085 0.00030
Cl2 0.00476 -0.00093 -0.01091
Cl3 0.02898 0.00141 -0.00048
Cl4 -0.20312 -0.05027 0.09103
Cl5 -0.00087 -0.00231 0.00038
Cl6 0.00028 0.00085 -0.00001
Cl7 0.00110 0.00267 0.00017
Cl8 -0.00015 -0.00018 -0.00007
Cl9 -0.00013 0.00042 -0.00006
Cl10 -0.00019 -0.00020 -0.00031
Cl11 -0.00041 -0.00011 -0.00057
Cl12 -0.00010 -0.00224 0.00218
Cl13 0.00024 -0.00002 -0.00113
Cl14 0.00221 -0.00058 -0.00102
Cl15 -0.00010 -0.00087 -0.00015
Cl16 -0.00081 -0.00024 0.00001
Cl17 -0.00043 0.00051 -0.00005
Cl18 -0.00026 0.00053 0.00019
Cu1 -0.00072 0.00273 0.00085
Zn1 0.00032 -0.00039 0.00020
Zn2 -0.00049 0.00116 -0.00073
Zn3 0.00324 0.00152 0.00210
Se1 -0.00008 -0.00055 0.00023
Se2 0.00463 0.00746 -0.00651
Se3 0.00039 0.00079 0.00026

Cl4 moved by -0.01500 0.00000 0.00002; energy -61929.115109
Na1 0.00020 0.00016 -0.00073
Na2 0.00027 0.00065 0.00298
Na3 0.00059 -0.00033 -0.00083
Na4 -0.00002 0.00030 -0.00006
Na5 -0.00003 -0.00038 -0.00111
Si1 -0.14923 -0.04050 0.06695
Si2 0.00040 -0.00053 -0.00226
Si3 -0.00062 0.00237 0.00112
Cl1 -0.00059 -0.00009 0.00050
Cl2 -0.00514 0.00049 0.01101
Cl3 -0.02922 -0.00115 0.00018
Cl4 0.19260 0.04623 -0.08437
Cl5 -0.00073 0.00100 -0.00023
Cl6 -0.00007 -0.00074 0.00088
Cl7 -0.00113 -0.00132 -0.00089
Cl8 -0.00018 -0.00003 0.00048
Cl9 0.00044 0.00073 0.00092
Cl10 -0.00076 -0.00023 0.00041
Cl11 0.00081 -0.00093 -0.00025
Cl12 -0.00125 0.00189 -0.00266
Cl13 0.00060 -0.00011 0.00080
Cl14 -0.00151 0.00075 0.00170
Cl15 -0.00004 -0.00072 0.00056
Cl16 -0.00073 -0.00007 -0.00088
Cl17 -0.00015 0.00038 0.00055
Cl18 -0.00077 0.00053 0.00075
Cu1 -0.00126 -0.00320 0.00117
Zn1 0.00013 -0.00034 -0.00132
Zn2 0.00082 0.00041 -0.00015
Zn3 -0.00225 0.00009 -0.00071
Se1 0.00071 0.00130 -0.00100
Se2 -0.00240 -0.00672 0.00538
Se3 0.00045 0.00031 0.00111

Cl4 moved by -0.00201 0.01486 -0.00002; energy -61929.116240
Na1 0.00048 0.00071 -0.00007
Na2 -0.00032 -0.00077 -0.00133
Na3 -0.00099 -0.00039 0.00126
Na4 0.00010 -0.00004 0.00050
Na5 -0.00009 -0.00056 -0.00060
Si1 0.02494 0.03011 -0.01683
Si2 0.00041 -0.00193 -0.00030
Si3 -0.00198 -0.00234 0.00124
Cl1 -0.00013 0.00088 -0.00022
Cl2 -0.00597 -0.00370 0.00836
Cl3 -0.00613 -0.00480 0.00028
Cl4 -0.02109 -0.04661 0.01713
Cl5 -0.00283 0.00755 -0.00110
Cl6 0.00041 0.00069 0.00034
Cl7 0.00098 0.00276 -0.00063
Cl8 -0.00018 0.00007 0.00013
Cl9 0.00027 0.00082 0.00058
Cl10 -0.00043 0.00016 0.00001
Cl11 -0.00010 0.00007 -0.00070
Cl12 -0.00153 -0.00118 -0.00128
Cl13 0.00029 -0.00026 -0.00124
Cl14 0.00036 -0.00062 -0.00003
Cl15 0.00003 -0.00087 0.00031
Cl16 -0.00029 -0.00011 0.00032
Cl17 -0.00039 0.00054 0.00011
Cl18 -0.00051 0.00065 0.00035
Cu1 -0.00086 0.00046 0.00150
Zn1 0.00010 -0.00064 -0.00057
Zn2 -0.00051 0.00205 -0.00069
Zn3 0.00278 0.00129 0.00304
Se1 0.00007 0.00420 -0.00007
Se2 0.01264 0.01137 -0.01040
Se3 0.00043 0.00065 0.00059

Cl4 moved by 0.00201 -0.01486 0.00002; energy -61929.116240
Na1 0.00013 0.00009 -0.00037
Na2 0.00098 0.00047 0.00176
Na3 0.00057 -0.00018 -0.00134
Na4 0.00003 0.00052 0.00012
Na5 -0.00010 -0.00035 -0.00047
Si1 -0.02551 -0.03031 0.01493
Si2 0.00006 -0.00059 -0.00142
Si3 0.00343 0.00106 -0.00047
Cl1 0.00022 -0.00013 0.00103
Cl2 0.00553 0.00332 -0.00805
Cl3 0.00510 0.00505 -0.00058
Cl4 0.02153 0.04700 -0.01715
Cl5 0.00134 -0.00923 0.00131
Cl6 -0.00021 -0.00058 0.00054
Cl7 -0.00105 -0.00141 -0.00010
Cl8 -0.00015 -0.00028 0.00028
Cl9 0.00005 0.00033 0.00029
Cl10 -0.00052 -0.00058 0.00009
Cl11 0.00051 -0.00112 -0.00011
Cl12 0.00018 0.00080 0.00084
Cl13 0.00055 0.00014 0.00091
Cl14 0.00035 0.00079 0.00065
Cl15 -0.00016 -0.00072 0.00010
Cl16 -0.00122 -0.00019 -0.00117
Cl17 -0.00018 0.00035 0.00041
Cl18 -0.00053 0.00040 0.00060
Cu1 -0.00109 -0.00094 0.00055
Zn1 0.00035 -0.00009 -0.00057
Zn2 0.00081 -0.00045 -0.00019
Zn3 -0.00176 0.00035 -0.00165
Se1 0.00047 -0.00330 -0.00067
Se2 -0.01016 -0.01045 0.00912
Se3 0.00042 0.00044 0.00078

Cl4 moved by -0.00317 -0.00184 0.01455; energy -61929.115643
Na1 0.00031 0.00017 -0.00099
Na2 -0.00048 -0.00054 0.00146
Na3 0.00022 -0.00001 -0.00074
Na4 -0.00003 0.00024 -0.00022
Na5 -0.00003 -0.00038 -0.00124
Si1 -0.10277 -0.03390 0.07463
Si2 0.00033 0.00006 -0.00330
Si3 0.00113 0.00088 0.00124
Cl1 0.00046 -0.00103 0.00261
Cl2 -0.01594 0.00148 0.01511
Cl3 -0.00251 0.00077 -0.00503
Cl4 0.12947 0.04404 -0.09280
Cl5 -0.00027 -0.00217 -0.00034
Cl6 -0.00025 -0.00058 0.00105
Cl7 -0.00068 0.00027 -0.00121
Cl8 -0.00017 -0.00002 0.00073
Cl9 0.00046 0.00082 0.00122
Cl10 -0.00083 0.00000 0.00074
Cl11 0.00052 -0.00101 -0.00044
Cl12 0.00055 -0.00126 0.00153
Cl13 0.00049 -0.00028 0.00052
Cl14 -0.00131 0.00046 0.00244
Cl15 0.00004 -0.00063 0.00085
Cl16 -0.00026 0.00031 -0.00041
Cl17 0.00014 0.00046 0.00089
Cl18 -0.00106 0.00049 0.00110
Cu1 -0.00202 -0.00284 0.00170
Zn1 0.00010 -0.00038 -0.00188
Zn2 0.00012 0.00024 -0.00084
Zn3 -0.00076 0.00154 -0.00044
Se1 0.00039 0.00090 -0.00105
Se2 -0.00592 -0.00799 0.00177
Se3 0.00052 0.00013 0.00130

Cl4 moved by 0.00317 0.00184 -0.01455; energy -61929.115621
Na1 0.00030 0.00062 0.00055
Na2 0.00113 0.00021 -0.00112
Na3 -0.00064 -0.00055 0.00064
Na4 0.00015 0.00025 0.00083
Na5 -0.00015 -0.00053 0.00017
Si1 0.10874 0.03604 -0.07850
Si2 0.00015 -0.00256 0.00156
Si3 0.00030 -0.00210 -0.00043
Cl1 -0.00033 0.00174 -0.00172
Cl2 0.01606 -0.00205 -0.01535
Cl3 0.00143 -0.00054 0.00471
Cl4 -0.13579 -0.04586 0.09513
Cl5 -0.00135 0.00088 0.00048
Cl6 0.00045 0.00066 -0.00018
Cl7 0.00064 0.00115 0.00046
Cl8 -0.00015 -0.00020 -0.00031
Cl9 -0.00015 0.00033 -0.00036
Cl10 -0.00012 -0.00043 -0.00064
Cl11 -0.00012 -0.00004 -0.00037
Cl12 -0.00194 0.00090 -0.00200
Cl13 0.00034 0.00016 -0.00083
Cl14 0.00196 -0.00029 -0.00173
Cl15 -0.00018 -0.00096 -0.00044
Cl16 -0.00125 -0.00061 -0.00045
Cl17 -0.00070 0.00044 -0.00037
Cl18 0.00002 0.00056 -0.00015
Cu1 0.00005 0.00229 0.00032
Zn1 0.00035 -0.00034 0.00074
Zn2 0.00018 0.00135 -0.00003
Zn3 0.00180 0.00012 0.00180
Se1 0.00023 -0.00015 0.00029
Se2 0.00823 0.00878 -0.00281
Se3 0.00033 0.00096 0.00008

Cl5 moved by 0.01500 0.00000 -0.00002; energy -61929.114898
Na1 0.00074 0.00023 -0.00001
Na2 0.00123 0.00049 -0.00015
Na3 -0.00015 -0.00056 -0.00021
Na4 -0.00005 0.00020 0.00078
Na5 -0.00021 -0.00048 0.00116
Si1 0.00067 -0.00285 -0.00164
Si2 0.00006 -0.00065 -0.00155
Si3 0.17856 0.06162 -0.02992
Cl1 0.00009 0.00008 0.00092
Cl2 -0.00021 0.00055 -0.00008
Cl3 0.00093 0.00268 -0.00013
Cl4 -0.00008 -0.00219 0.00044
Cl5 -0.21928 -0.07430 0.03782
Cl6 0.01377 0.00048 -0.01201
Cl7 0.01981 0.00258 0.00637
Cl8 -0.00018 -0.00015 0.00004
Cl9 0.00024 0.00050 0.00019
Cl10 -0.00045 -0.00025 0.00032
Cl11 -0.00051 -0.00068 -0.00020
Cl12 -0.00076 -0.00016 -0.00021
Cl13 0.00049 0.00006 -0.00048
Cl14 0.00023 0.00104 -0.00038
Cl15 -0.00016 -0.00070 -0.00065
Cl16 0.00012 -0.00043 -0.00018
Cl17 -0.00005 0.00047 0.00036
Cl18 -0.00071 0.00037 0.00055
Cu1 0.00005 0.00414 0.00017
Zn1 0.00041 -0.00014 -0.00050
Zn2 -0.00166 0.00017 0.00245
Zn3 0.00065 0.00104 0.00096
Se1 0.00525 0.00703 -0.00416
Se2 0.00041 -0.00030 -0.00049
Se3 0.00070 0.00036 0.00040

Cl5 moved by -0.01500 0.00000 0.00002; energy -61929.114851
Na1 -0.00013 0.00058 -0.00042
Na2 -0.00059 -0.00079 0.00055
Na3 -0.00028 -0.00001 0.00013
Na4 0.00018 0.00029 -0.00016
Na5 0.00002 -0.00043 -0.00224
Si1 -0.00061 0.00325 -0.00063
Si2 0.00041 -0.00189 -0.00014
Si3 -0.19069 -0.06898 0.03363
Cl1 0.00001 0.00067 -0.00012
Cl2 -0.00018 -0.00099 0.00034
Cl3 -0.00182 -0.00238 -0.00018
Cl4 0.00005 0.00202 -0.00011
Cl5 0.23193 0.07913 -0.04076
Cl6 -0.01389 -0.00035 0.01322
Cl7 -0.02035 -0.00125 -0.00730
Cl8 -0.00014 -0.00007 0.00037
Cl9 0.00007 0.00065 0.00067
Cl10 -0.00050 -0.00018 -0.00023
Cl11 0.00092 -0.00035 -0.00058
Cl12 -0.00059 -0.00021 -0.00022
Cl13 0.00035 -0.00018 0.00016
Cl14 0.00049 -0.00088 0.00100
Cl15 0.00002 -0.00089 0.00105
Cl16 -0.00163 0.00011 -0.00068
Cl17 -0.00052 0.00043 0.00015
Cl18 -0.00032 0.00069 0.00040
Cu1 -0.00203 -0.00460 0.00185
Zn1 0.00003 -0.00058 -0.00063
Zn2 0.00196 0.00143 -0.00330
Zn3 0.00038 0.00058 0.00044
Se1 -0.00459 -0.00632 0.00341
Se2 0.00185 0.00099 -0.00062
Se3 0.00015 0.00074 0.00096

Cl5 moved by -0.00201 0.01486 -0.00002; energy -61929.116181
Na1 0.00048 0.00014 0.00027
Na2 0.00049 -0.00061 0.00089
Na3 -0.00021 -0.00002 -0.00003
Na4 0.00008 0.00036 0.00061
Na5 -0.00016 -0.00030 -0.00110
Si1 -0.00277 -0.00155 -0.00135
Si2 0.00001 -0.00148 -0.00133
Si3 0.04555 0.04012 -0.01076
Cl1 -0.00002 0.00059 0.00082
Cl2 0.00017 0.00100 0.00019
Cl3 0.00104 0.00150 0.00013
Cl4 -0.00171 0.00856 -0.00078
Cl5 -0.04644 -0.05774 0.00995
Cl6 -0.00592 -0.00354 0.00610
Cl7 -0.00429 -0.00352 -0.00132
Cl8 -0.00012 -0.00030 0.00002
Cl9 0.00025 0.00051 0.00035
Cl10 -0.00044 -0.00030 -0.00025
Cl11 0.00066 -0.00083 0.00091
Cl12 -0.00064 0.00002 -0.00010
Cl13 0.00043 -0.00012 -0.00005
Cl14 -0.00011 0.00158 -0.00072
Cl15 -0.00016 -0.00135 -0.00075
Cl16 0.00023 -0.00002 -0.00124
Cl17 -0.00013 0.00051 0.00034
Cl18 -0.00054 0.00059 0.00054
Cu1 -0.00168 -0.00003 0.00042
Zn1 0.00001 0.00002 -0.00044
Zn2 -0.00052 0.00039 0.00450
Zn3 0.00020 0.00115 0.00008
Se1 0.01450 0.01208 -0.00657
Se2 0.00139 0.00218 -0.00019
Se3 0.00032 0.00065 0.00084

Cl5 moved by 0.00201 -0.01486 0.00002; energy -61929.116201
Na1 0.00013 0.00066 -0.00071
Na2 0.00018 0.00032 -0.00048
Na3 -0.00021 -0.00056 -0.00005
Na4 0.00004 0.00013 0.00001
Na5 -0.00003 -0.00061 0.00004
Si1 0.00270 0.00195 -0.00091
Si2 0.00046 -0.00103 -0.00039
Si3 -0.04409 -0.04064 0.01148
Cl1 0.00012 0.00016 0.00001
Cl2 -0.00054 -0.00141 0.00006
Cl3 -0.00190 -0.00123 -0.00044
Cl4 0.00156 -0.00834 0.00105
Cl5 0.04497 0.05568 -0.00976
Cl6 0.00622 0.00364 -0.00528
Cl7 0.00439 0.00490 0.00064
Cl8 -0.00020 0.00009 0.00039
Cl9 0.00006 0.00064 0.00051
Cl10 -0.00051 -0.00013 0.00035
Cl11 -0.00026 -0.00021 -0.00173
Cl12 -0.00071 -0.00039 -0.00034
Cl13 0.00040 0.00000 -0.00028
Cl14 0.00083 -0.00143 0.00135
Cl15 0.00003 -0.00024 0.00116
Cl16 -0.00177 -0.00030 0.00039
Cl17 -0.00044 0.00039 0.00017
Cl18 -0.00049 0.00046 0.00040
Cu1 -0.00027 -0.00050 0.00161
Zn1 0.00044 -0.00074 -0.00069
Zn2 0.00081 0.00120 -0.00541
Zn3 0.00082 0.00046 0.00132
Se1 -0.01420 -0.01160 0.00591
Se2 0.00090 -0.00152 -0.00094
Se3 0.00053 0.00044 0.00052

Cl5 moved by -0.00317 -0.00184 0.01455; energy -61929.116082
Na1 0.00011 0.00051 -0.00051
Na2 -0.00007 0.00021 -0.00054
Na3 -0.00046 -0.00048 -0.00023
Na4 0.00022 0.00034 -0.00040
Na5 -0.00006 -0.00041 -0.00199
Si1 0.00029 0.00181 -0.00068
Si2 0.00035 -0.00207 -0.00103
Si3 -0.07853 -0.03397 0.03484
Cl1 0.00003 0.00072 0.00062
Cl2 -0.00042 -0.00127 0.00053
Cl3 -0.00109 -0.00096 -0.00021
Cl4 0.00050 -0.00178 -0.00027
Cl5 0.09531 0.03887 -0.04127
Cl6 -0.01747 0.00056 0.00933
Cl7 0.00589 0.00200 -0.00209
Cl8 -0.00006 -0.00015 0.00067
Cl9 0.00022 0.00056 0.00100
Cl10 -0.00052 -0.00026 0.00051
Cl11 0.00106 0.00179 0.00290
Cl12 -0.00064 -0.00009 -0.00028
Cl13 0.00020 0.00006 0.00018
Cl14 0.00040 -0.00006 0.00039
Cl15 0.00001 -0.00092 0.00085
Cl16 -0.00109 -0.00016 -0.00043
Cl17 -0.00027 0.00061 0.00033
Cl18 -0.00056 0.00071 0.00059
Cu1 -0.00103 -0.00160 0.00143
Zn1 0.00016 -0.00012 -0.00148
Zn2 0.00075 0.00130 -0.00180
Zn3 0.00104 -0.00029 0.00081
Se1 -0.00561 -0.00619 -0.00267
Se2 0.00115 0.00042 -0.00073
Se3 0.00018 0.00053 0.00160

Cl5 moved by 0.00317 0.00184 -0.01455; energy -61929.116071
Na1 0.00050 0.00030 0.00008
Na2 0.00075 -0.00051 0.00096
Na3 0.00005 -0.00009 0.00015
Na4 -0.00010 0.00014 0.00103
Na5 -0.00013 -0.00050 0.00092
Si1 -0.00031 -0.00147 -0.00158
Si2 0.00013 -0.00045 -0.00066
Si3 0.07817 0.03209 -0.03484
Cl1 0.00007 0.00004 0.00018
Cl2 0.00006 0.00089 -0.00030
Cl3 0.00020 0.00121 -0.00009
Cl4 -0.00053 0.00163 0.00060
Cl5 -0.09484 -0.03959 0.04215
Cl6 0.01725 -0.00035 -0.00829
Cl7 -0.00579 -0.00060 0.00142
Cl8 -0.00026 -0.00006 -0.00027
Cl9 0.00009 0.00059 -0.00015
Cl10 -0.00043 -0.00017 -0.00042
Cl11 -0.00070 -0.00291 -0.00381
Cl12 -0.00071 -0.00028 -0.00016
Cl13 0.00064 -0.00018 -0.00051
Cl14 0.00032 0.00023 0.00023
Cl15 -0.00014 -0.00067 -0.00045
Cl16 -0.00043 -0.00014 -0.00043
Cl17 -0.00031 0.00028 0.00017
Cl18 -0.00047 0.00034 0.00035
Cu1 -0.00095 0.00109 0.00057
Zn1 0.00029 -0.00061 0.00036
Zn2 -0.00045 0.00030 0.00095
Zn3 -0.00003 0.00192 0.00059
Se1 0.00625 0.00693 0.00181
Se2 0.00111 0.00029 -0.00038
Se3 0.00067 0.00056 -0.00021

Cl6 moved by 0.01500 0.00000 -0.00002; energy -61929.116190
Na1 0.00046 0.00058 -0.00030
Na2 0.00053 0.00004 0.00048
Na3 -0.00014 -0.00038 0.00030
Na4 0.00001 0.00014 0.00069
Na5 -0.00185 -0.00084 0.00067
Si1 -0.00023 0.00013 -0.00121
Si2 0.00112 -0.00065 -0.00085
Si3 0.04111 -0.03202 -0.05058
Cl1 0.00094 0.00133 0.00109
Cl2 -0.00018 -0.00022 0.00004
Cl3 -0.00030 0.00017 -0.00006
Cl4 0.00016 0.00027 -0.00013
Cl5 0.01320 -0.00498 -0.01557
Cl6 -0.05024 0.03830 0.06128
Cl7 -0.00307 0.00081 0.00768
Cl8 -0.00021 -0.00004 0.00001
Cl9 0.00027 0.00063 0.00007
Cl10 -0.00034 -0.00013 -0.00033
Cl11 -0.00001 -0.00055 -0.00082
Cl12 -0.00073 -0.00034 -0.00050
Cl13 0.00056 -0.00006 -0.00066
Cl14 0.00081 -0.00170 0.00079
Cl15 -0.00022 -0.00020 0.00061
Cl16 -0.00072 -0.00027 0.00008
Cl17 -0.00038 0.00042 0.00030
Cl18 -0.00082 0.00019 0.00018
Cu1 -0.00112 0.00059 0.00074
Zn1 0.00040 -0.00058 0.00000
Zn2 0.00056 0.00130 -0.00265
Zn3 0.00039 0.00091 0.00141
Se1 -0.00277 -0.00336 -0.00220
Se2 0.00096 0.00024 -0.00048
Se3 0.00183 0.00047 -0.00010

Cl6 moved by -0.01500 0.00000 0.00002; energy -61929.116187
Na1 0.00015 0.00023 -0.00014
Na2 0.00014 -0.00034 -0.00008
Na3 -0.00028 -0.00020 -0.00039
Na4 0.00011 0.00035 -0.00007
Na5 0.00165 -0.00004 -0.00187
Si1 0.00021 0.00024 -0.00104
Si2 -0.00062 -0.00189 -0.00082
Si3 -0.04008 0.03009 0.05019
Cl1 -0.00082 -0.00055 -0.00027
Cl2 -0.00019 -0.00021 0.00022
Cl3 -0.00060 0.00006 -0.00025
Cl4 -0.00019 -0.00040 0.00044
Cl5 -0.01446 0.00359 0.01531
Cl6 0.05053 -0.03760 -0.05894
Cl7 0.00307 0.00062 -0.00828
Cl8 -0.00011 -0.00017 0.00040
Cl9 0.00004 0.00051 0.00079
Cl10 -0.00061 -0.00030 0.00044
Cl11 0.00041 -0.00050 0.00001
Cl12 -0.00062 -0.00004 0.00006
Cl13 0.00027 -0.00006 0.00033
Cl14 -0.00010 0.00189 -0.00017
Cl15 0.00008 -0.00138 -0.00022
Cl16 -0.00081 -0.00004 -0.00094
Cl17 -0.00020 0.00047 0.00021
Cl18 -0.00021 0.00087 0.00077
Cu1 -0.00086 -0.00108 0.00129
Zn1 0.00005 -0.00014 -0.00114
Zn2 -0.00027 0.00028 0.00180
Zn3 0.00063 0.00071 -0.00002
Se1 0.00335 0.00417 0.00147
Se2 0.00130 0.00046 -0.00062
Se3 -0.00102 0.00062 0.00151

Cl6 moved by -0.00201 0.01486 -0.00002; energy -61929.115963
Na1 0.00042 -0.00012 0.00015
Na2 0.00037 -0.00019 -0.00034
Na3 -0.00026 -0.00009 -0.00072
Na4 0.00002 0.00047 0.00004
Na5 0.00054 -0.00033 -0.00672
Si1 -0.00027 -0.00126 -0.00081
Si2 -0.00061 -0.00227 -0.00237
Si3 -0.03728 0.06691 0.07617
Cl1 0.00140 0.00136 0.00128
Cl2 -0.00016 0.00016 0.00035
Cl3 -0.00057 0.00026 -0.00034
Cl4 0.00077 0.00064 -0.00019
Cl5 -0.00227 -0.00360 0.00228
Cl6 0.04357 -0.07536 -0.08206
Cl7 -0.00026 -0.00325 0.00008
Cl8 -0.00008 -0.00042 0.00044
Cl9 0.00021 0.00044 0.00122
Cl10 -0.00064 -0.00039 0.00084
Cl11 0.00023 -0.00078 0.00008
Cl12 -0.00064 0.00013 0.00035
Cl13 0.00023 -0.00003 0.00064
Cl14 -0.00050 0.00428 -0.00013
Cl15 -0.00039 -0.00072 -0.00217
Cl16 -0.00062 0.00003 -0.00127
Cl17 0.00007 0.00067 0.00054
Cl18 -0.00037 0.00096 0.00089
Cu1 -0.00004 -0.00003 0.00132
Zn1 0.00007 0.00046 -0.00195
Zn2 -0.00103 -0.00120 0.00434
Zn3 0.00063 0.00093 -0.00071
Se1 -0.00309 0.01116 0.00716
Se2 0.00076 0.00101 -0.00033
Se3 -0.00024 0.00042 0.00189

Cl6 moved by 0.00201 -0.01486 0.00002; energy -61929.115956
Na1 0.00020 0.00091 -0.00059
Na2 0.00030 -0.00009 0.00075
Na3 -0.00015 -0.00049 0.00063
Na4 0.00010 0.00001 0.00058
Na5 -0.00074 -0.00047 0.00558
Si1 0.00022 0.00165 -0.00142
Si2 0.00107 -0.00019 0.00064
Si3 0.04018 -0.06904 -0.07901
Cl1 -0.00127 -0.00061 -0.00044
Cl2 -0.00021 -0.00059 -0.00010
Cl3 -0.00034 -0.00003 0.00002
Cl4 -0.00076 -0.00075 0.00048
Cl5 0.00057 0.00233 -0.00206
Cl6 -0.04488 0.07636 0.08658
Cl7 0.00024 0.00470 -0.00065
Cl8 -0.00024 0.00021 -0.00003
Cl9 0.00010 0.00071 -0.00036
Cl10 -0.00031 -0.00004 -0.00074
Cl11 0.00016 -0.00025 -0.00089
Cl12 -0.00071 -0.00050 -0.00079
Cl13 0.00061 -0.00009 -0.00097
Cl14 0.00119 -0.00400 0.00079
Cl15 0.00025 -0.00087 0.00261
Cl16 -0.00089 -0.00033 0.00042
Cl17 -0.00064 0.00022 -0.00002
Cl18 -0.00065 0.00009 0.00005
Cu1 -0.00198 -0.00049 0.00070
Zn1 0.00038 -0.00118 0.00082
Zn2 0.00134 0.00273 -0.00524
Zn3 0.00039 0.00069 0.00212
Se1 0.00384 -0.01070 -0.00814
Se2 0.00152 -0.00030 -0.00079
Se3 0.00108 0.00065 -0.00053

Cl6 moved by -0.00317 -0.00184 0.01455; energy -61929.115281
Na1 -0.00016 0.00010 -0.00011
Na2 0.00084 0.00107 -0.00212
Na3 -0.00031 -0.00078 -0.00162
Na4 0.00006 0.00043 -0.00125
Na5 -0.00056 -0.00183 0.00760
Si1 0.00096 -0.00050 -0.00079
Si2 -0.00057 -0.00356 -0.00273
Si3 -0.04819 0.05664 0.11939
Cl1 0.00069 0.00098 0.00090
Cl2 -0.00028 -0.00006 0.00019
Cl3 -0.00079 0.00017 -0.00018
Cl4 -0.00058 -0.00037 0.00076
Cl5 -0.01583 0.00454 0.00989
Cl6 0.06242 -0.07110 -0.17140
Cl7 0.00401 0.00704 0.02938
Cl8 -0.00012 -0.00034 0.00110
Cl9 0.00017 0.00049 0.00221
Cl10 -0.00077 -0.00041 0.00274
Cl11 -0.00032 0.00027 0.00073
Cl12 -0.00057 0.00001 0.00043
Cl13 -0.00003 0.00011 0.00144
Cl14 -0.00045 0.00358 -0.00122
Cl15 0.00043 -0.00451 0.00099
Cl16 -0.00103 0.00007 -0.00181
Cl17 0.00010 0.00089 0.00062
Cl18 -0.00049 0.00122 0.00115
Cu1 -0.00043 -0.00067 0.00203
Zn1 0.00047 0.00056 -0.00386
Zn2 0.00018 -0.00016 0.00509
Zn3 0.00094 0.00004 -0.00101
Se1 0.00012 0.00527 -0.00187
Se2 0.00072 0.00059 -0.00051
Se3 -0.00066 0.00042 0.00383

Cl6 moved by 0.00317 0.00184 -0.01455; energy -61929.115235
Na1 0.00077 0.00070 -0.00031
Na2 -0.00018 -0.00138 0.00252
Na3 -0.00011 0.00022 0.00152
Na4 0.00007 0.00006 0.00185
Na5 0.00029 0.00087 -0.00786
Si1 -0.00098 0.00088 -0.00151
Si2 0.00103 0.00099 0.00105
Si3 0.05333 -0.06351 -0.12558
Cl1 -0.00060 -0.00022 -0.00012
Cl2 -0.00009 -0.00036 0.00010
Cl3 -0.00009 0.00006 -0.00011
Cl4 0.00055 0.00026 -0.00045
Cl5 0.01456 -0.00598 -0.00989
Cl6 -0.06589 0.07719 0.17932
Cl7 -0.00425 -0.00584 -0.03100
Cl8 -0.00020 0.00012 -0.00068
Cl9 0.00014 0.00066 -0.00133
Cl10 -0.00018 -0.00003 -0.00263
Cl11 0.00072 -0.00133 -0.00152
Cl12 -0.00078 -0.00038 -0.00086
Cl13 0.00086 -0.00024 -0.00175
Cl14 0.00116 -0.00341 0.00181
Cl15 -0.00055 0.00283 -0.00056
Cl16 -0.00050 -0.00038 0.00093
Cl17 -0.00067 0.00001 -0.00011
Cl18 -0.00053 -0.00015 -0.00020
Cu1 -0.00155 0.00017 0.00000
Zn1 -0.00003 -0.00127 0.00270
Zn2 0.00011 0.00175 -0.00588
Zn3 0.00008 0.00159 0.00238
Se1 0.00049 -0.00442 0.00118
Se2 0.00154 0.00011 -0.00058
Se3 0.00146 0.00067 -0.00242

Cl7 moved by 0.01500 0.00000 -0.00002; energy -61929.115771
Na1 0.00013 0.00041 -0.00071
Na2 0.00296 0.00368 -0.00389
Na3 -0.00001 -0.00146 -0.00113
Na4 -0.00021 -0.00004 -0.00013
Na5 -0.00005 -0.00043 -0.00133
Si1 -0.00074 -0.00006 -0.00035
Si2 0.00029 -0.00117 -0.00170
Si3 0.08342 -0.03168 0.07473
Cl1 0.00009 0.00015 0.00082
Cl2 -0.00028 -0.00018 -0.00028
Cl3 0.00047 -0.00079 -0.00033
Cl4 0.00109 0.00111 -0.00012
Cl5 0.01954 -0.00232 0.01044
Cl6 -0.00301 -0.00061 0.00383
Cl7 -0.10661 0.03805 -0.08518
Cl8 -0.00030 0.00012 0.00066
Cl9 0.00004 0.00061 0.00110
Cl10 -0.00022 -0.00011 0.00303
Cl11 0.00325 -0.00343 -0.00464
Cl12 -0.00082 -0.00067 -0.00018
Cl13 0.00059 -0.00001 -0.00006
Cl14 0.00041 -0.00097 0.00105
Cl15 0.00003 -0.00061 0.00115
Cl16 -0.00091 -0.00024 -0.00026
Cl17 -0.00022 0.00052 0.00045
Cl18 -0.00069 0.00056 0.00075
Cu1 -0.00112 0.00002 0.00131
Zn1 0.00102 -0.00039 -0.00227
Zn2 0.00138 0.00098 -0.00240
Zn3 0.00067 0.00098 0.00056
Se1 -0.00125 -0.00294 0.00461
Se2 0.00076 0.00084 -0.00080
Se3 0.00029 0.00030 0.00125

Cl7 moved by -0.01500 0.00000 0.00002; energy -61929.115785
Na1 0.00048 0.00040 0.00028
Na2 -0.00235 -0.00393 0.00425
Na3 -0.00042 0.00089 0.00104
Na4 0.00034 0.00053 0.00075
Na5 -0.00014 -0.00048 0.00027
Si1 0.00074 0.00044 -0.00190
Si2 0.00018 -0.00135 -0.00001
Si3 -0.07964 0.02856 -0.06958
Cl1 0.00001 0.00060 -0.00002
Cl2 -0.00010 -0.00026 0.00054
Cl3 -0.00138 0.00104 0.00003
Cl4 -0.00114 -0.00124 0.00045
Cl5 -0.02063 0.00097 -0.00996
Cl6 0.00314 0.00073 -0.00311
Cl7 0.10391 -0.03477 0.08006
Cl8 -0.00002 -0.00034 -0.00025
Cl9 0.00027 0.00054 -0.00024
Cl10 -0.00071 -0.00032 -0.00297
Cl11 -0.00281 0.00234 0.00373
Cl12 -0.00053 0.00030 -0.00025
Cl13 0.00025 -0.00011 -0.00027
Cl14 0.00030 0.00113 -0.00043
Cl15 -0.00017 -0.00098 -0.00076
Cl16 -0.00062 -0.00007 -0.00060
Cl17 -0.00035 0.00037 0.00006
Cl18 -0.00035 0.00049 0.00020
Cu1 -0.00085 -0.00050 0.00070
Zn1 -0.00059 -0.00033 0.00115
Zn2 -0.00110 0.00061 0.00153
Zn3 0.00037 0.00062 0.00085
Se1 0.00180 0.00369 -0.00536
Se2 0.00150 -0.00015 -0.00031
Se3 0.00056 0.00080 0.00012

Cl7 moved by -0.00201 0.01486 -0.00002; energy -61929.116145
Na1 0.00060 0.00023 0.00058
Na2 0.00086 -0.00041 0.00008
Na3 -0.00031 0.00064 0.00033
Na4 0.00026 0.00055 0.00089
Na5 -0.00013 -0.00041 -0.00033
Si1 -0.00038 -0.00184 -0.00049
Si2 0.00006 -0.00160 -0.00028
Si3 -0.03762 0.04113 -0.04706
Cl1 -0.00003 0.00057 0.00005
Cl2 0.00006 0.00048 0.00082
Cl3 -0.00156 0.00174 0.00001
Cl4 0.00185 0.00217 0.00048
Cl5 -0.00167 -0.00438 -0.00008
Cl6 0.00059 -0.00381 0.00592
Cl7 0.04982 -0.05063 0.04961
Cl8 -0.00005 -0.00044 -0.00033
Cl9 0.00033 0.00047 -0.00027
Cl10 -0.00059 -0.00038 -0.00233
Cl11 -0.00285 0.00016 0.00308
Cl12 -0.00053 0.00040 -0.00010
Cl13 0.00036 -0.00016 -0.00020
Cl14 0.00030 0.00226 -0.00108
Cl15 -0.00020 -0.00149 -0.00139
Cl16 -0.00124 -0.00010 -0.00093
Cl17 -0.00025 0.00044 0.00012
Cl18 -0.00036 0.00055 0.00027
Cu1 0.00047 0.00077 0.00036
Zn1 -0.00049 -0.00004 0.00100
Zn2 -0.00209 0.00021 0.00310
Zn3 -0.00005 0.00108 0.00021
Se1 -0.00690 0.00907 -0.01161
Se2 0.00127 0.00214 -0.00080
Se3 0.00045 0.00083 0.00037

Cl7 moved by 0.00201 -0.01486 0.00002; energy -61929.116124
Na1 0.00001 0.00057 -0.00102
Na2 -0.00018 0.00012 0.00027
Na3 -0.00011 -0.00123 -0.00044
Na4 -0.00013 -0.00006 -0.00027
Na5 -0.00006 -0.00050 -0.00072
Si1 0.00033 0.00218 -0.00174
Si2 0.00042 -0.00092 -0.00141
Si3 0.04008 -0.04216 0.04916
Cl1 0.00012 0.00017 0.00075
Cl2 -0.00042 -0.00090 -0.00055
Cl3 0.00062 -0.00143 -0.00030
Cl4 -0.00181 -0.00223 -0.00016
Cl5 -0.00006 0.00309 0.00018
Cl6 -0.00042 0.00392 -0.00526
Cl7 -0.05092 0.05199 -0.05154
Cl8 -0.00027 0.00022 0.00074
Cl9 -0.00002 0.00068 0.00112
Cl10 -0.00036 -0.00007 0.00239
Cl11 0.00329 -0.00119 -0.00395
Cl12 -0.00082 -0.00075 -0.00033
Cl13 0.00048 0.00004 -0.00013
Cl14 0.00042 -0.00212 0.00171
Cl15 0.00006 -0.00010 0.00179
Cl16 -0.00029 -0.00021 0.00008
Cl17 -0.00032 0.00045 0.00039
Cl18 -0.00067 0.00050 0.00067
Cu1 -0.00247 -0.00129 0.00167
Zn1 0.00092 -0.00068 -0.00210
Zn2 0.00240 0.00138 -0.00398
Zn3 0.00107 0.00052 0.00119
Se1 0.00770 -0.00858 0.01112
Se2 0.00098 -0.00146 -0.00032
Se3 0.00040 0.00027 0.00099

Cl7 moved by -0.00317 -0.00184 0.01455; energy -61929.115724
Na1 0.00002 0.00044 -0.00106
Na2 -0.00039 -0.00114 0.00030
Na3 -0.00048 -0.00131 -0.00105
Na4 0.00004 0.00024 -0.00114
Na5 0.00045 -0.00019 -0.00327
Si1 -0.00024 0.00185 0.00030
Si2 0.00001 -0.00161 -0.00240
Si3 0.05393 -0.03669 0.08966
Cl1 0.00027 0.00024 0.00105
Cl2 -0.00024 -0.00107 -0.00095
Cl3 -0.00050 0.00007 -0.00029
Cl4 0.00001 -0.00080 -0.00056
Cl5 0.00128 0.00013 -0.00259
Cl6 0.00866 0.00223 0.03147
Cl7 -0.06462 0.03792 -0.12523
Cl8 -0.00014 0.00002 0.00113
Cl9 0.00009 0.00060 0.00183
Cl10 -0.00014 -0.00017 0.00355
Cl11 -0.00589 0.00524 0.00389
Cl12 -0.00074 -0.00052 -0.00024
Cl13 -0.00021 0.00049 0.00063
Cl14 0.00024 -0.00060 0.00081
Cl15 0.00017 -0.00096 0.00156
Cl16 -0.00045 -0.00022 -0.00045
Cl17 -0.00011 0.00067 0.00062
Cl18 -0.00067 0.00074 0.00100
Cu1 -0.00211 -0.00101 0.00191
Zn1 0.00070 -0.00019 -0.00313
Zn2 0.00119 0.00137 -0.00200
Zn3 0.00181 -0.00128 0.00149
Se1 0.00666 -0.00455 0.00246
Se2 0.00101 0.00005 -0.00097
Se3 0.00036 0.00024 0.00166

Cl7 moved by 0.00317 0.00184 -0.01455; energy -61929.115749
Na1 0.00059 0.00037 0.00064
Na2 0.00112 0.00104 -0.00009
Na3 0.00007 0.00076 0.00098
Na4 0.00009 0.00025 0.00177
Na5 -0.00064 -0.00072 0.00221
Si1 0.00020 -0.00148 -0.00262
Si2 0.00046 -0.00092 0.00072
Si3 -0.04866 0.03371 -0.08597
Cl1 -0.00017 0.00052 -0.00025
Cl2 -0.00013 0.00067 0.00124
Cl3 -0.00037 0.00015 0.00001
Cl4 -0.00005 0.00066 0.00088
Cl5 -0.00301 -0.00142 0.00266
Cl6 -0.00816 -0.00194 -0.02968
Cl7 0.06030 -0.03505 0.12120
Cl8 -0.00018 -0.00023 -0.00073
Cl9 0.00022 0.00055 -0.00098
Cl10 -0.00083 -0.00026 -0.00355
Cl11 0.00646 -0.00643 -0.00478
Cl12 -0.00060 0.00015 -0.00020
Cl13 0.00106 -0.00062 -0.00097
Cl14 0.00047 0.00077 -0.00020
Cl15 -0.00031 -0.00064 -0.00118
Cl16 -0.00108 -0.00009 -0.00042
Cl17 -0.00046 0.00023 -0.00011
Cl18 -0.00036 0.00032 -0.00007
Cu1 0.00013 0.00050 0.00012
Zn1 -0.00026 -0.00053 0.00203
Zn2 -0.00091 0.00023 0.00117
Zn3 -0.00081 0.00293 -0.00012
Se1 -0.00595 0.00528 -0.00328
Se2 0.00126 0.00065 -0.00013
Se3 0.00048 0.00086 -0.00030

Cl8 moved by 0.01500 0.00000 -0.00002; energy -61929.116277
Na1 0.00922 0.00436 0.00954
Na2 0.00112 -0.00001 0.00009
Na3 0.00247 0.00030 -0.00357
Na4 0.00280 0.00216 0.00205
Na5 -0.00021 -0.00084 -0.00008
Si1 0.00007 0.00031 -0.00114
Si2 0.00088 0.00024 0.00072
Si3 0.00092 -0.00086 0.00021
Cl1 0.00017 -0.00006 0.00039
Cl2 -0.00022 -0.00022 0.00009
Cl3 -0.00039 0.00006 -0.00007
Cl4 0.00000 -0.00008 0.00015
Cl5 -0.00083 -0.00062 0.00018
Cl6 0.00005 0.00014 0.00047
Cl7 -0.00016 0.00080 -0.00036
Cl8 -0.03866 0.01124 -0.00482
Cl9 0.00116 0.00533 0.00215
Cl10 0.00310 -0.00645 -0.00632
Cl11 0.00111 -0.00057 0.00266
Cl12 -0.00047 -0.00042 -0.00018
Cl13 0.00469 0.00063 -0.00217
Cl14 0.00071 -0.00009 0.00050
Cl15 0.00513 0.00008 -0.00243
Cl16 -0.00127 -0.00020 -0.00036
Cl17 -0.00045 -0.00136 -0.00053
Cl18 -0.00049 0.00054 0.00042
Cu1 -0.00100 -0.00024 0.00099
Zn1 0.00949 -0.01546 0.00017
Zn2 0.00033 0.00121 0.00048
Zn3 -0.00071 0.00207 0.00098
Se1 0.00022 0.00039 -0.00043
Se2 0.00116 0.00022 -0.00061
Se3 0.00002 -0.00240 0.00080

Cl8 moved by -0.01500 0.00000 0.00002; energy -61929.116284
Na1 -0.00888 -0.00376 -0.01047
Na2 -0.00046 -0.00028 0.00032
Na3 -0.00285 -0.00090 0.00354
Na4 -0.00218 -0.00150 -0.00124
Na5 0.00003 -0.00008 -0.00099
Si1 -0.00011 0.00008 -0.00111
Si2 -0.00039 -0.00272 -0.00240
Si3 0.00053 -0.00041 0.00056
Cl1 -0.00007 0.00079 0.00042
Cl2 -0.00015 -0.00022 0.00016
Cl3 -0.00050 0.00016 -0.00023
Cl4 -0.00003 -0.00005 0.00016
Cl5 -0.00079 -0.00070 -0.00002
Cl6 0.00015 0.00000 0.00039
Cl7 0.00012 0.00060 -0.00037
Cl8 0.03775 -0.01138 0.00542
Cl9 -0.00088 -0.00418 -0.00129
Cl10 -0.00403 0.00607 0.00647
Cl11 -0.00072 -0.00047 -0.00345
Cl12 -0.00089 0.00004 -0.00026
Cl13 -0.00389 -0.00081 0.00192
Cl14 0.00000 0.00023 0.00012
Cl15 -0.00519 -0.00161 0.00273
Cl16 -0.00025 -0.00012 -0.00049
Cl17 -0.00013 0.00222 0.00103
Cl18 -0.00054 0.00051 0.00052
Cu1 -0.00097 -0.00027 0.00103
Zn1 -0.00878 0.01472 -0.00130
Zn2 -0.00001 0.00041 -0.00133
Zn3 0.00174 -0.00046 0.00040
Se1 0.00039 0.00038 -0.00033
Se2 0.00111 0.00048 -0.00049
Se3 0.00084 0.00344 0.00056

Cl8 moved by -0.00201 0.01486 -0.00002; energy -61929.115782
Na1 0.00163 0.00153 0.00058
Na2 0.00009 -0.00119 -0.00120
Na3 -0.00062 0.00180 0.00136
Na4 0.00275 0.00467 0.00162
Na5 -0.00065 -0.00119 0.00017
Si1 0.00010 -0.00111 -0.00197
Si2 0.00033 -0.01153 -0.00646
Si3 0.00048 0.00043 0.00059
Cl1 -0.00087 0.00415 -0.00001
Cl2 -0.00025 0.00042 0.00082
Cl3 -0.00042 0.00027 -0.00003
Cl4 -0.00009 0.00010 0.00025
Cl5 -0.00085 -0.00087 -0.00001
Cl6 0.00018 -0.00025 0.00017
Cl7 0.00023 0.00039 -0.00022
Cl8 0.01693 -0.10430 -0.01136
Cl9 0.00453 0.00941 0.00338
Cl10 -0.00832 0.00651 0.00907
Cl11 0.00021 -0.00230 -0.00098
Cl12 -0.00092 0.00111 -0.00114
Cl13 0.00183 0.00023 -0.00250
Cl14 0.00056 0.00001 0.00079
Cl15 0.00052 -0.00226 -0.00051
Cl16 -0.00077 -0.00057 -0.00004
Cl17 -0.00062 0.00591 0.00229
Cl18 -0.00101 0.00239 0.00132
Cu1 -0.00118 -0.00017 0.00093
Zn1 -0.01453 0.06959 0.00161
Zn2 0.00064 0.00163 -0.00088
Zn3 0.00043 0.00129 0.00334
Se1 0.00026 0.00001 -0.00034
Se2 0.00113 0.00074 -0.00087
Se3 -0.00179 0.01339 0.00023

Cl8 moved by 0.00201 -0.01486 0.00002; energy -61929.115817
Na1 -0.00100 -0.00070 -0.00099
Na2 0.00058 0.00090 0.00162
Na3 0.00020 -0.00238 -0.00146
Na4 -0.00262 -0.00421 -0.00100
Na5 0.00046 0.00030 -0.00123
Si1 -0.00014 0.00149 -0.00028
Si2 0.00016 0.00905 0.00477
Si3 0.00096 -0.00168 0.00018
Cl1 0.00096 -0.00339 0.00080
Cl2 -0.00012 -0.00085 -0.00056
Cl3 -0.00047 -0.00004 -0.00027
Cl4 0.00007 -0.00023 0.00006
Cl5 -0.00077 -0.00046 0.00017
Cl6 0.00003 0.00038 0.00069
Cl7 -0.00027 0.00101 -0.00050
Cl8 -0.01584 0.09782 0.01121
Cl9 -0.00412 -0.00808 -0.00244
Cl10 0.00722 -0.00684 -0.00881
Cl11 0.00017 0.00126 0.00013
Cl12 -0.00042 -0.00149 0.00071
Cl13 -0.00098 -0.00034 0.00218
Cl14 0.00015 0.00015 -0.00017
Cl15 -0.00067 0.00066 0.00094
Cl16 -0.00076 0.00026 -0.00079
Cl17 0.00012 -0.00519 -0.00182
Cl18 -0.00003 -0.00137 -0.00039
Cu1 -0.00080 -0.00034 0.00109
Zn1 0.01357 -0.06434 -0.00231
Zn2 -0.00034 -0.00005 -0.00001
Zn3 0.00058 0.00031 -0.00194
Se1 0.00035 0.00077 -0.00041
Se2 0.00114 -0.00004 -0.00024
Se3 0.00259 -0.01213 0.00106

Cl8 moved by -0.00317 -0.00184 0.01455; energy -61929.116276
Na1 0.00739 0.00308 0.00813
Na2 -0.00007 -0.00046 -0.00016
Na3 -0.00345 -0.00181 0.01015
Na4 0.00065 0.00005 0.00269
Na5 0.00006 0.00003 0.00009
Si1 -0.00009 0.00046 -0.00281
Si2 -0.00032 0.00146 0.00310
Si3 0.00060 0.00004 -0.00180
Cl1 0.00033 -0.00071 0.00027
Cl2 -0.00014 0.00009 0.00088
Cl3 -0.00010 -0.00014 0.00031
Cl4 -0.00027 -0.00019 0.00059
Cl5 -0.00096 -0.00085 0.00048
Cl6 -0.00008 0.00030 0.00133
Cl7 0.00043 0.00026 0.00059
Cl8 0.00179 -0.00161 -0.04016
Cl9 0.00082 0.00180 -0.00121
Cl10 -0.00554 0.00648 0.00357
Cl11 0.00282 -0.00010 0.00439
Cl12 -0.00047 -0.00111 0.00035
Cl13 -0.00178 -0.00142 0.00087
Cl14 0.00053 0.00029 0.00074
Cl15 -0.00292 -0.00203 0.00176
Cl16 -0.00078 -0.00071 0.00404
Cl17 -0.00093 0.00014 -0.00052
Cl18 0.00027 0.00021 -0.00038
Cu1 -0.00159 -0.00025 -0.00033
Zn1 -0.00004 -0.00062 0.00523
Zn2 0.00145 0.00068 -0.00238
Zn3 -0.00071 0.00221 -0.00106
Se1 0.00009 -0.00010 0.00038
Se2 0.00135 0.00005 0.00043
Se3 0.00164 -0.00529 0.00044

Cl8 moved by 0.00317 0.00184 -0.01455; energy -61929.116273
Na1 -0.00706 -0.00242 -0.00872
Na2 0.00073 0.00017 0.00058
Na3 0.00273 0.00102 -0.00936
Na4 -0.00055 0.00040 -0.00208
Na5 -0.00024 -0.00094 -0.00117
Si1 0.00005 -0.00005 0.00056
Si2 0.00079 -0.00394 -0.00479
Si3 0.00085 -0.00130 0.00256
Cl1 -0.00023 0.00144 0.00054
Cl2 -0.00023 -0.00053 -0.00062
Cl3 -0.00079 0.00036 -0.00062
Cl4 0.00024 0.00006 -0.00028
Cl5 -0.00066 -0.00048 -0.00031
Cl6 0.00029 -0.00016 -0.00046
Cl7 -0.00046 0.00114 -0.00132
Cl8 -0.00159 0.00209 0.03992
Cl9 -0.00053 -0.00071 0.00205
Cl10 0.00455 -0.00683 -0.00349
Cl11 -0.00236 -0.00092 -0.00510
Cl12 -0.00088 0.00072 -0.00078
Cl13 0.00259 0.00128 -0.00120
Cl14 0.00019 -0.00014 -0.00011
Cl15 0.00286 0.00047 -0.00137
Cl16 -0.00075 0.00041 -0.00503
Cl17 0.00036 0.00075 0.00103
Cl18 -0.00130 0.00083 0.00133
Cu1 -0.00038 -0.00025 0.00236
Zn1 0.00056 -0.00048 -0.00635
Zn2 -0.00117 0.00093 0.00149
Zn3 0.00173 -0.00058 0.00247
Se1 0.00052 0.00087 -0.00113
Se2 0.00092 0.00065 -0.00154
Se3 -0.00080 0.00636 0.00093

Cl9 moved by 0.01500 0.00000 -0.00002; energy -61929.115975
Na1 -0.00040 0.00023 -0.00050
Na2 0.00631 -0.00169 -0.00751
Na3 -0.00010 -0.00083 0.00042
Na4 0.00296 -0.00668 -0.00084
Na5 0.00130 -0.00020 -0.00278
Si1 0.00067 -0.00091 -0.00266
Si2 -0.00255 0.00437 0.00261
Si3 0.00066 -0.00114 0.00022
Cl1 0.00042 -0.00063 -0.00006
Cl2 -0.00021 0.00165 0.00291
Cl3 -0.00013 0.00022 0.00045
Cl4 -0.00030 0.00001 0.00042
Cl5 -0.00072 -0.00056 0.00018
Cl6 0.00022 0.00014 0.00048
Cl7 -0.00013 0.00086 -0.00044
Cl8 0.00087 0.00440 0.00169
Cl9 -0.07866 -0.01781 -0.01437
Cl10 0.01981 0.00437 -0.00411
Cl11 -0.00041 -0.00103 0.00002
Cl12 -0.00080 -0.00058 -0.00037
Cl13 0.00062 0.00008 -0.00015
Cl14 0.00036 -0.00032 0.00024
Cl15 0.00059 -0.00274 -0.00253
Cl16 -0.00102 -0.00012 -0.00030
Cl17 -0.00004 -0.00266 0.00105
Cl18 0.00335 0.00106 -0.00194
Cu1 -0.00105 -0.00030 0.00086
Zn1 0.03958 0.01913 0.01787
Zn2 0.00104 0.00128 0.00046
Zn3 0.00064 0.00088 0.00073
Se1 0.00029 0.00056 -0.00054
Se2 0.00106 0.00071 -0.00039
Se3 0.00577 -0.00154 0.00887

Cl9 moved by -0.01500 0.00000 0.00002; energy -61929.115955
Na1 0.00100 0.00057 0.00006
Na2 -0.00572 0.00145 0.00821
Na3 -0.00033 0.00026 -0.00050
Na4 -0.00278 0.00692 0.00145
Na5 -0.00151 -0.00070 0.00168
Si1 -0.00071 0.00129 0.00041
Si2 0.00295 -0.00685 -0.00430
Si3 0.00079 -0.00011 0.00055
Cl1 -0.00031 0.00137 0.00086
Cl2 -0.00017 -0.00207 -0.00264
Cl3 -0.00075 0.00001 -0.00074
Cl4 0.00027 -0.00014 -0.00010
Cl5 -0.00089 -0.00077 -0.00002
Cl6 -0.00001 -0.00001 0.00039
Cl7 0.00010 0.00054 -0.00029
Cl8 -0.00117 -0.00461 -0.00129
Cl9 0.08191 0.02110 0.01660
Cl10 -0.02096 -0.00498 0.00438
Cl11 0.00080 0.00002 -0.00086
Cl12 -0.00055 0.00020 -0.00007
Cl13 0.00022 -0.00021 -0.00018
Cl14 0.00035 0.00047 0.00038
Cl15 -0.00073 0.00114 0.00291
Cl16 -0.00050 -0.00020 -0.00055
Cl17 -0.00049 0.00355 -0.00054
Cl18 -0.00430 0.00004 0.00283
Cu1 -0.00092 -0.00021 0.00116
Zn1 -0.04188 -0.02171 -0.02062
Zn2 -0.00074 0.00033 -0.00133
Zn3 0.00039 0.00074 0.00067
Se1 0.00032 0.00021 -0.00021
Se2 0.00121 0.00000 -0.00072
Se3 -0.00492 0.00260 -0.00761

Cl9 moved by -0.00201 0.01486 -0.00002; energy -61929.116174
Na1 -0.00003 -0.00041 -0.00098
Na2 -0.00115 0.00123 0.00263
Na3 -0.00060 -0.00106 0.00072
Na4 -0.00815 0.01894 0.00171
Na5 0.00058 0.00095 -0.00264
Si1 0.00051 -0.00171 -0.00272
Si2 0.00204 0.00234 0.00295
Si3 0.00067 -0.00017 0.00064
Cl1 -0.00023 0.00004 -0.00052
Cl2 0.00047 0.00175 0.00323
Cl3 -0.00025 0.00039 0.00036
Cl4 -0.00012 0.00015 0.00037
Cl5 -0.00090 -0.00075 0.00003
Cl6 0.00015 -0.00007 0.00034
Cl7 0.00003 0.00058 -0.00034
Cl8 0.00437 0.00859 0.00347
Cl9 -0.00846 -0.05440 -0.00628
Cl10 0.00054 -0.00193 -0.00124
Cl11 -0.00021 0.00444 -0.00442
Cl12 -0.00061 0.00162 0.00014
Cl13 0.00043 0.00077 -0.00050
Cl14 0.00041 0.00081 0.00037
Cl15 -0.00070 0.00035 0.00289
Cl16 -0.00065 -0.00019 -0.00013
Cl17 -0.00479 0.00632 -0.00532
Cl18 0.00089 0.00060 -0.00078
Cu1 -0.00103 -0.00026 0.00086
Zn1 0.01430 0.01348 0.00736
Zn2 -0.00024 -0.00014 -0.00151
Zn3 0.00071 -0.00153 0.00068
Se1 0.00030 0.00027 -0.00018
Se2 0.00100 0.00109 -0.00055
Se3 0.00068 -0.00186 -0.00064

Cl9 moved by 0.00201 -0.01486 0.00002; energy -61929.116151
Na1 0.00064 0.00120 0.00055
Na2 0.00183 -0.00155 -0.00221
Na3 0.00019 0.00048 -0.00081
Na4 0.00899 -0.01975 -0.00116
Na5 -0.00078 -0.00191 0.00165
Si1 -0.00054 0.00209 0.00045
Si2 -0.00155 -0.00474 -0.00460
Si3 0.00078 -0.00110 0.00013
Cl1 0.00033 0.00069 0.00132
Cl2 -0.00083 -0.00217 -0.00294
Cl3 -0.00063 -0.00016 -0.00065
Cl4 0.00010 -0.00028 -0.00005
Cl5 -0.00072 -0.00057 0.00013
Cl6 0.00006 0.00021 0.00053
Cl7 -0.00006 0.00082 -0.00039
Cl8 -0.00478 -0.00896 -0.00312
Cl9 0.00843 0.05672 0.00735
Cl10 -0.00142 0.00154 0.00131
Cl11 0.00061 -0.00557 0.00371
Cl12 -0.00074 -0.00198 -0.00057
Cl13 0.00040 -0.00089 0.00017
Cl14 0.00031 -0.00066 0.00026
Cl15 0.00058 -0.00194 -0.00250
Cl16 -0.00088 -0.00012 -0.00072
Cl17 0.00408 -0.00519 0.00563
Cl18 -0.00189 0.00044 0.00170
Cu1 -0.00095 -0.00025 0.00116
Zn1 -0.01422 -0.01408 -0.00866
Zn2 0.00054 0.00174 0.00063
Zn3 0.00030 0.00314 0.00073
Se1 0.00031 0.00050 -0.00057
Se2 0.00127 -0.00039 -0.00056
Se3 0.00022 0.00291 0.00208

Cl9 moved by -0.00317 -0.00184 0.01455; energy -61929.116132
Na1 0.00051 0.00027 -0.00012
Na2 -0.00729 0.00244 0.01181
Na3 0.00019 0.00027 0.00075
Na4 0.00023 0.00072 0.00269
Na5 -0.00520 -0.00300 0.01724
Si1 0.00078 -0.00088 -0.00470
Si2 -0.00020 0.00278 0.00000
Si3 0.00057 -0.00062 -0.00306
Cl1 0.00020 -0.00079 0.00099
Cl2 0.00120 0.00302 0.00531
Cl3 0.00016 -0.00003 0.00093
Cl4 -0.00041 -0.00003 0.00077
Cl5 -0.00105 -0.00079 0.00057
Cl6 -0.00027 0.00079 0.00222
Cl7 0.00065 0.00008 0.00112
Cl8 0.00072 0.00089 -0.00140
Cl9 0.00449 0.00270 -0.05875
Cl10 -0.00813 -0.00311 -0.00108
Cl11 0.00123 -0.00715 0.00267
Cl12 -0.00082 0.00045 -0.00027
Cl13 0.00087 -0.00037 -0.00141
Cl14 0.00045 0.00030 0.00108
Cl15 -0.00095 0.00219 0.00331
Cl16 -0.00067 -0.00011 0.00039
Cl17 0.00131 -0.00379 0.00141
Cl18 -0.00164 -0.00104 0.00080
Cu1 -0.00116 -0.00027 0.00020
Zn1 0.00676 0.00432 0.01008
Zn2 -0.00038 0.00033 -0.00284
Zn3 -0.00142 0.00222 0.00155
Se1 0.00021 0.00002 0.00058
Se2 0.00134 0.00045 0.00004
Se3 0.00768 -0.00206 0.00708

Cl9 moved by 0.00317 0.00184 -0.01455; energy -61929.116120
Na1 0.00009 0.00053 -0.00033
Na2 0.00739 -0.00246 -0.01056
Na3 -0.00060 -0.00085 -0.00082
Na4 -0.00015 -0.00013 -0.00206
Na5 0.00546 0.00237 -0.01972
Si1 -0.00081 0.00126 0.00243
Si2 0.00066 -0.00528 -0.00171
Si3 0.00088 -0.00063 0.00382
Cl1 -0.00010 0.00153 -0.00018
Cl2 -0.00152 -0.00338 -0.00496
Cl3 -0.00105 0.00025 -0.00122
Cl4 0.00038 -0.00010 -0.00045
Cl5 -0.00057 -0.00054 -0.00041
Cl6 0.00048 -0.00066 -0.00136
Cl7 -0.00069 0.00131 -0.00185
Cl8 -0.00101 -0.00103 0.00185
Cl9 -0.00411 -0.00232 0.05995
Cl10 0.00716 0.00268 0.00110
Cl11 -0.00081 0.00596 -0.00342
Cl12 -0.00053 -0.00082 -0.00017
Cl13 -0.00003 0.00026 0.00107
Cl14 0.00026 -0.00016 -0.00045
Cl15 0.00084 -0.00382 -0.00294
Cl16 -0.00085 -0.00021 -0.00124
Cl17 -0.00190 0.00473 -0.00090
Cl18 0.00064 0.00211 0.00014
Cu1 -0.00082 -0.00023 0.00182
Zn1 -0.00623 -0.00498 -0.01100
Zn2 0.00068 0.00128 0.00196
Zn3 0.00242 -0.00060 -0.00013
Se1 0.00039 0.00074 -0.00134
Se2 0.00093 0.00025 -0.00115
Se3 -0.00692 0.00315 -0.00576

Cl10 moved by 0.01500 0.00000 -0.00002; energy -61929.116015
Na1 0.00102 0.00038 -0.00001
Na2 0.00590 0.00327 0.00251
Na3 0.00183 -0.00103 -0.00043
Na4 0.00227 0.00315 0.00167
Na5 -0.00076 -0.00030 -0.00005
Si1 0.00028 0.00031 -0.00007
Si2 0.00119 -0.00213 -0.00104
Si3 0.00048 -0.00057 0.00093
Cl1 -0.00012 0.00059 0.00029
Cl2 0.00012 -0.00089 -0.00096
Cl3 -0.00056 0.00015 -0.00027
Cl4 0.00027 0.00002 -0.00013
Cl5 -0.00079 -0.00062 0.00004
Cl6 0.00024 -0.00009 0.00013
Cl7 0.00022 0.00062 0.00003
Cl8 0.00340 -0.00751 -0.00518
Cl9 0.02064 0.00440 -0.00260
Cl10 -0.07324 -0.00347 0.04505
Cl11 0.00319 -0.00120 -0.00026
Cl12 -0.00048 0.00023 -0.00010
Cl13 0.00101 0.00200 -0.00022
Cl14 0.00032 0.00027 0.00020
Cl15 0.00046 -0.00060 0.00119
Cl16 -0.00063 -0.00011 -0.00072
Cl17 -0.00038 0.00037 0.00018
Cl18 -0.00079 0.00036 0.00087
Cu1 -0.00094 -0.00024 0.00123
Zn1 0.03374 0.00084 -0.04236
Zn2 -0.00022 0.00036 -0.00055
Zn3 -0.00047 0.00064 0.00133
Se1 0.00035 0.00041 -0.00042
Se2 0.00121 0.00010 -0.00065
Se3 0.00122 0.00050 0.00034

Cl10 moved by -0.01500 0.00000 0.00002; energy -61929.116035
Na1 -0.00042 0.00042 -0.00043
Na2 -0.00500 -0.00333 -0.00190
Na3 -0.00224 0.00040 0.00036
Na4 -0.00250 -0.00291 -0.00122
Na5 0.00058 -0.00062 -0.00100
Si1 -0.00032 0.00007 -0.00221
Si2 -0.00074 -0.00034 -0.00064
Si3 0.00099 -0.00070 -0.00016
Cl1 0.00022 0.00014 0.00052
Cl2 -0.00049 0.00048 0.00125
Cl3 -0.00032 0.00007 -0.00002
Cl4 -0.00029 -0.00015 0.00045
Cl5 -0.00084 -0.00071 0.00012
Cl6 -0.00003 0.00022 0.00073
Cl7 -0.00027 0.00078 -0.00076
Cl8 -0.00374 0.00723 0.00553
Cl9 -0.02014 -0.00310 0.00333
Cl10 0.07111 0.00307 -0.04253
Cl11 -0.00280 0.00010 -0.00052
Cl12 -0.00087 -0.00062 -0.00034
Cl13 -0.00016 -0.00213 -0.00012
Cl14 0.00039 -0.00013 0.00043
Cl15 -0.00060 -0.00100 -0.00080
Cl16 -0.00089 -0.00020 -0.00014
Cl17 -0.00019 0.00052 0.00033
Cl18 -0.00023 0.00069 0.00007
Cu1 -0.00104 -0.00026 0.00079
Zn1 -0.03213 -0.00156 0.03888
Zn2 0.00052 0.00125 -0.00033
Zn3 0.00148 0.00100 0.00007
Se1 0.00026 0.00037 -0.00033
Se2 0.00106 0.00060 -0.00045
Se3 -0.00039 0.00055 0.00105

Cl10 moved by -0.00201 0.01486 -0.00002; energy -61929.116401
Na1 -0.00012 -0.00021 -0.00117
Na2 0.00198 0.00232 0.00078
Na3 0.00049 -0.00165 0.00126
Na4 0.00244 0.00381 0.00158
Na5 0.00004 -0.00027 0.00011
Si1 -0.00023 -0.00183 -0.00258
Si2 -0.00128 -0.00258 0.00044
Si3 0.00053 -0.00019 0.00054
Cl1 0.00017 0.00068 0.00008
Cl2 -0.00066 0.00148 0.00173
Cl3 -0.00048 0.00040 -0.00007
Cl4 -0.00004 0.00030 0.00046
Cl5 -0.00085 -0.00076 0.00001
Cl6 0.00017 -0.00008 0.00027
Cl7 0.00005 0.00057 -0.00037
Cl8 -0.00678 0.00668 0.00705
Cl9 0.00202 -0.00106 -0.00126
Cl10 0.00601 -0.02137 -0.01492
Cl11 -0.00080 0.00014 -0.00136
Cl12 -0.00010 0.00164 -0.00035
Cl13 0.00211 0.00345 -0.00062
Cl14 0.00034 0.00032 0.00044
Cl15 0.00007 -0.00117 0.00092
Cl16 -0.00069 -0.00025 -0.00022
Cl17 0.00008 0.00086 0.00035
Cl18 -0.00017 0.00151 -0.00084
Cu1 -0.00109 -0.00019 0.00102
Zn1 -0.00507 0.00590 0.00820
Zn2 0.00021 0.00050 -0.00098
Zn3 -0.00075 -0.00080 0.00229
Se1 0.00032 0.00019 -0.00029
Se2 0.00116 0.00116 -0.00069
Se3 0.00089 0.00074 -0.00183

Cl10 moved by 0.00201 -0.01486 0.00002; energy -61929.116405
Na1 0.00074 0.00101 0.00074
Na2 -0.00122 -0.00257 -0.00029
Na3 -0.00084 0.00088 -0.00130
Na4 -0.00239 -0.00334 -0.00098
Na5 -0.00022 -0.00064 -0.00118
Si1 0.00018 0.00222 0.00032
Si2 0.00173 0.00011 -0.00212
Si3 0.00091 -0.00106 0.00022
Cl1 -0.00006 0.00006 0.00073
Cl2 0.00027 -0.00188 -0.00143
Cl3 -0.00041 -0.00017 -0.00023
Cl4 0.00001 -0.00043 -0.00015
Cl5 -0.00077 -0.00057 0.00015
Cl6 0.00004 0.00022 0.00060
Cl7 -0.00008 0.00082 -0.00036
Cl8 0.00656 -0.00695 -0.00675
Cl9 -0.00179 0.00216 0.00212
Cl10 -0.00676 0.02109 0.01468
Cl11 0.00121 -0.00118 0.00055
Cl12 -0.00125 -0.00201 -0.00009
Cl13 -0.00131 -0.00365 0.00028
Cl14 0.00037 -0.00017 0.00019
Cl15 -0.00021 -0.00041 -0.00050
Cl16 -0.00083 -0.00006 -0.00063
Cl17 -0.00066 0.00003 0.00016
Cl18 -0.00087 -0.00043 0.00174
Cu1 -0.00088 -0.00031 0.00099
Zn1 0.00530 -0.00651 -0.00901
Zn2 0.00009 0.00110 0.00009
Zn3 0.00177 0.00241 -0.00090
Se1 0.00028 0.00058 -0.00046
Se2 0.00111 -0.00046 -0.00042
Se3 -0.00007 0.00033 0.00322

Cl10 moved by -0.00317 -0.00184 0.01455; energy -61929.115921
Na1 -0.00029 0.00008 -0.00093
Na2 -0.00042 -0.00063 0.00244
Na3 -0.00148 0.00235 0.00235
Na4 0.00287 0.00096 0.00431
Na5 0.00036 -0.00007 -0.00128
Si1 -0.00051 -0.00004 -0.00361
Si2 -0.00110 0.00454 0.00009
Si3 -0.00156 0.00084 -0.00471
Cl1 0.00064 -0.00104 0.00107
Cl2 -0.00059 0.00103 0.00211
Cl3 -0.00007 -0.00009 0.00030
Cl4 -0.00042 -0.00021 0.00079
Cl5 -0.00054 -0.00092 0.00058
Cl6 -0.00031 0.00085 0.00323
Cl7 0.00285 -0.00119 0.00353
Cl8 -0.00631 0.00859 0.00374
Cl9 -0.00880 -0.00189 -0.00088
Cl10 0.05560 -0.00558 -0.07674
Cl11 0.00020 -0.00228 -0.00064
Cl12 -0.00057 -0.00001 -0.00065
Cl13 0.00038 -0.00128 -0.00214
Cl14 0.00047 -0.00007 0.00116
Cl15 0.00033 -0.00003 0.00187
Cl16 -0.00072 -0.00011 0.00072
Cl17 -0.00072 -0.00027 -0.00009
Cl18 0.00024 -0.00061 0.00045
Cu1 -0.00132 -0.00028 0.00006
Zn1 -0.03712 -0.00215 0.05769
Zn2 0.00036 0.00061 -0.00291
Zn3 0.00007 0.00244 0.00148
Se1 0.00033 -0.00041 0.00077
Se2 0.00136 0.00045 -0.00031
Se3 -0.00326 -0.00336 0.00614

Cl10 moved by 0.00317 0.00184 -0.01455; energy -61929.115893
Na1 0.00090 0.00072 0.00048
Na2 0.00110 0.00035 -0.00200
Na3 0.00106 -0.00294 -0.00239
Na4 -0.00272 -0.00048 -0.00365
Na5 -0.00054 -0.00084 0.00019
Si1 0.00046 0.00043 0.00135
Si2 0.00159 -0.00707 -0.00184
Si3 0.00298 -0.00207 0.00544
Cl1 -0.00055 0.00178 -0.00025
Cl2 0.00020 -0.00144 -0.00183
Cl3 -0.00082 0.00031 -0.00060
Cl4 0.00040 0.00008 -0.00047
Cl5 -0.00107 -0.00041 -0.00042
Cl6 0.00051 -0.00071 -0.00234
Cl7 -0.00284 0.00256 -0.00418
Cl8 0.00606 -0.00890 -0.00335
Cl9 0.00919 0.00304 0.00178
Cl10 -0.06053 0.00536 0.08081
Cl11 0.00018 0.00122 -0.00019
Cl12 -0.00078 -0.00037 0.00020
Cl13 0.00047 0.00118 0.00179
Cl14 0.00025 0.00022 -0.00052
Cl15 -0.00047 -0.00156 -0.00145
Cl16 -0.00080 -0.00021 -0.00157
Cl17 0.00015 0.00117 0.00061
Cl18 -0.00129 0.00168 0.00050
Cu1 -0.00066 -0.00022 0.00196
Zn1 0.04129 0.00123 -0.06279
Zn2 -0.00006 0.00100 0.00201
Zn3 0.00095 -0.00081 -0.00005
Se1 0.00028 0.00117 -0.00151
Se2 0.00091 0.00026 -0.00081
Se3 0.00417 0.00450 -0.00493

Cl11 moved by 0.01500 0.00000 -0.00002; energy -61929.116203
Na1 -0.00005 0.00015 -0.00017
Na2 0.00022 0.00135 0.00018
Na3 0.01112 0.00621 0.00439
Na4 0.00401 -0.00020 -0.00534
Na5 -0.00005 -0.00035 -0.00058
Si1 0.00184 0.00455 -0.00093
Si2 -0.00007 -0.00089 -0.00052
Si3 0.00310 -0.00135 0.00299
Cl1 0.00009 0.00028 0.00037
Cl2 -0.00031 -0.00101 -0.00026
Cl3 0.00048 -0.00167 0.00079
Cl4 -0.00062 -0.00046 0.00030
Cl5 -0.00152 -0.00030 0.00087
Cl6 -0.00011 0.00007 -0.00015
Cl7 0.00297 -0.00196 -0.00634
Cl8 0.00076 0.00004 0.00309
Cl9 -0.00044 0.00007 0.00129
Cl10 0.00252 -0.00080 0.00061
Cl11 -0.04852 0.03029 0.00304
Cl12 -0.00140 0.00273 -0.00016
Cl13 0.00658 -0.00564 -0.00603
Cl14 0.00037 0.00028 0.00028
Cl15 -0.00011 -0.00067 0.00002
Cl16 -0.00062 -0.00015 -0.00004
Cl17 -0.00022 0.00040 0.00027
Cl18 -0.00029 0.00042 0.00029
Cu1 -0.00085 -0.00021 0.00054
Zn1 -0.00018 0.00076 -0.00145
Zn2 -0.00022 0.00048 -0.00031
Zn3 0.01614 -0.02604 0.00054
Se1 0.00059 0.00089 -0.00104
Se2 0.00420 -0.00721 0.00279
Se3 0.00058 0.00016 0.00064

Cl11 moved by -0.01500 0.00000 0.00002; energy -61929.116193
Na1 0.00066 0.00065 -0.00026
Na2 0.00045 -0.00168 0.00023
Na3 -0.01240 -0.00733 -0.00485
Na4 -0.00387 0.00071 0.00577
Na5 -0.00014 -0.00056 -0.00049
Si1 -0.00187 -0.00415 -0.00130
Si2 0.00055 -0.00164 -0.00119
Si3 -0.00170 0.00012 -0.00224
Cl1 0.00001 0.00047 0.00043
Cl2 -0.00005 0.00058 0.00051
Cl3 -0.00136 0.00188 -0.00108
Cl4 0.00060 0.00032 0.00001
Cl5 -0.00009 -0.00103 -0.00072
Cl6 0.00032 0.00006 0.00102
Cl7 -0.00308 0.00344 0.00577
Cl8 -0.00107 -0.00026 -0.00268
Cl9 0.00077 0.00105 -0.00041
Cl10 -0.00348 0.00041 -0.00056
Cl11 0.04981 -0.02990 -0.00337
Cl12 0.00010 -0.00301 -0.00027
Cl13 -0.00572 0.00543 0.00561
Cl14 0.00034 -0.00013 0.00035
Cl15 -0.00003 -0.00092 0.00039
Cl16 -0.00090 -0.00016 -0.00082
Cl17 -0.00034 0.00050 0.00024
Cl18 -0.00075 0.00063 0.00066
Cu1 -0.00113 -0.00030 0.00149
Zn1 0.00061 -0.00147 0.00034
Zn2 0.00052 0.00112 -0.00057
Zn3 -0.01519 0.02674 0.00085
Se1 0.00002 -0.00013 0.00028
Se2 -0.00189 0.00784 -0.00385
Se3 0.00027 0.00094 0.00072

Cl11 moved by -0.00201 0.01486 -0.00002; energy -61929.115755
Na1 0.00052 0.00063 -0.00042
Na2 0.00233 -0.00618 -0.00014
Na3 0.00682 0.00702 0.00249
Na4 -0.00090 0.00299 0.00189
Na5 -0.00034 -0.00078 0.00013
Si1 -0.00136 -0.00645 -0.00129
Si2 0.00056 -0.00264 -0.00151
Si3 0.00014 0.00294 -0.00409
Cl1 -0.00001 0.00064 0.00045
Cl2 -0.00018 0.00122 0.00106
Cl3 -0.00129 0.00204 -0.00110
Cl4 0.00048 0.00064 -0.00019
Cl5 -0.00087 -0.00105 0.00230
Cl6 0.00011 -0.00021 0.00129
Cl7 -0.00330 0.00134 0.00588
Cl8 -0.00033 -0.00192 0.00002
Cl9 -0.00029 0.00562 -0.00597
Cl10 -0.00154 0.00043 -0.00190
Cl11 0.03528 -0.10297 -0.00600
Cl12 0.00266 0.01617 0.00012
Cl13 -0.00755 0.00382 0.00650
Cl14 0.00034 -0.00008 0.00025
Cl15 -0.00007 -0.00135 -0.00036
Cl16 -0.00091 -0.00019 -0.00099
Cl17 -0.00027 0.00095 0.00029
Cl18 -0.00077 0.00083 0.00077
Cu1 -0.00098 0.00011 0.00187
Zn1 0.00121 0.00073 0.00267
Zn2 0.00050 0.00105 0.00005
Zn3 -0.02626 0.06535 0.00059
Se1 0.00018 -0.00061 -0.00053
Se2 -0.00399 0.00883 -0.00443
Se3 0.00003 0.00128 0.00028

Cl11 moved by 0.00201 -0.01486 0.00002; energy -61929.115740
Na1 0.00009 0.00017 -0.00002
Na2 -0.00164 0.00584 0.00055
Na3 -0.00736 -0.00755 -0.00261
Na4 0.00100 -0.00247 -0.00122
Na5 0.00015 -0.00014 -0.00119
Si1 0.00132 0.00678 -0.00099
Si2 -0.00009 0.00011 -0.00020
Si3 0.00129 -0.00415 0.00483
Cl1 0.00010 0.00011 0.00036
Cl2 -0.00018 -0.00162 -0.00077
Cl3 0.00040 -0.00181 0.00081
Cl4 -0.00050 -0.00076 0.00050
Cl5 -0.00075 -0.00029 -0.00212
Cl6 0.00010 0.00033 -0.00042
Cl7 0.00321 0.00003 -0.00649
Cl8 0.00002 0.00170 0.00044
Cl9 0.00060 -0.00437 0.00665
Cl10 0.00056 -0.00088 0.00197
Cl11 -0.03767 0.10778 0.00522
Cl12 -0.00413 -0.01690 -0.00058
Cl13 0.00849 -0.00399 -0.00692
Cl14 0.00037 0.00024 0.00038
Cl15 -0.00006 -0.00024 0.00076
Cl16 -0.00062 -0.00012 0.00013
Cl17 -0.00030 -0.00006 0.00022
Cl18 -0.00027 0.00023 0.00017
Cu1 -0.00099 -0.00062 0.00016
Zn1 -0.00075 -0.00141 -0.00377
Zn2 -0.00020 0.00055 -0.00093
Zn3 0.03016 -0.06928 0.00083
Se1 0.00043 0.00137 -0.00022
Se2 0.00636 -0.00816 0.00339
Se3 0.00081 -0.00019 0.00109

Cl11 moved by -0.00317 -0.00184 0.01455; energy -61929.116279
Na1 -0.00004 0.00025 -0.00155
Na2 0.00029 0.00015 0.00168
Na3 0.00129 0.00008 0.00268
Na4 -0.00573 -0.00016 0.01295
Na5 0.00009 -0.00039 -0.00161
Si1 0.00077 0.00299 -0.00002
Si2 0.00002 -0.00090 -0.00247
Si3 0.00161 -0.00131 -0.00287
Cl1 0.00025 -0.00009 0.00123
Cl2 -0.00017 -0.00094 -0.00073
Cl3 -0.00024 -0.00068 0.00006
Cl4 -0.00009 -0.00037 0.00005
Cl5 -0.00043 0.00065 0.00323
Cl6 -0.00025 0.00052 0.00155
Cl7 -0.00442 0.00418 0.00411
Cl8 0.00259 -0.00006 0.00490
Cl9 0.00077 -0.00380 0.00363
Cl10 -0.00090 -0.00107 -0.00016
Cl11 0.00980 0.00010 -0.03683
Cl12 -0.00083 -0.00240 -0.00246
Cl13 -0.00511 0.00505 0.00219
Cl14 0.00053 -0.00035 0.00117
Cl15 0.00015 -0.00051 0.00219
Cl16 -0.00095 -0.00028 0.00046
Cl17 -0.00002 0.00043 0.00063
Cl18 -0.00086 0.00060 0.00099
Cu1 -0.00146 -0.00006 0.00032
Zn1 -0.00104 0.00121 -0.00186
Zn2 0.00064 0.00126 -0.00312
Zn3 -0.00050 -0.00011 0.00577
Se1 -0.00042 -0.00057 0.00198
Se2 0.00410 -0.00333 0.00070
Se3 0.00054 0.00013 0.00118

Cl11 moved by 0.00317 0.00184 -0.01455; energy -61929.116285
Na1 0.00065 0.00056 0.00111
Na2 0.00038 -0.00047 -0.00126
Na3 -0.00163 -0.00060 -0.00272
Na4 0.00641 0.00076 -0.01342
Na5 -0.00027 -0.00053 0.00054
Si1 -0.00081 -0.00262 -0.00222
Si2 0.00046 -0.00163 0.00075
Si3 -0.00015 0.00004 0.00364
Cl1 -0.00016 0.00084 -0.00042
Cl2 -0.00020 0.00051 0.00098
Cl3 -0.00065 0.00091 -0.00037
Cl4 0.00007 0.00024 0.00025
Cl5 -0.00116 -0.00192 -0.00298
Cl6 0.00046 -0.00039 -0.00069
Cl7 0.00426 -0.00268 -0.00476
Cl8 -0.00297 -0.00017 -0.00458
Cl9 -0.00047 0.00505 -0.00283
Cl10 -0.00004 0.00065 0.00026
Cl11 -0.00975 -0.00199 0.03701
Cl12 -0.00051 0.00211 0.00202
Cl13 0.00599 -0.00522 -0.00251
Cl14 0.00019 0.00049 -0.00054
Cl15 -0.00029 -0.00107 -0.00177
Cl16 -0.00058 -0.00003 -0.00132
Cl17 -0.00055 0.00047 -0.00012
Cl18 -0.00018 0.00046 -0.00005
Cu1 -0.00052 -0.00044 0.00172
Zn1 0.00148 -0.00194 0.00071
Zn2 -0.00033 0.00036 0.00222
Zn3 0.00134 0.00217 -0.00438
Se1 0.00101 0.00131 -0.00267
Se2 -0.00183 0.00405 -0.00183
Se3 0.00031 0.00096 0.00019

Cl12 moved by 0.01500 0.00000 -0.00002; energy -61929.115978
Na1 0.00012 0.00049 -0.00013
Na2 0.00295 -0.00575 0.00057
Na3 0.00095 -0.00167 0.00048
Na4 0.00028 -0.00033 0.00057
Na5 -0.00017 -0.00062 -0.00063
Si1 -0.00244 0.00310 -0.00117
Si2 0.00103 -0.00142 -0.00186
Si3 0.00105 -0.00082 0.00023
Cl1 -0.00005 0.00026 0.00062
Cl2 0.00413 -0.00095 0.00014
Cl3 0.00049 -0.00040 -0.00010
Cl4 0.00055 -0.00085 0.00147
Cl5 -0.00089 -0.00064 0.00010
Cl6 0.00005 0.00009 0.00053
Cl7 -0.00016 0.00083 -0.00045
Cl8 0.00005 -0.00032 0.00044
Cl9 0.00003 0.00062 0.00027
Cl10 -0.00028 0.00040 0.00028
Cl11 -0.00054 0.00278 -0.00031
Cl12 -0.07829 -0.04430 -0.00594
Cl13 0.00909 0.00420 -0.00506
Cl14 0.00036 -0.00005 0.00036
Cl15 -0.00007 -0.00066 0.00021
Cl16 -0.00054 -0.00022 -0.00010
Cl17 -0.00034 0.00051 0.00021
Cl18 -0.00079 0.00073 0.00102
Cu1 -0.00130 -0.00018 0.00107
Zn1 0.00048 -0.00040 -0.00071
Zn2 0.00001 0.00089 -0.00056
Zn3 0.05506 0.04183 0.00708
Se1 0.00094 0.00045 -0.00023
Se2 0.00791 0.00206 0.00084
Se3 0.00032 0.00056 0.00076

Cl12 moved by -0.01500 0.00000 0.00002; energy -61929.116012
Na1 0.00049 0.00032 -0.00031
Na2 -0.00234 0.00544 -0.00016
Na3 -0.00146 0.00126 -0.00062
Na4 -0.00015 0.00080 0.00004
Na5 -0.00001 -0.00029 -0.00044
Si1 0.00246 -0.00272 -0.00113
Si2 -0.00058 -0.00110 0.00015
Si3 0.00040 -0.00044 0.00055
Cl1 0.00015 0.00048 0.00019
Cl2 -0.00452 0.00044 0.00017
Cl3 -0.00139 0.00063 -0.00018
Cl4 -0.00059 0.00071 -0.00114
Cl5 -0.00073 -0.00069 0.00006
Cl6 0.00016 0.00004 0.00033
Cl7 0.00013 0.00057 -0.00028
Cl8 -0.00037 0.00011 -0.00003
Cl9 0.00028 0.00053 0.00060
Cl10 -0.00067 -0.00082 -0.00018
Cl11 0.00095 -0.00388 -0.00050
Cl12 0.07418 0.04057 0.00520
Cl13 -0.00816 -0.00422 0.00461
Cl14 0.00035 0.00020 0.00027
Cl15 -0.00006 -0.00092 0.00020
Cl16 -0.00098 -0.00009 -0.00075
Cl17 -0.00022 0.00039 0.00031
Cl18 -0.00023 0.00032 -0.00009
Cu1 -0.00067 -0.00033 0.00094
Zn1 -0.00004 -0.00033 -0.00043
Zn2 0.00029 0.00072 -0.00032
Zn3 -0.05130 -0.03703 -0.00534
Se1 -0.00033 0.00032 -0.00053
Se2 -0.00559 -0.00129 -0.00184
Se3 0.00053 0.00053 0.00061

Cl12 moved by -0.00201 0.01486 -0.00002; energy -61929.116046
Na1 0.00037 0.00066 0.00020
Na2 -0.00255 0.01027 -0.00030
Na3 -0.00289 0.00713 -0.00141
Na4 -0.00051 -0.00092 0.00161
Na5 -0.00006 -0.00060 -0.00085
Si1 0.00111 0.00729 0.00126
Si2 0.00024 -0.00186 -0.00163
Si3 0.00137 -0.00187 0.00016
Cl1 0.00006 0.00045 0.00053
Cl2 -0.00138 -0.00099 -0.00222
Cl3 -0.00017 -0.00087 -0.00038
Cl4 -0.00213 -0.00122 -0.00172
Cl5 -0.00077 -0.00046 0.00021
Cl6 -0.00003 0.00035 0.00063
Cl7 -0.00047 0.00118 -0.00072
Cl8 -0.00042 0.00119 -0.00065
Cl9 -0.00021 0.00231 0.00123
Cl10 -0.00008 0.00157 0.00052
Cl11 0.00318 0.01612 0.00004
Cl12 -0.03332 -0.07461 -0.00027
Cl13 0.00374 0.00030 -0.00192
Cl14 0.00037 -0.00032 0.00022
Cl15 -0.00007 -0.00059 0.00029
Cl16 -0.00078 -0.00025 -0.00029
Cl17 -0.00021 0.00080 0.00083
Cl18 -0.00059 0.00071 0.00070
Cu1 -0.00105 -0.00016 0.00055
Zn1 0.00017 -0.00223 -0.00122
Zn2 0.00021 0.00141 -0.00070
Zn3 0.03409 0.03500 0.00442
Se1 0.00014 0.00084 0.00000
Se2 0.00221 -0.00122 0.00004
Se3 0.00043 0.00080 0.00084

Cl12 moved by 0.00201 -0.01486 0.00002; energy -61929.116050
Na1 0.00024 0.00015 -0.00064
Na2 0.00353 -0.01192 0.00075
Na3 0.00211 -0.00715 0.00115
Na4 0.00063 0.00143 -0.00099
Na5 -0.00013 -0.00031 -0.00021
Si1 -0.00115 -0.00701 -0.00354
Si2 0.00023 -0.00067 -0.00008
Si3 0.00006 0.00064 0.00058
Cl1 0.00003 0.00030 0.00028
Cl2 0.00104 0.00057 0.00253
Cl3 -0.00072 0.00111 0.00009
Cl4 0.00212 0.00111 0.00206
Cl5 -0.00084 -0.00087 -0.00004
Cl6 0.00024 -0.00023 0.00024
Cl7 0.00045 0.00020 0.00002
Cl8 0.00009 -0.00141 0.00106
Cl9 0.00053 -0.00118 -0.00039
Cl10 -0.00087 -0.00203 -0.00044
Cl11 -0.00270 -0.01683 -0.00084
Cl12 0.03021 0.07368 -0.00020
Cl13 -0.00293 -0.00046 0.00162
Cl14 0.00034 0.00047 0.00040
Cl15 -0.00007 -0.00101 0.00011
Cl16 -0.00074 -0.00006 -0.00058
Cl17 -0.00036 0.00011 -0.00031
Cl18 -0.00044 0.00035 0.00024
Cu1 -0.00092 -0.00034 0.00149
Zn1 0.00028 0.00153 0.00011
Zn2 0.00010 0.00020 -0.00017
Zn3 -0.03123 -0.03255 -0.00288
Se1 0.00046 -0.00007 -0.00075
Se2 0.00002 0.00191 -0.00118
Se3 0.00042 0.00030 0.00053

Cl12 moved by -0.00317 -0.00184 0.01455; energy -61929.116432
Na1 0.00023 0.00051 -0.00117
Na2 0.00040 -0.00065 0.00130
Na3 0.00063 -0.00185 0.00235
Na4 0.00008 0.00106 0.00017
Na5 0.00003 -0.00072 -0.00106
Si1 -0.00095 0.00008 0.00042
Si2 -0.00120 -0.00206 -0.00328
Si3 0.00081 -0.00150 0.00023
Cl1 0.00041 -0.00005 0.00132
Cl2 -0.00065 -0.00080 -0.00059
Cl3 -0.00072 0.00006 0.00002
Cl4 0.00250 -0.00047 0.00232
Cl5 -0.00079 -0.00058 0.00002
Cl6 -0.00014 0.00055 0.00104
Cl7 0.00011 0.00073 -0.00030
Cl8 -0.00014 -0.00111 0.00072
Cl9 0.00008 0.00067 0.00033
Cl10 -0.00045 -0.00069 -0.00048
Cl11 0.00005 -0.00300 -0.00266
Cl12 0.01534 0.01796 -0.01290
Cl13 -0.00576 -0.00308 0.00260
Cl14 0.00044 -0.00014 0.00099
Cl15 0.00009 -0.00066 0.00115
Cl16 -0.00078 -0.00015 0.00014
Cl17 0.00021 0.00144 0.00268
Cl18 -0.00059 0.00069 0.00105
Cu1 -0.00130 -0.00049 0.00028
Zn1 -0.00016 0.00030 -0.00047
Zn2 0.00017 0.00096 -0.00181
Zn3 -0.01145 -0.00938 0.00417
Se1 0.00010 0.00056 -0.00005
Se2 0.00284 0.00133 0.00050
Se3 0.00052 0.00070 0.00096

Cl12 moved by 0.00317 0.00184 -0.01455; energy -61929.116435
Na1 0.00038 0.00030 0.00073
Na2 0.00023 0.00044 -0.00090
Na3 -0.00105 0.00125 -0.00242
Na4 0.00004 -0.00058 0.00044
Na5 -0.00021 -0.00019 0.00000
Si1 0.00090 0.00027 -0.00264
Si2 0.00169 -0.00045 0.00157
Si3 0.00064 0.00024 0.00054
Cl1 -0.00032 0.00079 -0.00052
Cl2 0.00026 0.00037 0.00085
Cl3 -0.00018 0.00016 -0.00031
Cl4 -0.00246 0.00032 -0.00193
Cl5 -0.00083 -0.00075 0.00014
Cl6 0.00034 -0.00042 -0.00017
Cl7 -0.00014 0.00067 -0.00043
Cl8 -0.00018 0.00091 -0.00031
Cl9 0.00023 0.00047 0.00054
Cl10 -0.00050 0.00026 0.00058
Cl11 0.00034 0.00190 0.00186
Cl12 -0.01644 -0.01813 0.01225
Cl13 0.00667 0.00299 -0.00295
Cl14 0.00028 0.00029 -0.00037
Cl15 -0.00023 -0.00093 -0.00074
Cl16 -0.00074 -0.00016 -0.00100
Cl17 -0.00077 -0.00056 -0.00226
Cl18 -0.00045 0.00036 -0.00010
Cu1 -0.00068 -0.00001 0.00174
Zn1 0.00060 -0.00103 -0.00067
Zn2 0.00013 0.00065 0.00093
Zn3 0.01221 0.01081 -0.00256
Se1 0.00050 0.00022 -0.00070
Se2 -0.00062 -0.00063 -0.00162
Se3 0.00032 0.00040 0.00042

Cl13 moved by 0.01500 0.00000 -0.00002; energy -61929.116088
Na1 -0.00007 0.00009 0.00161
Na2 0.00016 -0.00048 -0.00026
Na3 0.01400 0.00629 0.00680
Na4 0.00521 -0.00899 0.00117
Na5 0.00016 -0.00040 -0.00037
Si1 -0.00020 -0.00038 -0.00119
Si2 -0.00320 -0.00190 0.00040
Si3 0.00055 -0.00061 0.00152
Cl1 0.00043 0.00051 0.00026
Cl2 -0.00015 -0.00013 0.00045
Cl3 -0.00044 0.00033 -0.00025
Cl4 -0.00019 -0.00022 0.00017
Cl5 -0.00074 -0.00064 -0.00013
Cl6 0.00025 -0.00011 -0.00002
Cl7 0.00015 0.00066 -0.00098
Cl8 0.00417 0.00194 -0.00089
Cl9 0.00036 0.00062 0.00095
Cl10 0.00010 0.00159 0.00036
Cl11 0.00633 -0.00774 -0.00567
Cl12 0.00790 0.00429 -0.00413
Cl13 -0.06432 0.00438 0.02698
Cl14 0.00020 0.00016 -0.00011
Cl15 -0.00019 -0.00067 -0.00032
Cl16 -0.00086 -0.00009 -0.00076
Cl17 0.00406 0.00334 0.00323
Cl18 0.00263 -0.00204 -0.00259
Cu1 -0.00064 -0.00050 0.00085
Zn1 -0.00027 -0.00148 -0.00049
Zn2 0.00013 0.00071 0.00034
Zn3 0.02246 -0.00028 -0.02636
Se1 0.00024 0.00058 -0.00060
Se2 0.00056 0.00051 -0.00054
Se3 0.00121 0.00087 0.00055

Cl13 moved by -0.01500 0.00000 0.00002; energy -61929.116077
Na1 0.00069 0.00071 -0.00203
Na2 0.00051 0.00019 0.00067
Na3 -0.01344 -0.00641 -0.00634
Na4 -0.00506 0.00968 -0.00060
Na5 -0.00035 -0.00051 -0.00069
Si1 0.00016 0.00071 -0.00107
Si2 0.00365 -0.00064 -0.00211
Si3 0.00090 -0.00063 -0.00075
Cl1 -0.00034 0.00024 0.00054
Cl2 -0.00022 -0.00029 -0.00019
Cl3 -0.00045 -0.00009 -0.00005
Cl4 0.00017 0.00009 0.00014
Cl5 -0.00088 -0.00069 0.00029
Cl6 -0.00004 0.00023 0.00088
Cl7 -0.00018 0.00073 0.00026
Cl8 -0.00442 -0.00207 0.00124
Cl9 -0.00004 0.00053 -0.00008
Cl10 -0.00106 -0.00202 -0.00026
Cl11 -0.00596 0.00681 0.00494
Cl12 -0.00935 -0.00477 0.00378
Cl13 0.06485 -0.00508 -0.02937
Cl14 0.00051 -0.00001 0.00074
Cl15 0.00006 -0.00093 0.00073
Cl16 -0.00067 -0.00022 -0.00011
Cl17 -0.00469 -0.00253 -0.00281
Cl18 -0.00363 0.00303 0.00348
Cu1 -0.00134 0.00000 0.00117
Zn1 0.00073 0.00073 -0.00066
Zn2 0.00017 0.00089 -0.00121
Zn3 -0.02199 0.00192 0.02944
Se1 0.00036 0.00019 -0.00015
Se2 0.00170 0.00021 -0.00066
Se3 -0.00036 0.00022 0.00081

Cl13 moved by -0.00201 0.01486 -0.00002; energy -61929.116239
Na1 0.00019 0.00116 0.00016
Na2 -0.00003 -0.00171 -0.00008
Na3 0.00457 0.00342 0.00209
Na4 -0.00946 0.02169 -0.00357
Na5 -0.00010 -0.00120 -0.00058
Si1 -0.00006 0.00124 0.00095
Si2 0.00115 -0.00235 -0.00242
Si3 0.00043 -0.00033 -0.00071
Cl1 0.00022 0.00032 0.00122
Cl2 -0.00012 0.00025 -0.00158
Cl3 -0.00049 -0.00014 -0.00034
Cl4 0.00006 -0.00023 -0.00008
Cl5 -0.00070 -0.00071 0.00025
Cl6 0.00009 0.00012 0.00067
Cl7 0.00001 0.00061 0.00028
Cl8 -0.00002 0.00000 -0.00082
Cl9 0.00027 0.00142 0.00018
Cl10 0.00151 0.00340 -0.00031
Cl11 -0.00614 0.00362 0.00479
Cl12 0.00236 0.00017 -0.00177
Cl13 0.01400 -0.04236 -0.01162
Cl14 0.00039 -0.00035 0.00027
Cl15 -0.00032 -0.00057 -0.00124
Cl16 -0.00095 -0.00012 -0.00077
Cl17 0.00224 0.00270 0.00233
Cl18 -0.00378 0.00342 0.00374
Cu1 -0.00113 -0.00021 0.00130
Zn1 -0.00079 -0.00148 0.00134
Zn2 0.00052 0.00150 0.00025
Zn3 -0.00522 0.00644 0.00764
Se1 0.00024 0.00023 -0.00043
Se2 0.00105 -0.00163 -0.00194
Se3 -0.00002 0.00195 0.00078

Cl13 moved by 0.00201 -0.01486 0.00002; energy -61929.116248
Na1 0.00042 -0.00036 -0.00059
Na2 0.00069 0.00142 0.00048
Na3 -0.00501 -0.00408 -0.00220
Na4 0.00888 -0.01982 0.00380
Na5 -0.00008 0.00029 -0.00048
Si1 0.00002 -0.00093 -0.00324
Si2 -0.00070 -0.00017 0.00074
Si3 0.00102 -0.00091 0.00148
Cl1 -0.00012 0.00044 -0.00043
Cl2 -0.00024 -0.00070 0.00190
Cl3 -0.00040 0.00038 0.00004
Cl4 -0.00008 0.00011 0.00040
Cl5 -0.00092 -0.00062 -0.00009
Cl6 0.00012 0.00001 0.00019
Cl7 -0.00005 0.00079 -0.00101
Cl8 -0.00030 -0.00022 0.00124
Cl9 0.00004 -0.00027 0.00068
Cl10 -0.00243 -0.00377 0.00042
Cl11 0.00646 -0.00465 -0.00554
Cl12 -0.00368 -0.00051 0.00132
Cl13 -0.01266 0.04111 0.01215
Cl14 0.00032 0.00050 0.00035
Cl15 0.00018 -0.00102 0.00164
Cl16 -0.00058 -0.00019 -0.00010
Cl17 -0.00284 -0.00182 -0.00185
Cl18 0.00285 -0.00246 -0.00291
Cu1 -0.00085 -0.00029 0.00074
Zn1 0.00124 0.00077 -0.00247
Zn2 -0.00022 0.00010 -0.00112
Zn3 0.00644 -0.00495 -0.00653
Se1 0.00036 0.00054 -0.00033
Se2 0.00123 0.00236 0.00074
Se3 0.00087 -0.00086 0.00058

Cl13 moved by -0.00317 -0.00184 0.01455; energy -61929.115870
Na1 0.00186 0.00091 -0.00449
Na2 0.00064 0.00063 0.00169
Na3 0.00585 0.00122 0.00568
Na4 0.00091 -0.00235 0.00343
Na5 -0.00022 -0.00063 -0.00122
Si1 -0.00008 0.00778 -0.00136
Si2 0.00077 -0.00100 -0.00488
Si3 0.00123 -0.00153 -0.00201
Cl1 0.00039 -0.00027 0.00195
Cl2 -0.00019 -0.00200 0.00013
Cl3 0.00068 -0.00156 0.00056
Cl4 -0.00091 -0.00119 0.00050
Cl5 -0.00115 -0.00059 0.00039
Cl6 -0.00041 0.00082 0.00208
Cl7 0.00004 0.00070 0.00051
Cl8 -0.00310 -0.00311 0.00086
Cl9 0.00011 0.00013 -0.00092
Cl10 -0.00091 -0.00153 -0.00200
Cl11 -0.00610 0.00646 0.00203
Cl12 -0.00775 -0.00364 0.00235
Cl13 0.04241 -0.00407 -0.08775
Cl14 0.00082 -0.00028 0.00198
Cl15 0.00090 -0.00156 0.00366
Cl16 -0.00001 -0.00029 0.00269
Cl17 0.00216 0.00224 0.00266
Cl18 -0.00356 0.00347 0.00383
Cu1 -0.00069 -0.00052 -0.00082
Zn1 0.00026 0.00199 0.00058
Zn2 -0.00095 0.00094 -0.00430
Zn3 -0.03473 0.00012 0.05568
Se1 0.00065 0.00017 0.00080
Se2 0.00103 -0.00238 0.01445
Se3 0.00001 0.00113 0.00125

Cl13 moved by 0.00317 0.00184 -0.01455; energy -61929.115902
Na1 -0.00128 -0.00012 0.00411
Na2 0.00003 -0.00093 -0.00128
Na3 -0.00629 -0.00180 -0.00586
Na4 -0.00079 0.00282 -0.00280
Na5 0.00004 -0.00028 0.00015
Si1 0.00004 -0.00736 -0.00084
Si2 -0.00032 -0.00153 0.00320
Si3 0.00021 0.00027 0.00280
Cl1 -0.00029 0.00102 -0.00114
Cl2 -0.00018 0.00154 0.00012
Cl3 -0.00157 0.00178 -0.00086
Cl4 0.00089 0.00106 -0.00020
Cl5 -0.00047 -0.00074 -0.00024
Cl6 0.00062 -0.00070 -0.00123
Cl7 -0.00008 0.00070 -0.00125
Cl8 0.00285 0.00294 -0.00044
Cl9 0.00020 0.00102 0.00180
Cl10 -0.00006 0.00108 0.00212
Cl11 0.00644 -0.00744 -0.00282
Cl12 0.00630 0.00324 -0.00275
Cl13 -0.03827 0.00387 0.08294
Cl14 -0.00011 0.00043 -0.00137
Cl15 -0.00105 0.00000 -0.00329
Cl16 -0.00151 -0.00002 -0.00355
Cl17 -0.00274 -0.00135 -0.00216
Cl18 0.00257 -0.00250 -0.00293
Cu1 -0.00127 0.00001 0.00286
Zn1 0.00019 -0.00273 -0.00175
Zn2 0.00125 0.00066 0.00345
Zn3 0.03252 0.00165 -0.05017
Se1 -0.00004 0.00061 -0.00156
Se2 0.00129 0.00308 -0.01519
Se3 0.00085 -0.00005 0.00012

Cl14 moved by 0.01500 0.00000 -0.00002; energy -61929.116210
Na1 0.01376 0.00852 0.01087
Na2 0.00033 -0.00015 0.00015
Na3 -0.00023 -0.00029 -0.00024
Na4 0.00005 0.00016 0.00035
Na5 -0.00005 0.00029 -0.00068
Si1 -0.00287 0.00033 -0.00145
Si2 -0.00072 -0.00041 -0.00196
Si3 -0.00029 0.00079 0.00131
Cl1 0.00864 -0.00114 0.00127
Cl2 0.00049 -0.00008 0.00054
Cl3 0.00285 0.00019 0.00387
Cl4 0.00186 0.00019 -0.00111
Cl5 -0.00094 -0.00116 0.00003
Cl6 0.00056 -0.00073 -0.00040
Cl7 0.00004 0.00064 -0.00047
Cl8 0.00020 0.00015 0.00050
Cl9 0.00016 0.00063 0.00053
Cl10 -0.00051 -0.00024 0.00015
Cl11 0.00021 -0.00054 -0.00023
Cl12 -0.00067 -0.00017 -0.00014
Cl13 0.00026 -0.00005 0.00028
Cl14 -0.04813 0.02813 -0.01758
Cl15 -0.00235 -0.00250 -0.00098
Cl16 0.00715 -0.00383 0.00062
Cl17 0.00122 0.00190 -0.00173
Cl18 0.00019 0.00000 0.00035
Cu1 -0.00139 -0.00081 0.00059
Zn1 0.00023 -0.00049 -0.00073
Zn2 0.01673 -0.02915 0.00599
Zn3 0.00051 0.00080 0.00023
Se1 0.00087 -0.00126 -0.00067
Se2 0.00142 0.00042 -0.00034
Se3 0.00041 0.00008 0.00109

Cl14 moved by -0.01500 0.00000 0.00002; energy -61929.116203
Na1 -0.01253 -0.00725 -0.01068
Na2 0.00034 -0.00015 0.00026
Na3 -0.00019 -0.00029 0.00016
Na4 0.00007 0.00032 0.00027
Na5 -0.00014 -0.00119 -0.00039
Si1 0.00283 0.00005 -0.00080
Si2 0.00116 -0.00208 0.00019
Si3 0.00173 -0.00199 -0.00051
Cl1 -0.00853 0.00170 -0.00038
Cl2 -0.00086 -0.00036 -0.00029
Cl3 -0.00376 0.00001 -0.00425
Cl4 -0.00186 -0.00033 0.00139
Cl5 -0.00069 -0.00018 0.00013
Cl6 -0.00035 0.00085 0.00126
Cl7 -0.00007 0.00074 -0.00025
Cl8 -0.00052 -0.00036 -0.00008
Cl9 0.00015 0.00052 0.00033
Cl10 -0.00044 -0.00019 -0.00005
Cl11 0.00019 -0.00051 -0.00058
Cl12 -0.00068 -0.00020 -0.00030
Cl13 0.00058 -0.00007 -0.00061
Cl14 0.04812 -0.02902 0.01781
Cl15 0.00222 0.00082 0.00133
Cl16 -0.00878 0.00360 -0.00150
Cl17 -0.00177 -0.00102 0.00228
Cl18 -0.00122 0.00105 0.00060
Cu1 -0.00058 0.00031 0.00145
Zn1 0.00022 -0.00023 -0.00041
Zn2 -0.01624 0.03162 -0.00702
Zn3 0.00051 0.00082 0.00117
Se1 -0.00026 0.00195 -0.00006
Se2 0.00084 0.00029 -0.00077
Se3 0.00044 0.00100 0.00029

Cl14 moved by -0.00201 0.01486 -0.00002; energy -61929.115585
Na1 0.00791 0.00779 0.00534
Na2 0.00024 -0.00053 0.00035
Na3 -0.00012 -0.00005 0.00026
Na4 0.00029 0.00060 -0.00093
Na5 0.00052 -0.00436 0.00020
Si1 -0.00004 0.00291 -0.00236
Si2 -0.00021 -0.00733 0.00115
Si3 0.00268 -0.00958 -0.00507
Cl1 -0.00200 0.00365 -0.00192
Cl2 -0.00019 -0.00039 0.00090
Cl3 0.00063 -0.00104 0.00039
Cl4 -0.00092 -0.00090 0.00046
Cl5 0.00017 0.00104 0.00035
Cl6 -0.00171 0.00400 0.00418
Cl7 -0.00107 0.00276 -0.00102
Cl8 -0.00037 -0.00024 0.00033
Cl9 -0.00024 0.00125 0.00065
Cl10 -0.00027 0.00006 -0.00003
Cl11 0.00041 -0.00065 -0.00083
Cl12 -0.00080 -0.00060 -0.00053
Cl13 0.00053 -0.00048 -0.00063
Cl14 0.03683 -0.12844 0.00909
Cl15 0.00011 0.01553 0.01071
Cl16 -0.00462 0.00272 -0.00140
Cl17 0.00196 0.00241 -0.00194
Cl18 -0.00090 0.00172 0.00018
Cu1 -0.00109 0.00025 0.00174
Zn1 0.00018 -0.00106 -0.00013
Zn2 -0.03963 0.09177 -0.01507
Zn3 0.00045 0.00129 0.00149
Se1 -0.00019 0.01422 -0.00556
Se2 0.00112 -0.00065 -0.00045
Se3 0.00032 0.00251 0.00010

Cl14 moved by 0.00201 -0.01486 0.00002; energy -61929.115622
Na1 -0.00719 -0.00707 -0.00570
Na2 0.00043 0.00023 0.00006
Na3 -0.00029 -0.00052 -0.00035
Na4 -0.00016 -0.00011 0.00156
Na5 -0.00070 0.00349 -0.00128
Si1 0.00000 -0.00252 0.00009
Si2 0.00068 0.00482 -0.00286
Si3 -0.00125 0.00837 0.00589
Cl1 0.00215 -0.00290 0.00274
Cl2 -0.00017 -0.00004 -0.00064
Cl3 -0.00149 0.00127 -0.00065
Cl4 0.00089 0.00076 -0.00014
Cl5 -0.00177 -0.00237 -0.00019
Cl6 0.00197 -0.00402 -0.00342
Cl7 0.00102 -0.00136 0.00028
Cl8 0.00004 0.00002 0.00007
Cl9 0.00054 -0.00010 0.00021
Cl10 -0.00068 -0.00049 0.00013
Cl11 0.00000 -0.00040 0.00002
Cl12 -0.00055 0.00023 0.00009
Cl13 0.00031 0.00035 0.00030
Cl14 -0.03294 0.12144 -0.00730
Cl15 -0.00023 -0.01677 -0.01004
Cl16 0.00304 -0.00299 0.00052
Cl17 -0.00255 -0.00150 0.00248
Cl18 -0.00012 -0.00068 0.00077
Cu1 -0.00089 -0.00074 0.00027
Zn1 0.00026 0.00035 -0.00100
Zn2 0.03657 -0.08347 0.01290
Zn3 0.00056 0.00033 -0.00009
Se1 0.00082 -0.01333 0.00463
Se2 0.00115 0.00136 -0.00066
Se3 0.00052 -0.00143 0.00128

Cl14 moved by -0.00317 -0.00184 0.01455; energy -61929.116367
Na1 0.00619 0.00360 0.00498
Na2 0.00025 -0.00021 -0.00089
Na3 -0.00029 -0.00025 -0.00103
Na4 0.00011 0.00002 -0.00069
Na5 -0.00001 0.00000 -0.00017
Si1 -0.00016 0.00222 -0.00291
Si2 0.00179 0.00080 0.00186
Si3 -0.00049 0.00432 0.00390
Cl1 -0.00127 -0.00012 -0.00040
Cl2 -0.00012 0.00022 0.00190
Cl3 0.00360 -0.00014 0.00489
Cl4 -0.00161 -0.00053 0.00209
Cl5 -0.00156 -0.00187 -0.00014
Cl6 0.00070 -0.00064 -0.00131
Cl7 0.00082 -0.00081 0.00024
Cl8 -0.00003 0.00034 0.00065
Cl9 0.00014 0.00052 0.00113
Cl10 -0.00060 -0.00014 0.00086
Cl11 0.00014 -0.00057 0.00044
Cl12 -0.00062 -0.00022 0.00048
Cl13 0.00003 -0.00011 0.00136
Cl14 -0.01016 0.01484 -0.02806
Cl15 -0.00003 0.00551 0.00094
Cl16 -0.00124 -0.00039 -0.00214
Cl17 -0.00488 -0.00362 0.00400
Cl18 -0.00048 -0.00003 0.00017
Cu1 -0.00017 -0.00008 0.00143
Zn1 0.00043 -0.00066 -0.00131
Zn2 0.00719 -0.01409 0.00613
Zn3 0.00070 0.00081 -0.00124
Se1 0.00002 -0.00856 0.00219
Se2 0.00110 -0.00011 0.00007
Se3 0.00049 0.00018 0.00055

Cl14 moved by 0.00317 0.00184 -0.01455; energy -61929.116361
Na1 -0.00549 -0.00276 -0.00546
Na2 0.00042 -0.00008 0.00130
Na3 -0.00013 -0.00032 0.00095
Na4 0.00001 0.00046 0.00132
Na5 -0.00018 -0.00089 -0.00090
Si1 0.00011 -0.00187 0.00065
Si2 -0.00131 -0.00331 -0.00351
Si3 0.00194 -0.00555 -0.00316
Cl1 0.00136 0.00088 0.00119
Cl2 -0.00025 -0.00065 -0.00166
Cl3 -0.00461 0.00034 -0.00533
Cl4 0.00165 0.00040 -0.00187
Cl5 -0.00004 0.00054 0.00031
Cl6 -0.00049 0.00077 0.00217
Cl7 -0.00086 0.00221 -0.00097
Cl8 -0.00029 -0.00056 -0.00024
Cl9 0.00018 0.00062 -0.00028
Cl10 -0.00035 -0.00030 -0.00077
Cl11 0.00026 -0.00047 -0.00126
Cl12 -0.00073 -0.00015 -0.00092
Cl13 0.00081 -0.00001 -0.00169
Cl14 0.01087 -0.01427 0.02862
Cl15 -0.00010 -0.00714 -0.00061
Cl16 -0.00025 0.00005 0.00130
Cl17 0.00416 0.00437 -0.00331
Cl18 -0.00055 0.00108 0.00077
Cu1 -0.00181 -0.00042 0.00058
Zn1 0.00002 -0.00006 0.00018
Zn2 -0.00682 0.01539 -0.00673
Zn3 0.00031 0.00081 0.00264
Se1 0.00060 0.00940 -0.00298
Se2 0.00117 0.00081 -0.00118
Se3 0.00035 0.00091 0.00081

Cl15 moved by 0.01500 0.00000 -0.00002; energy -61929.116339
Na1 0.00259 -0.00216 0.00018
Na2 0.00017 -0.00021 0.00003
Na3 -0.00032 -0.00021 -0.00018
Na4 0.00134 0.00042 -0.00305
Na5 0.00170 -0.00528 -0.00051
Si1 0.00010 -0.00018 -0.00145
Si2 0.00260 -0.00266 -0.00121
Si3 0.00098 -0.00028 -0.00006
Cl1 -0.00033 0.00062 0.00007
Cl2 -0.00020 -0.00007 0.00029
Cl3 -0.00050 0.00017 -0.00012
Cl4 -0.00004 0.00003 0.00027
Cl5 -0.00090 -0.00077 0.00012
Cl6 -0.00004 -0.00028 0.00087
Cl7 0.00008 0.00058 -0.00011
Cl8 0.00497 0.00117 -0.00144
Cl9 0.00083 0.00002 -0.00042
Cl10 0.00006 0.00000 0.00061
Cl11 0.00016 -0.00053 -0.00019
Cl12 -0.00068 -0.00019 -0.00006
Cl13 0.00029 -0.00032 0.00078
Cl14 -0.00194 -0.00003 -0.00015
Cl15 -0.03047 -0.00704 -0.01322
Cl16 0.00703 0.00147 0.00386
Cl17 -0.00018 0.00130 0.00087
Cl18 -0.00055 0.00031 0.00028
Cu1 -0.00150 0.00015 0.00021
Zn1 -0.00199 -0.00034 -0.00088
Zn2 0.00833 0.00733 0.01484
Zn3 0.00060 0.00082 -0.00005
Se1 0.00052 0.00060 -0.00069
Se2 0.00130 0.00038 -0.00022
Se3 0.00595 0.00540 0.00070

Cl15 moved by -0.01500 0.00000 0.00002; energy -61929.116343
Na1 -0.00176 0.00271 -0.00063
Na2 0.00049 -0.00008 0.00037
Na3 -0.00010 -0.00036 0.00009
Na4 -0.00116 0.00007 0.00363
Na5 -0.00184 0.00444 -0.00055
Si1 -0.00014 0.00057 -0.00081
Si2 -0.00209 0.00009 -0.00051
Si3 0.00047 -0.00095 0.00082
Cl1 0.00042 0.00014 0.00073
Cl2 -0.00017 -0.00036 -0.00003
Cl3 -0.00039 0.00005 -0.00018
Cl4 0.00002 -0.00016 0.00004
Cl5 -0.00072 -0.00056 0.00004
Cl6 0.00025 0.00040 0.00000
Cl7 -0.00011 0.00081 -0.00061
Cl8 -0.00536 -0.00143 0.00195
Cl9 -0.00050 0.00113 0.00128
Cl10 -0.00100 -0.00042 -0.00050
Cl11 0.00024 -0.00051 -0.00062
Cl12 -0.00067 -0.00018 -0.00038
Cl13 0.00054 0.00020 -0.00110
Cl14 0.00263 0.00026 0.00081
Cl15 0.02982 0.00564 0.01389
Cl16 -0.00866 -0.00181 -0.00482
Cl17 -0.00039 -0.00039 -0.00034
Cl18 -0.00049 0.00075 0.00067
Cu1 -0.00046 -0.00066 0.00183
Zn1 0.00242 -0.00041 -0.00026
Zn2 -0.00782 -0.00592 -0.01601
Zn3 0.00041 0.00080 0.00145
Se1 0.00009 0.00016 -0.00002
Se2 0.00096 0.00032 -0.00089
Se3 -0.00498 -0.00412 0.00067

Cl15 moved by -0.00201 0.01486 -0.00002; energy -61929.116130
Na1 -0.00160 0.00457 0.00087
Na2 0.00044 -0.00048 -0.00066
Na3 -0.00010 0.00001 -0.00009
Na4 0.00035 0.00254 -0.00215
Na5 -0.00591 0.01370 0.00112
Si1 -0.00016 0.00001 -0.00234
Si2 0.00018 -0.00709 -0.00037
Si3 -0.00051 0.00328 0.00281
Cl1 -0.00028 0.00191 -0.00082
Cl2 -0.00017 0.00021 0.00085
Cl3 -0.00017 -0.00011 0.00003
Cl4 -0.00008 -0.00016 0.00028
Cl5 -0.00070 -0.00120 -0.00010
Cl6 0.00071 0.00028 -0.00328
Cl7 0.00015 0.00004 -0.00061
Cl8 -0.00001 -0.00163 -0.00084
Cl9 -0.00186 0.00154 0.00333
Cl10 -0.00035 -0.00060 0.00076
Cl11 0.00033 -0.00106 -0.00019
Cl12 -0.00055 0.00004 -0.00005
Cl13 0.00056 0.00022 -0.00103
Cl14 -0.00097 0.01585 0.00840
Cl15 -0.00212 -0.05841 -0.02840
Cl16 0.00010 -0.00077 0.00084
Cl17 0.00010 0.00149 0.00080
Cl18 -0.00035 0.00151 0.00055
Cu1 -0.00108 -0.00007 0.00056
Zn1 0.00118 0.00201 -0.00136
Zn2 0.00698 0.01678 0.01955
Zn3 -0.00015 0.00109 0.00071
Se1 0.00092 -0.00100 0.00030
Se2 0.00130 0.00035 -0.00043
Se3 0.00377 0.00537 0.00091

Cl15 moved by 0.00201 -0.01486 0.00002; energy -61929.116157
Na1 0.00255 -0.00407 -0.00134
Na2 0.00023 0.00019 0.00106
Na3 -0.00032 -0.00059 0.00000
Na4 -0.00021 -0.00200 0.00270
Na5 0.00528 -0.01345 -0.00204
Si1 0.00012 0.00037 0.00008
Si2 0.00028 0.00454 -0.00133
Si3 0.00193 -0.00445 -0.00201
Cl1 0.00038 -0.00116 0.00162
Cl2 -0.00020 -0.00063 -0.00058
Cl3 -0.00072 0.00034 -0.00033
Cl4 0.00006 0.00003 0.00003
Cl5 -0.00092 -0.00014 0.00026
Cl6 -0.00049 -0.00013 0.00405
Cl7 -0.00018 0.00134 -0.00012
Cl8 -0.00030 0.00142 0.00124
Cl9 0.00214 -0.00038 -0.00242
Cl10 -0.00060 0.00017 -0.00065
Cl11 0.00007 0.00001 -0.00062
Cl12 -0.00080 -0.00041 -0.00039
Cl13 0.00027 -0.00034 0.00071
Cl14 0.00170 -0.01603 -0.00798
Cl15 0.00234 0.05614 0.02971
Cl16 -0.00157 0.00047 -0.00167
Cl17 -0.00067 -0.00059 -0.00029
Cl18 -0.00068 -0.00045 0.00039
Cu1 -0.00090 -0.00043 0.00145
Zn1 -0.00072 -0.00270 0.00023
Zn2 -0.00704 -0.01523 -0.02122
Zn3 0.00117 0.00053 0.00068
Se1 -0.00031 0.00174 -0.00100
Se2 0.00097 0.00036 -0.00068
Se3 -0.00288 -0.00425 0.00045

Cl15 moved by -0.00317 -0.00184 0.01455; energy -61929.116113
Na1 -0.00061 0.00208 0.00378
Na2 0.00031 -0.00051 -0.00163
Na3 -0.00042 0.00025 -0.00189
Na4 -0.00162 -0.00087 0.01082
Na5 0.00052 -0.00210 0.00190
Si1 0.00011 -0.00061 -0.00365
Si2 0.00009 -0.00289 0.00164
Si3 0.00050 0.00570 -0.00138
Cl1 -0.00034 0.00147 -0.00110
Cl2 -0.00019 0.00059 0.00148
Cl3 -0.00007 -0.00002 0.00037
Cl4 -0.00034 -0.00002 0.00069
Cl5 -0.00162 -0.00162 0.00044
Cl6 0.00046 -0.00214 0.00135
Cl7 0.00087 -0.00062 0.00101
Cl8 -0.00390 -0.00127 0.00161
Cl9 -0.00240 0.00289 0.00313
Cl10 0.00037 0.00062 0.00182
Cl11 0.00002 -0.00103 0.00139
Cl12 -0.00068 -0.00013 0.00068
Cl13 -0.00008 -0.00152 0.00291
Cl14 -0.00009 0.00814 0.00122
Cl15 -0.00548 -0.02180 -0.06661
Cl16 0.00290 0.00122 0.00124
Cl17 -0.00054 0.00037 -0.00047
Cl18 -0.00005 0.00071 -0.00021
Cu1 -0.00051 -0.00022 0.00001
Zn1 0.00065 -0.00241 0.00035
Zn2 0.01104 0.01506 0.03300
Zn3 0.00081 0.00116 -0.00261
Se1 0.00011 -0.00151 0.00880
Se2 0.00121 0.00044 0.00055
Se3 -0.00104 0.00082 -0.00064

Cl15 moved by 0.00317 0.00184 -0.01455; energy -61929.116103
Na1 0.00120 -0.00126 -0.00418
Na2 0.00036 0.00021 0.00203
Na3 0.00000 -0.00082 0.00180
Na4 0.00159 0.00124 -0.00916
Na5 -0.00068 0.00110 -0.00294
Si1 -0.00015 0.00100 0.00137
Si2 0.00037 0.00040 -0.00331
Si3 0.00094 -0.00699 0.00211
Cl1 0.00044 -0.00072 0.00190
Cl2 -0.00017 -0.00102 -0.00121
Cl3 -0.00082 0.00024 -0.00067
Cl4 0.00032 -0.00011 -0.00037
Cl5 0.00001 0.00029 -0.00027
Cl6 -0.00027 0.00232 -0.00050
Cl7 -0.00090 0.00202 -0.00172
Cl8 0.00349 0.00103 -0.00119
Cl9 0.00267 -0.00169 -0.00223
Cl10 -0.00130 -0.00104 -0.00170
Cl11 0.00038 -0.00002 -0.00220
Cl12 -0.00067 -0.00025 -0.00111
Cl13 0.00092 0.00138 -0.00322
Cl14 0.00078 -0.00798 -0.00056
Cl15 0.00665 0.02177 0.06769
Cl16 -0.00441 -0.00154 -0.00208
Cl17 -0.00003 0.00052 0.00097
Cl18 -0.00098 0.00034 0.00115
Cu1 -0.00148 -0.00028 0.00200
Zn1 -0.00021 0.00167 -0.00143
Zn2 -0.01177 -0.01483 -0.03555
Zn3 0.00021 0.00046 0.00400
Se1 0.00054 0.00229 -0.00976
Se2 0.00106 0.00026 -0.00166
Se3 0.00188 0.00025 0.00201

Cl16 moved by 0.01500 0.00000 -0.00002; energy -61929.115731
Na1 0.00329 0.00294 -0.00398
Na2 0.00032 -0.00022 0.00010
Na3 -0.00012 -0.00022 -0.00007
Na4 0.00030 0.00041 -0.00045
Na5 0.00015 -0.00107 -0.00081
Si1 0.00132 -0.00029 -0.00131
Si2 -0.00021 -0.00103 -0.00081
Si3 0.00224 -0.00180 0.00073
Cl1 0.00004 0.00076 -0.00005
Cl2 -0.00040 -0.00015 0.00006
Cl3 -0.00070 0.00006 -0.00049
Cl4 -0.00005 0.00040 0.00071
Cl5 0.00008 0.00047 0.00007
Cl6 0.00015 0.00021 0.00019
Cl7 -0.00017 0.00021 -0.00014
Cl8 -0.00067 -0.00018 0.00005
Cl9 -0.00011 0.00066 0.00048
Cl10 -0.00034 -0.00013 0.00013
Cl11 0.00034 -0.00065 -0.00059
Cl12 -0.00045 -0.00018 -0.00019
Cl13 0.00032 -0.00026 0.00057
Cl14 0.00837 -0.00276 0.00120
Cl15 0.00786 0.00115 0.00601
Cl16 -0.11169 0.00909 -0.02298
Cl17 -0.00077 -0.00025 -0.00012
Cl18 -0.00008 0.00040 0.00034
Cu1 0.00724 -0.00001 0.01830
Zn1 0.00023 -0.00051 -0.00019
Zn2 0.05996 -0.00794 0.00348
Zn3 -0.00022 0.00115 0.00051
Se1 0.01829 0.00060 -0.00157
Se2 0.00425 -0.00075 0.00047
Se3 0.00121 0.00011 0.00033

Cl16 moved by -0.01500 0.00000 0.00002; energy -61929.115781
Na1 -0.00287 -0.00230 0.00380
Na2 0.00034 -0.00008 0.00031
Na3 -0.00029 -0.00035 -0.00002
Na4 -0.00017 0.00008 0.00105
Na5 -0.00033 0.00015 -0.00026
Si1 -0.00136 0.00062 -0.00092
Si2 0.00070 -0.00149 -0.00088
Si3 -0.00080 0.00047 0.00005
Cl1 0.00006 0.00002 0.00084
Cl2 0.00004 -0.00027 0.00020
Cl3 -0.00020 0.00017 0.00018
Cl4 0.00003 -0.00053 -0.00041
Cl5 -0.00168 -0.00178 0.00008
Cl6 0.00007 -0.00007 0.00067
Cl7 0.00013 0.00120 -0.00060
Cl8 0.00035 -0.00003 0.00034
Cl9 0.00041 0.00049 0.00039
Cl10 -0.00060 -0.00030 -0.00003
Cl11 0.00006 -0.00040 -0.00023
Cl12 -0.00090 -0.00020 -0.00025
Cl13 0.00051 0.00013 -0.00088
Cl14 -0.00755 0.00281 -0.00055
Cl15 -0.00784 -0.00267 -0.00543
Cl16 0.10473 -0.00869 0.02274
Cl17 0.00020 0.00115 0.00064
Cl18 -0.00095 0.00064 0.00059
Cu1 -0.00960 -0.00039 -0.01766
Zn1 0.00021 -0.00021 -0.00094
Zn2 -0.05392 0.00881 -0.00389
Zn3 0.00122 0.00047 0.00087
Se1 -0.01768 0.00029 0.00062
Se2 -0.00197 0.00149 -0.00148
Se3 -0.00037 0.00098 0.00103

Cl16 moved by -0.00201 0.01486 -0.00002; energy -61929.116372
Na1 0.00302 0.00284 -0.00301
Na2 0.00032 -0.00024 0.00016
Na3 -0.00023 -0.00029 0.00009
Na4 0.00015 0.00032 0.00039
Na5 -0.00025 -0.00071 -0.00065
Si1 -0.00057 0.00159 -0.00287
Si2 0.00106 -0.00417 0.00379
Si3 0.00063 -0.00129 0.00075
Cl1 -0.00050 0.00739 -0.00370
Cl2 -0.00010 -0.00056 0.00037
Cl3 -0.00026 0.00025 0.00071
Cl4 -0.00009 -0.00010 0.00053
Cl5 -0.00120 -0.00071 0.00002
Cl6 -0.00001 0.00021 0.00069
Cl7 -0.00008 0.00081 -0.00047
Cl8 -0.00014 -0.00052 -0.00042
Cl9 0.00023 0.00054 0.00048
Cl10 -0.00045 -0.00032 0.00009
Cl11 0.00019 -0.00054 -0.00051
Cl12 -0.00077 -0.00029 -0.00025
Cl13 0.00049 0.00000 -0.00038
Cl14 -0.00437 0.00279 -0.00053
Cl15 0.00048 -0.00146 0.00113
Cl16 0.02266 -0.02316 0.01006
Cl17 0.00013 0.00156 0.00034
Cl18 -0.00141 0.00169 0.00055
Cu1 -0.00269 0.00332 -0.00464
Zn1 -0.00001 0.00033 -0.00084
Zn2 -0.01388 0.00575 -0.00203
Zn3 0.00065 0.00070 0.00092
Se1 -0.00239 -0.00076 -0.00248
Se2 0.00025 -0.00148 -0.00059
Se3 -0.00090 0.00674 0.00229

Cl16 moved by 0.00201 -0.01486 0.00002; energy -61929.116374
Na1 -0.00245 -0.00200 0.00261
Na2 0.00035 -0.00006 0.00025
Na3 -0.00019 -0.00028 -0.00018
Na4 -0.00002 0.00017 0.00024
Na5 0.00006 -0.00019 -0.00041
Si1 0.00054 -0.00122 0.00062
Si2 -0.00061 0.00164 -0.00548
Si3 0.00081 0.00007 0.00003
Cl1 0.00058 -0.00689 0.00459
Cl2 -0.00027 0.00013 -0.00011
Cl3 -0.00062 -0.00004 -0.00103
Cl4 0.00007 -0.00003 -0.00022
Cl5 -0.00043 -0.00062 0.00013
Cl6 0.00023 -0.00008 0.00017
Cl7 0.00005 0.00058 -0.00025
Cl8 -0.00019 0.00031 0.00082
Cl9 0.00008 0.00061 0.00038
Cl10 -0.00050 -0.00012 0.00002
Cl11 0.00021 -0.00051 -0.00030
Cl12 -0.00058 -0.00008 -0.00019
Cl13 0.00034 -0.00013 0.00006
Cl14 0.00514 -0.00267 0.00117
Cl15 -0.00065 -0.00015 -0.00075
Cl16 -0.02406 0.02274 -0.01150
Cl17 -0.00068 -0.00065 0.00018
Cl18 0.00035 -0.00062 0.00041
Cu1 0.00084 -0.00391 0.00685
Zn1 0.00045 -0.00104 -0.00030
Zn2 0.01411 -0.00385 0.00118
Zn3 0.00035 0.00092 0.00048
Se1 0.00294 0.00149 0.00177
Se2 0.00202 0.00218 -0.00043
Se3 0.00170 -0.00547 -0.00079

Cl16 moved by -0.00317 -0.00184 0.01455; energy -61929.116039
Na1 -0.00517 -0.00388 0.00715
Na2 0.00023 -0.00039 -0.00064
Na3 0.00034 0.00030 -0.00168
Na4 -0.00025 0.00043 -0.00082
Na5 -0.00015 -0.00080 -0.00024
Si1 0.00001 -0.00344 -0.00005
Si2 0.00022 -0.00142 -0.00222
Si3 -0.00057 0.00300 0.00215
Cl1 -0.00005 -0.00240 0.00127
Cl2 -0.00018 0.00095 0.00059
Cl3 -0.00078 0.00076 0.00000
Cl4 0.00043 0.00062 0.00020
Cl5 -0.00073 -0.00168 0.00004
Cl6 0.00061 -0.00075 -0.00091
Cl7 0.00019 0.00032 -0.00043
Cl8 0.00002 0.00035 0.00499
Cl9 0.00033 0.00087 0.00130
Cl10 -0.00079 -0.00006 0.00113
Cl11 0.00055 -0.00099 0.00057
Cl12 -0.00039 0.00001 0.00045
Cl13 0.00012 -0.00039 0.00270
Cl14 0.00013 -0.00042 -0.00139
Cl15 0.00227 0.00065 0.00156
Cl16 -0.00001 0.00813 -0.07107
Cl17 0.00019 0.00113 0.00063
Cl18 -0.00129 0.00090 0.00102
Cu1 0.02101 -0.00598 0.03385
Zn1 0.00051 -0.00188 -0.00243
Zn2 -0.01218 0.00126 0.00519
Zn3 -0.00160 0.00154 -0.00181
Se1 -0.00445 -0.00227 0.00468
Se2 0.00130 0.00285 0.01231
Se3 0.00009 0.00291 0.00191

Cl16 moved by 0.00317 0.00184 -0.01455; energy -61929.116041
Na1 0.00536 0.00438 -0.00719
Na2 0.00044 0.00010 0.00104
Na3 -0.00076 -0.00088 0.00158
Na4 0.00037 0.00005 0.00144
Na5 -0.00004 -0.00012 -0.00082
Si1 -0.00004 0.00382 -0.00225
Si2 0.00026 -0.00109 0.00051
Si3 0.00202 -0.00419 -0.00139
Cl1 0.00014 0.00313 -0.00049
Cl2 -0.00018 -0.00138 -0.00032
Cl3 -0.00011 -0.00054 -0.00031
Cl4 -0.00046 -0.00075 0.00012
Cl5 -0.00090 0.00035 0.00012
Cl6 -0.00039 0.00087 0.00176
Cl7 -0.00022 0.00106 -0.00028
Cl8 -0.00034 -0.00055 -0.00442
Cl9 -0.00001 0.00029 -0.00043
Cl10 -0.00017 -0.00037 -0.00102
Cl11 -0.00015 -0.00006 -0.00136
Cl12 -0.00095 -0.00039 -0.00088
Cl13 0.00072 0.00027 -0.00303
Cl14 0.00053 0.00059 0.00199
Cl15 -0.00243 -0.00224 -0.00120
Cl16 0.00094 -0.00837 0.07198
Cl17 -0.00076 -0.00023 -0.00012
Cl18 0.00025 0.00016 -0.00007
Cu1 -0.02484 0.00574 -0.03387
Zn1 -0.00006 0.00113 0.00129
Zn2 0.01223 0.00033 -0.00587
Zn3 0.00263 0.00008 0.00319
Se1 0.00512 0.00304 -0.00546
Se2 0.00102 -0.00220 -0.01370
Se3 0.00076 -0.00180 -0.00054

Cl17 moved by 0.01500 0.00000 -0.00002; energy -61929.115328
Na1 -0.00053 0.00125 0.00006
Na2 0.00054 0.00021 -0.00032
Na3 -0.00003 -0.00054 -0.00021
Na4 -0.00027 -0.00023 0.00032
Na5 -0.00248 0.00105 -0.00013
Si1 0.00009 0.00059 -0.00205
Si2 0.12464 0.06323 0.06938
Si3 0.00041 -0.00128 -0.00033
Cl1 0.00613 0.00195 0.01232
Cl2 -0.00022 -0.00017 0.00037
Cl3 -0.00032 -0.00001 0.00022
Cl4 -0.00015 -0.00019 0.00054
Cl5 -0.00057 -0.00047 0.00017
Cl6 0.00002 0.00041 0.00085
Cl7 0.00005 0.00074 -0.00017
Cl8 -0.00032 -0.00052 -0.00055
Cl9 0.00035 -0.00387 0.00157
Cl10 -0.00057 0.00014 -0.00038
Cl11 0.00026 -0.00050 -0.00012
Cl12 -0.00074 -0.00012 0.00026
Cl13 0.00484 0.00316 0.00379
Cl14 0.00184 0.00258 -0.00375
Cl15 0.00004 -0.00039 0.00002
Cl16 -0.00125 0.00019 0.00000
Cl17 -0.16386 -0.07910 -0.08724
Cl18 0.03034 0.00959 0.00197
Cu1 -0.00110 -0.00029 0.00071
Zn1 0.00166 -0.00128 0.00162
Zn2 0.00117 -0.00015 -0.00015
Zn3 0.00000 0.00024 -0.00042
Se1 0.00029 0.00074 -0.00032
Se2 0.00121 0.00019 -0.00020
Se3 -0.00150 0.00305 0.00214

Cl17 moved by -0.01500 0.00000 0.00002; energy -61929.115304
Na1 0.00111 -0.00046 -0.00049
Na2 0.00013 -0.00052 0.00073
Na3 -0.00040 -0.00003 0.00013
Na4 0.00041 0.00071 0.00030
Na5 0.00233 -0.00194 -0.00092
Si1 -0.00012 -0.00020 -0.00020
Si2 -0.13014 -0.07077 -0.07644
Si3 0.00103 0.00003 0.00110
Cl1 -0.00604 -0.00122 -0.01171
Cl2 -0.00014 -0.00026 -0.00011
Cl3 -0.00057 0.00023 -0.00052
Cl4 0.00012 0.00006 -0.00023
Cl5 -0.00104 -0.00085 -0.00001
Cl6 0.00019 -0.00028 0.00001
Cl7 -0.00008 0.00066 -0.00056
Cl8 0.00000 0.00028 0.00095
Cl9 -0.00010 0.00499 -0.00071
Cl10 -0.00038 -0.00058 0.00047
Cl11 0.00014 -0.00055 -0.00069
Cl12 -0.00062 -0.00026 -0.00073
Cl13 -0.00391 -0.00316 -0.00397
Cl14 -0.00114 -0.00238 0.00431
Cl15 -0.00017 -0.00119 0.00039
Cl16 -0.00028 -0.00050 -0.00085
Cl17 0.16990 0.08516 0.09321
Cl18 -0.03217 -0.00885 -0.00104
Cu1 -0.00088 -0.00022 0.00130
Zn1 -0.00120 0.00057 -0.00271
Zn2 -0.00086 0.00174 -0.00074
Zn3 0.00106 0.00138 0.00180
Se1 0.00032 0.00004 -0.00043
Se2 0.00106 0.00050 -0.00090
Se3 0.00243 -0.00191 -0.00076

Cl17 moved by -0.00201 0.01486 -0.00002; energy -61929.116064
Na1 0.00066 -0.00116 0.00013
Na2 0.00033 0.00050 0.00015
Na3 -0.00011 -0.00078 -0.00027
Na4 0.00005 -0.00025 0.00060
Na5 0.00023 0.00199 0.00076
Si1 -0.00009 -0.00017 -0.00121
Si2 0.05301 0.05975 0.03916
Si3 0.00061 -0.00094 -0.00053
Cl1 -0.00376 -0.00385 -0.00626
Cl2 -0.00016 -0.00011 0.00019
Cl3 -0.00046 0.00022 -0.00013
Cl4 0.00007 0.00005 0.00014
Cl5 -0.00082 -0.00063 0.00024
Cl6 0.00009 0.00024 0.00085
Cl7 0.00005 0.00070 -0.00014
Cl8 -0.00196 0.00535 0.00029
Cl9 -0.00291 0.00642 -0.00401
Cl10 -0.00054 0.00015 -0.00060
Cl11 0.00014 -0.00002 -0.00041
Cl12 -0.00061 0.00015 0.00079
Cl13 0.00277 0.00219 0.00215
Cl14 0.00161 0.00188 -0.00266
Cl15 0.00075 0.00031 0.00048
Cl16 -0.00139 0.00081 0.00019
Cl17 -0.05860 -0.07612 -0.04072
Cl18 -0.00077 -0.00446 0.00033
Cu1 -0.00111 -0.00040 0.00064
Zn1 0.00095 -0.00363 0.00339
Zn2 0.00069 -0.00103 -0.00081
Zn3 0.00016 -0.00002 0.00000
Se1 0.00030 0.00058 -0.00012
Se2 0.00121 0.00047 -0.00038
Se3 0.00957 0.01205 0.00775

Cl17 moved by 0.00201 -0.01486 0.00002; energy -61929.116051
Na1 -0.00005 0.00197 -0.00055
Na2 0.00034 -0.00079 0.00027
Na3 -0.00031 0.00020 0.00018
Na4 0.00008 0.00072 0.00002
Na5 -0.00033 -0.00303 -0.00190
Si1 0.00005 0.00058 -0.00104
Si2 -0.05386 -0.06190 -0.04169
Si3 0.00084 -0.00033 0.00128
Cl1 0.00394 0.00458 0.00713
Cl2 -0.00021 -0.00032 0.00007
Cl3 -0.00043 0.00001 -0.00017
Cl4 -0.00010 -0.00019 0.00017
Cl5 -0.00079 -0.00070 -0.00008
Cl6 0.00012 -0.00010 0.00002
Cl7 -0.00008 0.00070 -0.00058
Cl8 0.00156 -0.00537 0.00014
Cl9 0.00332 -0.00545 0.00500
Cl10 -0.00041 -0.00056 0.00070
Cl11 0.00026 -0.00101 -0.00040
Cl12 -0.00074 -0.00054 -0.00122
Cl13 -0.00187 -0.00226 -0.00240
Cl14 -0.00087 -0.00175 0.00325
Cl15 -0.00089 -0.00189 -0.00007
Cl16 -0.00013 -0.00112 -0.00104
Cl17 0.05909 0.07703 0.04201
Cl18 -0.00009 0.00559 0.00064
Cu1 -0.00087 -0.00011 0.00139
Zn1 -0.00052 0.00282 -0.00453
Zn2 -0.00040 0.00263 -0.00006
Zn3 0.00087 0.00164 0.00137
Se1 0.00031 0.00020 -0.00063
Se2 0.00106 0.00022 -0.00072
Se3 -0.00890 -0.01120 -0.00657

Cl17 moved by -0.00317 -0.00184 0.01455; energy -61929.116189
Na1 -0.00028 0.00020 0.00109
Na2 0.00028 0.00005 -0.00054
Na3 -0.00011 -0.00051 -0.00037
Na4 -0.00012 0.00025 0.00040
Na5 0.00025 0.00094 0.00124
Si1 0.00016 0.00051 -0.00240
Si2 0.03603 0.02310 0.04796
Si3 0.00053 -0.00087 -0.00038
Cl1 0.01346 0.00191 0.01180
Cl2 -0.00023 0.00000 0.00053
Cl3 -0.00025 -0.00004 0.00014
Cl4 -0.00028 -0.00024 0.00062
Cl5 -0.00076 -0.00061 0.00015
Cl6 0.00016 0.00025 0.00070
Cl7 0.00015 0.00058 -0.00004
Cl8 -0.00066 0.00123 -0.00034
Cl9 0.00128 -0.00444 0.00138
Cl10 -0.00051 -0.00025 -0.00013
Cl11 0.00021 -0.00055 -0.00009
Cl12 -0.00072 0.00032 0.00213
Cl13 0.00208 0.00141 0.00205
Cl14 -0.00202 -0.00309 0.00444
Cl15 0.00040 -0.00041 -0.00031
Cl16 -0.00094 -0.00032 -0.00030
Cl17 -0.04227 -0.02378 -0.06455
Cl18 -0.01207 -0.00255 -0.00483
Cu1 -0.00100 -0.00023 0.00077
Zn1 0.00150 -0.00046 0.00164
Zn2 0.00026 0.00120 -0.00018
Zn3 0.00014 0.00065 0.00016
Se1 0.00029 0.00034 -0.00027
Se2 0.00120 0.00019 -0.00016
Se3 0.00381 0.00546 -0.00234

Cl17 moved by 0.00317 0.00184 -0.01455; energy -61929.116184
Na1 0.00090 0.00061 -0.00152
Na2 0.00039 -0.00034 0.00094
Na3 -0.00032 -0.00007 0.00028
Na4 0.00024 0.00022 0.00022
Na5 -0.00043 -0.00186 -0.00229
Si1 -0.00021 -0.00011 0.00013
Si2 -0.03581 -0.02580 -0.04886
Si3 0.00091 -0.00039 0.00113
Cl1 -0.01367 -0.00113 -0.01122
Cl2 -0.00014 -0.00043 -0.00026
Cl3 -0.00063 0.00026 -0.00044
Cl4 0.00026 0.00010 -0.00030
Cl5 -0.00086 -0.00071 0.00001
Cl6 0.00004 -0.00011 0.00017
Cl7 -0.00018 0.00082 -0.00067
Cl8 0.00034 -0.00144 0.00073
Cl9 -0.00094 0.00550 -0.00053
Cl10 -0.00043 -0.00017 0.00022
Cl11 0.00019 -0.00049 -0.00072
Cl12 -0.00064 -0.00068 -0.00246
Cl13 -0.00121 -0.00149 -0.00233
Cl14 0.00284 0.00334 -0.00398
Cl15 -0.00053 -0.00118 0.00071
Cl16 -0.00058 0.00001 -0.00055
Cl17 0.04205 0.02470 0.06450
Cl18 0.01103 0.00364 0.00571
Cu1 -0.00098 -0.00027 0.00125
Zn1 -0.00104 -0.00028 -0.00273
Zn2 0.00004 0.00042 -0.00071
Zn3 0.00088 0.00097 0.00122
Se1 0.00032 0.00043 -0.00048
Se2 0.00107 0.00050 -0.00093
Se3 -0.00294 -0.00434 0.00376

Cl18 moved by 0.01500 0.00000 -0.00002; energy -61929.115312
Na1 0.00118 0.00210 -0.00176
Na2 0.00043 -0.00017 0.00058
Na3 0.00001 0.00013 0.00021
Na4 -0.00016 -0.00002 -0.00007
Na5 0.00045 0.00226 0.00100
Si1 0.00008 0.00047 0.00065
Si2 0.12303 -0.01859 -0.07838
Si3 0.00146 -0.00078 0.00084
Cl1 0.00056 0.00168 -0.00762
Cl2 -0.00022 -0.00078 -0.00046
Cl3 -0.00070 0.00025 -0.00071
Cl4 0.00024 -0.00002 -0.00034
Cl5 -0.00100 -0.00071 -0.00002
Cl6 -0.00020 0.00017 0.00039
Cl7 -0.00019 0.00083 -0.00054
Cl8 -0.00014 -0.00061 0.00096
Cl9 0.00393 0.00246 0.00034
Cl10 -0.00076 0.00011 0.00081
Cl11 0.00043 -0.00074 -0.00073
Cl12 -0.00096 -0.00030 -0.00037
Cl13 0.00354 -0.00295 -0.00298
Cl14 0.00105 -0.00021 0.00046
Cl15 -0.00010 -0.00063 0.00070
Cl16 -0.00033 -0.00099 -0.00123
Cl17 0.03136 0.00443 -0.00444
Cl18 -0.16794 0.01527 0.10033
Cu1 -0.00081 -0.00023 0.00152
Zn1 -0.00077 0.00037 -0.00501
Zn2 -0.00085 0.00089 -0.00040
Zn3 0.00031 0.00076 0.00171
Se1 0.00032 0.00043 -0.00052
Se2 0.00102 0.00040 -0.00106
Se3 0.00569 -0.00506 -0.00390

Cl18 moved by -0.01500 0.00000 0.00002; energy -61929.115365
Na1 -0.00060 -0.00129 0.00132
Na2 0.00025 -0.00014 -0.00017
Na3 -0.00044 -0.00069 -0.00029
Na4 0.00029 0.00050 0.00069
Na5 -0.00083 -0.00339 -0.00222
Si1 -0.00012 -0.00008 -0.00291
Si2 -0.11549 0.01472 0.07035
Si3 -0.00002 -0.00048 -0.00007
Cl1 -0.00057 -0.00094 0.00844
Cl2 -0.00015 0.00035 0.00073
Cl3 -0.00018 -0.00003 0.00042
Cl4 -0.00027 -0.00011 0.00065
Cl5 -0.00061 -0.00061 0.00018
Cl6 0.00041 -0.00004 0.00047
Cl7 0.00015 0.00057 -0.00018
Cl8 -0.00019 0.00038 -0.00055
Cl9 -0.00372 -0.00138 0.00055
Cl10 -0.00020 -0.00052 -0.00073
Cl11 -0.00003 -0.00030 -0.00008
Cl12 -0.00040 -0.00008 -0.00007
Cl13 -0.00272 0.00291 0.00272
Cl14 -0.00035 0.00038 0.00015
Cl15 -0.00004 -0.00096 -0.00029
Cl16 -0.00120 0.00068 0.00038
Cl17 -0.03114 -0.00333 0.00478
Cl18 0.15951 -0.01282 -0.09275
Cu1 -0.00117 -0.00027 0.00050
Zn1 0.00126 -0.00110 0.00391
Zn2 0.00116 0.00070 -0.00048
Zn3 0.00073 0.00088 -0.00033
Se1 0.00029 0.00034 -0.00023
Se2 0.00125 0.00029 -0.00005
Se3 -0.00491 0.00608 0.00519

Cl18 moved by -0.00201 0.01486 -0.00002; energy -61929.116266
Na1 0.00063 -0.00265 0.00100
Na2 0.00038 0.00021 0.00023
Na3 -0.00011 -0.00076 -0.00026
Na4 -0.00013 -0.00008 0.00058
Na5 0.00564 0.00600 0.00443
Si1 0.00012 -0.00039 -0.00128
Si2 -0.03596 0.02873 0.02506
Si3 0.00088 -0.00116 -0.00058
Cl1 0.00494 -0.00244 -0.00846
Cl2 -0.00020 0.00007 0.00020
Cl3 -0.00049 0.00027 -0.00027
Cl4 -0.00005 0.00006 0.00021
Cl5 -0.00094 -0.00061 0.00025
Cl6 -0.00019 0.00044 0.00111
Cl7 0.00004 0.00071 -0.00011
Cl8 -0.00014 0.00186 0.00003
Cl9 0.00015 0.00047 -0.00103
Cl10 -0.00060 0.00068 -0.00113
Cl11 0.00007 -0.00020 -0.00028
Cl12 -0.00043 0.00004 0.00004
Cl13 -0.00256 0.00298 0.00309
Cl14 -0.00027 0.00125 -0.00025
Cl15 -0.00028 0.00014 0.00040
Cl16 -0.00094 0.00110 0.00018
Cl17 0.00457 -0.00389 -0.00076
Cl18 0.03536 -0.03638 -0.03301
Cu1 -0.00110 -0.00034 0.00069
Zn1 0.00175 -0.00257 0.00304
Zn2 0.00072 -0.00073 -0.00090
Zn3 0.00042 0.00053 0.00024
Se1 0.00026 0.00058 -0.00020
Se2 0.00118 0.00048 -0.00038
Se3 -0.01274 0.00583 0.00811

Cl18 moved by 0.00201 -0.01486 0.00002; energy -61929.116250
Na1 -0.00002 0.00344 -0.00141
Na2 0.00029 -0.00050 0.00019
Na3 -0.00031 0.00018 0.00017
Na4 0.00025 0.00055 0.00004
Na5 -0.00602 -0.00698 -0.00562
Si1 -0.00016 0.00078 -0.00098
Si2 0.03638 -0.03064 -0.02677
Si3 0.00057 -0.00010 0.00134
Cl1 -0.00489 0.00311 0.00932
Cl2 -0.00017 -0.00049 0.00006
Cl3 -0.00040 -0.00005 -0.00002
Cl4 0.00002 -0.00019 0.00011
Cl5 -0.00067 -0.00072 -0.00009
Cl6 0.00040 -0.00031 -0.00025
Cl7 -0.00007 0.00069 -0.00061
Cl8 -0.00017 -0.00203 0.00039
Cl9 0.00016 0.00069 0.00190
Cl10 -0.00034 -0.00113 0.00125
Cl11 0.00033 -0.00083 -0.00053
Cl12 -0.00091 -0.00041 -0.00047
Cl13 0.00330 -0.00301 -0.00332
Cl14 0.00097 -0.00109 0.00087
Cl15 0.00015 -0.00172 0.00001
Cl16 -0.00058 -0.00141 -0.00103
Cl17 -0.00531 0.00473 0.00129
Cl18 -0.03607 0.03709 0.03406
Cu1 -0.00087 -0.00017 0.00133
Zn1 -0.00128 0.00179 -0.00417
Zn2 -0.00042 0.00233 0.00002
Zn3 0.00060 0.00108 0.00115
Se1 0.00035 0.00019 -0.00055
Se2 0.00109 0.00022 -0.00073
Se3 0.01378 -0.00487 -0.00692

Cl18 moved by -0.00317 -0.00184 0.01455; energy -61929.115515
Na1 -0.00052 -0.00003 0.00200
Na2 0.00001 0.00001 -0.00083
Na3 -0.00040 -0.00071 -0.00065
Na4 0.00029 0.00039 0.00082
Na5 0.00476 0.00448 0.00414
Si1 -0.00042 0.00067 -0.00371
Si2 -0.09396 0.01176 0.09173
Si3 0.00032 -0.00102 -0.00101
Cl1 -0.01353 -0.00402 0.02105
Cl2 -0.00003 0.00027 0.00087
Cl3 0.00005 -0.00030 0.00090
Cl4 -0.00034 -0.00025 0.00081
Cl5 -0.00068 -0.00058 0.00023
Cl6 -0.00008 0.00038 0.00103
Cl7 0.00029 0.00051 0.00023
Cl8 -0.00022 0.00059 -0.00071
Cl9 -0.00306 -0.00140 0.00026
Cl10 0.00000 -0.00163 -0.00008
Cl11 -0.00002 -0.00024 0.00017
Cl12 -0.00010 0.00012 0.00052
Cl13 -0.00290 0.00314 0.00320
Cl14 0.00016 -0.00032 -0.00001
Cl15 -0.00023 -0.00089 -0.00065
Cl16 -0.00096 -0.00006 0.00021
Cl17 -0.00661 0.00012 -0.00349
Cl18 0.12240 -0.01788 -0.11982
Cu1 -0.00112 -0.00023 0.00045
Zn1 0.00061 -0.00043 0.00390
Zn2 0.00102 0.00141 -0.00026
Zn3 0.00045 0.00073 -0.00102
Se1 0.00028 0.00040 -0.00017
Se2 0.00134 0.00006 0.00024
Se3 -0.00682 0.00522 -0.00037

Cl18 moved by 0.00317 0.00184 -0.01455; energy -61929.115475
Na1 0.00114 0.00090 -0.00245
Na2 0.00065 -0.00030 0.00122
Na3 -0.00002 0.00012 0.00056
Na4 -0.00016 0.00010 -0.00018
Na5 -0.00497 -0.00543 -0.00512
Si1 0.00038 -0.00029 0.00144
Si2 0.10108 -0.01559 -0.09686
Si3 0.00114 -0.00024 0.00174
Cl1 0.01407 0.00501 -0.02101
Cl2 -0.00034 -0.00070 -0.00060
Cl3 -0.00094 0.00053 -0.00120
Cl4 0.00031 0.00012 -0.00049
Cl5 -0.00094 -0.00074 -0.00006
Cl6 0.00028 -0.00023 -0.00014
Cl7 -0.00031 0.00089 -0.00094
Cl8 -0.00011 -0.00081 0.00111
Cl9 0.00331 0.00250 0.00058
Cl10 -0.00094 0.00116 0.00017
Cl11 0.00041 -0.00080 -0.00098
Cl12 -0.00124 -0.00048 -0.00094
Cl13 0.00368 -0.00317 -0.00350
Cl14 0.00057 0.00045 0.00065
Cl15 0.00009 -0.00069 0.00106
Cl16 -0.00056 -0.00024 -0.00106
Cl17 0.00595 0.00074 0.00406
Cl18 -0.13032 0.02005 0.12470
Cu1 -0.00086 -0.00027 0.00157
Zn1 -0.00015 -0.00029 -0.00497
Zn2 -0.00073 0.00021 -0.00064
Zn3 0.00056 0.00089 0.00241
Se1 0.00033 0.00037 -0.00058
Se2 0.00093 0.00064 -0.00135
Se3 0.00768 -0.00417 0.00177

Cu1 moved by 0.01500 0.00000 -0.00002; energy -61929.115965
Na1 -0.00080 -0.00012 0.00027
Na2 0.00026 -0.00024 0.00071
Na3 0.00015 -0.00008 0.00018
Na4 0.00008 0.00035 0.00051
Na5 0.00000 -0.00036 -0.00081
Si1 -0.00166 -0.00429 0.00183
Si2 0.00027 -0.00104 -0.00064
Si3 -0.00014 -0.01298 0.00129
Cl1 0.00000 0.00049 0.00025
Cl2 0.00013 0.00043 -0.00028
Cl3 -0.00035 0.00035 -0.00039
Cl4 0.00027 0.00010 -0.00083
Cl5 0.00027 -0.00118 0.00018
Cl6 -0.00003 0.00106 0.00113
Cl7 -0.00017 0.00220 -0.00139
Cl8 -0.00018 -0.00030 -0.00045
Cl9 0.00009 0.00053 0.00024
Cl10 -0.00043 -0.00032 -0.00029
Cl11 0.00035 -0.00050 -0.00086
Cl12 -0.00099 -0.00030 -0.00063
Cl13 0.00077 -0.00016 0.00021
Cl14 -0.00005 -0.00010 0.00106
Cl15 -0.00059 -0.00095 0.00059
Cl16 0.00776 -0.00080 0.02546
Cl17 -0.00039 0.00031 0.00021
Cl18 -0.00034 0.00043 0.00037
Cu1 -0.07845 0.01070 -0.00223
Zn1 0.00015 -0.00001 -0.00011
Zn2 0.00697 0.00212 -0.00471
Zn3 -0.00135 0.00110 0.00058
Se1 0.05490 0.00211 0.00407
Se2 0.01318 0.00103 -0.02633
Se3 0.00031 0.00066 0.00081

Cu1 moved by -0.01500 0.00000 0.00002; energy -61929.115970
Na1 0.00139 0.00092 -0.00070
Na2 0.00040 -0.00007 -0.00029
Na3 -0.00056 -0.00049 -0.00027
Na4 0.00004 0.00014 0.00011
Na5 -0.00019 -0.00056 -0.00027
Si1 0.00163 0.00457 -0.00406
Si2 0.00021 -0.00148 -0.00106
Si3 0.00151 0.01160 -0.00048
Cl1 0.00009 0.00026 0.00056
Cl2 -0.00050 -0.00083 0.00055
Cl3 -0.00054 -0.00012 0.00007
Cl4 -0.00027 -0.00020 0.00114
Cl5 -0.00182 -0.00005 -0.00005
Cl6 0.00022 -0.00086 -0.00022
Cl7 0.00011 -0.00073 0.00060
Cl8 -0.00015 0.00008 0.00085
Cl9 0.00022 0.00062 0.00063
Cl10 -0.00052 -0.00012 0.00039
Cl11 0.00006 -0.00055 0.00004
Cl12 -0.00036 -0.00008 0.00018
Cl13 0.00007 0.00003 -0.00051
Cl14 0.00075 0.00022 -0.00041
Cl15 0.00044 -0.00064 -0.00015
Cl16 -0.00911 0.00041 -0.02525
Cl17 -0.00018 0.00058 0.00030
Cl18 -0.00069 0.00062 0.00058
Cu1 0.08138 -0.01171 0.00426
Zn1 0.00030 -0.00071 -0.00102
Zn2 -0.00659 -0.00048 0.00377
Zn3 0.00232 0.00054 0.00081
Se1 -0.05960 -0.00072 -0.00493
Se2 -0.01065 -0.00043 0.02423
Se3 0.00053 0.00044 0.00057

Cu1 moved by -0.00201 0.01486 -0.00002; energy -61929.116387
Na1 0.00036 0.00046 -0.00063
Na2 0.00030 0.00021 0.00034
Na3 -0.00066 -0.00059 0.00034
Na4 0.00011 0.00013 0.00022
Na5 -0.00009 -0.00048 -0.00034
Si1 -0.00628 -0.00026 0.00351
Si2 0.00010 -0.00068 -0.00100
Si3 -0.00883 -0.00089 0.00104
Cl1 0.00006 0.00033 0.00052
Cl2 0.00036 0.00144 0.00024
Cl3 0.00004 0.00032 -0.00032
Cl4 0.00282 0.00098 -0.00151
Cl5 0.00348 0.00026 -0.00027
Cl6 0.00096 0.00028 0.00013
Cl7 0.00026 0.00160 -0.00082
Cl8 -0.00014 0.00001 0.00031
Cl9 0.00012 0.00057 0.00043
Cl10 -0.00047 -0.00014 0.00007
Cl11 0.00023 -0.00015 -0.00010
Cl12 -0.00056 -0.00007 -0.00038
Cl13 0.00012 -0.00004 -0.00054
Cl14 -0.00014 0.00051 0.00032
Cl15 0.00041 -0.00054 0.00031
Cl16 -0.00177 0.00360 -0.00946
Cl17 -0.00031 0.00032 0.00025
Cl18 -0.00052 0.00046 0.00050
Cu1 0.02094 -0.02132 -0.00128
Zn1 0.00029 -0.00067 -0.00056
Zn2 -0.00154 0.00051 0.00190
Zn3 0.00129 0.00047 0.00107
Se1 -0.00925 0.00652 -0.00283
Se2 -0.00230 0.00668 0.00799
Se3 0.00057 0.00042 0.00053

Cu1 moved by 0.00201 -0.01486 0.00002; energy -61929.116391
Na1 0.00026 0.00035 0.00019
Na2 0.00036 -0.00050 0.00005
Na3 0.00024 0.00001 -0.00042
Na4 0.00001 0.00035 0.00040
Na5 -0.00009 -0.00043 -0.00072
Si1 0.00639 0.00090 -0.00581
Si2 0.00037 -0.00184 -0.00069
Si3 0.01007 -0.00065 -0.00020
Cl1 0.00004 0.00042 0.00028
Cl2 -0.00075 -0.00192 0.00002
Cl3 -0.00092 -0.00014 0.00002
Cl4 -0.00297 -0.00116 0.00192
Cl5 -0.00491 -0.00154 0.00041
Cl6 -0.00073 -0.00014 0.00073
Cl7 -0.00029 -0.00015 0.00007
Cl8 -0.00018 -0.00022 0.00011
Cl9 0.00019 0.00058 0.00044
Cl10 -0.00048 -0.00029 0.00002
Cl11 0.00017 -0.00088 -0.00072
Cl12 -0.00079 -0.00031 -0.00006
Cl13 0.00071 -0.00008 0.00020
Cl14 0.00086 -0.00038 0.00030
Cl15 -0.00054 -0.00105 0.00011
Cl16 0.00017 -0.00383 0.00844
Cl17 -0.00027 0.00058 0.00026
Cl18 -0.00051 0.00060 0.00044
Cu1 -0.02269 0.02073 0.00342
Zn1 0.00016 -0.00007 -0.00057
Zn2 0.00178 0.00113 -0.00278
Zn3 -0.00024 0.00115 0.00036
Se1 0.00973 -0.00578 0.00210
Se2 0.00454 -0.00590 -0.00912
Se3 0.00027 0.00068 0.00083

Cu1 moved by -0.00317 -0.00184 0.01455; energy -61929.116059
Na1 -0.00054 -0.00036 0.00137
Na2 0.00052 0.00024 0.00049
Na3 -0.00088 -0.00112 0.00145
Na4 0.00015 -0.00005 0.00132
Na5 -0.00008 -0.00014 -0.00027
Si1 0.00033 0.01190 -0.00592
Si2 0.00013 -0.00078 0.00049
Si3 0.00327 0.00405 -0.00177
Cl1 -0.00011 0.00067 -0.00027
Cl2 -0.00062 -0.00204 0.00023
Cl3 0.00029 -0.00088 0.00090
Cl4 -0.00061 0.00018 0.00132
Cl5 -0.00239 -0.00136 0.00026
Cl6 -0.00023 0.00007 0.00129
Cl7 0.00029 -0.00037 0.00083
Cl8 -0.00018 -0.00015 -0.00102
Cl9 0.00003 0.00042 -0.00039
Cl10 -0.00027 -0.00016 -0.00078
Cl11 -0.00031 0.00022 -0.00105
Cl12 -0.00056 -0.00063 -0.00088
Cl13 0.00022 0.00021 -0.00207
Cl14 0.00009 0.00072 0.00055
Cl15 -0.00080 -0.00133 -0.00114
Cl16 0.01576 -0.00380 0.03314
Cl17 -0.00055 0.00009 -0.00009
Cl18 -0.00006 0.00031 0.00001
Cu1 0.00918 -0.00249 -0.06906
Zn1 0.00020 -0.00012 0.00087
Zn2 0.00647 0.00048 -0.00201
Zn3 0.00290 0.00027 0.00453
Se1 -0.00722 -0.00374 -0.00273
Se2 -0.02474 -0.00065 0.03998
Se3 0.00028 0.00059 0.00042

Cu1 moved by 0.00317 0.00184 -0.01455; energy -61929.116010
Na1 0.00116 0.00117 -0.00179
Na2 0.00015 -0.00052 -0.00009
Na3 0.00044 0.00053 -0.00151
Na4 -0.00002 0.00052 -0.00069
Na5 -0.00011 -0.00077 -0.00079
Si1 -0.00036 -0.01145 0.00358
Si2 0.00034 -0.00174 -0.00218
Si3 -0.00180 -0.00513 0.00249
Cl1 0.00020 0.00008 0.00107
Cl2 0.00024 0.00155 0.00002
Cl3 -0.00115 0.00106 -0.00117
Cl4 0.00053 -0.00038 -0.00097
Cl5 0.00075 -0.00001 -0.00009
Cl6 0.00045 0.00002 -0.00046
Cl7 -0.00030 0.00171 -0.00150
Cl8 -0.00015 -0.00005 0.00143
Cl9 0.00028 0.00073 0.00124
Cl10 -0.00068 -0.00027 0.00087
Cl11 0.00069 -0.00123 0.00023
Cl12 -0.00080 0.00025 0.00043
Cl13 0.00062 -0.00032 0.00169
Cl14 0.00062 -0.00056 0.00007
Cl15 0.00066 -0.00026 0.00151
Cl16 -0.01559 0.00326 -0.03202
Cl17 -0.00003 0.00081 0.00060
Cl18 -0.00097 0.00075 0.00093
Cu1 -0.01543 0.00309 0.07284
Zn1 0.00025 -0.00061 -0.00199
Zn2 -0.00622 0.00107 0.00121
Zn3 -0.00183 0.00131 -0.00313
Se1 0.00807 0.00446 0.00182
Se2 0.02937 0.00066 -0.04462
Se3 0.00057 0.00050 0.00095

Zn1 moved by 0.01500 0.00000 -0.00002; energy -61929.115887
Na1 -0.00055 0.00122 -0.00069
Na2 -0.00488 -0.00125 0.00273
Na3 -0.00214 0.00228 0.00065
Na4 0.01015 -0.00286 0.00211
Na5 0.00331 0.00180 -0.00591
Si1 -0.00067 0.00101 0.00007
Si2 0.00155 -0.00790 -0.00328
Si3 -0.00015 0.00047 -0.00032
Cl1 -0.00074 0.00100 0.00095
Cl2 0.00021 -0.00101 -0.00060
Cl3 -0.00071 0.00006 -0.00065
Cl4 0.00008 -0.00018 0.00003
Cl5 -0.00062 -0.00086 0.00003
Cl6 0.00028 -0.00006 0.00072
Cl7 0.00079 0.00009 0.00024
Cl8 0.00884 -0.01292 0.00024
Cl9 0.04223 0.02139 0.01929
Cl10 0.03189 -0.00104 -0.03230
Cl11 -0.00019 0.00041 -0.00167
Cl12 -0.00041 -0.00021 -0.00055
Cl13 -0.00008 -0.00115 -0.00038
Cl14 0.00036 0.00004 0.00052
Cl15 -0.00227 -0.00012 0.00029
Cl16 -0.00075 -0.00038 -0.00016
Cl17 0.00115 0.00137 0.00199
Cl18 -0.00154 0.00191 0.00081
Cu1 -0.00106 -0.00020 0.00098
Zn1 -0.09106 -0.00573 0.01066
Zn2 0.00013 0.00117 -0.00067
Zn3 0.00138 0.00080 0.00086
Se1 0.00036 0.00005 -0.00023
Se2 0.00114 0.00023 -0.00077
Se3 0.00392 0.00078 0.00501

Zn1 moved by -0.01500 0.00000 0.00002; energy -61929.115888
Na1 0.00119 -0.00042 0.00026
Na2 0.00554 0.00096 -0.00233
Na3 0.00173 -0.00284 -0.00075
Na4 -0.00998 0.00327 -0.00142
Na5 -0.00347 -0.00265 0.00481
Si1 0.00063 -0.00062 -0.00233
Si2 -0.00105 0.00537 0.00158
Si3 0.00161 -0.00172 0.00108
Cl1 0.00083 -0.00023 -0.00014
Cl2 -0.00058 0.00058 0.00086
Cl3 -0.00018 0.00016 0.00035
Cl4 -0.00011 0.00005 0.00028
Cl5 -0.00100 -0.00047 0.00013
Cl6 -0.00008 0.00020 0.00015
Cl7 -0.00082 0.00130 -0.00096
Cl8 -0.00942 0.01289 0.00016
Cl9 -0.03922 -0.01849 -0.01691
Cl10 -0.03400 0.00060 0.03448
Cl11 0.00059 -0.00145 0.00086
Cl12 -0.00094 -0.00017 0.00012
Cl13 0.00092 0.00103 0.00004
Cl14 0.00035 0.00012 0.00011
Cl15 0.00214 -0.00144 0.00019
Cl16 -0.00076 0.00007 -0.00070
Cl17 -0.00171 -0.00049 -0.00148
Cl18 0.00049 -0.00086 0.00013
Cu1 -0.00091 -0.00030 0.00104
Zn1 0.08998 0.00335 -0.01587
Zn2 0.00014 0.00041 -0.00025
Zn3 -0.00036 0.00082 0.00054
Se1 0.00025 0.00072 -0.00051
Se2 0.00113 0.00047 -0.00034
Se3 -0.00295 0.00004 -0.00317

Zn1 moved by -0.00201 0.01486 -0.00002; energy -61929.115779
Na1 0.00378 0.00352 0.00498
Na2 0.00039 0.00060 0.00370
Na3 0.00181 0.00082 -0.00625
Na4 -0.00530 -0.00431 -0.00290
Na5 0.00163 -0.00079 -0.00244
Si1 -0.00018 0.00193 -0.00045
Si2 -0.00095 0.01414 -0.00588
Si3 0.00076 -0.00281 -0.00098
Cl1 0.00028 -0.00120 0.00111
Cl2 -0.00012 -0.00082 -0.00032
Cl3 -0.00038 -0.00015 -0.00020
Cl4 -0.00005 -0.00033 0.00012
Cl5 -0.00062 -0.00023 0.00044
Cl6 -0.00014 0.00087 0.00139
Cl7 -0.00015 0.00109 -0.00023
Cl8 -0.01568 0.06363 0.00482
Cl9 0.01497 0.01436 0.00928
Cl10 -0.00345 0.00625 0.00355
Cl11 0.00136 0.00057 0.00176
Cl12 -0.00075 -0.00207 0.00026
Cl13 -0.00060 -0.00118 0.00187
Cl14 0.00023 -0.00064 -0.00014
Cl15 0.00026 0.00146 -0.00158
Cl16 -0.00091 0.00054 -0.00194
Cl17 -0.00139 -0.00302 -0.00069
Cl18 0.00035 -0.00174 0.00025
Cu1 -0.00063 -0.00051 0.00130
Zn1 0.00699 -0.10362 0.01088
Zn2 -0.00040 0.00119 0.00151
Zn3 0.00074 0.00156 -0.00170
Se1 0.00045 0.00109 -0.00060
Se2 0.00112 -0.00033 -0.00029
Se3 -0.00344 0.01035 -0.02065

Zn1 moved by 0.00201 -0.01486 0.00002; energy -61929.115760
Na1 -0.00319 -0.00274 -0.00545
Na2 0.00029 -0.00092 -0.00328
Na3 -0.00223 -0.00141 0.00620
Na4 0.00547 0.00483 0.00354
Na5 -0.00182 -0.00014 0.00138
Si1 0.00014 -0.00155 -0.00181
Si2 0.00141 -0.01664 0.00397
Si3 0.00069 0.00157 0.00174
Cl1 -0.00020 0.00200 -0.00031
Cl2 -0.00025 0.00040 0.00058
Cl3 -0.00051 0.00038 -0.00009
Cl4 0.00003 0.00020 0.00020
Cl5 -0.00100 -0.00110 -0.00028
Cl6 0.00034 -0.00075 -0.00053
Cl7 0.00012 0.00030 -0.00049
Cl8 0.01674 -0.06972 -0.00490
Cl9 -0.01449 -0.01332 -0.00832
Cl10 0.00289 -0.00670 -0.00392
Cl11 -0.00096 -0.00162 -0.00259
Cl12 -0.00061 0.00169 -0.00070
Cl13 0.00145 0.00107 -0.00222
Cl14 0.00049 0.00079 0.00077
Cl15 -0.00040 -0.00307 0.00199
Cl16 -0.00062 -0.00084 0.00110
Cl17 0.00083 0.00393 0.00122
Cl18 -0.00139 0.00281 0.00071
Cu1 -0.00135 0.00001 0.00072
Zn1 -0.00842 0.10882 -0.01053
Zn2 0.00071 0.00041 -0.00239
Zn3 0.00028 0.00006 0.00311
Se1 0.00016 -0.00032 -0.00015
Se2 0.00115 0.00103 -0.00083
Se3 0.00423 -0.00923 0.02153

Zn1 moved by -0.00317 -0.00184 0.01455; energy -61929.115459
Na1 0.00068 0.00110 -0.00127
Na2 0.00366 0.00390 0.00514
Na3 0.00070 -0.00583 0.00050
Na4 -0.00329 -0.00303 -0.00427
Na5 -0.00361 -0.00185 -0.00256
Si1 0.00022 0.00065 0.00346
Si2 0.00525 -0.02389 -0.01136
Si3 0.00224 -0.00061 0.00708
Cl1 -0.00178 0.00688 -0.00077
Cl2 -0.00038 -0.00119 -0.00193
Cl3 -0.00122 0.00047 -0.00124
Cl4 0.00070 0.00009 -0.00095
Cl5 -0.00082 -0.00054 -0.00084
Cl6 0.00064 -0.00129 -0.00308
Cl7 -0.00185 0.00208 -0.00330
Cl8 0.00042 -0.00305 0.00580
Cl9 0.00754 0.00460 0.01097
Cl10 -0.04877 0.00244 0.06118
Cl11 -0.00073 0.00217 -0.00148
Cl12 -0.00086 -0.00062 -0.00022
Cl13 0.00074 0.00221 0.00105
Cl14 0.00021 0.00058 -0.00041
Cl15 0.00009 -0.00204 0.00113
Cl16 -0.00038 -0.00041 -0.00211
Cl17 0.00163 0.00482 0.00314
Cl18 -0.00472 0.00343 0.00428
Cu1 -0.00057 -0.00016 0.00251
Zn1 0.03507 0.02442 -0.14109
Zn2 -0.00086 0.00066 0.00146
Zn3 0.00184 -0.00147 0.00108
Se1 0.00038 0.00087 -0.00165
Se2 0.00080 0.00062 -0.00159
Se3 0.00698 -0.01579 0.07129

Zn1 moved by 0.00317 0.00184 -0.01455; energy -61929.115476
Na1 -0.00007 -0.00030 0.00085
Na2 -0.00298 -0.00415 -0.00468
Na3 -0.00112 0.00521 -0.00057
Na4 0.00338 0.00352 0.00487
Na5 0.00348 0.00097 0.00149
Si1 -0.00026 -0.00027 -0.00571
Si2 -0.00475 0.02139 0.00964
Si3 -0.00078 -0.00064 -0.00630
Cl1 0.00186 -0.00611 0.00158
Cl2 0.00001 0.00076 0.00219
Cl3 0.00033 -0.00024 0.00094
Cl4 -0.00073 -0.00023 0.00126
Cl5 -0.00080 -0.00079 0.00100
Cl6 -0.00044 0.00142 0.00394
Cl7 0.00181 -0.00068 0.00257
Cl8 -0.00085 0.00352 -0.00538
Cl9 -0.00754 -0.00365 -0.01043
Cl10 0.04416 -0.00267 -0.05720
Cl11 0.00111 -0.00320 0.00066
Cl12 -0.00049 0.00025 -0.00022
Cl13 0.00010 -0.00232 -0.00138
Cl14 0.00050 -0.00042 0.00103
Cl15 -0.00024 0.00046 -0.00073
Cl16 -0.00114 0.00010 0.00125
Cl17 -0.00219 -0.00394 -0.00263
Cl18 0.00368 -0.00239 -0.00335
Cu1 -0.00141 -0.00034 -0.00049
Zn1 -0.02978 -0.02796 0.14057
Zn2 0.00116 0.00094 -0.00234
Zn3 -0.00081 0.00307 0.00032
Se1 0.00023 -0.00010 0.00090
Se2 0.00147 0.00008 0.00048
Se3 -0.00692 0.01893 -0.07410

Zn2 moved by 0.01500 0.00000 -0.00002; energy -61929.115807
Na1 0.00910 0.00056 -0.00005
Na2 0.00043 0.00014 0.00022
Na3 -0.00038 -0.00048 -0.00026
Na4 -0.00043 -0.00034 0.00197
Na5 -0.00097 0.00038 -0.00048
Si1 0.00066 0.00264 -0.00008
Si2 -0.00072 -0.00184 -0.00290
Si3 0.00097 0.00767 0.00137
Cl1 0.00075 0.00003 0.00150
Cl2 -0.00029 -0.00087 -0.00012
Cl3 -0.00030 -0.00059 -0.00074
Cl4 -0.00067 -0.00082 -0.00011
Cl5 -0.00261 -0.00157 0.00019
Cl6 0.00052 -0.00108 0.00040
Cl7 0.00123 -0.00141 0.00073
Cl8 0.00001 0.00041 0.00165
Cl9 0.00104 0.00030 0.00005
Cl10 -0.00084 -0.00020 0.00019
Cl11 -0.00017 -0.00022 0.00005
Cl12 -0.00081 -0.00015 -0.00022
Cl13 0.00040 0.00031 -0.00125
Cl14 0.01674 -0.03636 0.00661
Cl15 0.00793 0.00740 0.01478
Cl16 0.05326 -0.00625 -0.00162
Cl17 0.00073 0.00113 0.00067
Cl18 -0.00152 0.00097 0.00121
Cu1 0.00578 -0.00099 0.00892
Zn1 0.00021 -0.00092 -0.00168
Zn2 -0.10040 0.03046 -0.00907
Zn3 0.00181 0.00022 0.00140
Se1 0.00751 0.00221 -0.02130
Se2 -0.00007 -0.00011 -0.00228
Se3 0.00109 -0.00040 0.00024

Zn2 moved by -0.01500 0.00000 0.00002; energy -61929.115772
Na1 -0.00845 0.00020 -0.00029
Na2 0.00024 -0.00044 0.00019
Na3 -0.00004 -0.00009 0.00018
Na4 0.00056 0.00082 -0.00136
Na5 0.00079 -0.00130 -0.00059
Si1 -0.00069 -0.00226 -0.00217
Si2 0.00120 -0.00069 0.00122
Si3 0.00050 -0.00895 -0.00060
Cl1 -0.00066 0.00072 -0.00071
Cl2 -0.00008 0.00044 0.00038
Cl3 -0.00059 0.00082 0.00044
Cl4 0.00064 0.00069 0.00042
Cl5 0.00102 0.00027 -0.00003
Cl6 -0.00031 0.00122 0.00046
Cl7 -0.00126 0.00279 -0.00146
Cl8 -0.00033 -0.00063 -0.00126
Cl9 -0.00073 0.00084 0.00081
Cl10 -0.00011 -0.00023 -0.00009
Cl11 0.00057 -0.00082 -0.00087
Cl12 -0.00054 -0.00022 -0.00021
Cl13 0.00044 -0.00043 0.00093
Cl14 -0.01623 0.03590 -0.00587
Cl15 -0.00823 -0.00894 -0.01425
Cl16 -0.06060 0.00661 0.00038
Cl17 -0.00130 -0.00024 -0.00016
Cl18 0.00049 0.00008 -0.00027
Cu1 -0.00781 0.00050 -0.00695
Zn1 0.00023 0.00020 0.00055
Zn2 0.10697 -0.02904 0.00868
Zn3 -0.00080 0.00141 0.00000
Se1 -0.00703 -0.00131 0.02017
Se2 0.00235 0.00081 0.00118
Se3 -0.00024 0.00149 0.00112

Zn2 moved by -0.00201 0.01486 -0.00002; energy -61929.115701
Na1 -0.00379 -0.00539 -0.00380
Na2 0.00045 0.00034 0.00047
Na3 -0.00028 -0.00057 -0.00029
Na4 -0.00066 -0.00035 0.00253
Na5 -0.00053 0.00429 0.00017
Si1 0.00222 -0.00499 0.00288
Si2 0.00046 0.00737 -0.00359
Si3 0.00228 0.00695 -0.00389
Cl1 0.00103 -0.00275 0.00316
Cl2 -0.00045 0.00006 -0.00137
Cl3 -0.00247 0.00225 -0.00124
Cl4 0.00045 0.00133 -0.00012
Cl5 -0.00118 -0.00103 0.00038
Cl6 0.00054 -0.00167 -0.00066
Cl7 0.00000 0.00043 0.00004
Cl8 0.00021 0.00072 0.00009
Cl9 0.00050 -0.00026 0.00000
Cl10 -0.00086 -0.00057 -0.00031
Cl11 -0.00007 -0.00036 -0.00005
Cl12 -0.00057 0.00042 0.00004
Cl13 0.00033 0.00057 0.00020
Cl14 -0.03044 0.08517 -0.01103
Cl15 0.00553 0.01504 0.01733
Cl16 -0.01657 0.00428 -0.00119
Cl17 -0.00135 -0.00160 0.00014
Cl18 -0.00028 -0.00105 0.00081
Cu1 -0.00060 -0.00029 -0.00007
Zn1 0.00060 0.00015 -0.00042
Zn2 0.04178 -0.11049 0.00392
Zn3 0.00070 0.00024 -0.00009
Se1 0.00206 0.00222 -0.00486
Se2 0.00032 0.00217 -0.00023
Se3 0.00062 -0.00241 0.00103

Zn2 moved by 0.00201 -0.01486 0.00002; energy -61929.115641
Na1 0.00441 0.00623 0.00336
Na2 0.00022 -0.00064 -0.00006
Na3 -0.00013 0.00000 0.00021
Na4 0.00078 0.00085 -0.00192
Na5 0.00035 -0.00519 -0.00121
Si1 -0.00228 0.00540 -0.00516
Si2 0.00002 -0.00990 0.00190
Si3 -0.00077 -0.00830 0.00453
Cl1 -0.00094 0.00351 -0.00237
Cl2 0.00009 -0.00050 0.00164
Cl3 0.00160 -0.00204 0.00096
Cl4 -0.00048 -0.00147 0.00044
Cl5 -0.00042 -0.00027 -0.00022
Cl6 -0.00036 0.00183 0.00156
Cl7 -0.00005 0.00099 -0.00077
Cl8 -0.00053 -0.00093 0.00033
Cl9 -0.00020 0.00142 0.00087
Cl10 -0.00009 0.00015 0.00041
Cl11 0.00047 -0.00069 -0.00077
Cl12 -0.00078 -0.00080 -0.00048
Cl13 0.00051 -0.00070 -0.00053
Cl14 0.03436 -0.09163 0.01287
Cl15 -0.00542 -0.01654 -0.01633
Cl16 0.01529 -0.00480 0.00030
Cl17 0.00079 0.00250 0.00037
Cl18 -0.00075 0.00211 0.00013
Cu1 -0.00137 -0.00021 0.00213
Zn1 -0.00015 -0.00088 -0.00070
Zn2 -0.04514 0.11885 -0.00667
Zn3 0.00031 0.00138 0.00150
Se1 -0.00153 -0.00152 0.00425
Se2 0.00194 -0.00148 -0.00088
Se3 0.00022 0.00351 0.00032

Zn2 moved by -0.00317 -0.00184 0.01455; energy -61929.115840
Na1 0.00356 -0.00180 -0.00120
Na2 0.00033 -0.00005 0.00259
Na3 -0.00002 -0.00076 0.00279
Na4 -0.00046 -0.00020 0.00546
Na5 -0.00102 0.00326 -0.00155
Si1 0.00107 0.00214 0.00120
Si2 -0.00112 0.00045 -0.00092
Si3 0.00555 -0.02370 -0.00390
Cl1 0.00037 0.00004 0.00088
Cl2 -0.00032 -0.00122 -0.00119
Cl3 -0.00110 0.00016 -0.00092
Cl4 -0.00020 -0.00035 -0.00025
Cl5 0.00244 0.00481 -0.00008
Cl6 -0.00220 0.00494 0.00614
Cl7 -0.00222 0.00442 -0.00226
Cl8 0.00064 -0.00065 -0.00190
Cl9 0.00077 -0.00019 -0.00175
Cl10 -0.00045 -0.00071 -0.00249
Cl11 0.00045 -0.00012 -0.00314
Cl12 -0.00077 -0.00055 -0.00168
Cl13 0.00118 0.00055 -0.00358
Cl14 0.00680 -0.01513 0.00640
Cl15 0.01287 0.01805 0.03592
Cl16 -0.00794 -0.00036 0.00603
Cl17 -0.00009 0.00022 0.00047
Cl18 -0.00028 0.00018 0.00040
Cu1 -0.00668 0.00164 -0.00294
Zn1 -0.00003 0.00160 0.00177
Zn2 0.00816 0.01047 -0.09567
Zn3 -0.00008 0.00097 0.00532
Se1 -0.02182 -0.00579 0.05150
Se2 0.00255 -0.00079 -0.00187
Se3 0.00003 -0.00132 0.00041

Zn2 moved by 0.00317 0.00184 -0.01455; energy -61929.115839
Na1 -0.00295 0.00260 0.00072
Na2 0.00034 -0.00025 -0.00218
Na3 -0.00040 0.00019 -0.00287
Na4 0.00060 0.00070 -0.00483
Na5 0.00083 -0.00416 0.00048
Si1 -0.00112 -0.00175 -0.00345
Si2 0.00158 -0.00297 -0.00080
Si3 -0.00410 0.02240 0.00459
Cl1 -0.00027 0.00070 -0.00006
Cl2 -0.00005 0.00079 0.00145
Cl3 0.00021 0.00006 0.00063
Cl4 0.00018 0.00022 0.00056
Cl5 -0.00405 -0.00615 0.00025
Cl6 0.00241 -0.00481 -0.00528
Cl7 0.00217 -0.00301 0.00153
Cl8 -0.00094 0.00042 0.00230
Cl9 -0.00047 0.00134 0.00262
Cl10 -0.00050 0.00028 0.00259
Cl11 -0.00004 -0.00093 0.00231
Cl12 -0.00058 0.00017 0.00124
Cl13 -0.00034 -0.00067 0.00324
Cl14 -0.00632 0.01584 -0.00608
Cl15 -0.01208 -0.01838 -0.03393
Cl16 0.00690 -0.00001 -0.00695
Cl17 -0.00047 0.00068 0.00005
Cl18 -0.00075 0.00088 0.00054
Cu1 0.00473 -0.00216 0.00497
Zn1 0.00046 -0.00230 -0.00290
Zn2 -0.01098 -0.01203 0.09736
Zn3 0.00109 0.00065 -0.00391
Se1 0.02433 0.00801 -0.05594
Se2 -0.00027 0.00149 0.00075
Se3 0.00081 0.00240 0.00096

Zn3 moved by 0.01500 0.00000 -0.00002; energy -61929.115566
Na1 0.00104 0.00061 -0.00098
Na2 -0.00072 0.00290 -0.00021
Na3 0.01296 -0.00217 0.00221
Na4 -0.00319 0.00311 0.00214
Na5 -0.00028 -0.00047 -0.00006
Si1 0.00038 -0.01546 -0.00010
Si2 0.00115 -0.00132 -0.00036
Si3 0.00056 0.00009 -0.00195
Cl1 -0.00009 0.00059 0.00023
Cl2 0.00010 0.00271 0.00198
Cl3 -0.00247 0.00314 -0.00109
Cl4 0.00273 0.00260 -0.00023
Cl5 -0.00067 -0.00096 0.00062
Cl6 -0.00002 0.00017 0.00086
Cl7 0.00014 0.00016 0.00095
Cl8 -0.00139 -0.00036 -0.00135
Cl9 0.00028 0.00079 -0.00150
Cl10 -0.00145 -0.00163 -0.00080
Cl11 0.01594 -0.02648 -0.00126
Cl12 0.05116 0.03847 0.00409
Cl13 0.02289 -0.00299 -0.03113
Cl14 0.00036 0.00002 0.00051
Cl15 0.00003 -0.00145 0.00046
Cl16 -0.00148 -0.00010 -0.00276
Cl17 -0.00081 0.00002 -0.00029
Cl18 -0.00073 0.00041 0.00036
Cu1 -0.00283 0.00028 0.00312
Zn1 0.00110 0.00000 0.00103
Zn2 0.00145 0.00118 -0.00072
Zn3 -0.13388 -0.01112 -0.00948
Se1 -0.00036 -0.00022 -0.00037
Se2 0.03801 0.00658 0.03559
Se3 0.00005 0.00110 0.00049

Zn3 moved by -0.01500 0.00000 0.00002; energy -61929.115546
Na1 -0.00043 0.00019 0.00055
Na2 0.00138 -0.00321 0.00063
Na3 -0.01344 0.00166 -0.00236
Na4 0.00330 -0.00264 -0.00151
Na5 0.00009 -0.00044 -0.00101
Si1 -0.00040 0.01587 -0.00214
Si2 -0.00068 -0.00120 -0.00135
Si3 0.00089 -0.00135 0.00272
Cl1 0.00019 0.00015 0.00058
Cl2 -0.00047 -0.00315 -0.00173
Cl3 0.00159 -0.00294 0.00080
Cl4 -0.00275 -0.00272 0.00054
Cl5 -0.00094 -0.00037 -0.00046
Cl6 0.00022 -0.00004 0.00000
Cl7 -0.00017 0.00124 -0.00168
Cl8 0.00107 0.00014 0.00177
Cl9 0.00003 0.00036 0.00236
Cl10 0.00050 0.00119 0.00090
Cl11 -0.01538 0.02612 0.00046
Cl12 -0.05519 -0.04190 -0.00483
Cl13 -0.02155 0.00285 0.02933
Cl14 0.00035 0.00013 0.00012
Cl15 -0.00016 -0.00014 -0.00005
Cl16 -0.00004 -0.00021 0.00190
Cl17 0.00025 0.00088 0.00081
Cl18 -0.00030 0.00065 0.00059
Cu1 0.00083 -0.00077 -0.00108
Zn1 -0.00065 -0.00072 -0.00217
Zn2 -0.00115 0.00043 -0.00016
Zn3 0.13580 0.01505 0.01075
Se1 0.00098 0.00099 -0.00039
Se2 -0.03457 -0.00585 -0.03478
Se3 0.00079 0.00000 0.00088

Zn3 moved by -0.00201 0.01486 -0.00002; energy -61929.115722
Na1 -0.00001 0.00003 -0.00029
Na2 -0.00064 0.00778 0.00051
Na3 -0.00472 -0.00732 -0.00144
Na4 0.00266 0.00138 -0.00707
Na5 -0.00001 -0.00002 -0.00075
Si1 -0.00563 -0.00036 -0.01027
Si2 0.00060 0.00070 0.00037
Si3 0.00040 -0.00253 0.00523
Cl1 0.00000 0.00011 0.00018
Cl2 -0.00007 0.00005 0.00207
Cl3 -0.00067 0.00173 -0.00013
Cl4 0.00033 0.00013 0.00116
Cl5 -0.00060 -0.00025 -0.00103
Cl6 0.00022 0.00019 -0.00038
Cl7 0.00014 0.00107 -0.00261
Cl8 0.00126 0.00059 0.00220
Cl9 0.00022 -0.00177 0.00185
Cl10 -0.00052 -0.00166 0.00158
Cl11 -0.02947 0.06949 0.00090
Cl12 0.03044 0.03308 0.00224
Cl13 -0.00374 0.00590 0.00372
Cl14 0.00035 0.00056 0.00035
Cl15 -0.00007 -0.00042 0.00057
Cl16 -0.00033 -0.00022 0.00070
Cl17 -0.00078 -0.00040 -0.00007
Cl18 -0.00055 0.00026 0.00036
Cu1 -0.00046 -0.00063 0.00021
Zn1 0.00009 0.00033 -0.00302
Zn2 -0.00062 0.00010 -0.00045
Zn3 0.00818 -0.11425 0.00231
Se1 0.00109 0.00148 -0.00101
Se2 0.00234 0.00546 0.00106
Se3 0.00054 -0.00037 0.00092

Zn3 moved by 0.00201 -0.01486 0.00002; energy -61929.115726
Na1 0.00062 0.00077 -0.00014
Na2 0.00128 -0.00810 -0.00011
Na3 0.00428 0.00671 0.00134
Na4 -0.00252 -0.00089 0.00762
Na5 -0.00018 -0.00089 -0.00032
Si1 0.00563 0.00085 0.00814
Si2 -0.00013 -0.00322 -0.00207
Si3 0.00103 0.00126 -0.00444
Cl1 0.00010 0.00064 0.00062
Cl2 -0.00030 -0.00052 -0.00187
Cl3 -0.00022 -0.00153 -0.00018
Cl4 -0.00035 -0.00029 -0.00085
Cl5 -0.00101 -0.00107 0.00118
Cl6 -0.00001 -0.00005 0.00124
Cl7 -0.00017 0.00032 0.00188
Cl8 -0.00158 -0.00079 -0.00178
Cl9 0.00010 0.00293 -0.00099
Cl10 -0.00044 0.00123 -0.00147
Cl11 0.02712 -0.06512 -0.00169
Cl12 -0.03336 -0.03426 -0.00281
Cl13 0.00432 -0.00597 -0.00360
Cl14 0.00036 -0.00041 0.00028
Cl15 -0.00007 -0.00116 -0.00016
Cl16 -0.00120 -0.00009 -0.00156
Cl17 0.00020 0.00130 0.00058
Cl18 -0.00048 0.00080 0.00058
Cu1 -0.00150 0.00012 0.00180
Zn1 0.00035 -0.00106 0.00187
Zn2 0.00091 0.00150 -0.00042
Zn3 -0.00228 0.11127 -0.00087
Se1 -0.00049 -0.00071 0.00025
Se2 -0.00037 -0.00480 -0.00254
Se3 0.00031 0.00146 0.00045

Zn3 moved by -0.00317 -0.00184 0.01455; energy -61929.115880
Na1 -0.00035 -0.00013 0.00374
Na2 0.00029 -0.00174 -0.00164
Na3 -0.00419 -0.00067 -0.00664
Na4 0.00177 -0.00767 0.00307
Na5 -0.00013 -0.00004 0.00074
Si1 0.00262 -0.01524 0.00030
Si2 0.00075 -0.00063 0.00417
Si3 -0.00032 0.00303 0.00079
Cl1 -0.00049 0.00130 -0.00177
Cl2 -0.00054 0.00299 0.00314
Cl3 -0.00172 0.00281 -0.00129
Cl4 0.00068 0.00177 -0.00038
Cl5 -0.00062 -0.00122 0.00019
Cl6 0.00081 -0.00127 -0.00127
Cl7 -0.00021 0.00027 0.00033
Cl8 0.00023 0.00248 -0.00106
Cl9 0.00015 0.00080 0.00153
Cl10 0.00036 0.00192 0.00115
Cl11 0.00009 -0.00328 0.00469
Cl12 -0.01052 -0.00891 0.00363
Cl13 -0.02964 0.00313 0.05171
Cl14 -0.00010 0.00073 -0.00169
Cl15 -0.00082 -0.00078 -0.00337
Cl16 -0.00082 0.00003 -0.00254
Cl17 -0.00117 -0.00016 -0.00044
Cl18 0.00053 0.00028 -0.00102
Cu1 -0.00074 0.00001 0.00448
Zn1 0.00020 -0.00286 -0.00051
Zn2 0.00062 0.00012 0.00430
Zn3 0.01829 0.01793 -0.08796
Se1 0.00011 -0.00020 -0.00169
Se2 0.02421 0.00517 0.02540
Se3 0.00063 0.00025 -0.00012

Zn3 moved by 0.00317 0.00184 -0.01455; energy -61929.115845
Na1 0.00095 0.00094 -0.00417
Na2 0.00038 0.00144 0.00205
Na3 0.00381 0.00010 0.00658
Na4 -0.00165 0.00824 -0.00249
Na5 -0.00006 -0.00087 -0.00181
Si1 -0.00259 0.01565 -0.00256
Si2 -0.00030 -0.00190 -0.00588
Si3 0.00177 -0.00424 -0.00005
Cl1 0.00059 -0.00055 0.00257
Cl2 0.00017 -0.00343 -0.00287
Cl3 0.00085 -0.00262 0.00100
Cl4 -0.00072 -0.00192 0.00072
Cl5 -0.00101 -0.00011 -0.00003
Cl6 -0.00060 0.00139 0.00214
Cl7 0.00018 0.00111 -0.00104
Cl8 -0.00054 -0.00270 0.00147
Cl9 0.00016 0.00035 -0.00068
Cl10 -0.00132 -0.00236 -0.00107
Cl11 0.00053 0.00162 -0.00543
Cl12 0.00957 0.00894 -0.00418
Cl13 0.03354 -0.00342 -0.05605
Cl14 0.00082 -0.00058 0.00232
Cl15 0.00068 -0.00081 0.00378
Cl16 -0.00069 -0.00034 0.00170
Cl17 0.00062 0.00106 0.00096
Cl18 -0.00156 0.00078 0.00197
Cu1 -0.00123 -0.00051 -0.00245
Zn1 0.00025 0.00214 -0.00062
Zn2 -0.00034 0.00148 -0.00517
Zn3 -0.02218 -0.01606 0.09263
Se1 0.00050 0.00096 0.00094
Se2 -0.02084 -0.00441 -0.02578
Se3 0.00021 0.00084 0.00149

Se1 moved by 0.01500 0.00000 -0.00002; energy -61929.115683
Na1 -0.00002 0.00016 0.00012
Na2 0.00066 0.00010 -0.00007
Na3 -0.00011 -0.00044 0.00034
Na4 -0.00002 0.00026 0.00054
Na5 -0.00013 -0.00046 -0.00025
Si1 0.00310 -0.00045 -0.00133
Si2 0.00032 -0.00126 -0.00081
Si3 0.02125 -0.00170 -0.00408
Cl1 0.00002 0.00032 0.00040
Cl2 -0.00066 0.00012 0.00009
Cl3 -0.00110 0.00079 -0.00046
Cl4 -0.00039 -0.00030 0.00012
Cl5 0.00418 0.01463 -0.00308
Cl6 -0.00295 -0.00381 -0.00089
Cl7 -0.00154 -0.00683 0.00480
Cl8 -0.00025 -0.00017 -0.00005
Cl9 0.00014 0.00057 0.00034
Cl10 -0.00043 -0.00019 0.00009
Cl11 0.00049 -0.00061 -0.00110
Cl12 -0.00004 -0.00026 -0.00030
Cl13 0.00036 -0.00013 0.00018
Cl14 0.00092 -0.00038 0.00011
Cl15 0.00015 -0.00014 0.00011
Cl16 0.01717 -0.00045 -0.00139
Cl17 -0.00030 0.00044 0.00024
Cl18 -0.00050 0.00048 0.00044
Cu1 0.05886 -0.00234 0.00549
Zn1 0.00028 -0.00021 -0.00046
Zn2 0.00760 0.00350 -0.02214
Zn3 -0.00019 0.00152 0.00043
Se1 -0.11916 -0.00059 0.02516
Se2 0.01198 -0.00257 -0.00329
Se3 0.00030 0.00063 0.00068

Se1 moved by -0.01500 0.00000 0.00002; energy -61929.115702
Na1 0.00061 0.00063 -0.00056
Na2 0.00001 -0.00040 0.00047
Na3 -0.00030 -0.00013 -0.00043
Na4 0.00014 0.00022 0.00008
Na5 -0.00005 -0.00045 -0.00083
Si1 -0.00313 0.00070 -0.00094
Si2 0.00016 -0.00126 -0.00089
Si3 -0.01974 -0.00094 0.00497
Cl1 0.00008 0.00043 0.00041
Cl2 0.00029 -0.00053 0.00018
Cl3 0.00020 -0.00053 0.00015
Cl4 0.00040 0.00021 0.00019
Cl5 -0.00565 -0.01567 0.00318
Cl6 0.00317 0.00403 0.00182
Cl7 0.00151 0.00828 -0.00562
Cl8 -0.00007 -0.00005 0.00046
Cl9 0.00017 0.00058 0.00053
Cl10 -0.00052 -0.00024 0.00001
Cl11 -0.00008 -0.00044 0.00028
Cl12 -0.00131 -0.00011 -0.00015
Cl13 0.00048 0.00001 -0.00048
Cl14 -0.00021 0.00048 0.00058
Cl15 -0.00028 -0.00144 0.00032
Cl16 -0.01880 0.00006 0.00071
Cl17 -0.00027 0.00046 0.00027
Cl18 -0.00053 0.00057 0.00050
Cu1 -0.05563 0.00133 -0.00322
Zn1 0.00017 -0.00052 -0.00068
Zn2 -0.00694 -0.00205 0.02166
Zn3 0.00115 0.00011 0.00094
Se1 0.11403 0.00325 -0.02658
Se2 -0.00964 0.00320 0.00196
Se3 0.00055 0.00047 0.00069

Se1 moved by -0.00201 0.01486 -0.00002; energy -61929.114801
Na1 0.00104 0.00009 0.00115
Na2 -0.00004 -0.00111 0.00155
Na3 -0.00003 0.00029 0.00009
Na4 0.00002 0.00037 0.00115
Na5 -0.00002 -0.00014 -0.00195
Si1 -0.00007 -0.00259 -0.00070
Si2 -0.00027 -0.00226 -0.00124
Si3 -0.00021 0.18302 -0.00164
Cl1 0.00006 0.00061 0.00043
Cl2 -0.00013 0.00023 0.00031
Cl3 0.00024 0.00248 -0.00026
Cl4 -0.00086 0.00354 0.00094
Cl5 0.00532 0.01022 -0.00318
Cl6 -0.00327 0.01123 0.00622
Cl7 -0.00322 0.01033 -0.00591
Cl8 -0.00015 -0.00048 -0.00031
Cl9 0.00033 0.00048 0.00010
Cl10 -0.00046 -0.00041 -0.00079
Cl11 0.00068 -0.00144 -0.00129
Cl12 -0.00069 0.00029 0.00004
Cl13 0.00062 -0.00018 -0.00041
Cl14 -0.00132 0.01362 -0.00743
Cl15 0.00012 -0.00224 -0.00194
Cl16 -0.00299 -0.00119 -0.00313
Cl17 0.00006 0.00069 0.00032
Cl18 -0.00047 0.00073 0.00053
Cu1 -0.00724 0.00635 -0.00266
Zn1 -0.00012 0.00029 -0.00007
Zn2 0.00090 0.00253 -0.00390
Zn3 -0.00001 0.00175 0.00014
Se1 0.01408 -0.23824 0.02105
Se2 -0.00227 0.00065 0.00180
Se3 0.00032 0.00075 0.00099

Se1 moved by 0.00201 -0.01486 0.00002; energy -61929.114856
Na1 -0.00042 0.00069 -0.00156
Na2 0.00069 0.00079 -0.00111
Na3 -0.00038 -0.00085 -0.00017
Na4 0.00011 0.00011 -0.00050
Na5 -0.00017 -0.00074 0.00085
Si1 0.00002 0.00289 -0.00155
Si2 0.00073 -0.00026 -0.00048
Si3 0.00163 -0.17211 0.00157
Cl1 0.00004 0.00014 0.00038
Cl2 -0.00023 -0.00063 -0.00003
Cl3 -0.00118 -0.00231 -0.00005
Cl4 0.00088 -0.00378 -0.00066
Cl5 -0.00659 -0.01119 0.00327
Cl6 0.00336 -0.01067 -0.00506
Cl7 0.00297 -0.00848 0.00486
Cl8 -0.00018 0.00026 0.00071
Cl9 -0.00002 0.00066 0.00075
Cl10 -0.00049 -0.00002 0.00086
Cl11 -0.00026 0.00037 0.00046
Cl12 -0.00065 -0.00066 -0.00048
Cl13 0.00022 0.00006 0.00008
Cl14 0.00204 -0.01360 0.00815
Cl15 -0.00026 0.00062 0.00219
Cl16 0.00153 0.00095 0.00224
Cl17 -0.00063 0.00021 0.00020
Cl18 -0.00056 0.00032 0.00042
Cu1 0.00532 -0.00682 0.00467
Zn1 0.00056 -0.00100 -0.00105
Zn2 -0.00069 -0.00094 0.00314
Zn3 0.00100 -0.00010 0.00125
Se1 -0.01346 0.22583 -0.02086
Se2 0.00452 0.00013 -0.00287
Se3 0.00053 0.00034 0.00038

Se1 moved by -0.00317 -0.00184 0.01455; energy -61929.115732
Na1 -0.00009 0.00124 -0.00094
Na2 0.00053 0.00034 -0.00105
Na3 -0.00032 -0.00034 -0.00132
Na4 0.00031 0.00045 -0.00157
Na5 0.00016 -0.00118 -0.00098
Si1 -0.00105 -0.00198 0.00060
Si2 0.00056 -0.00180 -0.00126
Si3 -0.00805 -0.02289 0.02331
Cl1 0.00006 0.00044 0.00048
Cl2 0.00005 0.00019 0.00012
Cl3 -0.00083 -0.00032 -0.00050
Cl4 0.00078 -0.00008 -0.00043
Cl5 -0.00631 -0.01203 -0.00263
Cl6 -0.00058 0.00688 -0.00093
Cl7 0.00551 -0.00916 0.00172
Cl8 -0.00019 -0.00002 0.00107
Cl9 -0.00003 0.00076 0.00144
Cl10 -0.00053 -0.00012 0.00128
Cl11 -0.00055 -0.00061 0.00198
Cl12 -0.00067 0.00016 0.00016
Cl13 0.00019 -0.00011 0.00091
Cl14 0.00013 -0.00654 0.00322
Cl15 -0.00046 -0.00015 0.00987
Cl16 -0.00569 -0.00219 0.00472
Cl17 -0.00027 0.00068 0.00040
Cl18 -0.00067 0.00067 0.00066
Cu1 -0.00903 -0.00250 -0.00102
Zn1 0.00039 -0.00068 -0.00192
Zn2 -0.02263 -0.00782 0.05523
Zn3 0.00074 -0.00008 -0.00056
Se1 0.05141 0.05431 -0.09716
Se2 -0.00323 0.00405 0.00417
Se3 0.00033 0.00065 0.00090

Se1 moved by 0.00317 0.00184 -0.01455; energy -61929.115771
Na1 0.00071 -0.00043 0.00052
Na2 0.00014 -0.00063 0.00146
Na3 -0.00010 -0.00023 0.00124
Na4 -0.00018 0.00003 0.00220
Na5 -0.00035 0.00027 -0.00008
Si1 0.00103 0.00237 -0.00282
Si2 -0.00009 -0.00073 -0.00044
Si3 0.00934 0.02072 -0.02225
Cl1 0.00003 0.00031 0.00032
Cl2 -0.00041 -0.00064 0.00012
Cl3 -0.00008 0.00053 0.00018
Cl4 -0.00081 -0.00004 0.00074
Cl5 0.00474 0.01074 0.00289
Cl6 0.00078 -0.00667 0.00184
Cl7 -0.00562 0.01063 -0.00245
Cl8 -0.00014 -0.00020 -0.00067
Cl9 0.00033 0.00039 -0.00058
Cl10 -0.00042 -0.00031 -0.00119
Cl11 0.00097 -0.00040 -0.00286
Cl12 -0.00068 -0.00054 -0.00061
Cl13 0.00065 -0.00002 -0.00125
Cl14 0.00055 0.00668 -0.00259
Cl15 0.00031 -0.00142 -0.00926
Cl16 0.00407 0.00187 -0.00554
Cl17 -0.00029 0.00022 0.00011
Cl18 -0.00037 0.00039 0.00028
Cu1 0.00677 0.00194 0.00318
Zn1 0.00006 -0.00004 0.00080
Zn2 0.02102 0.00813 -0.05248
Zn3 0.00030 0.00170 0.00196
Se1 -0.04833 -0.05146 0.09205
Se2 0.00553 -0.00337 -0.00530
Se3 0.00051 0.00044 0.00046

Se2 moved by 0.01500 0.00000 -0.00002; energy -61929.115893
Na1 0.00040 0.00047 -0.00049
Na2 0.00058 -0.00042 0.00001
Na3 -0.00004 -0.00032 -0.00161
Na4 0.00020 0.00021 0.00005
Na5 -0.00011 -0.00050 -0.00054
Si1 0.01723 0.01435 -0.00281
Si2 0.00018 -0.00127 -0.00134
Si3 0.00329 0.00052 0.00065
Cl1 0.00018 0.00030 0.00063
Cl2 -0.00358 -0.00308 -0.00072
Cl3 0.00226 -0.01187 0.00612
Cl4 0.00348 0.01185 -0.00481
Cl5 -0.00153 -0.00051 -0.00004
Cl6 -0.00007 -0.00034 -0.00008
Cl7 -0.00038 0.00079 -0.00056
Cl8 -0.00013 -0.00010 0.00043
Cl9 0.00008 0.00043 0.00061
Cl10 -0.00040 -0.00018 0.00030
Cl11 0.00323 -0.00530 0.00269
Cl12 0.00605 0.00179 0.00325
Cl13 -0.00018 -0.00024 -0.00043
Cl14 0.00064 0.00010 0.00034
Cl15 0.00010 -0.00061 0.00034
Cl16 0.00232 -0.00063 0.00027
Cl17 -0.00021 0.00053 0.00034
Cl18 -0.00063 0.00056 0.00067
Cu1 0.01082 -0.00204 -0.02404
Zn1 0.00022 -0.00037 -0.00091
Zn2 -0.00104 -0.00018 0.00063
Zn3 0.03625 0.00711 0.03166
Se1 0.01110 -0.00155 -0.00273
Se2 -0.09078 -0.00976 -0.00863
Se3 0.00045 0.00048 0.00073

Se2 moved by -0.01500 0.00000 0.00002; energy -61929.115852
Na1 0.00021 0.00033 0.00006
Na2 0.00008 0.00013 0.00040
Na3 -0.00041 -0.00024 0.00149
Na4 -0.00007 0.00028 0.00057
Na5 -0.00007 -0.00041 -0.00053
Si1 -0.01700 -0.01268 0.00024
Si2 0.00029 -0.00125 -0.00036
Si3 -0.00186 -0.00176 0.00012
Cl1 -0.00009 0.00045 0.00018
Cl2 0.00318 0.00264 0.00096
Cl3 -0.00313 0.01197 -0.00631
Cl4 -0.00354 -0.01212 0.00523
Cl5 -0.00009 -0.00082 0.00020
Cl6 0.00027 0.00047 0.00095
Cl7 0.00036 0.00060 -0.00016
Cl8 -0.00019 -0.00011 -0.00003
Cl9 0.00023 0.00072 0.00025
Cl10 -0.00055 -0.00025 -0.00021
Cl11 -0.00285 0.00430 -0.00353
Cl12 -0.00746 -0.00225 -0.00378
Cl13 0.00096 0.00009 0.00016
Cl14 0.00007 0.00005 0.00028
Cl15 -0.00024 -0.00098 0.00007
Cl16 -0.00389 0.00032 -0.00122
Cl17 -0.00036 0.00036 0.00017
Cl18 -0.00040 0.00050 0.00028
Cu1 -0.01300 0.00172 0.02710
Zn1 0.00022 -0.00035 -0.00021
Zn2 0.00137 0.00178 -0.00152
Zn3 -0.03633 -0.00554 -0.03219
Se1 -0.01052 0.00238 0.00211
Se2 0.09439 0.00929 0.00859
Se3 0.00040 0.00061 0.00064

Se2 moved by -0.00201 0.01486 -0.00002; energy -61929.114964
Na1 0.00046 0.00077 0.00012
Na2 -0.00045 -0.00152 -0.00090
Na3 -0.00066 0.00044 0.00122
Na4 -0.00012 -0.00038 0.00114
Na5 -0.00009 -0.00059 -0.00046
Si1 0.00825 0.16575 -0.02326
Si2 0.00062 -0.00202 0.00017
Si3 0.00060 -0.00404 -0.00007
Cl1 -0.00010 0.00079 -0.00006
Cl2 -0.00005 0.01276 0.00445
Cl3 -0.00462 0.00847 -0.00520
Cl4 0.00642 0.01007 -0.00464
Cl5 -0.00136 0.00110 0.00025
Cl6 0.00002 0.00075 0.00080
Cl7 0.00054 0.00257 -0.00029
Cl8 -0.00029 0.00026 -0.00011
Cl9 0.00051 0.00138 0.00068
Cl10 -0.00073 0.00055 0.00015
Cl11 -0.00771 0.00763 -0.00530
Cl12 0.00011 -0.00177 0.00052
Cl13 0.00064 -0.00203 -0.00308
Cl14 0.00038 -0.00092 -0.00027
Cl15 -0.00006 -0.00082 0.00028
Cl16 -0.00228 -0.00208 0.00150
Cl17 -0.00045 0.00054 0.00006
Cl18 -0.00045 0.00066 0.00018
Cu1 -0.00181 0.00634 0.00467
Zn1 0.00011 -0.00105 -0.00035
Zn2 -0.00014 0.00268 -0.00162
Zn3 0.00183 0.00593 0.00342
Se1 -0.00400 0.00050 0.00307
Se2 0.00439 -0.21319 0.02240
Se3 0.00043 0.00070 0.00053

Se2 moved by 0.00201 -0.01486 0.00002; energy -61929.114897
Na1 0.00015 0.00003 -0.00056
Na2 0.00113 0.00123 0.00133
Na3 0.00024 -0.00100 -0.00130
Na4 0.00025 0.00089 -0.00053
Na5 -0.00010 -0.00032 -0.00061
Si1 -0.00889 -0.17690 0.02322
Si2 -0.00015 -0.00049 -0.00190
Si3 0.00087 0.00285 0.00082
Cl1 0.00020 -0.00005 0.00088
Cl2 -0.00034 -0.01367 -0.00442
Cl3 0.00392 -0.00855 0.00512
Cl4 -0.00669 -0.01045 0.00510
Cl5 -0.00028 -0.00239 -0.00008
Cl6 0.00019 -0.00064 0.00006
Cl7 -0.00054 -0.00113 -0.00041
Cl8 -0.00003 -0.00049 0.00053
Cl9 -0.00021 -0.00024 0.00018
Cl10 -0.00022 -0.00099 -0.00006
Cl11 0.00804 -0.00863 0.00444
Cl12 -0.00139 0.00145 -0.00092
Cl13 0.00019 0.00189 0.00290
Cl14 0.00033 0.00108 0.00091
Cl15 -0.00008 -0.00077 0.00013
Cl16 0.00077 0.00175 -0.00244
Cl17 -0.00012 0.00036 0.00045
Cl18 -0.00059 0.00039 0.00077
Cu1 -0.00013 -0.00692 -0.00265
Zn1 0.00034 0.00034 -0.00077
Zn2 0.00045 -0.00111 0.00074
Zn3 -0.00065 -0.00429 -0.00191
Se1 0.00462 0.00022 -0.00388
Se2 -0.00173 0.22639 -0.02601
Se3 0.00041 0.00039 0.00084

Se2 moved by -0.00317 -0.00184 0.01455; energy -61929.115496
Na1 0.00076 0.00062 -0.00154
Na2 0.00008 -0.00016 0.00136
Na3 -0.00129 0.00036 0.00199
Na4 -0.00018 0.00124 -0.00032
Na5 -0.00005 -0.00055 -0.00124
Si1 -0.00698 -0.04539 0.02630
Si2 0.00004 -0.00099 -0.00330
Si3 0.00001 -0.00158 0.00183
Cl1 0.00029 -0.00022 0.00139
Cl2 0.00134 0.00897 -0.00107
Cl3 0.00507 -0.00942 0.00112
Cl4 -0.00747 -0.01451 0.00163
Cl5 -0.00051 -0.00056 -0.00002
Cl6 0.00022 0.00030 0.00058
Cl7 -0.00022 0.00017 -0.00081
Cl8 -0.00021 -0.00046 0.00112
Cl9 0.00028 0.00053 0.00099
Cl10 -0.00056 -0.00046 0.00018
Cl11 0.00368 -0.00380 0.00102
Cl12 -0.00100 0.00033 0.00033
Cl13 0.00059 -0.00105 0.01473
Cl14 0.00049 0.00033 0.00106
Cl15 0.00022 -0.00067 0.00135
Cl16 -0.00030 0.00027 0.01251
Cl17 0.00006 0.00063 0.00074
Cl18 -0.00098 0.00061 0.00116
Cu1 -0.02923 0.00481 0.04569
Zn1 0.00003 -0.00004 -0.00155
Zn2 -0.00121 0.00087 -0.00219
Zn3 0.02562 0.00510 0.02662
Se1 -0.00423 0.00277 0.00417
Se2 0.01509 0.05179 -0.13704
Se3 0.00051 0.00037 0.00120

Se2 moved by 0.00317 0.00184 -0.01455; energy -61929.115534
Na1 -0.00015 0.00017 0.00114
Na2 0.00058 -0.00013 -0.00095
Na3 0.00098 -0.00090 -0.00220
Na4 0.00031 -0.00077 0.00095
Na5 -0.00014 -0.00035 0.00019
Si1 0.00706 0.04593 -0.02903
Si2 0.00043 -0.00153 0.00162
Si3 0.00139 0.00043 -0.00113
Cl1 -0.00020 0.00097 -0.00059
Cl2 -0.00171 -0.00946 0.00133
Cl3 -0.00582 0.00948 -0.00141
Cl4 0.00728 0.01415 -0.00132
Cl5 -0.00111 -0.00080 0.00019
Cl6 -0.00001 -0.00019 0.00028
Cl7 0.00023 0.00120 0.00013
Cl8 -0.00011 0.00026 -0.00072
Cl9 0.00003 0.00062 -0.00014
Cl10 -0.00039 0.00003 -0.00009
Cl11 -0.00332 0.00279 -0.00184
Cl12 -0.00033 -0.00070 -0.00077
Cl13 0.00024 0.00095 -0.01548
Cl14 0.00022 -0.00016 -0.00044
Cl15 -0.00036 -0.00093 -0.00097
Cl16 -0.00117 -0.00056 -0.01311
Cl17 -0.00063 0.00026 -0.00024
Cl18 -0.00004 0.00044 -0.00023
Cu1 0.02496 -0.00464 -0.04025
Zn1 0.00042 -0.00069 0.00044
Zn2 0.00153 0.00072 0.00134
Zn3 -0.02578 -0.00360 -0.02583
Se1 0.00472 -0.00198 -0.00492
Se2 -0.00946 -0.05150 0.13386
Se3 0.00034 0.00072 0.00017

Se3 moved by 0.01500 0.00000 -0.00002; energy -61929.116196
Na1 0.00013 0.00196 -0.00023
Na2 0.00101 -0.00020 -0.00029
Na3 0.00007 -0.00028 -0.00010
Na4 -0.00062 0.00072 0.00018
Na5 0.00585 0.00148 0.00222
Si1 0.00004 0.00011 -0.00165
Si2 0.02520 -0.02637 -0.00785
Si3 0.00106 -0.00019 0.00083
Cl1 -0.00202 -0.00508 0.00202
Cl2 -0.00025 -0.00004 0.00043
Cl3 -0.00034 0.00007 0.00008
Cl4 -0.00004 -0.00007 0.00024
Cl5 -0.00054 -0.00073 -0.00012
Cl6 0.00153 -0.00041 -0.00043
Cl7 -0.00016 0.00070 -0.00046
Cl8 -0.00057 -0.00238 0.00110
Cl9 0.00551 0.00155 0.00928
Cl10 0.00033 0.00038 -0.00355
Cl11 0.00035 -0.00089 -0.00031
Cl12 -0.00078 -0.00020 -0.00014
Cl13 0.00120 -0.00041 -0.00048
Cl14 0.00035 -0.00003 0.00037
Cl15 0.00535 0.00324 0.00041
Cl16 0.00005 -0.00139 -0.00077
Cl17 -0.00226 0.00951 0.00447
Cl18 0.00477 -0.01208 -0.00739
Cu1 -0.00109 -0.00011 0.00087
Zn1 0.00359 -0.00369 0.00662
Zn2 0.00080 0.00108 -0.00068
Zn3 0.00014 0.00087 0.00085
Se1 0.00018 0.00027 -0.00051
Se2 0.00116 0.00036 -0.00046
Se3 -0.05002 0.03246 -0.00457

Se3 moved by -0.01500 0.00000 0.00002; energy -61929.116189
Na1 0.00050 -0.00116 -0.00022
Na2 -0.00035 -0.00009 0.00071
Na3 -0.00049 -0.00030 0.00001
Na4 0.00075 -0.00024 0.00045
Na5 -0.00532 -0.00221 -0.00311
Si1 -0.00008 0.00029 -0.00059
Si2 -0.02416 0.02316 0.00578
Si3 0.00040 -0.00106 -0.00008
Cl1 0.00212 0.00585 -0.00122
Cl2 -0.00012 -0.00039 -0.00017
Cl3 -0.00055 0.00015 -0.00038
Cl4 0.00002 -0.00007 0.00007
Cl5 -0.00109 -0.00060 0.00028
Cl6 -0.00132 0.00055 0.00126
Cl7 0.00012 0.00069 -0.00027
Cl8 0.00025 0.00214 -0.00067
Cl9 -0.00518 -0.00039 -0.00834
Cl10 -0.00127 -0.00080 0.00362
Cl11 0.00005 -0.00015 -0.00051
Cl12 -0.00057 -0.00018 -0.00030
Cl13 -0.00036 0.00028 0.00014
Cl14 0.00037 0.00017 0.00026
Cl15 -0.00558 -0.00496 0.00000
Cl16 -0.00153 0.00102 -0.00012
Cl17 0.00168 -0.00859 -0.00393
Cl18 -0.00582 0.01328 0.00846
Cu1 -0.00087 -0.00039 0.00117
Zn1 -0.00329 0.00305 -0.00818
Zn2 -0.00054 0.00050 -0.00024
Zn3 0.00088 0.00074 0.00056
Se1 0.00043 0.00051 -0.00024
Se2 0.00111 0.00034 -0.00065
Se3 0.04978 -0.03094 0.00643

Se3 moved by -0.00201 0.01486 -0.00002; energy -61929.114672
Na1 0.00080 -0.00252 -0.00184
Na2 0.00036 0.00069 0.00103
Na3 -0.00063 -0.00135 0.00085
Na4 0.00047 -0.00081 0.00110
Na5 0.00259 0.00416 -0.00024
Si1 -0.00005 0.00000 0.00037
Si2 -0.03040 0.18579 0.04984
Si3 0.00102 -0.00091 0.00054
Cl1 -0.00463 0.01681 -0.00383
Cl2 -0.00016 -0.00052 -0.00057
Cl3 -0.00075 0.00030 -0.00061
Cl4 0.00023 0.00007 -0.00021
Cl5 -0.00104 -0.00058 0.00006
Cl6 -0.00017 0.00001 0.00039
Cl7 -0.00025 0.00094 -0.00069
Cl8 -0.00298 0.01248 -0.00490
Cl9 -0.00268 -0.00222 -0.00426
Cl10 -0.00060 -0.00008 -0.00350
Cl11 -0.00021 0.00022 -0.00084
Cl12 -0.00065 0.00006 -0.00004
Cl13 0.00064 0.00144 0.00074
Cl14 -0.00010 0.00201 0.00007
Cl15 0.00389 0.00411 0.00219
Cl16 -0.00128 0.00599 0.00264
Cl17 0.00252 0.01134 0.00686
Cl18 -0.00686 0.00691 0.00581
Cu1 -0.00087 -0.00039 0.00108
Zn1 0.00015 0.00990 -0.01769
Zn2 -0.00087 -0.00234 -0.00289
Zn3 0.00111 -0.00005 0.00038
Se1 0.00040 0.00062 -0.00021
Se2 0.00107 0.00050 -0.00074
Se3 0.03989 -0.25235 -0.03092

Se3 moved by 0.00201 -0.01486 0.00002; energy -61929.114722
Na1 -0.00020 0.00327 0.00140
Na2 0.00031 -0.00097 -0.00061
Na3 0.00021 0.00075 -0.00094
Na4 -0.00035 0.00127 -0.00049
Na5 -0.00281 -0.00506 -0.00083
Si1 0.00001 0.00038 -0.00260
Si2 0.02857 -0.17625 -0.04761
Si3 0.00043 -0.00036 0.00022
Cl1 0.00454 -0.01539 0.00437
Cl2 -0.00021 0.00009 0.00082
Cl3 -0.00015 -0.00007 0.00030
Cl4 -0.00025 -0.00020 0.00052
Cl5 -0.00058 -0.00075 0.00011
Cl6 0.00037 0.00013 0.00049
Cl7 0.00022 0.00046 -0.00003
Cl8 0.00271 -0.01286 0.00538
Cl9 0.00289 0.00338 0.00502
Cl10 -0.00033 -0.00032 0.00355
Cl11 0.00061 -0.00125 0.00003
Cl12 -0.00070 -0.00044 -0.00039
Cl13 0.00020 -0.00155 -0.00105
Cl14 0.00081 -0.00183 0.00054
Cl15 -0.00408 -0.00569 -0.00178
Cl16 -0.00021 -0.00643 -0.00361
Cl17 -0.00293 -0.01014 -0.00614
Cl18 0.00558 -0.00569 -0.00468
Cu1 -0.00111 -0.00012 0.00094
Zn1 0.00038 -0.01069 0.01732
Zn2 0.00119 0.00391 0.00203
Zn3 -0.00008 0.00166 0.00100
Se1 0.00021 0.00015 -0.00055
Se2 0.00120 0.00020 -0.00036
Se3 -0.03646 0.24064 0.02762

Se3 moved by -0.00317 -0.00184 0.01455; energy -61929.115659
Na1 -0.00019 0.00052 0.00108
Na2 0.00019 -0.00060 -0.00118
Na3 -0.00042 0.00026 -0.00033
Na4 0.00038 0.00122 0.00110
Na5 0.00088 -0.00058 0.00204
Si1 0.00002 0.00034 -0.00347
Si2 -0.01100 0.03439 0.03645
Si3 0.00040 -0.00253 -0.00318
Cl1 0.00608 -0.01734 0.00188
Cl2 -0.00022 0.00030 0.00115
Cl3 0.00004 -0.00007 0.00043
Cl4 -0.00044 -0.00023 0.00068
Cl5 -0.00111 -0.00054 0.00097
Cl6 -0.00095 0.00126 0.00370
Cl7 0.00059 0.00044 0.00077
Cl8 0.00039 -0.00152 0.00038
Cl9 0.00733 0.00047 0.00718
Cl10 -0.00100 -0.00290 0.00652
Cl11 0.00018 -0.00093 0.00006
Cl12 -0.00058 -0.00005 0.00005
Cl13 0.00009 -0.00009 0.00034
Cl14 0.00080 -0.00067 0.00022
Cl15 -0.00180 -0.00212 -0.00138
Cl16 -0.00121 0.00080 0.00058
Cl17 0.00125 0.00424 -0.00336
Cl18 -0.00541 0.00945 0.00046
Cu1 -0.00086 -0.00040 0.00079
Zn1 0.00392 -0.02187 0.07298
Zn2 -0.00031 0.00142 -0.00041
Zn3 0.00033 0.00110 -0.00011
Se1 0.00032 0.00068 -0.00012
Se2 0.00118 0.00018 -0.00005
Se3 0.00112 -0.00442 -0.12623

Se3 moved by 0.00317 0.00184 -0.01455; energy -61929.115662
Na1 0.00080 0.00032 -0.00154
Na2 0.00048 0.00031 0.00160
Na3 0.00000 -0.00084 0.00026
Na4 -0.00024 -0.00074 -0.00049
Na5 -0.00113 -0.00038 -0.00314
Si1 -0.00007 0.00006 0.00123
Si2 0.01173 -0.03762 -0.03882
Si3 0.00106 0.00128 0.00398
Cl1 -0.00605 0.01820 -0.00106
Cl2 -0.00015 -0.00074 -0.00090
Cl3 -0.00093 0.00030 -0.00073
Cl4 0.00042 0.00010 -0.00037
Cl5 -0.00050 -0.00079 -0.00085
Cl6 0.00119 -0.00114 -0.00289
Cl7 -0.00063 0.00096 -0.00150
Cl8 -0.00073 0.00137 0.00005
Cl9 -0.00691 0.00069 -0.00622
Cl10 0.00001 0.00242 -0.00627
Cl11 0.00022 -0.00012 -0.00088
Cl12 -0.00077 -0.00032 -0.00049
Cl13 0.00075 -0.00004 -0.00068
Cl14 -0.00009 0.00081 0.00041
Cl15 0.00165 0.00051 0.00179
Cl16 -0.00030 -0.00114 -0.00148
Cl17 -0.00178 -0.00336 0.00382
Cl18 0.00427 -0.00828 0.00049
Cu1 -0.00111 -0.00011 0.00125
Zn1 -0.00265 0.01916 -0.07001
Zn2 0.00059 0.00020 -0.00046
Zn3 0.00069 0.00052 0.00153
Se1 0.00029 0.00009 -0.00065
Se2 0.00109 0.00052 -0.00107
Se3 -0.00126 0.00803 0.12406
```

The force constants are Φ(iα, jβ) = −ΔF(jβ)/Δu(iα), with the forces at rest taken off. In the first cell the force on Na1 changes by -0.03718 eV/Å along its shift, so its spring that way is 0.03718/0.015 = 2.478 eV/Å² from this one sense. The two senses are averaged, and symmetry supplies the other atoms.

An exact Φ is symmetric, and each row sums to zero over the atoms, since moving the whole crystal costs nothing. The raw one is asymmetric by 0.00043 eV/Å² in root mean square and 0.0052 at most, and its sums miss zero by up to 0.008. Both faults were taken out. That repair, weighted by the masses and applied to a mode's eigenvector, measures the mode's noise, which is taken as no less than the root-mean-square asymmetry divided by the mode's mean mass, weighted by the squared displacements. For the lowest mode its size is 4.12e-05 eV/Å²/amu, which is worth 521.47 × √4.12e-05 = 3.3 cm⁻¹. A mode whose frequency is under its own noise can't be told from zero.

Each site's own block of Φ gives the springs that hold it when all other atoms stand still, and the frequencies at which it would rattle alone:

| Site | Atoms | Principal springs (eV/Å²) | Lone frequencies (cm⁻¹) |
| --- | --- | --- | --- |
| Na1 | 1 | 0.86 1.17 3.78 | 101 118 211 |
| Na2 | 1 | 0.78 1.39 1.76 | 96 128 144 |
| Na3 | 1 | 0.77 1.25 3.52 | 96 122 204 |
| Na4 | 1 | 1.30 2.38 3.91 | 124 168 215 |
| Na5 | 1 | 1.24 1.80 2.43 | 121 146 170 |
| Si1 | 1 | 20.97 21.52 23.73 | 451 456 479 |
| Si2 | 1 | 19.79 22.69 24.85 | 438 469 491 |
| Si3 | 1 | 18.66 22.19 22.36 | 425 464 465 |
| Cl1 | 1 | 2.12 2.45 18.22 | 127 137 374 |
| Cl2 | 1 | 1.74 2.37 16.75 | 115 135 358 |
| Cl3 | 1 | 1.98 2.07 19.21 | 123 126 384 |
| Cl4 | 1 | 1.84 2.63 17.24 | 119 142 364 |
| Cl5 | 1 | 1.66 2.44 17.62 | 113 137 368 |
| Cl6 | 1 | 1.44 2.25 16.27 | 105 131 353 |
| Cl7 | 1 | 1.95 2.62 14.91 | 122 142 338 |
| Cl8 | 1 | 2.10 3.11 6.97 | 127 155 231 |
| Cl9 | 1 | 3.15 3.77 6.73 | 155 170 227 |
| Cl10 | 1 | 1.05 2.31 7.76 | 90 133 244 |
| Cl11 | 1 | 2.36 2.52 7.76 | 134 139 244 |
| Cl12 | 1 | 0.90 2.43 8.07 | 83 137 249 |
| Cl13 | 1 | 2.65 2.96 6.98 | 143 151 231 |
| Cl14 | 1 | 1.30 3.33 8.88 | 100 160 261 |
| Cl15 | 1 | 1.74 2.40 6.86 | 116 136 229 |
| Cl16 | 1 | 1.37 4.37 8.12 | 102 183 250 |
| Cl17 | 1 | 2.16 2.51 18.56 | 129 139 377 |
| Cl18 | 1 | 1.70 2.82 15.92 | 114 147 349 |
| Cu1 | 1 | 1.17 4.90 5.52 | 71 145 154 |
| Zn1 | 1 | 5.81 6.91 9.88 | 155 170 203 |
| Zn2 | 1 | 5.13 6.65 9.32 | 146 166 197 |
| Zn3 | 1 | 6.16 7.35 9.54 | 160 175 199 |
| Se1 | 1 | 4.73 8.68 15.91 | 128 173 234 |
| Se2 | 1 | 5.97 9.03 15.29 | 143 176 229 |
| Se3 | 1 | 2.91 8.56 17.10 | 100 172 243 |

### The modes

Dividing Φ by the square roots of the two masses gives the dynamical matrix, whose eigenvalues are the squared frequencies. Three are the crystal's rigid translations, which leaves 96 optical modes. The matrix was first split by the point group's representations, so that each mode has a label however close two frequencies lie. By symmetry the optical modes are 96A, allowed in both Raman and infrared spectra.

For the highest mode the eigenvalue is 1.2602 eV/Å²/amu, and 521.47 × √1.2602 = 585.4 cm⁻¹. These are transverse frequencies, without the field of a long polar wave. The number of atoms that take part is the inverse of the sum of the squares of their shares of the kinetic energy.

| Mode | cm⁻¹ | THz | Symmetry | Allowed in | Atoms taking part | Kinetic energy and motion |
| --- | --- | --- | --- | --- | --- | --- |
| 1 | 25.2 | 0.75 | A | Raman and infrared | 11.8 | Cl 73% |
| 2 | 29.9 | 0.90 | A | Raman and infrared | 21.9 | Cl 64% |
| 3 | 32.6 | 0.98 | A | Raman and infrared | 20.0 | Cl 58%, Se 20% |
| 4 | 38.4 | 1.15 | A | Raman and infrared | 9.9 | Cl 70% |
| 5 | 39.7 | 1.19 | A | Raman and infrared | 15.7 | Cl 53%, Se 15% |
| 6 | 41.9 | 1.26 | A | Raman and infrared | 21.7 | Cl 61% |
| 7 | 45.0 | 1.35 | A | Raman and infrared | 16.1 | Cl 54% |
| 8 | 45.3 | 1.36 | A | Raman and infrared | 10.2 | Cl 67% |
| 9 | 48.0 | 1.44 | A | Raman and infrared | 17.0 | Cl 51%, Se 23% |
| 10 | 49.7 | 1.49 | A | Raman and infrared | 21.8 | Cl 53%, Se 17% |
| 11 | 52.1 | 1.56 | A | Raman and infrared | 23.1 | Cl 61%, Na 16% |
| 12 | 54.5 | 1.63 | A | Raman and infrared | 15.3 | Cl 48%, Se 25%, Zn 19% |
| 13 | 57.6 | 1.73 | A | Raman and infrared | 20.5 | Cl 57%, Zn 16% |
| 14 | 59.5 | 1.78 | A | Raman and infrared | 18.9 | Cl 52%, Zn 18% |
| 15 | 62.0 | 1.86 | A | Raman and infrared | 16.9 | Cl 47%, Se 17%, Na 16% |
| 16 | 64.7 | 1.94 | A | Raman and infrared | 16.6 | Cl 56%, Na 18% |
| 17 | 65.7 | 1.97 | A | Raman and infrared | 11.2 | Cl 59%, Se 17% |
| 18 | 65.9 | 1.97 | A | Raman and infrared | 20.0 | Cl 52%, Zn 17% |
| 19 | 69.0 | 2.07 | A | Raman and infrared | 3.5 | Cu 52%, Cl 33% |
| 20 | 73.2 | 2.20 | A | Raman and infrared | 14.2 | Cl 66%, Na 22% |
| 21 | 74.8 | 2.24 | A | Raman and infrared | 18.9 | Cl 55%, Na 16% |
| 22 | 76.2 | 2.28 | A | Raman and infrared | 12.8 | Cl 42%, Na 26% |
| 23 | 79.8 | 2.39 | A | Raman and infrared | 19.8 | Cl 50%, Na 22% |
| 24 | 82.4 | 2.47 | A | Raman and infrared | 16.6 | Cl 48%, Na 27%, Zn 19% |
| 25 | 84.2 | 2.52 | A | Raman and infrared | 16.6 | Cl 44%, Na 30% |
| 26 | 86.6 | 2.60 | A | Raman and infrared | 13.3 | Cl 48%, Na 27%, Zn 17% |
| 27 | 87.2 | 2.61 | A | Raman and infrared | 11.4 | Cl 59%, Na 21% |
| 28 | 91.4 | 2.74 | A | Raman and infrared | 11.9 | Cl 59% |
| 29 | 94.1 | 2.82 | A | Raman and infrared | 12.2 | Cl 60%, Na 19% |
| 30 | 100.7 | 3.02 | A | Raman and infrared | 16.3 | Cl 54%, Na 30% |
| 31 | 102.6 | 3.07 | A | Raman and infrared | 15.3 | Cl 54%, Na 27% |
| 32 | 103.4 | 3.10 | A | Raman and infrared | 9.2 | Cl 67%, Na 20% |
| 33 | 109.2 | 3.27 | A | Raman and infrared | 13.8 | Cl 57%, Na 29% |
| 34 | 111.1 | 3.33 | A | Raman and infrared | 13.9 | Cl 46%, Na 32%, Zn 19% |
| 35 | 112.8 | 3.38 | A | Raman and infrared | 14.1 | Cl 51%, Na 39% |
| 36 | 115.0 | 3.45 | A | Raman and infrared | 17.8 | Cl 50%, Na 29% |
| 37 | 119.5 | 3.58 | A | Raman and infrared | 14.2 | Cl 65%, Na 18% |
| 38 | 121.3 | 3.64 | A | Raman and infrared | 7.2 | Cl 71%, Na 26% |
| 39 | 122.4 | 3.67 | A | Raman and infrared | 17.4 | Cl 58%, Na 24% |
| 40 | 126.6 | 3.79 | A | Raman and infrared | 12.8 | Cl 60%, Na 22% |
| 41 | 130.7 | 3.92 | A | Raman and infrared | 15.8 | Cl 68%, Na 18% |
| 42 | 131.5 | 3.94 | A | Raman and infrared | 14.9 | Cl 58%, Na 27% |
| 43 | 133.4 | 4.00 | A | Raman and infrared | 11.9 | Cl 66%, Na 20% |
| 44 | 134.1 | 4.02 | A | Raman and infrared | 20.6 | Cl 58%, Na 27% |
| 45 | 138.0 | 4.14 | A | Raman and infrared | 14.5 | Cl 68%, Na 20% |
| 46 | 139.9 | 4.19 | A | Raman and infrared | 11.9 | Cl 52%, Na 37% |
| 47 | 141.9 | 4.25 | A | Raman and infrared | 10.7 | Cl 54%, Na 39% |
| 48 | 146.6 | 4.40 | A | Raman and infrared | 11.4 | Cl 67%, Na 16% |
| 49 | 150.1 | 4.50 | A | Raman and infrared | 10.4 | Cl 48%, Na 41% |
| 50 | 154.6 | 4.63 | A | Raman and infrared | 10.6 | Cl 59%, Na 25% |
| 51 | 157.2 | 4.71 | A | Raman and infrared | 7.0 | Cl 63%, Na 28% |
| 52 | 159.0 | 4.77 | A | Raman and infrared | 8.6 | Cl 63%, Na 30% |
| 53 | 161.4 | 4.84 | A | Raman and infrared | 12.5 | Cl 49%, Se 22% |
| 54 | 164.6 | 4.93 | A | Raman and infrared | 10.2 | Cl 67%, Na 23% |
| 55 | 169.7 | 5.09 | A | Raman and infrared | 10.0 | Cl 49%, Na 45% |
| 56 | 174.2 | 5.22 | A | Raman and infrared | 8.2 | Cl 65%, Na 16% |
| 57 | 180.2 | 5.40 | A | Raman and infrared | 11.1 | Cl 46%, Se 29% |
| 58 | 185.1 | 5.55 | A | Raman and infrared | 6.0 | Cl 58%, Se 26% |
| 59 | 190.7 | 5.72 | A | Raman and infrared | 9.4 | Cl 45%, Se 23%, Cu 17% |
| 60 | 191.2 | 5.73 | A | Raman and infrared | 7.5 | Cl 48%, Na 35% |
| 61 | 192.7 | 5.78 | A | Raman and infrared | 6.8 | Cl 62%, Se 21% |
| 62 | 196.1 | 5.88 | A | Raman and infrared | 9.4 | Cl 57%, Se 22% |
| 63 | 197.4 | 5.92 | A | Raman and infrared | 16.6 | Cl 60%, Se 15% |
| 64 | 199.4 | 5.98 | A | Raman and infrared | 12.7 | Cl 62% |
| 65 | 199.9 | 5.99 | A | Raman and infrared | 18.5 | Cl 58% |
| 66 | 206.7 | 6.20 | A | Raman and infrared | 13.6 | Cl 59% |
| 67 | 208.3 | 6.24 | A | Raman and infrared | 7.9 | Cl 67% |
| 68 | 209.2 | 6.27 | A | Raman and infrared | 10.4 | Cl 61% |
| 69 | 216.9 | 6.50 | A | Raman and infrared | 9.4 | Cl 45%, Se 21% |
| 70 | 222.7 | 6.68 | A | Raman and infrared | 12.5 | Cl 46%, Se 31% |
| 71 | 224.9 | 6.74 | A | Raman and infrared | 14.2 | Cl 42%, Se 26% |
| 72 | 226.6 | 6.79 | A | Raman and infrared | 2.4 | Na 62%, Cl 33% |
| 73 | 230.4 | 6.91 | A | Raman and infrared | 14.1 | Cl 41%, Se 34% |
| 74 | 236.6 | 7.09 | A | Raman and infrared | 3.6 | Na 52%, Cl 37% |
| 75 | 243.0 | 7.29 | A | Raman and infrared | 2.9 | Na 60%, Cl 33% |
| 76 | 255.8 | 7.67 | A | Raman and infrared | 4.8 | Cl 69%, Zn 25% |
| 77 | 257.2 | 7.71 | A | Raman and infrared | 4.1 | Cl 68%, Zn 23% |
| 78 | 261.8 | 7.85 | A | Raman and infrared | 4.6 | Cl 67%, Zn 29% |
| 79 | 270.9 | 8.12 | A | Raman and infrared | 6.5 | Cl 74%, Zn 17% |
| 80 | 273.0 | 8.19 | A | Raman and infrared | 3.7 | Cl 78% |
| 81 | 282.5 | 8.47 | A | Raman and infrared | 2.1 | Cl 72%, Zn 24% |
| 82 | 292.5 | 8.77 | A | Raman and infrared | 2.5 | Cl 64%, Zn 32% |
| 83 | 294.5 | 8.83 | A | Raman and infrared | 2.1 | Cl 62%, Zn 34% |
| 84 | 308.8 | 9.26 | A | Raman and infrared | 2.1 | Cl 67%, Zn 31% |
| 85 | 341.6 | 10.24 | A | Raman and infrared | 4.7 | Cl 72%, Se 18% |
| 86 | 347.5 | 10.42 | A | Raman and infrared | 4.8 | Cl 69%, Se 18% |
| 87 | 352.6 | 10.57 | A | Raman and infrared | 4.6 | Cl 73%, Se 18% |
| 88 | 510.5 | 15.31 | A | Raman and infrared | 2.1 | Si 68%, Cl 30%; stretches Si–Cl |
| 89 | 523.9 | 15.71 | A | Raman and infrared | 3.7 | Si 69%, Cl 27%; stretches Si–Cl |
| 90 | 530.0 | 15.89 | A | Raman and infrared | 2.2 | Si 67%, Cl 31%; stretches Si–Cl |
| 91 | 536.6 | 16.09 | A | Raman and infrared | 2.9 | Si 71%, Cl 24%; stretches Si–Cl |
| 92 | 548.1 | 16.43 | A | Raman and infrared | 4.1 | Si 66%, Cl 32%; stretches Si–Cl |
| 93 | 554.8 | 16.63 | A | Raman and infrared | 3.9 | Si 67%, Cl 31%; stretches Si–Cl |
| 94 | 562.4 | 16.86 | A | Raman and infrared | 2.1 | Si 66%, Cl 34%; stretches Si–Cl |
| 95 | 578.7 | 17.35 | A | Raman and infrared | 3.9 | Si 66%, Cl 33%; stretches Si–Cl |
| 96 | 585.4 | 17.55 | A | Raman and infrared | 4.0 | Si 66%, Cl 34%; stretches Si–Cl |

The eigenvectors of the lowest and highest modes follow, weighted by mass and of unit length, with one partner of any degenerate set:

| Atom | 25 cm⁻¹ (A) | 30 cm⁻¹ (A) | 33 cm⁻¹ (A) | 579 cm⁻¹ (A) | 585 cm⁻¹ (A) |
| --- | --- | --- | --- | --- | --- |
| Na1 | 0.055 -0.112 -0.014 | -0.022 -0.103 0.119 | 0.023 -0.152 0.050 | 0.005 0.001 -0.006 | -0.003 0.006 0.015 |
| Na2 | -0.028 -0.027 0.030 | 0.076 0.135 0.028 | -0.017 0.079 -0.028 | 0.005 0.001 0.006 | 0.006 0.006 -0.006 |
| Na3 | -0.064 -0.079 0.004 | 0.051 0.185 0.079 | -0.063 0.082 0.084 | -0.001 0.001 0.004 | -0.001 -0.004 -0.001 |
| Na4 | -0.078 -0.015 0.037 | 0.055 0.089 0.008 | 0.008 -0.042 0.013 | 0.001 0.003 0.000 | 0.000 -0.002 0.004 |
| Na5 | -0.081 -0.151 -0.016 | 0.024 -0.056 -0.064 | 0.088 -0.083 0.050 | 0.006 -0.015 -0.012 | -0.006 0.013 0.018 |
| Si1 | 0.078 0.051 -0.042 | 0.002 -0.028 -0.079 | -0.012 0.146 -0.044 | -0.482 0.099 -0.305 | -0.383 0.103 -0.393 |
| Si2 | -0.071 0.019 -0.135 | -0.035 0.057 -0.051 | 0.105 -0.143 -0.067 | -0.286 -0.242 -0.423 | 0.272 0.125 0.501 |
| Si3 | 0.109 0.010 0.043 | -0.074 -0.135 -0.006 | -0.065 0.099 0.058 | -0.020 0.031 0.033 | -0.022 -0.031 -0.042 |
| Cl1 | 0.186 -0.035 -0.242 | 0.025 -0.025 -0.126 | 0.071 -0.226 -0.103 | 0.031 -0.071 0.138 | -0.048 0.119 -0.211 |
| Cl2 | -0.031 0.080 -0.066 | 0.130 0.107 -0.160 | -0.046 0.195 -0.075 | 0.005 0.041 0.077 | -0.001 0.064 0.119 |
| Cl3 | 0.179 0.058 -0.166 | -0.071 -0.109 -0.028 | 0.013 0.135 -0.100 | 0.300 -0.118 0.231 | 0.283 -0.114 0.227 |
| Cl4 | 0.161 0.030 0.077 | -0.061 -0.147 -0.269 | 0.006 0.139 -0.029 | 0.117 0.032 -0.049 | 0.050 0.010 -0.009 |
| Cl5 | 0.112 -0.018 -0.076 | -0.080 -0.095 0.130 | -0.072 0.162 0.189 | 0.007 -0.002 -0.003 | 0.015 0.005 -0.001 |
| Cl6 | 0.266 0.040 0.098 | -0.239 -0.165 -0.066 | -0.213 0.014 0.062 | 0.010 -0.016 -0.023 | -0.008 0.014 0.022 |
| Cl7 | 0.041 0.043 0.135 | -0.010 -0.185 -0.084 | -0.002 0.146 0.020 | -0.002 0.000 -0.003 | 0.010 -0.003 0.014 |
| Cl8 | -0.110 0.032 0.046 | 0.020 0.105 0.064 | 0.024 -0.137 0.075 | 0.004 -0.013 0.003 | -0.003 0.009 -0.007 |
| Cl9 | -0.093 0.001 -0.005 | 0.053 0.114 -0.039 | 0.017 -0.058 0.020 | 0.005 0.008 0.003 | -0.007 -0.010 -0.009 |
| Cl10 | -0.117 0.062 0.032 | 0.065 0.142 0.075 | 0.023 -0.071 0.029 | 0.000 -0.001 0.002 | 0.003 -0.001 -0.007 |
| Cl11 | -0.125 -0.019 0.027 | 0.168 0.151 0.017 | -0.019 0.084 0.023 | 0.000 0.001 -0.001 | -0.001 0.003 0.003 |
| Cl12 | -0.039 -0.029 0.122 | 0.044 0.169 -0.072 | -0.054 0.087 -0.024 | -0.004 -0.001 -0.005 | -0.002 0.003 0.005 |
| Cl13 | -0.120 -0.032 0.030 | 0.106 0.122 0.018 | -0.013 -0.041 0.018 | -0.004 -0.004 -0.011 | 0.003 0.006 0.006 |
| Cl14 | 0.071 -0.075 -0.041 | 0.038 -0.108 -0.020 | 0.100 -0.019 -0.154 | -0.008 -0.004 -0.002 | -0.003 -0.006 -0.012 |
| Cl15 | 0.022 -0.133 0.072 | 0.024 -0.090 -0.007 | -0.010 -0.126 0.020 | -0.001 -0.004 -0.001 | 0.000 -0.001 -0.006 |
| Cl16 | 0.086 -0.018 0.038 | -0.021 -0.053 0.100 | -0.017 -0.203 0.002 | 0.003 0.001 -0.001 | 0.001 -0.008 0.004 |
| Cl17 | -0.179 0.004 0.009 | -0.094 0.098 -0.012 | 0.192 -0.139 -0.193 | 0.251 0.171 0.179 | -0.231 -0.153 -0.168 |
| Cl18 | -0.235 0.178 -0.380 | -0.108 0.148 -0.160 | 0.178 -0.043 -0.006 | -0.021 0.015 0.032 | 0.037 -0.013 -0.049 |
| Cu1 | 0.132 0.001 0.064 | -0.016 -0.128 0.133 | -0.077 0.074 0.069 | 0.002 -0.003 -0.003 | 0.001 -0.001 -0.007 |
| Zn1 | -0.185 0.044 0.045 | 0.036 0.137 0.065 | 0.063 -0.185 0.057 | -0.005 0.003 -0.014 | 0.004 0.000 0.018 |
| Zn2 | 0.112 -0.089 0.018 | -0.032 -0.176 0.037 | 0.014 -0.055 -0.049 | -0.003 0.007 0.004 | 0.004 0.007 0.003 |
| Zn3 | -0.086 0.011 0.090 | 0.112 0.157 -0.002 | -0.068 0.107 -0.006 | 0.005 -0.005 0.011 | 0.002 -0.009 -0.002 |
| Se1 | 0.142 0.017 0.067 | -0.030 -0.225 0.024 | -0.066 0.161 -0.015 | 0.003 -0.007 -0.001 | 0.002 0.008 0.002 |
| Se2 | 0.034 0.100 -0.014 | -0.002 -0.011 0.126 | -0.092 0.258 0.014 | 0.002 -0.025 0.006 | 0.002 -0.030 0.013 |
| Se3 | -0.165 -0.039 0.002 | -0.087 0.052 0.059 | 0.062 -0.296 0.029 | -0.006 0.077 0.035 | 0.002 -0.051 -0.032 |

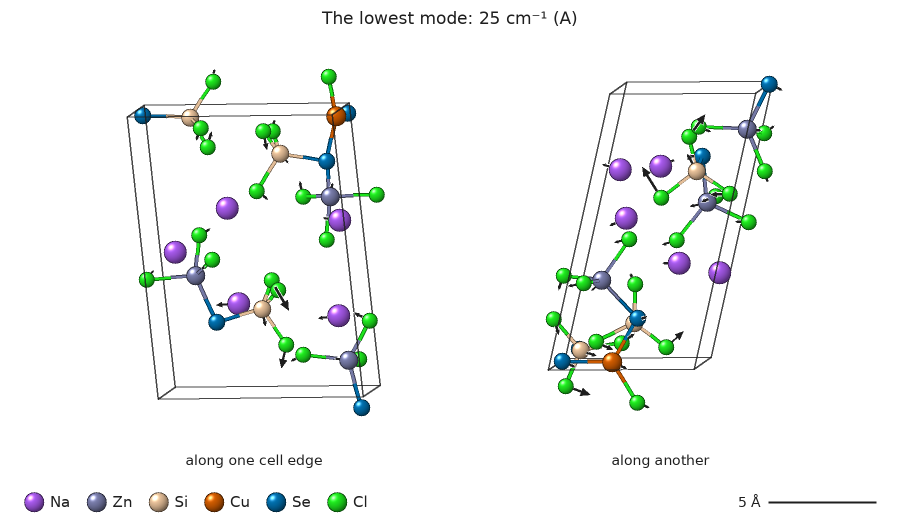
The lowest mode of polymorph F1 of Na5Zn3CuSi3Se3Cl18, at 25 cm⁻¹ (A). Its kinetic energy and motion: Cl 73%. The arrows give the atoms' displacements, much enlarged and seen along two edges of the cell. Those under 15% of the largest are left out.

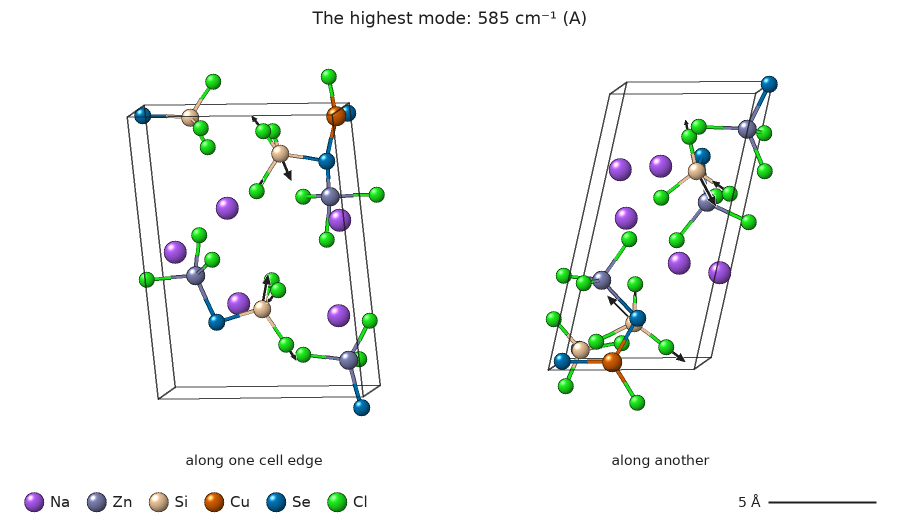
The highest mode of polymorph F1 of Na5Zn3CuSi3Se3Cl18, at 585 cm⁻¹ (A). Its kinetic energy and motion: Si 66%, Cl 34%; stretches Si–Cl. The arrows give the atoms' displacements, much enlarged and seen along two edges of the cell. Those under 15% of the largest are left out.

### Convergence and error bars

To test the settings, a mode was frozen in, by 0.03 Å for the atom that moves most, in both senses. The table has its normal coordinate Q in Å √amu, and the returned forces projected on it, in eV/(Å √amu). The frequency is 521.47 times the root of (F₋ − F₊)/2Q.

| Mode | k-mesh | Cutoff (eV) | Q | F₊ | F₋ | cm⁻¹ |
| --- | --- | --- | --- | --- | --- | --- |
| 25 cm⁻¹ (A) | 4×3×2 | 500 | 0.37164 | -0.000892 | 0.000855 | 25.28 |
| 25 cm⁻¹ (A) | 5×4×3 | 500 | 0.37164 | -0.000892 | 0.000854 | 25.28 |
| 25 cm⁻¹ (A) | 4×3×2 | 650 | 0.37164 | -0.000900 | 0.000848 | 25.29 |
| 585 cm⁻¹ (A) | 4×3×2 | 500 | 0.27222 | -0.335626 | 0.353530 | 586.70 |
| 585 cm⁻¹ (A) | 5×4×3 | 500 | 0.27222 | -0.335624 | 0.353531 | 586.70 |
| 585 cm⁻¹ (A) | 4×3×2 | 650 | 0.27222 | -0.335614 | 0.353459 | 586.67 |

So the mode at 25 cm⁻¹ (A) moves by 0.00 for the finer mesh, 0.01 for the higher cutoff, 0.10 for freezing the mode in place of single atoms and 0.22 for the noise in the force constants, which add in quadrature to ±0.3 cm⁻¹.

So the mode at 585 cm⁻¹ (A) moves by 0.00 for the finer mesh, 0.04 for the higher cutoff, 1.31 for freezing the mode in place of single atoms and 0.03 for the noise in the force constants, which add in quadrature to ±1.4 cm⁻¹.

The error bars are numerical, and rounded up. They leave out the functional's own error, which is usually the larger, and all effects of temperature.

### Against the learned potential

The search for structures calculated the same modes in its learned interatomic potential, which is neither PET-MAD nor PET-OMat, and returned the frequencies in the last column.

| Place | DFT (cm⁻¹) | Potential (cm⁻¹) |
| --- | --- | --- |
| 1 | 25 | 23 |
| 2 | 30 | 30 |
| 3 | 33 | 30 |
| 4 | 38 | 35 |
| 5 | 40 | 38 |
| 6 | 42 | 39 |
| 7 | 45 | 42 |
| 8 | 45 | 42 |
| 9 | 48 | 45 |
| 10 | 50 | 47 |
| 11 | 52 | 50 |
| 12 | 55 | 51 |
| 13 | 58 | 54 |
| 14 | 60 | 57 |
| 15 | 62 | 60 |
| 16 | 65 | 62 |
| 17 | 66 | 63 |
| 18 | 66 | 64 |
| 19 | 69 | 68 |
| 20 | 73 | 68 |
| 21 | 75 | 73 |
| 22 | 76 | 75 |
| 23 | 80 | 79 |
| 24 | 82 | 80 |
| 25 | 84 | 83 |
| 26 | 87 | 84 |
| 27 | 87 | 85 |
| 28 | 91 | 89 |
| 29 | 94 | 91 |
| 30 | 101 | 99 |
| 31 | 103 | 100 |
| 32 | 103 | 101 |
| 33 | 109 | 108 |
| 34 | 111 | 111 |
| 35 | 113 | 112 |
| 36 | 115 | 114 |
| 37 | 119 | 118 |
| 38 | 121 | 120 |
| 39 | 122 | 121 |
| 40 | 127 | 126 |
| 41 | 131 | 130 |
| 42 | 131 | 131 |
| 43 | 133 | 131 |
| 44 | 134 | 134 |
| 45 | 138 | 137 |
| 46 | 140 | 138 |
| 47 | 142 | 140 |
| 48 | 147 | 146 |
| 49 | 150 | 149 |
| 50 | 155 | 153 |
| 51 | 157 | 155 |
| 52 | 159 | 158 |
| 53 | 161 | 161 |
| 54 | 165 | 165 |
| 55 | 170 | 170 |
| 56 | 174 | 175 |
| 57 | 180 | 178 |
| 58 | 185 | 187 |
| 59 | 191 | 188 |
| 60 | 191 | 192 |
| 61 | 193 | 195 |
| 62 | 196 | 197 |
| 63 | 197 | 199 |
| 64 | 199 | 200 |
| 65 | 200 | 202 |
| 66 | 207 | 205 |
| 67 | 208 | 210 |
| 68 | 209 | 211 |
| 69 | 217 | 216 |
| 70 | 223 | 225 |
| 71 | 225 | 226 |
| 72 | 227 | 227 |
| 73 | 230 | 232 |
| 74 | 237 | 234 |
| 75 | 243 | 241 |
| 76 | 256 | 259 |
| 77 | 257 | 261 |
| 78 | 262 | 266 |
| 79 | 271 | 273 |
| 80 | 273 | 276 |
| 81 | 282 | 288 |
| 82 | 293 | 298 |
| 83 | 294 | 300 |
| 84 | 309 | 315 |
| 85 | 342 | 351 |
| 86 | 348 | 356 |
| 87 | 353 | 359 |
| 88 | 511 | 532 |
| 89 | 524 | 541 |
| 90 | 530 | 546 |
| 91 | 537 | 555 |
| 92 | 548 | 565 |
| 93 | 555 | 573 |
| 94 | 562 | 580 |
| 95 | 579 | 594 |
| 96 | 585 | 601 |

Paired in order of frequency, the learned potential's 96 optical modes differ from DFT's by 6 cm⁻¹ in root mean square, and by 21 at most. Above 100 cm⁻¹ the potential is 0.4% higher at the median. Its lowest is 23 cm⁻¹ and its highest 601. Each method is on its own relaxed cell.

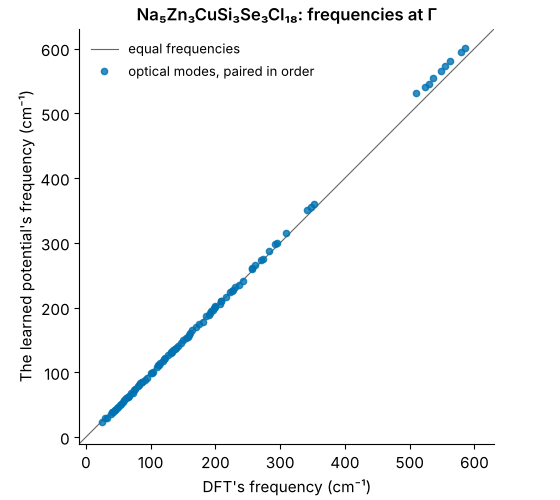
The optical frequencies at Γ of polymorph F1 of Na5Zn3CuSi3Se3Cl18, in the learned potential against DFT, paired in order of frequency and not by symmetry. An imaginary frequency is drawn as negative.


```
Our DFT code, r²SCAN+rVV10, a relaxation of the cell and the atoms: 33 atoms (P1 at rest), 4×3×2 k-points, 500 eV, 9 s on one NVIDIA H100 GPU
Our DFT code, r²SCAN+rVV10, the forces and stress at rest: 33 atoms (P1 at rest), 4×3×2 k-points, 500 eV, 4 s on one NVIDIA H100 GPU
Our DFT code, r²SCAN+rVV10, the forces of a displaced cell: 33 atoms (P1 at rest), 4×3×2 k-points, 500 eV, 4 s (median of 198 runs) on one NVIDIA H100 GPU
Our DFT code, r²SCAN+rVV10, the forces of a frozen mode: 33 atoms (P1 at rest), 4×3×2 k-points, 500 eV, 4 s (median of 4 runs) on one NVIDIA H100 GPU
Our DFT code, r²SCAN+rVV10, the forces of a frozen mode: 33 atoms (P1 at rest), 5×4×3 k-points, 500 eV, 5 s (median of 4 runs) on one NVIDIA H100 GPU
Our DFT code, r²SCAN+rVV10, the forces of a frozen mode: 33 atoms (P1 at rest), 4×3×2 k-points, 650 eV, 5 s (median of 4 runs) on one NVIDIA H100 GPU
```

### Limits

Only Γ was calculated, so these modes say nothing of distortions that enlarge the cell. They are harmonic, at 0 K.

## The vibrations under pressure: polymorph F1 of Na5Zn3CuSi3Se3Cl18

The state of this polymorph that was run is F1-1.

The modes are from r²SCAN+rVV10, in our DFT code.

Pressure shortens bonds and usually raises their frequencies, and a mode that falls instead may point to a coming distortion. The elastic constants and the atoms' shifts under strain, from strained cells, gave the cell and the atoms for a small pressure of each sign. Each of those cells then had its force constants calculated as the relaxed one had, by displacements of 0.015 Å in r²SCAN+rVV10, in our DFT code.

### The squeezed cell

Its vectors, as rows in Å, are:

```
 6.7825   0.0013  -0.0006
-1.2785   9.4365  -0.0156
-2.8053  -1.6363  12.9165
```

It returned this stress in GPa, positive in tension:

```
-0.1660   0.0000   0.0010
 0.0000  -0.1683  -0.0006
 0.0010  -0.0006  -0.1677
```

So its pressure is +0.1670 GPa from the relaxed cell's 0.0003, at a volume -1.20% from it. The largest force left on an atom is 2.0 meV/Å. Its displaced cells returned these forces in eV/Å, with the shifts in Å:

```
at rest
Na1 -0.00036 0.00020 0.00030
Na2 0.00067 0.00026 -0.00029
Na3 0.00019 -0.00058 -0.00080
Na4 -0.00008 0.00028 0.00031
Na5 0.00003 -0.00081 -0.00037
Si1 0.00019 0.00004 -0.00141
Si2 0.00026 -0.00120 -0.00152
Si3 0.00089 -0.00055 0.00073
Cl1 0.00006 -0.00052 0.00132
Cl2 -0.00044 0.00038 0.00117
Cl3 -0.00129 0.00045 -0.00063
Cl4 0.00048 0.00015 -0.00005
Cl5 -0.00096 -0.00092 0.00068
Cl6 0.00048 -0.00060 -0.00056
Cl7 -0.00014 0.00009 0.00040
Cl8 -0.00052 0.00039 0.00012
Cl9 -0.00054 0.00024 0.00011
Cl10 0.00000 0.00033 -0.00052
Cl11 0.00038 -0.00124 -0.00086
Cl12 -0.00027 -0.00009 -0.00052
Cl13 0.00064 0.00054 0.00038
Cl14 0.00094 0.00153 0.00022
Cl15 -0.00023 -0.00078 -0.00053
Cl16 -0.00046 -0.00010 -0.00098
Cl17 -0.00109 0.00017 0.00059
Cl18 0.00036 0.00011 0.00008
Cu1 -0.00119 -0.00013 0.00095
Zn1 0.00039 -0.00078 -0.00073
Zn2 0.00022 0.00068 0.00000
Zn3 0.00006 0.00091 0.00082
Se1 0.00108 0.00064 0.00003
Se2 -0.00013 -0.00021 0.00018
Se3 0.00030 0.00107 0.00134

Na1 moved by 0.01500 0.00000 0.00000
Na1 -0.03791 -0.00847 -0.01795
Na2 0.00070 0.00033 -0.00006
Na3 -0.00039 -0.00091 0.00011
Na4 0.00147 -0.00026 -0.00120
Na5 0.00048 -0.00157 -0.00087
Si1 0.00031 -0.00041 -0.00111
Si2 0.00161 -0.00454 0.00228
Si3 0.00053 -0.00132 0.00122
Cl1 0.00105 -0.00155 -0.00127
Cl2 -0.00046 0.00035 0.00090
Cl3 -0.00151 0.00070 -0.00061
Cl4 0.00058 0.00034 0.00000
Cl5 -0.00052 -0.00069 0.00061
Cl6 0.00064 -0.00047 -0.00099
Cl7 -0.00032 0.00035 0.00011
Cl8 0.00912 0.00331 0.01039
Cl9 -0.00123 -0.00020 0.00011
Cl10 0.00072 0.00000 -0.00102
Cl11 0.00001 -0.00106 -0.00127
Cl12 -0.00046 -0.00005 -0.00063
Cl13 0.00024 0.00037 0.00198
Cl14 0.01374 0.01065 0.01039
Cl15 0.00200 -0.00271 -0.00117
Cl16 0.00250 0.00301 -0.00521
Cl17 -0.00193 0.00044 -0.00020
Cl18 0.00124 0.00060 -0.00052
Cu1 -0.00227 -0.00023 -0.00017
Zn1 -0.00049 0.00266 -0.00010
Zn2 0.00880 -0.00219 0.00481
Zn3 0.00084 0.00068 0.00023
Se1 0.00078 0.00130 -0.00035
Se2 -0.00004 -0.00004 0.00071
Se3 0.00011 0.00153 0.00085

Na1 moved by -0.01500 0.00000 0.00000
Na1 0.03758 0.00875 0.01903
Na2 0.00064 0.00018 -0.00051
Na3 0.00076 -0.00025 -0.00172
Na4 -0.00163 0.00082 0.00185
Na5 -0.00042 -0.00004 0.00014
Si1 0.00008 0.00050 -0.00171
Si2 -0.00113 0.00210 -0.00533
Si3 0.00125 0.00023 0.00023
Cl1 -0.00090 0.00042 0.00387
Cl2 -0.00042 0.00041 0.00144
Cl3 -0.00107 0.00020 -0.00066
Cl4 0.00039 -0.00003 -0.00011
Cl5 -0.00139 -0.00114 0.00076
Cl6 0.00031 -0.00073 -0.00013
Cl7 0.00003 -0.00017 0.00069
Cl8 -0.00985 -0.00230 -0.00964
Cl9 0.00016 0.00069 0.00011
Cl10 -0.00072 0.00066 -0.00001
Cl11 0.00074 -0.00142 -0.00044
Cl12 -0.00008 -0.00013 -0.00041
Cl13 0.00105 0.00071 -0.00123
Cl14 -0.01246 -0.00804 -0.01059
Cl15 -0.00269 0.00138 0.00012
Cl16 -0.00325 -0.00306 0.00303
Cl17 -0.00022 -0.00007 0.00140
Cl18 -0.00051 -0.00039 0.00069
Cu1 -0.00012 -0.00004 0.00207
Zn1 0.00127 -0.00422 -0.00135
Zn2 -0.00841 0.00359 -0.00489
Zn3 -0.00072 0.00114 0.00141
Se1 0.00139 -0.00002 0.00041
Se2 -0.00022 -0.00037 -0.00035
Se3 0.00049 0.00061 0.00184

Na1 moved by -0.00201 0.01486 -0.00002
Na1 -0.00369 -0.01863 -0.00787
Na2 0.00071 0.00052 -0.00026
Na3 0.00000 -0.00102 -0.00056
Na4 -0.00055 0.00042 0.00215
Na5 0.00026 0.00189 0.00008
Si1 0.00030 -0.00110 -0.00081
Si2 -0.00635 0.00947 -0.00350
Si3 0.00094 0.00112 0.00079
Cl1 -0.00077 -0.00064 0.00581
Cl2 -0.00044 0.00055 0.00101
Cl3 -0.00158 0.00078 -0.00092
Cl4 0.00070 0.00046 -0.00018
Cl5 -0.00119 -0.00123 0.00073
Cl6 0.00063 -0.00111 -0.00083
Cl7 -0.00012 -0.00011 0.00045
Cl8 0.00245 0.00168 0.00279
Cl9 -0.00062 -0.00055 -0.00017
Cl10 -0.00012 -0.00025 -0.00086
Cl11 0.00017 -0.00107 -0.00099
Cl12 -0.00016 0.00018 -0.00034
Cl13 0.00039 0.00132 0.00071
Cl14 0.00693 0.00869 0.00505
Cl15 -0.00338 0.00391 0.00124
Cl16 0.00166 0.00217 -0.00363
Cl17 -0.00011 -0.00130 0.00042
Cl18 0.00201 -0.00278 -0.00041
Cu1 -0.00156 -0.00013 0.00021
Zn1 0.00135 0.00209 0.00052
Zn2 -0.00078 -0.00469 -0.00367
Zn3 0.00018 0.00060 0.00034
Se1 0.00088 0.00022 0.00084
Se2 -0.00008 0.00014 0.00042
Se3 0.00187 -0.00165 0.00146

Na1 moved by 0.00201 -0.01486 0.00002
Na1 0.00315 0.01906 0.00869
Na2 0.00064 -0.00001 -0.00031
Na3 0.00038 -0.00014 -0.00106
Na4 0.00038 0.00013 -0.00152
Na5 -0.00021 -0.00351 -0.00081
Si1 0.00009 0.00120 -0.00200
Si2 0.00695 -0.01193 0.00046
Si3 0.00085 -0.00223 0.00065
Cl1 0.00106 -0.00064 -0.00331
Cl2 -0.00044 0.00021 0.00133
Cl3 -0.00100 0.00012 -0.00034
Cl4 0.00027 -0.00016 0.00008
Cl5 -0.00072 -0.00060 0.00064
Cl6 0.00032 -0.00009 -0.00028
Cl7 -0.00017 0.00029 0.00035
Cl8 -0.00351 -0.00095 -0.00257
Cl9 -0.00045 0.00105 0.00038
Cl10 0.00011 0.00092 -0.00018
Cl11 0.00058 -0.00141 -0.00072
Cl12 -0.00039 -0.00036 -0.00070
Cl13 0.00089 -0.00025 0.00006
Cl14 -0.00513 -0.00557 -0.00466
Cl15 0.00255 -0.00514 -0.00227
Cl16 -0.00252 -0.00239 0.00163
Cl17 -0.00208 0.00164 0.00075
Cl18 -0.00131 0.00300 0.00060
Cu1 -0.00082 -0.00015 0.00171
Zn1 -0.00054 -0.00368 -0.00193
Zn2 0.00121 0.00602 0.00367
Zn3 -0.00005 0.00122 0.00130
Se1 0.00129 0.00107 -0.00078
Se2 -0.00019 -0.00056 -0.00006
Se3 -0.00127 0.00379 0.00121

Na1 moved by -0.00316 -0.00184 0.01455
Na1 -0.00962 -0.00625 -0.02373
Na2 0.00081 0.00030 0.00064
Na3 0.00056 -0.00048 0.00130
Na4 -0.00072 0.00191 0.00118
Na5 -0.00019 -0.00102 -0.00144
Si1 -0.00009 -0.00001 0.00107
Si2 0.00203 -0.00060 -0.01034
Si3 0.00130 -0.00287 0.00149
Cl1 -0.00094 -0.00017 0.00691
Cl2 -0.00040 -0.00019 0.00003
Cl3 -0.00161 0.00068 -0.00118
Cl4 0.00093 0.00029 -0.00068
Cl5 -0.00082 -0.00043 0.00050
Cl6 0.00036 -0.00025 -0.00036
Cl7 -0.00059 0.00076 -0.00041
Cl8 0.00709 0.00195 0.00835
Cl9 -0.00063 -0.00032 0.00012
Cl10 0.00003 -0.00043 -0.00111
Cl11 0.00056 -0.00154 -0.00210
Cl12 -0.00013 0.00030 -0.00141
Cl13 0.00263 0.00108 -0.00403
Cl14 0.00797 0.00555 0.00609
Cl15 0.00002 0.00025 0.00354
Cl16 -0.00472 -0.00405 0.00577
Cl17 -0.00075 0.00067 0.00224
Cl18 -0.00158 0.00130 0.00243
Cu1 -0.00043 -0.00044 0.00295
Zn1 0.00003 0.00304 -0.00163
Zn2 -0.00145 -0.00157 -0.00184
Zn3 -0.00097 0.00087 0.00493
Se1 0.00152 0.00189 -0.00049
Se2 -0.00042 0.00002 -0.00138
Se3 0.00013 -0.00028 0.00260

Na1 moved by 0.00316 0.00184 -0.01455
Na1 0.00822 0.00631 0.02460
Na2 0.00053 0.00022 -0.00121
Na3 -0.00017 -0.00067 -0.00290
Na4 0.00054 -0.00133 -0.00056
Na5 0.00024 -0.00060 0.00070
Si1 0.00049 0.00008 -0.00388
Si2 -0.00150 -0.00179 0.00727
Si3 0.00048 0.00179 -0.00002
Cl1 0.00109 -0.00096 -0.00428
Cl2 -0.00048 0.00095 0.00231
Cl3 -0.00098 0.00022 -0.00009
Cl4 0.00004 0.00002 0.00058
Cl5 -0.00109 -0.00140 0.00086
Cl6 0.00060 -0.00096 -0.00077
Cl7 0.00030 -0.00058 0.00120
Cl8 -0.00785 -0.00103 -0.00795
Cl9 -0.00044 0.00081 0.00010
Cl10 -0.00004 0.00109 0.00008
Cl11 0.00020 -0.00095 0.00038
Cl12 -0.00041 -0.00048 0.00037
Cl13 -0.00131 0.00000 0.00475
Cl14 -0.00621 -0.00255 -0.00563
Cl15 -0.00047 -0.00183 -0.00461
Cl16 0.00423 0.00417 -0.00816
Cl17 -0.00142 -0.00032 -0.00105
Cl18 0.00229 -0.00109 -0.00224
Cu1 -0.00195 0.00018 -0.00104
Zn1 0.00076 -0.00461 0.00016
Zn2 0.00191 0.00291 0.00189
Zn3 0.00107 0.00096 -0.00325
Se1 0.00065 -0.00061 0.00054
Se2 0.00015 -0.00043 0.00173
Se3 0.00047 0.00242 0.00010

Na2 moved by 0.01500 0.00000 0.00000
Na1 -0.00033 0.00024 0.00046
Na2 -0.01518 -0.00182 0.00460
Na3 -0.00012 0.00007 -0.00103
Na4 0.00124 -0.00002 0.00020
Na5 0.00034 -0.00066 -0.00095
Si1 0.00124 0.00386 0.00449
Si2 -0.00016 -0.00149 -0.00113
Si3 -0.00249 -0.00032 -0.00089
Cl1 0.00010 -0.00043 0.00124
Cl2 0.00421 -0.00033 -0.00132
Cl3 -0.00245 0.00051 -0.00192
Cl4 0.00052 -0.00052 -0.00097
Cl5 -0.00002 -0.00062 0.00049
Cl6 0.00068 -0.00054 0.00004
Cl7 0.00265 0.00115 0.00013
Cl8 0.00026 0.00025 -0.00013
Cl9 0.00552 -0.00050 -0.00661
Cl10 0.00534 0.00263 0.00016
Cl11 0.00027 0.00076 -0.00067
Cl12 0.00239 -0.00294 -0.00016
Cl13 0.00047 0.00015 0.00061
Cl14 0.00094 0.00143 0.00011
Cl15 -0.00039 -0.00070 -0.00058
Cl16 -0.00047 -0.00011 -0.00109
Cl17 -0.00089 0.00019 0.00058
Cl18 0.00044 0.00017 -0.00021
Cu1 -0.00126 -0.00017 0.00112
Zn1 -0.00474 -0.00143 0.00147
Zn2 0.00032 0.00082 0.00003
Zn3 -0.00099 -0.00021 0.00040
Se1 0.00142 0.00031 0.00026
Se2 0.00010 -0.00097 -0.00012
Se3 0.00097 0.00119 0.00136

Na2 moved by -0.01500 0.00000 0.00000
Na1 -0.00039 0.00016 0.00015
Na2 0.01616 0.00249 -0.00480
Na3 0.00050 -0.00124 -0.00057
Na4 -0.00140 0.00057 0.00042
Na5 -0.00029 -0.00096 0.00022
Si1 -0.00089 -0.00369 -0.00717
Si2 0.00070 -0.00092 -0.00190
Si3 0.00423 -0.00076 0.00233
Cl1 0.00002 -0.00061 0.00139
Cl2 -0.00466 0.00118 0.00365
Cl3 -0.00013 0.00038 0.00064
Cl4 0.00048 0.00083 0.00084
Cl5 -0.00188 -0.00120 0.00087
Cl6 0.00028 -0.00067 -0.00116
Cl7 -0.00290 -0.00100 0.00070
Cl8 -0.00130 0.00052 0.00037
Cl9 -0.00652 0.00092 0.00654
Cl10 -0.00559 -0.00221 -0.00141
Cl11 0.00050 -0.00324 -0.00104
Cl12 -0.00288 0.00277 -0.00088
Cl13 0.00082 0.00092 0.00016
Cl14 0.00094 0.00162 0.00032
Cl15 -0.00008 -0.00087 -0.00048
Cl16 -0.00045 -0.00008 -0.00087
Cl17 -0.00129 0.00016 0.00059
Cl18 0.00027 0.00005 0.00038
Cu1 -0.00112 -0.00010 0.00079
Zn1 0.00554 -0.00012 -0.00291
Zn2 0.00013 0.00056 -0.00001
Zn3 0.00108 0.00203 0.00124
Se1 0.00075 0.00097 -0.00021
Se2 -0.00037 0.00053 0.00048
Se3 -0.00037 0.00095 0.00133

Na2 moved by -0.00201 0.01486 -0.00002
Na1 -0.00029 0.00047 0.00037
Na2 0.00088 -0.02222 -0.00449
Na3 -0.00008 0.00283 -0.00096
Na4 -0.00013 0.00150 0.00112
Na5 -0.00004 -0.00118 -0.00011
Si1 0.00192 0.00244 0.00046
Si2 0.00009 -0.00297 -0.00257
Si3 -0.00228 0.00225 -0.00358
Cl1 0.00007 -0.00023 0.00144
Cl2 -0.00007 0.00001 0.00047
Cl3 -0.00147 0.00014 -0.00102
Cl4 -0.00035 -0.00049 -0.00056
Cl5 -0.00045 -0.00134 0.00118
Cl6 0.00064 -0.00064 0.00067
Cl7 0.00346 0.00045 -0.00018
Cl8 -0.00049 -0.00063 -0.00026
Cl9 -0.00289 0.00148 0.00334
Cl10 0.00252 0.00286 -0.00006
Cl11 0.00187 -0.00730 -0.00100
Cl12 -0.00645 0.01152 -0.00120
Cl13 0.00034 -0.00101 0.00088
Cl14 0.00094 0.00116 0.00011
Cl15 -0.00027 -0.00114 -0.00094
Cl16 -0.00053 -0.00019 -0.00124
Cl17 -0.00076 0.00086 0.00094
Cl18 0.00033 0.00045 0.00032
Cu1 -0.00127 0.00022 0.00134
Zn1 -0.00002 -0.00007 0.00289
Zn2 0.00050 0.00119 0.00022
Zn3 0.00322 0.00946 0.00098
Se1 0.00128 -0.00024 0.00044
Se2 -0.00043 -0.00153 -0.00002
Se3 0.00016 0.00186 0.00098

Na2 moved by 0.00201 -0.01486 0.00002
Na1 -0.00043 -0.00007 0.00023
Na2 0.00094 0.02155 0.00393
Na3 0.00045 -0.00401 -0.00065
Na4 -0.00001 -0.00093 -0.00051
Na5 0.00009 -0.00044 -0.00061
Si1 -0.00152 -0.00240 -0.00331
Si2 0.00043 0.00055 -0.00046
Si3 0.00404 -0.00334 0.00504
Cl1 0.00005 -0.00082 0.00120
Cl2 -0.00083 0.00077 0.00190
Cl3 -0.00111 0.00077 -0.00024
Cl4 0.00132 0.00081 0.00046
Cl5 -0.00147 -0.00049 0.00019
Cl6 0.00032 -0.00057 -0.00179
Cl7 -0.00379 -0.00032 0.00110
Cl8 -0.00055 0.00138 0.00050
Cl9 0.00181 -0.00096 -0.00315
Cl10 -0.00263 -0.00227 -0.00106
Cl11 -0.00114 0.00485 -0.00070
Cl12 0.00561 -0.01046 0.00011
Cl13 0.00094 0.00208 -0.00010
Cl14 0.00094 0.00189 0.00032
Cl15 -0.00019 -0.00043 -0.00012
Cl16 -0.00039 0.00000 -0.00072
Cl17 -0.00141 -0.00051 0.00025
Cl18 0.00039 -0.00023 -0.00015
Cu1 -0.00112 -0.00049 0.00057
Zn1 0.00081 -0.00146 -0.00434
Zn2 -0.00005 0.00017 -0.00021
Zn3 -0.00307 -0.00764 0.00066
Se1 0.00089 0.00153 -0.00039
Se2 0.00015 0.00114 0.00037
Se3 0.00044 0.00028 0.00171

Na2 moved by -0.00316 -0.00184 0.01455
Na1 -0.00016 0.00021 0.00124
Na2 0.00859 0.00027 -0.02274
Na3 0.00014 -0.00034 -0.00214
Na4 -0.00041 0.00214 0.00028
Na5 -0.00045 -0.00105 0.00215
Si1 0.00373 0.00196 -0.00617
Si2 0.00111 -0.00208 0.00196
Si3 0.00537 -0.00380 0.00821
Cl1 -0.00032 0.00036 -0.00012
Cl2 -0.00181 0.00079 0.00301
Cl3 -0.00088 -0.00008 0.00046
Cl4 -0.00221 -0.00153 0.00080
Cl5 -0.00156 -0.00028 -0.00008
Cl6 0.00068 -0.00111 -0.00317
Cl7 -0.00540 -0.00136 0.00038
Cl8 -0.00081 -0.00084 -0.00035
Cl9 -0.00913 0.00151 0.01083
Cl10 0.00063 0.00030 0.00203
Cl11 0.00019 -0.00127 0.00055
Cl12 0.00029 -0.00138 0.00056
Cl13 0.00028 0.00048 0.00160
Cl14 0.00089 0.00172 -0.00085
Cl15 -0.00036 -0.00163 -0.00243
Cl16 -0.00055 -0.00015 -0.00179
Cl17 -0.00168 -0.00004 -0.00031
Cl18 0.00072 0.00012 -0.00083
Cu1 -0.00068 0.00005 0.00129
Zn1 0.00405 0.00301 0.00422
Zn2 0.00019 0.00087 0.00239
Zn3 -0.00056 0.00031 -0.00102
Se1 0.00073 0.00209 -0.00122
Se2 -0.00036 -0.00100 0.00128
Se3 -0.00032 0.00168 -0.00002

Na2 moved by 0.00316 0.00184 -0.01455
Na1 -0.00057 0.00019 -0.00063
Na2 -0.00768 0.00093 0.02277
Na3 0.00024 -0.00083 0.00054
Na4 0.00026 -0.00159 0.00036
Na5 0.00050 -0.00057 -0.00288
Si1 -0.00332 -0.00188 0.00324
Si2 -0.00060 -0.00033 -0.00500
Si3 -0.00357 0.00268 -0.00671
Cl1 0.00044 -0.00141 0.00276
Cl2 0.00091 -0.00002 -0.00063
Cl3 -0.00169 0.00097 -0.00171
Cl4 0.00315 0.00182 -0.00086
Cl5 -0.00036 -0.00154 0.00145
Cl6 0.00027 -0.00010 0.00204
Cl7 0.00500 0.00131 0.00065
Cl8 -0.00023 0.00162 0.00058
Cl9 0.00864 -0.00129 -0.01149
Cl10 -0.00063 0.00035 -0.00308
Cl11 0.00057 -0.00121 -0.00226
Cl12 -0.00080 0.00114 -0.00159
Cl13 0.00101 0.00059 -0.00085
Cl14 0.00099 0.00133 0.00128
Cl15 -0.00010 0.00006 0.00137
Cl16 -0.00037 -0.00005 -0.00016
Cl17 -0.00049 0.00039 0.00150
Cl18 0.00000 0.00010 0.00100
Cu1 -0.00170 -0.00031 0.00061
Zn1 -0.00331 -0.00461 -0.00569
Zn2 0.00026 0.00050 -0.00238
Zn3 0.00065 0.00150 0.00266
Se1 0.00144 -0.00079 0.00127
Se2 0.00009 0.00058 -0.00091
Se3 0.00093 0.00046 0.00271

Na3 moved by 0.01500 0.00000 0.00000
Na1 -0.00093 -0.00007 0.00052
Na2 0.00036 -0.00005 -0.00044
Na3 -0.04539 -0.01190 -0.01144
Na4 0.00345 -0.00041 -0.00008
Na5 0.00014 -0.00074 -0.00040
Si1 -0.00018 0.00254 -0.00118
Si2 -0.00030 -0.00121 -0.00115
Si3 0.00051 -0.00042 0.00154
Cl1 0.00009 -0.00055 0.00122
Cl2 -0.00054 -0.00007 0.00096
Cl3 -0.00090 0.00006 -0.00049
Cl4 -0.00033 -0.00076 0.00010
Cl5 -0.00089 -0.00091 0.00042
Cl6 0.00055 -0.00065 -0.00065
Cl7 0.00008 0.00000 0.00015
Cl8 0.00218 0.00033 -0.00266
Cl9 -0.00042 -0.00014 0.00049
Cl10 0.00211 0.00112 -0.00124
Cl11 0.01290 0.00785 0.00451
Cl12 0.00100 -0.00257 0.00030
Cl13 0.01372 0.00709 0.01031
Cl14 0.00092 0.00161 0.00014
Cl15 -0.00035 -0.00069 -0.00076
Cl16 -0.00037 -0.00011 -0.00038
Cl17 -0.00091 0.00029 0.00075
Cl18 0.00057 0.00025 -0.00004
Cu1 -0.00082 -0.00054 0.00030
Zn1 -0.00159 0.00102 0.00001
Zn2 0.00004 0.00058 0.00015
Zn3 0.01338 -0.00189 -0.00070
Se1 0.00119 0.00084 -0.00004
Se2 0.00022 -0.00056 -0.00131
Se3 0.00058 0.00068 0.00113

Na3 moved by -0.01500 0.00000 0.00000
Na1 0.00022 0.00047 0.00009
Na2 0.00098 0.00057 -0.00013
Na3 0.04598 0.01097 0.01005
Na4 -0.00361 0.00100 0.00068
Na5 -0.00009 -0.00087 -0.00033
Si1 0.00056 -0.00247 -0.00164
Si2 0.00082 -0.00120 -0.00189
Si3 0.00127 -0.00067 -0.00008
Cl1 0.00002 -0.00049 0.00142
Cl2 -0.00033 0.00083 0.00138
Cl3 -0.00169 0.00085 -0.00078
Cl4 0.00130 0.00107 -0.00020
Cl5 -0.00102 -0.00092 0.00094
Cl6 0.00041 -0.00055 -0.00047
Cl7 -0.00036 0.00017 0.00064
Cl8 -0.00324 0.00046 0.00286
Cl9 -0.00065 0.00063 -0.00027
Cl10 -0.00213 -0.00044 0.00019
Cl11 -0.01114 -0.00975 -0.00584
Cl12 -0.00144 0.00224 -0.00129
Cl13 -0.01340 -0.00646 -0.01011
Cl14 0.00096 0.00144 0.00029
Cl15 -0.00011 -0.00088 -0.00029
Cl16 -0.00055 -0.00009 -0.00158
Cl17 -0.00127 0.00005 0.00043
Cl18 0.00015 -0.00003 0.00021
Cu1 -0.00156 0.00027 0.00161
Zn1 0.00237 -0.00260 -0.00145
Zn2 0.00040 0.00079 -0.00014
Zn3 -0.01320 0.00363 0.00241
Se1 0.00098 0.00045 0.00009
Se2 -0.00051 0.00014 0.00173
Se3 0.00002 0.00146 0.00155

Na3 moved by -0.00201 0.01486 -0.00002
Na1 -0.00061 -0.00025 0.00024
Na2 0.00137 0.00382 0.00058
Na3 -0.00518 -0.01633 -0.00008
Na4 -0.00106 -0.00103 -0.00084
Na5 0.00009 -0.00037 -0.00060
Si1 0.00038 0.00079 -0.00285
Si2 -0.00010 0.00064 -0.00026
Si3 0.00241 -0.00243 0.00285
Cl1 0.00012 -0.00077 0.00116
Cl2 -0.00045 0.00021 0.00147
Cl3 -0.00121 0.00040 -0.00041
Cl4 0.00063 0.00015 0.00020
Cl5 -0.00125 -0.00067 0.00048
Cl6 0.00037 -0.00040 -0.00108
Cl7 -0.00141 0.00091 -0.00083
Cl8 -0.00032 0.00256 -0.00050
Cl9 -0.00110 -0.00054 0.00041
Cl10 -0.00119 -0.00056 0.00188
Cl11 0.00561 0.00571 0.00127
Cl12 -0.00182 0.00698 -0.00155
Cl13 0.00520 0.00432 0.00264
Cl14 0.00094 0.00174 0.00029
Cl15 -0.00014 -0.00047 0.00010
Cl16 -0.00041 -0.00009 -0.00043
Cl17 -0.00136 -0.00035 0.00025
Cl18 0.00072 -0.00030 -0.00025
Cu1 -0.00102 -0.00036 0.00019
Zn1 0.00327 0.00036 -0.00587
Zn2 0.00004 0.00040 -0.00058
Zn3 -0.00362 -0.00592 -0.00070
Se1 0.00090 0.00119 0.00001
Se2 -0.00014 0.00051 0.00098
Se3 0.00027 0.00009 0.00182

Na3 moved by 0.00201 -0.01486 0.00002
Na1 -0.00011 0.00065 0.00037
Na2 -0.00001 -0.00329 -0.00114
Na3 0.00517 0.01548 -0.00167
Na4 0.00089 0.00156 0.00146
Na5 -0.00004 -0.00125 -0.00014
Si1 0.00000 -0.00066 0.00006
Si2 0.00064 -0.00305 -0.00279
Si3 -0.00060 0.00132 -0.00139
Cl1 0.00000 -0.00028 0.00148
Cl2 -0.00043 0.00054 0.00086
Cl3 -0.00136 0.00049 -0.00086
Cl4 0.00033 0.00014 -0.00031
Cl5 -0.00066 -0.00116 0.00089
Cl6 0.00058 -0.00080 -0.00004
Cl7 0.00111 -0.00072 0.00161
Cl8 -0.00074 -0.00178 0.00077
Cl9 0.00002 0.00103 -0.00019
Cl10 0.00111 0.00143 -0.00294
Cl11 -0.00474 -0.00821 -0.00295
Cl12 0.00164 -0.00774 0.00068
Cl13 -0.00391 -0.00318 -0.00186
Cl14 0.00094 0.00131 0.00014
Cl15 -0.00032 -0.00109 -0.00115
Cl16 -0.00051 -0.00010 -0.00152
Cl17 -0.00081 0.00070 0.00093
Cl18 -0.00001 0.00053 0.00043
Cu1 -0.00136 0.00009 0.00172
Zn1 -0.00245 -0.00194 0.00435
Zn2 0.00040 0.00097 0.00059
Zn3 0.00377 0.00780 0.00232
Se1 0.00126 0.00010 0.00004
Se2 -0.00012 -0.00095 -0.00063
Se3 0.00033 0.00205 0.00088

Na3 moved by -0.00316 -0.00184 0.01455
Na1 0.00068 0.00068 0.00260
Na2 0.00043 -0.00029 -0.00177
Na3 0.00075 0.00323 -0.01929
Na4 -0.00101 -0.00061 -0.00062
Na5 -0.00009 -0.00089 0.00041
Si1 0.00102 -0.00511 -0.00174
Si2 0.00053 -0.00171 -0.00006
Si3 0.00182 -0.00001 0.00325
Cl1 -0.00020 0.00012 0.00040
Cl2 -0.00050 0.00154 0.00203
Cl3 -0.00183 0.00123 -0.00096
Cl4 0.00143 0.00176 -0.00045
Cl5 -0.00112 -0.00096 0.00055
Cl6 0.00080 -0.00124 -0.00207
Cl7 -0.00114 0.00023 -0.00063
Cl8 -0.00460 0.00116 0.00975
Cl9 -0.00005 0.00124 0.00095
Cl10 -0.00068 0.00143 0.00178
Cl11 0.00150 -0.00105 0.00169
Cl12 0.00021 -0.00162 0.00174
Cl13 0.00355 0.00165 0.00555
Cl14 0.00075 0.00175 -0.00078
Cl15 -0.00035 -0.00091 -0.00245
Cl16 -0.00051 0.00003 -0.00281
Cl17 -0.00126 -0.00003 0.00021
Cl18 0.00051 -0.00003 -0.00042
Cu1 -0.00108 0.00038 0.00277
Zn1 0.00114 -0.00734 -0.00020
Zn2 0.00006 0.00047 0.00282
Zn3 -0.00039 0.00133 -0.00504
Se1 0.00147 0.00071 -0.00114
Se2 -0.00211 0.00066 0.00284
Se3 0.00019 0.00215 0.00112

Na3 moved by 0.00316 0.00184 -0.01455
Na1 -0.00141 -0.00029 -0.00200
Na2 0.00091 0.00081 0.00120
Na3 -0.00049 -0.00457 0.01849
Na4 0.00087 0.00116 0.00127
Na5 0.00015 -0.00072 -0.00114
Si1 -0.00063 0.00516 -0.00108
Si2 -0.00001 -0.00070 -0.00296
Si3 -0.00003 -0.00107 -0.00179
Cl1 0.00032 -0.00116 0.00223
Cl2 -0.00038 -0.00077 0.00032
Cl3 -0.00075 -0.00033 -0.00030
Cl4 -0.00046 -0.00144 0.00035
Cl5 -0.00080 -0.00087 0.00082
Cl6 0.00015 0.00003 0.00095
Cl7 0.00084 -0.00006 0.00143
Cl8 0.00387 -0.00019 -0.01042
Cl9 -0.00102 -0.00075 -0.00075
Cl10 0.00069 -0.00076 -0.00285
Cl11 -0.00083 -0.00149 -0.00345
Cl12 -0.00074 0.00144 -0.00279
Cl13 -0.00222 -0.00056 -0.00472
Cl14 0.00113 0.00130 0.00121
Cl15 -0.00011 -0.00066 0.00140
Cl16 -0.00041 -0.00023 0.00085
Cl17 -0.00091 0.00038 0.00097
Cl18 0.00021 0.00026 0.00059
Cu1 -0.00130 -0.00065 -0.00086
Zn1 -0.00037 0.00584 -0.00124
Zn2 0.00038 0.00089 -0.00281
Zn3 0.00046 0.00052 0.00663
Se1 0.00070 0.00057 0.00119
Se2 0.00171 -0.00113 -0.00231
Se3 0.00042 -0.00002 0.00156

Na4 moved by 0.01500 0.00000 0.00000
Na1 0.00118 -0.00006 -0.00005
Na2 0.00199 0.00038 -0.00033
Na3 0.00372 -0.00110 -0.00105
Na4 -0.03167 0.01434 0.00243
Na5 -0.00068 -0.00082 0.00023
Si1 0.00037 0.00004 -0.00119
Si2 0.00097 -0.00087 -0.00168
Si3 0.00140 -0.00060 0.00052
Cl1 -0.00001 -0.00047 0.00126
Cl2 -0.00051 0.00043 0.00105
Cl3 -0.00130 0.00043 -0.00062
Cl4 0.00057 0.00020 -0.00012
Cl5 -0.00108 -0.00091 0.00083
Cl6 0.00043 -0.00065 -0.00058
Cl7 -0.00043 0.00025 0.00032
Cl8 0.00223 0.00356 0.00177
Cl9 0.00243 -0.00821 -0.00011
Cl10 0.00313 0.00359 0.00360
Cl11 0.00432 -0.00166 -0.00649
Cl12 -0.00006 -0.00063 -0.00052
Cl13 0.00584 -0.00844 0.00137
Cl14 0.00093 0.00175 0.00029
Cl15 0.00096 -0.00034 -0.00200
Cl16 -0.00023 0.00002 -0.00123
Cl17 -0.00143 0.00011 0.00032
Cl18 0.00014 -0.00012 0.00023
Cu1 -0.00117 -0.00008 0.00106
Zn1 0.01062 -0.00481 -0.00246
Zn2 -0.00027 -0.00011 -0.00074
Zn3 -0.00317 0.00309 0.00211
Se1 0.00101 0.00059 0.00025
Se2 0.00000 -0.00037 -0.00006
Se3 -0.00038 0.00138 0.00155

Na4 moved by -0.01500 0.00000 0.00000
Na1 -0.00192 0.00045 0.00063
Na2 -0.00064 0.00014 -0.00024
Na3 -0.00334 -0.00010 -0.00051
Na4 0.03167 -0.01402 -0.00209
Na5 0.00074 -0.00080 -0.00096
Si1 0.00001 0.00005 -0.00163
Si2 -0.00044 -0.00152 -0.00135
Si3 0.00039 -0.00050 0.00094
Cl1 0.00013 -0.00058 0.00138
Cl2 -0.00037 0.00033 0.00129
Cl3 -0.00128 0.00047 -0.00065
Cl4 0.00040 0.00011 0.00002
Cl5 -0.00084 -0.00092 0.00054
Cl6 0.00053 -0.00056 -0.00053
Cl7 0.00014 -0.00007 0.00047
Cl8 -0.00382 -0.00297 -0.00173
Cl9 -0.00355 0.00891 0.00033
Cl10 -0.00278 -0.00267 -0.00446
Cl11 -0.00360 -0.00084 0.00494
Cl12 -0.00049 0.00045 -0.00052
Cl13 -0.00456 0.00931 -0.00056
Cl14 0.00095 0.00129 0.00014
Cl15 -0.00147 -0.00125 0.00098
Cl16 -0.00070 -0.00022 -0.00072
Cl17 -0.00075 0.00024 0.00086
Cl18 0.00058 0.00034 -0.00006
Cu1 -0.00122 -0.00019 0.00085
Zn1 -0.00986 0.00338 0.00097
Zn2 0.00073 0.00149 0.00076
Zn3 0.00331 -0.00124 -0.00049
Se1 0.00116 0.00070 -0.00021
Se2 -0.00027 -0.00004 0.00043
Se3 0.00099 0.00074 0.00114

Na4 moved by -0.00201 0.01486 -0.00002
Na1 -0.00110 0.00031 0.00189
Na2 0.00020 0.00142 0.00171
Na3 -0.00098 -0.00190 -0.00200
Na4 0.01821 -0.05135 0.00914
Na5 0.00001 0.00103 -0.00324
Si1 0.00001 0.00200 -0.00067
Si2 0.00086 0.00092 -0.00115
Si3 0.00118 -0.00108 0.00050
Cl1 0.00005 -0.00096 0.00141
Cl2 -0.00039 -0.00026 0.00066
Cl3 -0.00121 0.00013 -0.00070
Cl4 0.00042 -0.00014 -0.00010
Cl5 -0.00099 -0.00081 0.00077
Cl6 0.00038 -0.00038 -0.00036
Cl7 -0.00040 0.00035 0.00038
Cl8 0.00113 0.00472 0.00078
Cl9 -0.00839 0.02107 0.00146
Cl10 0.00300 0.00407 0.00100
Cl11 -0.00057 0.00145 -0.00041
Cl12 -0.00086 -0.00127 0.00004
Cl13 -0.00929 0.02114 -0.00185
Cl14 0.00087 0.00183 0.00001
Cl15 -0.00022 0.00138 -0.00115
Cl16 -0.00033 -0.00002 -0.00071
Cl17 -0.00150 -0.00035 0.00049
Cl18 0.00013 -0.00021 0.00012
Cu1 -0.00109 -0.00024 0.00067
Zn1 -0.00405 -0.00529 -0.00512
Zn2 -0.00029 0.00014 -0.00055
Zn3 0.00331 0.00220 -0.00672
Se1 0.00112 0.00079 0.00023
Se2 -0.00019 -0.00083 0.00114
Se3 0.00088 0.00007 0.00230

Na4 moved by 0.00201 -0.01486 0.00002
Na1 0.00038 0.00010 -0.00130
Na2 0.00114 -0.00090 -0.00228
Na3 0.00136 0.00074 0.00039
Na4 -0.01844 0.05199 -0.00901
Na5 0.00004 -0.00263 0.00247
Si1 0.00038 -0.00191 -0.00214
Si2 -0.00034 -0.00334 -0.00190
Si3 0.00060 -0.00001 0.00095
Cl1 0.00007 -0.00009 0.00123
Cl2 -0.00049 0.00102 0.00168
Cl3 -0.00137 0.00077 -0.00057
Cl4 0.00055 0.00045 0.00000
Cl5 -0.00093 -0.00102 0.00059
Cl6 0.00057 -0.00083 -0.00075
Cl7 0.00011 -0.00017 0.00042
Cl8 -0.00218 -0.00392 -0.00054
Cl9 0.00658 -0.01925 -0.00118
Cl10 -0.00293 -0.00340 -0.00201
Cl11 0.00137 -0.00393 -0.00140
Cl12 0.00032 0.00108 -0.00108
Cl13 0.01130 -0.02151 0.00301
Cl14 0.00102 0.00122 0.00042
Cl15 -0.00026 -0.00298 0.00016
Cl16 -0.00059 -0.00018 -0.00125
Cl17 -0.00067 0.00070 0.00069
Cl18 0.00059 0.00043 0.00006
Cu1 -0.00130 -0.00003 0.00124
Zn1 0.00479 0.00369 0.00366
Zn2 0.00074 0.00125 0.00057
Zn3 -0.00321 -0.00038 0.00844
Se1 0.00105 0.00050 -0.00018
Se2 -0.00008 0.00041 -0.00078
Se3 -0.00026 0.00207 0.00040

Na4 moved by -0.00316 -0.00184 0.01455
Na1 -0.00209 0.00184 0.00094
Na2 0.00032 0.00087 -0.00050
Na3 -0.00085 -0.00148 -0.00178
Na4 0.00721 0.01266 -0.03682
Na5 0.00081 -0.00368 0.00008
Si1 0.00014 -0.00114 0.00006
Si2 0.00072 -0.00257 -0.00242
Si3 0.00044 -0.00165 0.00432
Cl1 0.00001 -0.00035 0.00143
Cl2 -0.00046 0.00037 0.00063
Cl3 -0.00175 0.00095 -0.00114
Cl4 0.00082 0.00041 -0.00044
Cl5 -0.00047 -0.00058 0.00006
Cl6 0.00087 -0.00084 -0.00208
Cl7 -0.00046 0.00051 -0.00107
Cl8 0.00039 0.00070 0.00260
Cl9 -0.00139 0.00089 0.00223
Cl10 0.00064 0.00075 0.00293
Cl11 -0.00631 -0.00079 0.01364
Cl12 0.00001 0.00147 -0.00049
Cl13 0.00158 -0.00359 0.00330
Cl14 0.00099 0.00022 -0.00092
Cl15 -0.00383 -0.00396 0.00917
Cl16 -0.00124 -0.00016 -0.00223
Cl17 -0.00095 0.00054 0.00079
Cl18 0.00007 0.00042 0.00050
Cu1 -0.00102 -0.00020 0.00200
Zn1 0.00038 -0.00223 -0.00437
Zn2 0.00203 0.00335 0.00603
Zn3 0.00216 -0.00682 0.00376
Se1 0.00132 0.00147 -0.00179
Se2 -0.00041 0.00069 -0.00045
Se3 0.00025 0.00190 0.00203

Na4 moved by 0.00316 0.00184 -0.01455
Na1 0.00139 -0.00145 -0.00033
Na2 0.00102 -0.00035 -0.00009
Na3 0.00120 0.00032 0.00016
Na4 -0.00705 -0.01194 0.03750
Na5 -0.00077 0.00209 -0.00081
Si1 0.00025 0.00121 -0.00289
Si2 -0.00019 0.00017 -0.00060
Si3 0.00134 0.00056 -0.00287
Cl1 0.00010 -0.00069 0.00121
Cl2 -0.00042 0.00040 0.00172
Cl3 -0.00083 -0.00005 -0.00012
Cl4 0.00015 -0.00010 0.00034
Cl5 -0.00144 -0.00125 0.00131
Cl6 0.00009 -0.00037 0.00096
Cl7 0.00017 -0.00033 0.00187
Cl8 -0.00140 0.00009 -0.00235
Cl9 0.00038 -0.00054 -0.00203
Cl10 -0.00066 -0.00011 -0.00399
Cl11 0.00650 -0.00182 -0.01423
Cl12 -0.00055 -0.00164 -0.00054
Cl13 -0.00032 0.00472 -0.00257
Cl14 0.00089 0.00284 0.00136
Cl15 0.00353 0.00252 -0.01135
Cl16 0.00032 -0.00004 0.00028
Cl17 -0.00123 -0.00019 0.00039
Cl18 0.00065 -0.00020 -0.00033
Cu1 -0.00136 -0.00006 -0.00009
Zn1 0.00043 0.00066 0.00297
Zn2 -0.00158 -0.00198 -0.00606
Zn3 -0.00202 0.00854 -0.00209
Se1 0.00085 -0.00018 0.00184
Se2 0.00014 -0.00110 0.00082
Se3 0.00035 0.00024 0.00064

Na5 moved by 0.01500 0.00000 0.00000
Na1 0.00008 0.00050 0.00021
Na2 0.00099 0.00023 -0.00071
Na3 0.00030 -0.00050 -0.00089
Na4 -0.00079 0.00018 0.00095
Na5 -0.02180 -0.00534 0.00209
Si1 0.00029 -0.00001 -0.00171
Si2 0.01489 -0.00424 -0.00346
Si3 0.00196 -0.00074 -0.00031
Cl1 -0.00120 0.00017 0.00119
Cl2 -0.00048 0.00048 0.00137
Cl3 -0.00125 0.00043 -0.00053
Cl4 0.00043 0.00015 -0.00001
Cl5 -0.00105 -0.00100 0.00067
Cl6 -0.00136 -0.00027 -0.00130
Cl7 -0.00011 0.00006 0.00094
Cl8 -0.00064 -0.00017 0.00017
Cl9 0.00088 0.00115 -0.00521
Cl10 -0.00066 0.00037 -0.00021
Cl11 0.00042 -0.00149 -0.00069
Cl12 -0.00035 -0.00007 -0.00041
Cl13 0.00090 0.00056 0.00030
Cl14 0.00099 0.00214 0.00039
Cl15 0.00147 -0.00627 -0.00021
Cl16 -0.00022 -0.00022 -0.00099
Cl17 -0.00345 0.00003 0.00036
Cl18 0.00137 0.00643 0.00627
Cu1 -0.00110 -0.00012 0.00099
Zn1 0.00379 0.00139 -0.00329
Zn2 -0.00064 0.00013 -0.00119
Zn3 -0.00013 0.00097 0.00076
Se1 0.00104 0.00071 0.00028
Se2 -0.00015 -0.00020 0.00022
Se3 0.00550 0.00453 0.00396

Na5 moved by -0.01500 0.00000 0.00000
Na1 -0.00082 -0.00009 0.00039
Na2 0.00036 0.00028 0.00014
Na3 0.00007 -0.00066 -0.00071
Na4 0.00063 0.00039 -0.00034
Na5 0.02254 0.00360 -0.00301
Si1 0.00009 0.00010 -0.00111
Si2 -0.01443 0.00197 0.00047
Si3 -0.00020 -0.00033 0.00180
Cl1 0.00132 -0.00123 0.00146
Cl2 -0.00040 0.00028 0.00097
Cl3 -0.00133 0.00047 -0.00074
Cl4 0.00055 0.00015 -0.00010
Cl5 -0.00086 -0.00084 0.00069
Cl6 0.00231 -0.00097 0.00024
Cl7 -0.00018 0.00012 -0.00016
Cl8 -0.00041 0.00095 0.00006
Cl9 -0.00194 -0.00067 0.00544
Cl10 0.00065 0.00029 -0.00084
Cl11 0.00033 -0.00100 -0.00102
Cl12 -0.00019 -0.00011 -0.00063
Cl13 0.00038 0.00051 0.00046
Cl14 0.00089 0.00091 0.00004
Cl15 -0.00198 0.00461 -0.00085
Cl16 -0.00070 0.00003 -0.00096
Cl17 0.00125 0.00032 0.00081
Cl18 -0.00042 -0.00595 -0.00593
Cu1 -0.00129 -0.00015 0.00092
Zn1 -0.00301 -0.00299 0.00193
Zn2 0.00110 0.00124 0.00121
Zn3 0.00025 0.00085 0.00089
Se1 0.00113 0.00058 -0.00024
Se2 -0.00011 -0.00021 0.00014
Se3 -0.00564 -0.00251 -0.00142

Na5 moved by -0.00201 0.01486 -0.00002
Na1 -0.00117 0.00276 0.00027
Na2 0.00078 -0.00009 -0.00049
Na3 0.00024 -0.00014 -0.00081
Na4 0.00001 0.00211 -0.00247
Na5 -0.00172 -0.02449 0.00055
Si1 0.00015 0.00046 -0.00164
Si2 -0.00152 -0.00893 -0.00852
Si3 0.00126 -0.00168 0.00040
Cl1 0.00004 0.00003 0.00247
Cl2 -0.00044 0.00033 0.00128
Cl3 -0.00116 0.00033 -0.00051
Cl4 0.00041 0.00004 -0.00002
Cl5 -0.00096 -0.00076 0.00074
Cl6 0.00032 -0.00077 -0.00204
Cl7 -0.00012 0.00013 0.00060
Cl8 -0.00088 -0.00036 0.00041
Cl9 -0.00042 0.00155 -0.00184
Cl10 0.00024 0.00051 -0.00010
Cl11 0.00047 -0.00152 -0.00082
Cl12 -0.00042 -0.00026 -0.00086
Cl13 0.00066 -0.00022 0.00013
Cl14 0.00169 -0.00243 0.00035
Cl15 -0.00510 0.01239 -0.00168
Cl16 -0.00108 -0.00042 -0.00148
Cl17 0.00061 0.00314 0.00284
Cl18 0.00342 0.00638 0.00603
Cu1 -0.00111 -0.00015 0.00128
Zn1 0.00216 -0.00103 -0.00138
Zn2 0.00118 0.00565 0.00472
Zn3 0.00007 0.00134 0.00131
Se1 0.00108 0.00091 -0.00070
Se2 -0.00017 -0.00034 0.00005
Se3 0.00143 0.00547 0.00192

Na5 moved by 0.00201 -0.01486 0.00002
Na1 0.00046 -0.00236 0.00034
Na2 0.00057 0.00061 -0.00009
Na3 0.00014 -0.00102 -0.00079
Na4 -0.00016 -0.00157 0.00314
Na5 0.00118 0.02395 -0.00135
Si1 0.00024 -0.00038 -0.00119
Si2 0.00196 0.00643 0.00546
Si3 0.00050 0.00065 0.00109
Cl1 0.00008 -0.00106 0.00016
Cl2 -0.00044 0.00044 0.00107
Cl3 -0.00142 0.00057 -0.00075
Cl4 0.00056 0.00027 -0.00009
Cl5 -0.00094 -0.00108 0.00062
Cl6 0.00065 -0.00051 0.00098
Cl7 -0.00017 0.00004 0.00018
Cl8 -0.00016 0.00112 -0.00018
Cl9 -0.00063 -0.00103 0.00197
Cl10 -0.00025 0.00014 -0.00094
Cl11 0.00028 -0.00097 -0.00089
Cl12 -0.00012 0.00008 -0.00018
Cl13 0.00063 0.00129 0.00062
Cl14 0.00019 0.00545 0.00010
Cl15 0.00508 -0.01517 0.00050
Cl16 0.00017 0.00022 -0.00047
Cl17 -0.00283 -0.00267 -0.00159
Cl18 -0.00250 -0.00605 -0.00574
Cu1 -0.00127 -0.00012 0.00062
Zn1 -0.00136 -0.00049 -0.00007
Zn2 -0.00074 -0.00429 -0.00474
Zn3 0.00005 0.00048 0.00034
Se1 0.00108 0.00036 0.00076
Se2 -0.00010 -0.00007 0.00031
Se3 -0.00079 -0.00330 0.00078

Na5 moved by -0.00316 -0.00184 0.01455
Na1 -0.00085 0.00018 -0.00080
Na2 0.00002 0.00048 0.00225
Na3 0.00012 -0.00088 -0.00004
Na4 0.00065 -0.00266 0.00074
Na5 0.00793 0.00452 -0.03767
Si1 -0.00016 0.00051 0.00138
Si2 -0.00170 -0.00290 -0.00859
Si3 -0.00310 0.00544 0.01007
Cl1 0.00069 -0.00127 0.00363
Cl2 -0.00034 -0.00042 -0.00014
Cl3 -0.00176 0.00055 -0.00132
Cl4 0.00107 0.00017 -0.00064
Cl5 0.00071 -0.00125 -0.00046
Cl6 0.00223 -0.00652 0.00768
Cl7 -0.00094 0.00018 -0.00266
Cl8 -0.00001 0.00134 0.00088
Cl9 -0.00349 -0.00275 0.02060
Cl10 0.00058 0.00100 -0.00121
Cl11 0.00032 -0.00051 -0.00191
Cl12 -0.00033 -0.00040 -0.00110
Cl13 0.00074 0.00059 -0.00022
Cl14 0.00068 0.00261 0.00059
Cl15 0.00002 0.00034 0.00213
Cl16 -0.00070 -0.00016 -0.00070
Cl17 -0.00043 0.00128 0.00242
Cl18 0.00156 0.00324 0.00371
Cu1 -0.00149 0.00002 0.00112
Zn1 -0.00582 -0.00386 -0.00353
Zn2 0.00037 0.00085 -0.00121
Zn3 0.00056 0.00070 0.00213
Se1 0.00137 -0.00073 -0.00052
Se2 -0.00013 -0.00012 -0.00052
Se3 0.00155 0.00040 0.00393

Na5 moved by 0.00316 0.00184 -0.01455
Na1 0.00012 0.00022 0.00141
Na2 0.00132 0.00003 -0.00282
Na3 0.00025 -0.00028 -0.00157
Na4 -0.00080 0.00318 -0.00011
Na5 -0.00747 -0.00593 0.03644
Si1 0.00055 -0.00042 -0.00420
Si2 0.00222 0.00046 0.00561
Si3 0.00490 -0.00656 -0.00869
Cl1 -0.00058 0.00024 -0.00101
Cl2 -0.00054 0.00118 0.00248
Cl3 -0.00082 0.00035 0.00005
Cl4 -0.00010 0.00013 0.00054
Cl5 -0.00263 -0.00058 0.00183
Cl6 -0.00118 0.00539 -0.00972
Cl7 0.00065 0.00000 0.00346
Cl8 -0.00103 -0.00056 -0.00063
Cl9 0.00195 0.00294 -0.01893
Cl10 -0.00058 -0.00034 0.00018
Cl11 0.00044 -0.00196 0.00020
Cl12 -0.00022 0.00022 0.00006
Cl13 0.00055 0.00048 0.00099
Cl14 0.00120 0.00043 -0.00017
Cl15 -0.00052 -0.00182 -0.00318
Cl16 -0.00022 -0.00003 -0.00126
Cl17 -0.00175 -0.00092 -0.00123
Cl18 -0.00083 -0.00302 -0.00359
Cu1 -0.00089 -0.00029 0.00079
Zn1 0.00654 0.00228 0.00205
Zn2 0.00008 0.00052 0.00125
Zn3 -0.00043 0.00112 -0.00049
Se1 0.00079 0.00203 0.00057
Se2 -0.00015 -0.00029 0.00088
Se3 -0.00088 0.00176 -0.00122

Si1 moved by 0.01500 0.00000 0.00000
Na1 -0.00024 0.00032 0.00004
Na2 0.00174 0.00212 0.00380
Na3 -0.00019 -0.00043 -0.00002
Na4 0.00011 0.00012 0.00028
Na5 0.00013 -0.00084 -0.00071
Si1 -0.33439 0.01141 -0.02763
Si2 0.00090 -0.00141 -0.00104
Si3 0.00001 0.00285 0.00041
Cl1 -0.00130 -0.00057 0.00050
Cl2 0.02358 -0.00502 -0.00855
Cl3 0.14284 -0.05151 0.09703
Cl4 0.14973 0.04446 -0.06621
Cl5 -0.00033 -0.00364 0.00082
Cl6 0.00024 -0.00087 0.00038
Cl7 -0.00092 -0.00033 -0.00006
Cl8 -0.00043 0.00052 0.00008
Cl9 0.00020 0.00091 0.00120
Cl10 0.00033 0.00014 -0.00100
Cl11 0.00224 -0.00237 0.00023
Cl12 -0.00282 0.00067 -0.00189
Cl13 0.00046 0.00047 0.00026
Cl14 -0.00193 0.00114 -0.00061
Cl15 -0.00011 -0.00091 -0.00038
Cl16 0.00088 -0.00047 -0.00069
Cl17 -0.00098 0.00012 0.00080
Cl18 0.00046 0.00027 -0.00030
Cu1 -0.00282 -0.00677 0.00001
Zn1 -0.00028 -0.00104 -0.00064
Zn2 0.00089 0.00305 0.00162
Zn3 0.00059 -0.00470 0.00298
Se1 0.00429 0.00104 -0.00028
Se2 0.01670 0.01017 -0.00182
Se3 0.00036 0.00105 0.00140

Si1 moved by -0.01500 0.00000 0.00000
Na1 -0.00048 0.00008 0.00057
Na2 -0.00038 -0.00165 -0.00441
Na3 0.00055 -0.00071 -0.00159
Na4 -0.00025 0.00045 0.00035
Na5 -0.00007 -0.00077 -0.00001
Si1 0.33842 -0.00327 0.01020
Si2 -0.00038 -0.00103 -0.00197
Si3 0.00177 -0.00390 0.00105
Cl1 0.00142 -0.00046 0.00210
Cl2 -0.02471 0.00642 0.01212
Cl3 -0.13850 0.04879 -0.09135
Cl4 -0.15902 -0.04802 0.07232
Cl5 -0.00160 0.00184 0.00055
Cl6 0.00072 -0.00035 -0.00151
Cl7 0.00064 0.00051 0.00086
Cl8 -0.00061 0.00024 0.00016
Cl9 -0.00129 -0.00043 -0.00100
Cl10 -0.00032 0.00052 -0.00004
Cl11 -0.00150 -0.00013 -0.00193
Cl12 0.00223 -0.00091 0.00090
Cl13 0.00082 0.00061 0.00049
Cl14 0.00382 0.00192 0.00104
Cl15 -0.00035 -0.00066 -0.00068
Cl16 -0.00180 0.00027 -0.00125
Cl17 -0.00119 0.00023 0.00037
Cl18 0.00026 -0.00005 0.00046
Cu1 0.00048 0.00648 0.00183
Zn1 0.00107 -0.00051 -0.00079
Zn2 -0.00045 -0.00169 -0.00159
Zn3 -0.00036 0.00656 -0.00136
Se1 -0.00212 0.00021 0.00033
Se2 -0.01709 -0.01176 0.00252
Se3 0.00024 0.00109 0.00128

Si1 moved by -0.00201 0.01486 -0.00002
Na1 -0.00083 -0.00104 0.00003
Na2 0.00426 0.00295 0.00233
Na3 0.00273 0.00047 -0.00549
Na4 -0.00011 0.00226 -0.00064
Na5 -0.00004 -0.00039 0.00019
Si1 0.05125 -0.33104 0.01223
Si2 -0.00130 0.00095 -0.00335
Si3 0.00507 0.00826 -0.00009
Cl1 0.00072 -0.00157 0.00220
Cl2 -0.01096 0.07219 0.07745
Cl3 -0.06898 0.05042 -0.05228
Cl4 0.02245 0.03005 -0.01289
Cl5 -0.00403 -0.00268 0.00139
Cl6 0.00046 -0.00203 -0.00161
Cl7 -0.00029 -0.00192 0.00184
Cl8 -0.00042 -0.00093 0.00024
Cl9 -0.00175 -0.00193 -0.00163
Cl10 0.00007 -0.00169 -0.00090
Cl11 0.00448 -0.00725 0.00201
Cl12 0.00294 0.00734 0.00114
Cl13 0.00013 0.00156 0.00824
Cl14 0.00149 0.00435 0.00289
Cl15 -0.00062 -0.00100 -0.00147
Cl16 -0.00107 0.00131 -0.00466
Cl17 -0.00071 -0.00015 0.00093
Cl18 0.00063 -0.00047 0.00064
Cu1 -0.00543 -0.00051 0.01189
Zn1 0.00130 0.00113 0.00014
Zn2 0.00257 -0.00457 0.00170
Zn3 -0.01570 -0.00097 -0.01908
Se1 0.00010 -0.00227 -0.00269
Se2 0.01132 0.17823 -0.02213
Se3 0.00020 0.00088 0.00144

Si1 moved by 0.00201 -0.01486 0.00002
Na1 0.00010 0.00142 0.00057
Na2 -0.00292 -0.00240 -0.00287
Na3 -0.00234 -0.00161 0.00386
Na4 -0.00005 -0.00169 0.00126
Na5 0.00010 -0.00122 -0.00092
Si1 -0.05379 0.31929 -0.00981
Si2 0.00181 -0.00334 0.00029
Si3 -0.00341 -0.00926 0.00156
Cl1 -0.00060 0.00052 0.00044
Cl2 0.01021 -0.07258 -0.07879
Cl3 0.06784 -0.04905 0.05219
Cl4 -0.02069 -0.02908 0.01232
Cl5 0.00221 0.00085 -0.00004
Cl6 0.00051 0.00080 0.00047
Cl7 0.00002 0.00208 -0.00103
Cl8 -0.00062 0.00169 0.00000
Cl9 0.00067 0.00240 0.00183
Cl10 -0.00007 0.00234 -0.00014
Cl11 -0.00371 0.00474 -0.00369
Cl12 -0.00346 -0.00747 -0.00217
Cl13 0.00116 -0.00050 -0.00738
Cl14 0.00038 -0.00125 -0.00244
Cl15 0.00015 -0.00056 0.00041
Cl16 0.00014 -0.00149 0.00267
Cl17 -0.00146 0.00050 0.00026
Cl18 0.00009 0.00069 -0.00046
Cu1 0.00301 0.00017 -0.00989
Zn1 -0.00051 -0.00267 -0.00159
Zn2 -0.00210 0.00588 -0.00166
Zn3 0.01565 0.00278 0.02051
Se1 0.00207 0.00354 0.00269
Se2 -0.01088 -0.16679 0.02031
Se3 0.00040 0.00126 0.00125

Si1 moved by -0.00316 -0.00184 0.01455
Na1 -0.00005 0.00095 0.00301
Na2 0.00563 0.00210 -0.00468
Na3 0.00018 -0.00213 -0.00086
Na4 0.00010 0.00082 0.00206
Na5 -0.00028 -0.00111 0.00233
Si1 0.05333 0.05070 -0.31736
Si2 0.00070 -0.00489 0.00694
Si3 -0.00068 -0.00369 -0.00162
Cl1 -0.00091 0.00228 -0.00216
Cl2 -0.01782 0.06858 0.13666
Cl3 0.06870 -0.03400 0.07802
Cl4 -0.10861 -0.03945 0.07584
Cl5 -0.00119 -0.00037 0.00086
Cl6 0.00046 -0.00010 -0.00028
Cl7 0.00080 0.00123 0.00202
Cl8 -0.00055 -0.00033 -0.00168
Cl9 -0.00207 -0.00143 -0.00407
Cl10 0.00099 -0.00071 -0.00279
Cl11 -0.00038 -0.00038 -0.00029
Cl12 -0.00004 0.00114 0.00150
Cl13 0.00070 0.00245 -0.00060
Cl14 0.00120 0.00007 -0.00193
Cl15 -0.00054 -0.00196 -0.00320
Cl16 -0.00089 -0.00192 0.00022
Cl17 -0.00205 0.00002 -0.00098
Cl18 0.00205 0.00022 -0.00212
Cu1 0.00260 0.00627 -0.00361
Zn1 0.00161 -0.00010 0.00415
Zn2 0.00084 0.00487 0.00256
Zn3 0.00293 -0.00645 0.00329
Se1 0.00033 0.00134 0.00213
Se2 -0.00693 -0.04656 0.02765
Se3 -0.00023 0.00249 -0.00100

Si1 moved by 0.00316 0.00184 -0.01455
Na1 -0.00068 -0.00055 -0.00240
Na2 -0.00430 -0.00160 0.00412
Na3 0.00019 0.00098 -0.00074
Na4 -0.00025 -0.00026 -0.00143
Na5 0.00033 -0.00051 -0.00307
Si1 -0.04981 -0.04194 0.31948
Si2 -0.00017 0.00246 -0.00995
Si3 0.00245 0.00266 0.00306
Cl1 0.00102 -0.00332 0.00478
Cl2 0.01723 -0.07371 -0.14173
Cl3 -0.06879 0.03407 -0.07879
Cl4 0.10377 0.03793 -0.07434
Cl5 -0.00071 -0.00145 0.00051
Cl6 0.00050 -0.00111 -0.00083
Cl7 -0.00108 -0.00106 -0.00121
Cl8 -0.00049 0.00109 0.00192
Cl9 0.00099 0.00191 0.00428
Cl10 -0.00099 0.00137 0.00175
Cl11 0.00111 -0.00210 -0.00144
Cl12 -0.00054 -0.00135 -0.00254
Cl13 0.00060 -0.00140 0.00135
Cl14 0.00069 0.00300 0.00238
Cl15 0.00007 0.00039 0.00214
Cl16 -0.00004 0.00172 -0.00217
Cl17 -0.00013 0.00033 0.00216
Cl18 -0.00134 0.00000 0.00229
Cu1 -0.00492 -0.00668 0.00545
Zn1 -0.00082 -0.00145 -0.00558
Zn2 -0.00036 -0.00353 -0.00255
Zn3 -0.00282 0.00832 -0.00158
Se1 0.00181 -0.00008 -0.00210
Se2 0.00656 0.04614 -0.02687
Se3 0.00083 -0.00035 0.00368

Si2 moved by 0.01500 0.00000 0.00000
Na1 0.00103 -0.00632 0.00159
Na2 0.00024 0.00003 0.00048
Na3 -0.00037 -0.00103 -0.00070
Na4 0.00063 0.00097 0.00103
Na5 0.01470 -0.00063 0.00084
Si1 0.00083 -0.00144 -0.00100
Si2 -0.31145 -0.00262 -0.03116
Si3 0.00030 0.00083 0.00116
Cl1 0.02729 -0.02223 0.03297
Cl2 -0.00044 0.00093 0.00118
Cl3 -0.00144 0.00087 -0.00158
Cl4 0.00031 0.00031 0.00003
Cl5 -0.00117 -0.00117 0.00074
Cl6 0.00132 -0.00130 -0.00124
Cl7 -0.00009 -0.00009 0.00018
Cl8 0.00016 0.00049 -0.00027
Cl9 -0.00326 0.00170 -0.00078
Cl10 0.00094 -0.00106 -0.00187
Cl11 0.00006 -0.00093 -0.00111
Cl12 0.00055 0.00003 -0.00182
Cl13 -0.00283 0.00104 0.00028
Cl14 0.00001 0.00088 0.00164
Cl15 0.00217 -0.00046 -0.00012
Cl16 -0.00093 0.00071 -0.00102
Cl17 0.12999 0.07452 0.07723
Cl18 0.11520 -0.01983 -0.07424
Cu1 -0.00115 -0.00027 0.00084
Zn1 0.00165 -0.00172 0.00450
Zn2 -0.00081 0.00083 -0.00165
Zn3 0.00098 0.00140 0.00162
Se1 0.00116 0.00015 0.00032
Se2 -0.00019 0.00018 0.00002
Se3 0.02455 -0.02478 -0.00810

Si2 moved by -0.01500 0.00000 0.00000
Na1 -0.00171 0.00672 -0.00100
Na2 0.00110 0.00049 -0.00104
Na3 0.00074 -0.00013 -0.00091
Na4 -0.00078 -0.00043 -0.00039
Na5 -0.01462 -0.00110 -0.00156
Si1 -0.00045 0.00152 -0.00180
Si2 0.31290 -0.00666 0.01556
Si3 0.00152 -0.00193 0.00026
Cl1 -0.02659 0.02088 -0.02968
Cl2 -0.00044 -0.00017 0.00115
Cl3 -0.00114 0.00003 0.00030
Cl4 0.00066 0.00000 -0.00014
Cl5 -0.00076 -0.00066 0.00063
Cl6 -0.00038 0.00011 0.00016
Cl7 -0.00020 0.00027 0.00062
Cl8 -0.00118 0.00024 0.00053
Cl9 0.00221 -0.00120 0.00098
Cl10 -0.00095 0.00173 0.00083
Cl11 0.00069 -0.00155 -0.00060
Cl12 -0.00110 -0.00022 0.00076
Cl13 0.00414 0.00006 0.00051
Cl14 0.00187 0.00214 -0.00118
Cl15 -0.00262 -0.00108 -0.00093
Cl16 0.00002 -0.00089 -0.00094
Cl17 -0.12606 -0.06920 -0.07075
Cl18 -0.12165 0.02150 0.08073
Cu1 -0.00123 0.00000 0.00108
Zn1 -0.00088 0.00017 -0.00598
Zn2 0.00122 0.00055 0.00163
Zn3 -0.00084 0.00043 0.00002
Se1 0.00101 0.00114 -0.00027
Se2 -0.00008 -0.00059 0.00034
Se3 -0.02449 0.02778 0.01108

Si2 moved by -0.00201 0.01486 -0.00002
Na1 -0.00388 0.01135 0.00132
Na2 0.00044 -0.00150 -0.00157
Na3 0.00025 0.00131 -0.00110
Na4 0.00016 0.00234 -0.00083
Na5 -0.00498 -0.00888 -0.00392
Si1 -0.00009 0.00235 -0.00500
Si2 0.04294 -0.35300 -0.01368
Si3 0.00035 0.00120 0.00358
Cl1 -0.02450 0.07952 -0.08929
Cl2 -0.00046 0.00056 0.00244
Cl3 -0.00046 -0.00057 0.00097
Cl4 -0.00021 -0.00064 0.00101
Cl5 -0.00028 -0.00101 -0.00004
Cl6 0.00101 -0.00148 -0.00281
Cl7 -0.00006 -0.00022 0.00005
Cl8 0.00087 -0.00970 0.00199
Cl9 0.00536 0.00445 0.00601
Cl10 -0.00098 -0.00093 0.00518
Cl11 0.00077 -0.00258 -0.00054
Cl12 -0.00053 -0.00073 -0.00126
Cl13 0.00047 -0.00064 0.00045
Cl14 0.00191 -0.00437 0.00158
Cl15 -0.00195 -0.00689 -0.00330
Cl16 -0.00016 -0.00308 -0.00142
Cl17 0.04905 0.06044 0.03926
Cl18 -0.03206 0.03007 0.02431
Cu1 -0.00098 0.00050 0.00158
Zn1 -0.00641 0.01368 -0.02414
Zn2 -0.00021 0.00931 0.00293
Zn3 -0.00011 0.00279 0.00158
Se1 0.00108 -0.00029 -0.00069
Se2 -0.00014 -0.00102 0.00038
Se3 -0.02628 0.17760 0.05496

Si2 moved by 0.00201 -0.01486 0.00002
Na1 0.00309 -0.01091 -0.00075
Na2 0.00090 0.00204 0.00101
Na3 0.00012 -0.00250 -0.00049
Na4 -0.00030 -0.00181 0.00147
Na5 0.00510 0.00737 0.00320
Si1 0.00047 -0.00228 0.00220
Si2 -0.04520 0.36232 0.01827
Si3 0.00143 -0.00232 -0.00214
Cl1 0.02376 -0.07915 0.08774
Cl2 -0.00042 0.00020 -0.00011
Cl3 -0.00212 0.00147 -0.00224
Cl4 0.00118 0.00095 -0.00112
Cl5 -0.00163 -0.00081 0.00142
Cl6 -0.00006 0.00029 0.00172
Cl7 -0.00023 0.00040 0.00074
Cl8 -0.00192 0.01046 -0.00179
Cl9 -0.00649 -0.00397 -0.00588
Cl10 0.00098 0.00160 -0.00627
Cl11 -0.00003 0.00012 -0.00117
Cl12 -0.00001 0.00056 0.00023
Cl13 0.00083 0.00175 0.00034
Cl14 -0.00003 0.00745 -0.00116
Cl15 0.00152 0.00537 0.00228
Cl16 -0.00074 0.00285 -0.00056
Cl17 -0.05010 -0.06042 -0.03745
Cl18 0.03302 -0.03041 -0.02432
Cu1 -0.00140 -0.00078 0.00033
Zn1 0.00725 -0.01541 0.02294
Zn2 0.00064 -0.00798 -0.00296
Zn3 0.00024 -0.00099 0.00004
Se1 0.00109 0.00159 0.00074
Se2 -0.00013 0.00062 -0.00002
Se3 0.02912 -0.18771 -0.05626

Si2 moved by -0.00316 -0.00184 0.01455
Na1 0.00345 -0.00114 -0.00828
Na2 0.00117 -0.00045 0.00314
Na3 0.00067 0.00057 0.00090
Na4 -0.00043 0.00020 -0.00061
Na5 -0.00460 -0.00695 -0.00860
Si1 0.00052 -0.00161 0.00726
Si2 0.04803 0.01894 -0.32109
Si3 0.00236 0.00104 0.00454
Cl1 0.02433 -0.08411 0.15466
Cl2 -0.00051 -0.00119 -0.00193
Cl3 -0.00316 0.00160 -0.00311
Cl4 0.00198 0.00094 -0.00225
Cl5 -0.00169 -0.00141 0.00035
Cl6 0.00017 -0.00181 -0.00221
Cl7 -0.00099 0.00060 -0.00120
Cl8 0.00068 -0.00370 0.00355
Cl9 0.00273 0.00356 0.00167
Cl10 -0.00028 0.00202 0.00012
Cl11 0.00073 -0.00174 -0.00248
Cl12 -0.00139 -0.00094 -0.00289
Cl13 0.00273 -0.00081 -0.00359
Cl14 -0.00005 0.00421 0.00255
Cl15 -0.00091 0.00029 0.00217
Cl16 -0.00038 0.00479 -0.00169
Cl17 0.03446 0.02572 0.04825
Cl18 -0.09811 0.01767 0.09780
Cu1 -0.00102 -0.00031 0.00228
Zn1 -0.00145 -0.00762 -0.01063
Zn2 -0.00153 -0.00338 -0.00085
Zn3 0.00035 0.00183 0.00585
Se1 0.00110 0.00050 -0.00042
Se2 -0.00059 0.00075 -0.00226
Se3 -0.00845 0.03190 0.03899

Si2 moved by 0.00316 0.00184 -0.01455
Na1 -0.00417 0.00155 0.00893
Na2 0.00018 0.00096 -0.00371
Na3 -0.00029 -0.00174 -0.00251
Na4 0.00027 0.00034 0.00123
Na5 0.00463 0.00536 0.00788
Si1 -0.00015 0.00171 -0.01009
Si2 -0.03756 -0.03043 0.32377
Si3 -0.00059 -0.00215 -0.00309
Cl1 -0.02739 0.08985 -0.16118
Cl2 -0.00037 0.00195 0.00427
Cl3 0.00059 -0.00071 0.00186
Cl4 -0.00101 -0.00063 0.00214
Cl5 -0.00021 -0.00042 0.00102
Cl6 0.00079 0.00061 0.00110
Cl7 0.00070 -0.00043 0.00200
Cl8 -0.00173 0.00449 -0.00332
Cl9 -0.00379 -0.00308 -0.00144
Cl10 0.00026 -0.00134 -0.00115
Cl11 0.00002 -0.00074 0.00078
Cl12 0.00084 0.00075 0.00185
Cl13 -0.00143 0.00190 0.00438
Cl14 0.00194 -0.00120 -0.00211
Cl15 0.00044 -0.00187 -0.00324
Cl16 -0.00054 -0.00500 -0.00026
Cl17 -0.03660 -0.02522 -0.04787
Cl18 0.09228 -0.01607 -0.09399
Cu1 -0.00136 0.00004 -0.00037
Zn1 0.00229 0.00602 0.00920
Zn2 0.00197 0.00478 0.00088
Zn3 -0.00021 -0.00001 -0.00423
Se1 0.00107 0.00079 0.00046
Se2 0.00032 -0.00117 0.00263
Se3 0.00876 -0.02897 -0.03581

Si3 moved by 0.01500 0.00000 0.00000
Na1 -0.00073 0.00019 0.00064
Na2 -0.00270 -0.00338 0.00313
Na3 -0.00019 0.00089 0.00025
Na4 0.00043 0.00064 0.00000
Na5 0.00111 -0.00028 -0.00421
Si1 -0.00068 0.00417 -0.00268
Si2 -0.00035 -0.00183 -0.00020
Si3 -0.33478 -0.00731 0.01650
Cl1 0.00036 0.00029 0.00048
Cl2 -0.00035 -0.00031 0.00200
Cl3 -0.00156 -0.00037 -0.00030
Cl4 0.00180 -0.00248 0.00037
Cl5 0.19072 0.07263 -0.03198
Cl6 0.04154 -0.03431 -0.04820
Cl7 0.08016 -0.02698 0.06512
Cl8 -0.00031 0.00017 0.00002
Cl9 -0.00060 0.00018 -0.00007
Cl10 -0.00027 0.00009 -0.00303
Cl11 0.00280 -0.00144 0.00062
Cl12 0.00005 0.00064 -0.00027
Cl13 0.00045 0.00022 0.00085
Cl14 -0.00009 0.00341 -0.00101
Cl15 0.00002 -0.00197 -0.00082
Cl16 0.00103 0.00002 -0.00196
Cl17 -0.00141 0.00001 0.00030
Cl18 0.00109 0.00037 -0.00016
Cu1 -0.00197 -0.00978 0.00218
Zn1 -0.00052 -0.00085 0.00065
Zn2 0.00055 0.00224 0.00519
Zn3 -0.00006 0.00051 -0.00034
Se1 0.02127 0.00310 -0.00426
Se2 0.00249 0.00005 0.00008
Se3 0.00063 0.00143 0.00110

Si3 moved by -0.01500 0.00000 0.00000
Na1 -0.00001 0.00020 -0.00004
Na2 0.00402 0.00390 -0.00371
Na3 0.00057 -0.00205 -0.00186
Na4 -0.00058 -0.00008 0.00062
Na5 -0.00105 -0.00132 0.00344
Si1 0.00108 -0.00414 -0.00012
Si2 0.00087 -0.00058 -0.00282
Si3 0.32487 -0.00390 -0.00875
Cl1 -0.00024 -0.00134 0.00214
Cl2 -0.00053 0.00108 0.00035
Cl3 -0.00103 0.00127 -0.00097
Cl4 -0.00081 0.00275 -0.00047
Cl5 -0.17880 -0.06824 0.03040
Cl6 -0.04021 0.03381 0.04814
Cl7 -0.08291 0.02907 -0.06860
Cl8 -0.00073 0.00060 0.00022
Cl9 -0.00047 0.00031 0.00029
Cl10 0.00027 0.00057 0.00198
Cl11 -0.00205 -0.00102 -0.00230
Cl12 -0.00059 -0.00081 -0.00077
Cl13 0.00083 0.00085 -0.00007
Cl14 0.00196 -0.00037 0.00145
Cl15 -0.00049 0.00040 -0.00021
Cl16 -0.00197 -0.00021 0.00001
Cl17 -0.00076 0.00033 0.00088
Cl18 -0.00036 -0.00015 0.00032
Cu1 -0.00047 0.00957 -0.00026
Zn1 0.00130 -0.00070 -0.00210
Zn2 -0.00002 -0.00086 -0.00519
Zn3 0.00017 0.00131 0.00196
Se1 -0.01917 -0.00057 0.00420
Se2 -0.00275 -0.00044 0.00028
Se3 -0.00003 0.00071 0.00158

Si3 moved by -0.00201 0.01486 -0.00002
Na1 -0.00108 0.00175 -0.00208
Na2 0.00133 0.00355 -0.00365
Na3 0.00036 -0.00263 -0.00062
Na4 -0.00019 -0.00031 -0.00085
Na5 -0.00032 -0.00205 0.00606
Si1 0.00370 0.00864 -0.00261
Si2 0.00171 0.00081 0.00047
Si3 0.04497 -0.32661 -0.00978
Cl1 -0.00009 -0.00092 0.00071
Cl2 -0.00089 -0.00183 0.00004
Cl3 -0.00115 -0.00039 -0.00008
Cl4 -0.00272 -0.00157 0.00050
Cl5 0.03890 0.03832 -0.00840
Cl6 -0.03684 0.06827 0.07044
Cl7 -0.04156 0.04134 -0.04700
Cl8 -0.00078 0.00143 0.00089
Cl9 -0.00104 0.00064 0.00006
Cl10 0.00010 0.00080 0.00141
Cl11 -0.00069 0.00230 -0.00146
Cl12 -0.00050 -0.00149 -0.00167
Cl13 0.00069 0.00087 -0.00058
Cl14 0.00249 -0.00749 0.00459
Cl15 0.00012 0.00327 0.00651
Cl16 -0.00182 -0.00095 0.00250
Cl17 -0.00170 -0.00020 0.00020
Cl18 0.00012 -0.00048 -0.00038
Cu1 -0.01319 -0.00067 0.00251
Zn1 0.00163 -0.00281 -0.00091
Zn2 0.00824 0.00921 -0.02130
Zn3 0.00075 -0.00086 0.00466
Se1 -0.00201 0.17276 0.00137
Se2 0.00065 -0.00352 -0.00100
Se3 0.00073 0.00075 -0.00055

Si3 moved by 0.00201 -0.01486 0.00002
Na1 0.00036 -0.00137 0.00271
Na2 -0.00001 -0.00308 0.00310
Na3 0.00002 0.00149 -0.00099
Na4 0.00004 0.00087 0.00150
Na5 0.00037 0.00047 -0.00681
Si1 -0.00322 -0.00867 -0.00025
Si2 -0.00119 -0.00325 -0.00351
Si3 -0.04042 0.33815 0.00813
Cl1 0.00021 -0.00012 0.00192
Cl2 0.00000 0.00262 0.00232
Cl3 -0.00145 0.00130 -0.00119
Cl4 0.00363 0.00188 -0.00056
Cl5 -0.04110 -0.04096 0.00988
Cl6 0.03632 -0.06846 -0.06799
Cl7 0.04033 -0.04136 0.04653
Cl8 -0.00026 -0.00068 -0.00066
Cl9 -0.00003 -0.00015 0.00015
Cl10 -0.00010 -0.00015 -0.00248
Cl11 0.00144 -0.00483 -0.00025
Cl12 -0.00004 0.00132 0.00064
Cl13 0.00060 0.00020 0.00135
Cl14 -0.00061 0.01058 -0.00416
Cl15 -0.00059 -0.00485 -0.00766
Cl16 0.00092 0.00077 -0.00449
Cl17 -0.00047 0.00055 0.00098
Cl18 0.00060 0.00070 0.00055
Cu1 0.01095 0.00043 -0.00062
Zn1 -0.00086 0.00127 -0.00052
Zn2 -0.00788 -0.00803 0.02152
Zn3 -0.00066 0.00272 -0.00306
Se1 0.00410 -0.18394 -0.00073
Se2 -0.00093 0.00314 0.00140
Se3 -0.00013 0.00138 0.00324

Si3 moved by -0.00316 -0.00184 0.01455
Na1 0.00029 0.00014 0.00139
Na2 -0.00022 -0.00374 0.00592
Na3 0.00103 0.00152 0.00190
Na4 -0.00037 0.00003 0.00404
Na5 -0.00120 -0.00121 0.00880
Si1 -0.00035 -0.00285 -0.00347
Si2 0.00065 0.00156 0.00220
Si3 0.08573 0.02891 -0.27770
Cl1 -0.00052 -0.00090 0.00004
Cl2 -0.00029 0.00151 0.00242
Cl3 -0.00089 0.00178 -0.00038
Cl4 -0.00011 0.00170 0.00056
Cl5 -0.07729 -0.03636 0.03514
Cl6 -0.05545 0.07126 0.12602
Cl7 0.05441 -0.03518 0.08714
Cl8 -0.00071 0.00047 -0.00217
Cl9 -0.00061 0.00043 -0.00331
Cl10 0.00057 0.00055 -0.00518
Cl11 0.00253 -0.00571 -0.00430
Cl12 -0.00048 -0.00031 -0.00063
Cl13 0.00179 -0.00038 -0.00194
Cl14 0.00192 -0.00314 0.00302
Cl15 -0.00076 0.00127 -0.00289
Cl16 -0.00031 0.00036 0.00072
Cl17 -0.00162 -0.00073 -0.00032
Cl18 0.00069 -0.00077 -0.00120
Cu1 0.00126 0.00285 -0.00138
Zn1 -0.00024 -0.00192 0.00542
Zn2 0.00005 -0.00472 -0.00310
Zn3 -0.00225 0.00573 0.00111
Se1 -0.00744 -0.02316 0.02214
Se2 -0.00052 -0.00026 0.00184
Se3 0.00063 0.00121 -0.00187

Si3 moved by 0.00316 0.00184 -0.01455
Na1 -0.00101 0.00025 -0.00080
Na2 0.00154 0.00427 -0.00648
Na3 -0.00068 -0.00269 -0.00350
Na4 0.00023 0.00053 -0.00343
Na5 0.00124 -0.00037 -0.00953
Si1 0.00074 0.00289 0.00069
Si2 -0.00013 -0.00395 -0.00525
Si3 -0.07797 -0.03899 0.27451
Cl1 0.00063 -0.00016 0.00260
Cl2 -0.00060 -0.00076 -0.00009
Cl3 -0.00169 -0.00087 -0.00090
Cl4 0.00108 -0.00140 -0.00067
Cl5 0.07701 0.03517 -0.03302
Cl6 0.05266 -0.06679 -0.12013
Cl7 -0.05850 0.03715 -0.08924
Cl8 -0.00033 0.00030 0.00242
Cl9 -0.00046 0.00005 0.00353
Cl10 -0.00057 0.00010 0.00413
Cl11 -0.00182 0.00329 0.00267
Cl12 -0.00006 0.00015 -0.00041
Cl13 -0.00051 0.00146 0.00270
Cl14 -0.00003 0.00619 -0.00258
Cl15 0.00030 -0.00281 0.00185
Cl16 -0.00060 -0.00056 -0.00266
Cl17 -0.00055 0.00107 0.00150
Cl18 0.00003 0.00099 0.00138
Cu1 -0.00374 -0.00308 0.00328
Zn1 0.00101 0.00037 -0.00687
Zn2 0.00037 0.00603 0.00311
Zn3 0.00241 -0.00398 0.00055
Se1 0.00971 0.02530 -0.02241
Se2 0.00025 -0.00012 -0.00149
Se3 -0.00003 0.00092 0.00455

Cl1 moved by 0.01500 0.00000 0.00000
Na1 0.00061 -0.00056 -0.00063
Na2 0.00071 0.00027 -0.00066
Na3 0.00022 -0.00052 -0.00105
Na4 -0.00015 0.00025 0.00025
Na5 -0.00123 -0.00100 -0.00002
Si1 -0.00118 0.00052 -0.00262
Si2 0.02691 -0.02170 0.02806
Si3 0.00119 -0.00066 0.00019
Cl1 -0.04202 0.02377 -0.03345
Cl2 -0.00027 0.00043 0.00148
Cl3 -0.00012 0.00048 -0.00121
Cl4 0.00115 0.00006 0.00050
Cl5 -0.00092 -0.00098 0.00067
Cl6 0.00139 0.00089 0.00050
Cl7 -0.00011 0.00002 0.00062
Cl8 -0.00040 -0.00051 0.00032
Cl9 -0.00018 0.00001 0.00031
Cl10 -0.00017 0.00043 0.00007
Cl11 0.00041 -0.00129 -0.00064
Cl12 -0.00038 -0.00009 -0.00017
Cl13 0.00104 0.00077 0.00085
Cl14 0.01008 0.00062 0.00063
Cl15 -0.00062 -0.00117 -0.00106
Cl16 -0.00050 -0.00064 -0.00116
Cl17 0.00511 -0.00285 0.01558
Cl18 0.00085 0.00506 -0.01332
Cu1 -0.00124 -0.00013 0.00079
Zn1 -0.00040 -0.00068 -0.00274
Zn2 0.00095 0.00180 0.00063
Zn3 -0.00007 0.00084 0.00022
Se1 0.00106 0.00065 0.00004
Se2 0.00000 -0.00034 0.00044
Se3 -0.00181 -0.00382 0.00656

Cl1 moved by -0.01500 0.00000 0.00000
Na1 -0.00134 0.00103 0.00125
Na2 0.00063 0.00025 0.00010
Na3 0.00015 -0.00065 -0.00055
Na4 0.00000 0.00030 0.00038
Na5 0.00129 -0.00062 -0.00073
Si1 0.00153 -0.00044 -0.00016
Si2 -0.02697 0.01955 -0.03159
Si3 0.00060 -0.00043 0.00127
Cl1 0.04279 -0.02535 0.03637
Cl2 -0.00061 0.00033 0.00085
Cl3 -0.00245 0.00042 -0.00008
Cl4 -0.00017 0.00025 -0.00064
Cl5 -0.00100 -0.00085 0.00070
Cl6 -0.00048 -0.00215 -0.00164
Cl7 -0.00018 0.00016 0.00017
Cl8 -0.00065 0.00129 -0.00008
Cl9 -0.00090 0.00048 -0.00011
Cl10 0.00017 0.00023 -0.00111
Cl11 0.00034 -0.00119 -0.00108
Cl12 -0.00017 -0.00009 -0.00088
Cl13 0.00025 0.00030 -0.00010
Cl14 -0.00824 0.00262 -0.00023
Cl15 0.00016 -0.00039 0.00002
Cl16 -0.00042 0.00045 -0.00078
Cl17 -0.00723 0.00321 -0.01413
Cl18 -0.00008 -0.00482 0.01357
Cu1 -0.00115 -0.00014 0.00112
Zn1 0.00118 -0.00089 0.00132
Zn2 -0.00052 -0.00043 -0.00064
Zn3 0.00019 0.00098 0.00144
Se1 0.00111 0.00063 0.00002
Se2 -0.00027 -0.00007 -0.00009
Se3 0.00235 0.00598 -0.00394

Cl1 moved by -0.00201 0.01486 -0.00002
Na1 -0.00155 0.00028 0.00066
Na2 0.00076 0.00057 0.00073
Na3 0.00015 -0.00084 -0.00015
Na4 -0.00001 -0.00014 0.00045
Na5 0.00088 -0.00016 -0.00096
Si1 0.00031 -0.00108 0.00150
Si2 -0.02437 0.07733 -0.08741
Si3 0.00165 -0.00085 0.00055
Cl1 0.02983 -0.10150 0.10706
Cl2 -0.00045 -0.00004 0.00011
Cl3 -0.00165 0.00102 -0.00217
Cl4 0.00084 0.00073 -0.00140
Cl5 -0.00126 -0.00069 0.00103
Cl6 0.00131 0.00033 0.00027
Cl7 -0.00037 0.00027 0.00020
Cl8 -0.00097 0.00417 -0.00065
Cl9 -0.00156 -0.00020 -0.00136
Cl10 0.00024 0.00065 -0.00194
Cl11 0.00028 -0.00099 -0.00135
Cl12 -0.00036 -0.00002 -0.00102
Cl13 0.00073 0.00045 -0.00032
Cl14 -0.00182 0.00478 -0.00028
Cl15 0.00007 0.00084 0.00091
Cl16 -0.00007 0.00797 -0.00298
Cl17 -0.00036 -0.00337 -0.00003
Cl18 0.00156 -0.00315 -0.00276
Cu1 -0.00106 -0.00015 0.00131
Zn1 0.00111 -0.00225 0.00610
Zn2 -0.00022 -0.00265 -0.00090
Zn3 0.00029 0.00069 0.00186
Se1 0.00103 0.00086 0.00010
Se2 -0.00022 0.00022 -0.00042
Se3 -0.00485 0.01687 -0.01674

Cl1 moved by 0.00201 -0.01486 0.00002
Na1 0.00066 0.00034 0.00008
Na2 0.00059 -0.00005 -0.00130
Na3 0.00022 -0.00032 -0.00145
Na4 -0.00014 0.00070 0.00017
Na5 -0.00084 -0.00149 0.00023
Si1 0.00005 0.00115 -0.00428
Si2 0.02575 -0.08109 0.08873
Si3 0.00012 -0.00029 0.00088
Cl1 -0.03042 0.10175 -0.10887
Cl2 -0.00043 0.00079 0.00222
Cl3 -0.00093 -0.00013 0.00091
Cl4 0.00013 -0.00042 0.00127
Cl5 -0.00065 -0.00113 0.00032
Cl6 -0.00038 -0.00152 -0.00137
Cl7 0.00008 -0.00008 0.00060
Cl8 -0.00006 -0.00341 0.00091
Cl9 0.00050 0.00070 0.00158
Cl10 -0.00025 0.00002 0.00091
Cl11 0.00047 -0.00149 -0.00036
Cl12 -0.00018 -0.00016 -0.00003
Cl13 0.00056 0.00061 0.00108
Cl14 0.00361 -0.00173 0.00070
Cl15 -0.00053 -0.00240 -0.00196
Cl16 -0.00083 -0.00788 0.00093
Cl17 -0.00192 0.00377 0.00107
Cl18 -0.00080 0.00347 0.00280
Cu1 -0.00131 -0.00012 0.00061
Zn1 -0.00032 0.00065 -0.00759
Zn2 0.00064 0.00399 0.00092
Zn3 -0.00017 0.00114 -0.00021
Se1 0.00114 0.00044 -0.00005
Se2 -0.00005 -0.00063 0.00078
Se3 0.00561 -0.01524 0.01978

Cl1 moved by -0.00316 -0.00184 0.01455
Na1 -0.00298 0.00460 0.00606
Na2 0.00058 0.00032 -0.00176
Na3 0.00008 -0.00074 -0.00177
Na4 -0.00012 0.00042 0.00042
Na5 0.00008 0.00027 0.00206
Si1 -0.00029 0.00081 -0.00501
Si2 0.02930 -0.09203 0.16122
Si3 -0.00006 -0.00118 -0.00068
Cl1 -0.02954 0.11071 -0.20623
Cl2 -0.00039 0.00114 0.00263
Cl3 -0.00186 -0.00093 0.00371
Cl4 0.00023 -0.00052 0.00208
Cl5 -0.00040 -0.00041 0.00108
Cl6 0.00085 -0.00011 -0.00012
Cl7 0.00028 -0.00020 0.00107
Cl8 -0.00051 -0.00026 -0.00001
Cl9 -0.00095 -0.00061 0.00061
Cl10 -0.00011 -0.00006 0.00012
Cl11 0.00035 -0.00121 -0.00001
Cl12 -0.00003 0.00005 0.00044
Cl13 0.00041 0.00131 0.00199
Cl14 0.00006 -0.00086 -0.00075
Cl15 -0.00051 -0.00213 -0.00230
Cl16 -0.00093 -0.00525 -0.00046
Cl17 0.00916 -0.00362 0.01063
Cl18 -0.00773 -0.01044 0.02214
Cu1 -0.00135 -0.00004 0.00026
Zn1 0.00103 0.00012 -0.00205
Zn2 0.00119 0.00372 0.00102
Zn3 -0.00009 0.00071 -0.00141
Se1 0.00109 0.00064 0.00010
Se2 0.00006 -0.00065 0.00117
Se3 0.00304 -0.00361 0.00376

Cl1 moved by 0.00316 0.00184 -0.01455
Na1 0.00218 -0.00404 -0.00544
Na2 0.00076 0.00020 0.00120
Na3 0.00029 -0.00043 0.00018
Na4 -0.00002 0.00014 0.00022
Na5 -0.00002 -0.00188 -0.00278
Si1 0.00068 -0.00075 0.00222
Si2 -0.02557 0.08281 -0.15519
Si3 0.00188 0.00010 0.00212
Cl1 0.02651 -0.10486 0.19915
Cl2 -0.00049 -0.00038 -0.00030
Cl3 -0.00064 0.00187 -0.00516
Cl4 0.00073 0.00085 -0.00226
Cl5 -0.00153 -0.00144 0.00027
Cl6 0.00011 -0.00108 -0.00097
Cl7 -0.00057 0.00038 -0.00027
Cl8 -0.00054 0.00103 0.00023
Cl9 -0.00014 0.00109 -0.00041
Cl10 0.00011 0.00071 -0.00117
Cl11 0.00040 -0.00127 -0.00171
Cl12 -0.00051 -0.00023 -0.00149
Cl13 0.00088 -0.00024 -0.00124
Cl14 0.00188 0.00388 0.00123
Cl15 0.00005 0.00056 0.00126
Cl16 0.00001 0.00509 -0.00145
Cl17 -0.01111 0.00393 -0.00930
Cl18 0.00811 0.01036 -0.02118
Cu1 -0.00103 -0.00024 0.00165
Zn1 -0.00023 -0.00167 0.00066
Zn2 -0.00076 -0.00234 -0.00105
Zn3 0.00022 0.00111 0.00307
Se1 0.00107 0.00064 -0.00004
Se2 -0.00034 0.00025 -0.00082
Se3 -0.00243 0.00579 -0.00121

Cl2 moved by 0.01500 0.00000 0.00000
Na1 -0.00038 0.00019 0.00035
Na2 0.00490 0.00117 -0.00063
Na3 0.00009 -0.00061 -0.00090
Na4 -0.00015 0.00033 0.00029
Na5 -0.00002 -0.00081 -0.00027
Si1 0.02447 -0.00765 -0.01563
Si2 0.00025 -0.00123 -0.00158
Si3 0.00098 -0.00097 0.00085
Cl1 0.00023 -0.00051 0.00140
Cl2 -0.03741 0.00826 0.01538
Cl3 0.00006 0.00417 0.01421
Cl4 0.00552 -0.00500 -0.01609
Cl5 -0.00096 -0.00055 0.00047
Cl6 0.00048 -0.00058 -0.00066
Cl7 -0.00023 0.00031 0.00037
Cl8 -0.00055 0.00031 0.00014
Cl9 -0.00051 0.00101 0.00180
Cl10 0.00038 -0.00023 -0.00104
Cl11 0.00025 -0.00125 -0.00086
Cl12 0.00426 -0.00045 -0.00017
Cl13 0.00069 0.00060 0.00040
Cl14 0.00163 0.00160 0.00043
Cl15 -0.00025 -0.00077 -0.00055
Cl16 -0.00068 -0.00004 -0.00103
Cl17 -0.00113 0.00019 0.00053
Cl18 0.00033 0.00009 0.00023
Cu1 -0.00088 0.00046 0.00067
Zn1 0.00080 -0.00064 -0.00080
Zn2 0.00012 0.00040 -0.00018
Zn3 0.00027 0.00103 0.00048
Se1 0.00060 0.00063 0.00015
Se2 -0.00346 -0.00059 0.00095
Se3 0.00023 0.00109 0.00128

Cl2 moved by -0.01500 0.00000 0.00000
Na1 -0.00034 0.00021 0.00027
Na2 -0.00397 -0.00080 0.00000
Na3 0.00030 -0.00056 -0.00072
Na4 0.00000 0.00024 0.00035
Na5 0.00007 -0.00080 -0.00045
Si1 -0.02382 0.00720 0.01191
Si2 0.00026 -0.00119 -0.00143
Si3 0.00079 -0.00010 0.00060
Cl1 -0.00011 -0.00053 0.00122
Cl2 0.03676 -0.00682 -0.01232
Cl3 -0.00269 -0.00329 -0.01535
Cl4 -0.00460 0.00534 0.01624
Cl5 -0.00095 -0.00128 0.00089
Cl6 0.00047 -0.00063 -0.00046
Cl7 -0.00006 -0.00014 0.00044
Cl8 -0.00049 0.00045 0.00009
Cl9 -0.00057 -0.00053 -0.00160
Cl10 -0.00037 0.00087 -0.00002
Cl11 0.00050 -0.00124 -0.00084
Cl12 -0.00478 0.00039 -0.00089
Cl13 0.00060 0.00048 0.00037
Cl14 0.00025 0.00145 -0.00001
Cl15 -0.00022 -0.00080 -0.00051
Cl16 -0.00024 -0.00015 -0.00093
Cl17 -0.00104 0.00016 0.00065
Cl18 0.00040 0.00013 -0.00006
Cu1 -0.00150 -0.00074 0.00124
Zn1 -0.00001 -0.00090 -0.00063
Zn2 0.00033 0.00097 0.00020
Zn3 -0.00020 0.00079 0.00111
Se1 0.00157 0.00066 -0.00010
Se2 0.00322 0.00010 -0.00064
Se3 0.00037 0.00105 0.00140

Cl2 moved by -0.00201 0.01486 -0.00002
Na1 -0.00038 0.00037 -0.00027
Na2 -0.00066 -0.00037 -0.00006
Na3 -0.00024 -0.00079 0.00027
Na4 -0.00001 -0.00035 0.00024
Na5 0.00013 -0.00085 -0.00117
Si1 -0.00875 0.07319 0.08259
Si2 0.00081 -0.00097 -0.00295
Si3 0.00019 -0.00279 0.00141
Cl1 0.00008 -0.00093 0.00204
Cl2 0.01206 -0.08547 -0.10059
Cl3 -0.00171 -0.00352 -0.00195
Cl4 -0.00083 -0.00283 0.00321
Cl5 -0.00021 0.00033 -0.00005
Cl6 0.00047 -0.00024 -0.00034
Cl7 -0.00007 0.00074 -0.00036
Cl8 -0.00052 0.00103 0.00051
Cl9 0.00143 0.00244 0.00402
Cl10 -0.00084 0.00212 0.00096
Cl11 -0.00039 0.00010 -0.00159
Cl12 -0.00143 -0.00084 -0.00143
Cl13 0.00071 0.00107 -0.00139
Cl14 0.00098 0.00136 0.00063
Cl15 -0.00009 -0.00035 0.00037
Cl16 -0.00038 -0.00044 0.00018
Cl17 -0.00104 0.00029 0.00084
Cl18 -0.00021 0.00033 0.00046
Cu1 -0.00061 0.00156 -0.00046
Zn1 -0.00045 -0.00151 -0.00194
Zn2 -0.00040 0.00093 -0.00110
Zn3 0.00290 0.00161 0.00483
Se1 0.00147 0.00111 0.00056
Se2 -0.00254 0.01282 0.01066
Se3 0.00048 0.00079 0.00188

Cl2 moved by 0.00201 -0.01486 0.00002
Na1 -0.00034 0.00003 0.00088
Na2 0.00202 0.00085 -0.00052
Na3 0.00062 -0.00035 -0.00187
Na4 -0.00014 0.00093 0.00040
Na5 -0.00007 -0.00077 0.00045
Si1 0.00906 -0.07206 -0.08163
Si2 -0.00028 -0.00147 -0.00008
Si3 0.00161 0.00172 0.00002
Cl1 0.00003 -0.00011 0.00059
Cl2 -0.01282 0.08494 0.09920
Cl3 -0.00092 0.00436 0.00055
Cl4 0.00185 0.00304 -0.00339
Cl5 -0.00172 -0.00218 0.00144
Cl6 0.00048 -0.00097 -0.00077
Cl7 -0.00021 -0.00057 0.00117
Cl8 -0.00052 -0.00028 -0.00027
Cl9 -0.00255 -0.00197 -0.00387
Cl10 0.00088 -0.00152 -0.00205
Cl11 0.00114 -0.00261 -0.00013
Cl12 0.00087 0.00064 0.00038
Cl13 0.00058 0.00001 0.00214
Cl14 0.00090 0.00169 -0.00021
Cl15 -0.00038 -0.00122 -0.00143
Cl16 -0.00054 0.00024 -0.00213
Cl17 -0.00113 0.00007 0.00034
Cl18 0.00093 -0.00011 -0.00030
Cu1 -0.00176 -0.00181 0.00235
Zn1 0.00125 -0.00003 0.00052
Zn2 0.00084 0.00045 0.00112
Zn3 -0.00281 0.00032 -0.00317
Se1 0.00070 0.00017 -0.00051
Se2 0.00224 -0.01284 -0.01001
Se3 0.00011 0.00136 0.00080

Cl2 moved by -0.00316 -0.00184 0.01455
Na1 -0.00061 -0.00001 -0.00085
Na2 -0.00259 -0.00091 0.00088
Na3 0.00006 -0.00028 -0.00008
Na4 -0.00018 -0.00017 -0.00030
Na5 0.00022 -0.00067 -0.00153
Si1 -0.01431 0.07106 0.14169
Si2 0.00021 0.00001 -0.00425
Si3 0.00174 -0.00118 0.00193
Cl1 0.00032 -0.00146 0.00261
Cl2 0.02008 -0.09012 -0.18106
Cl3 0.00662 0.00731 0.01317
Cl4 -0.01138 0.00837 0.01716
Cl5 -0.00126 -0.00113 0.00122
Cl6 0.00039 -0.00044 -0.00051
Cl7 -0.00052 0.00057 -0.00059
Cl8 -0.00056 0.00100 0.00089
Cl9 0.00212 0.00339 0.00570
Cl10 -0.00116 0.00176 0.00141
Cl11 0.00013 -0.00055 -0.00159
Cl12 -0.00123 -0.00221 -0.00151
Cl13 0.00094 -0.00122 0.00049
Cl14 0.00119 0.00235 0.00214
Cl15 -0.00009 -0.00012 0.00083
Cl16 -0.00049 0.00017 -0.00065
Cl17 -0.00085 0.00024 0.00102
Cl18 -0.00014 0.00007 0.00063
Cu1 -0.00174 -0.00044 0.00122
Zn1 -0.00030 -0.00125 -0.00283
Zn2 0.00009 -0.00081 -0.00138
Zn3 0.00144 0.00296 0.00403
Se1 0.00110 0.00074 -0.00007
Se2 0.00012 0.00247 -0.00214
Se3 0.00060 0.00045 0.00231

Cl2 moved by 0.00316 0.00184 -0.01455
Na1 -0.00011 0.00041 0.00146
Na2 0.00391 0.00144 -0.00153
Na3 0.00031 -0.00089 -0.00154
Na4 0.00003 0.00073 0.00093
Na5 -0.00017 -0.00094 0.00082
Si1 0.01450 -0.06504 -0.13727
Si2 0.00031 -0.00242 0.00124
Si3 0.00001 0.00008 -0.00043
Cl1 -0.00020 0.00043 0.00002
Cl2 -0.02056 0.08475 0.17564
Cl3 -0.00895 -0.00627 -0.01411
Cl4 0.01194 -0.00786 -0.01677
Cl5 -0.00064 -0.00071 0.00016
Cl6 0.00057 -0.00077 -0.00062
Cl7 0.00023 -0.00038 0.00137
Cl8 -0.00049 -0.00024 -0.00066
Cl9 -0.00328 -0.00299 -0.00560
Cl10 0.00119 -0.00114 -0.00247
Cl11 0.00062 -0.00192 -0.00011
Cl12 0.00072 0.00203 0.00049
Cl13 0.00034 0.00234 0.00026
Cl14 0.00068 0.00071 -0.00171
Cl15 -0.00038 -0.00145 -0.00190
Cl16 -0.00043 -0.00036 -0.00132
Cl17 -0.00132 0.00011 0.00016
Cl18 0.00087 0.00015 -0.00047
Cu1 -0.00064 0.00014 0.00069
Zn1 0.00110 -0.00030 0.00140
Zn2 0.00036 0.00217 0.00141
Zn3 -0.00132 -0.00116 -0.00244
Se1 0.00107 0.00056 0.00010
Se2 -0.00037 -0.00292 0.00243
Se3 0.00000 0.00169 0.00037

Cl3 moved by 0.01500 0.00000 0.00000
Na1 -0.00059 -0.00012 -0.00012
Na2 -0.00050 -0.00008 -0.00015
Na3 0.00058 -0.00046 -0.00125
Na4 -0.00009 0.00036 -0.00015
Na5 0.00007 -0.00067 -0.00083
Si1 0.13746 -0.04802 0.09026
Si2 0.00012 -0.00040 -0.00336
Si3 0.00059 -0.00042 0.00111
Cl1 0.00122 -0.00072 0.00092
Cl2 0.00098 0.00018 0.00944
Cl3 -0.17679 0.05321 -0.11256
Cl4 0.02959 -0.00151 0.00397
Cl5 0.00052 0.00084 0.00052
Cl6 0.00065 -0.00072 -0.00088
Cl7 0.00087 -0.00104 0.00039
Cl8 -0.00047 0.00042 0.00049
Cl9 -0.00021 0.00049 0.00084
Cl10 -0.00012 0.00029 -0.00017
Cl11 0.00132 -0.00198 -0.00055
Cl12 0.00069 0.00033 -0.00057
Cl13 0.00065 0.00049 0.00154
Cl14 0.00440 0.00310 0.00572
Cl15 -0.00028 -0.00051 -0.00011
Cl16 -0.00070 0.00004 -0.00136
Cl17 -0.00097 0.00018 0.00081
Cl18 0.00011 0.00003 0.00052
Cu1 -0.00111 0.00035 0.00176
Zn1 0.00012 -0.00076 -0.00158
Zn2 0.00039 -0.00135 -0.00090
Zn3 -0.00197 0.00041 -0.00100
Se1 0.00042 0.00132 -0.00042
Se2 0.00257 -0.00411 0.00587
Se3 0.00040 0.00079 0.00183

Cl3 moved by -0.01500 0.00000 0.00000
Na1 -0.00015 0.00053 0.00072
Na2 0.00182 0.00060 -0.00040
Na3 -0.00020 -0.00071 -0.00035
Na4 -0.00006 0.00020 0.00078
Na5 -0.00001 -0.00094 0.00009
Si1 -0.14388 0.05168 -0.10008
Si2 0.00042 -0.00203 0.00036
Si3 0.00113 -0.00066 0.00037
Cl1 -0.00112 -0.00031 0.00172
Cl2 -0.00177 0.00058 -0.00715
Cl3 0.18147 -0.05597 0.11842
Cl4 -0.02928 0.00189 -0.00427
Cl5 -0.00240 -0.00269 0.00084
Cl6 0.00032 -0.00050 -0.00023
Cl7 -0.00114 0.00119 0.00041
Cl8 -0.00058 0.00035 -0.00025
Cl9 -0.00085 0.00000 -0.00062
Cl10 0.00012 0.00037 -0.00087
Cl11 -0.00055 -0.00051 -0.00116
Cl12 -0.00121 -0.00050 -0.00048
Cl13 0.00064 0.00058 -0.00077
Cl14 -0.00248 0.00000 -0.00515
Cl15 -0.00018 -0.00105 -0.00094
Cl16 -0.00023 -0.00025 -0.00060
Cl17 -0.00122 0.00017 0.00037
Cl18 0.00062 0.00019 -0.00036
Cu1 -0.00129 -0.00062 0.00013
Zn1 0.00066 -0.00080 0.00013
Zn2 0.00009 0.00270 0.00091
Zn3 0.00207 0.00139 0.00262
Se1 0.00174 -0.00003 0.00046
Se2 -0.00276 0.00374 -0.00550
Se3 0.00020 0.00136 0.00086

Cl3 moved by -0.00201 0.01486 -0.00002
Na1 -0.00009 0.00061 0.00069
Na2 0.00089 0.00000 -0.00086
Na3 -0.00026 -0.00069 -0.00004
Na4 -0.00009 -0.00005 0.00084
Na5 0.00001 -0.00094 -0.00022
Si1 -0.06934 0.04949 -0.05511
Si2 0.00070 -0.00227 -0.00012
Si3 0.00012 -0.00150 0.00172
Cl1 -0.00007 0.00008 0.00002
Cl2 0.00310 -0.00301 0.00740
Cl3 0.07783 -0.05752 0.05875
Cl4 -0.00217 -0.00439 -0.00024
Cl5 0.00145 0.00063 0.00036
Cl6 0.00049 -0.00042 -0.00043
Cl7 -0.00129 0.00187 0.00038
Cl8 -0.00058 0.00053 -0.00018
Cl9 -0.00047 0.00051 -0.00007
Cl10 0.00006 0.00063 -0.00073
Cl11 -0.00154 0.00058 -0.00187
Cl12 -0.00089 -0.00119 -0.00082
Cl13 0.00085 0.00030 -0.00148
Cl14 0.00057 0.00016 -0.00090
Cl15 -0.00017 -0.00104 -0.00073
Cl16 -0.00049 0.00002 -0.00025
Cl17 -0.00122 0.00027 0.00039
Cl18 0.00053 0.00030 -0.00036
Cu1 -0.00098 0.00009 -0.00006
Zn1 0.00038 -0.00105 -0.00029
Zn2 -0.00049 0.00307 0.00034
Zn3 0.00335 0.00302 0.00472
Se1 0.00188 0.00325 0.00011
Se2 -0.01238 0.00736 -0.01204
Se3 0.00025 0.00128 0.00110

Cl3 moved by 0.00201 -0.01486 0.00002
Na1 -0.00064 -0.00021 -0.00009
Na2 0.00044 0.00051 0.00030
Na3 0.00063 -0.00047 -0.00156
Na4 -0.00006 0.00061 -0.00021
Na5 0.00005 -0.00067 -0.00052
Si1 0.06808 -0.04990 0.05098
Si2 -0.00017 -0.00013 -0.00293
Si3 0.00167 0.00044 -0.00030
Cl1 0.00019 -0.00113 0.00262
Cl2 -0.00387 0.00380 -0.00492
Cl3 -0.07878 0.05862 -0.05862
Cl4 0.00328 0.00466 0.00015
Cl5 -0.00344 -0.00252 0.00102
Cl6 0.00047 -0.00080 -0.00068
Cl7 0.00107 -0.00177 0.00041
Cl8 -0.00047 0.00024 0.00042
Cl9 -0.00060 -0.00001 0.00030
Cl10 -0.00006 0.00003 -0.00031
Cl11 0.00228 -0.00305 0.00015
Cl12 0.00035 0.00100 -0.00022
Cl13 0.00044 0.00077 0.00224
Cl14 0.00129 0.00293 0.00131
Cl15 -0.00030 -0.00053 -0.00032
Cl16 -0.00044 -0.00021 -0.00169
Cl17 -0.00095 0.00008 0.00079
Cl18 0.00018 -0.00008 0.00053
Cu1 -0.00141 -0.00033 0.00196
Zn1 0.00040 -0.00051 -0.00117
Zn2 0.00095 -0.00169 -0.00028
Zn3 -0.00321 -0.00116 -0.00308
Se1 0.00033 -0.00190 -0.00004
Se2 0.01188 -0.00752 0.01216
Se3 0.00036 0.00085 0.00159

Cl3 moved by -0.00316 -0.00184 0.01455
Na1 -0.00032 -0.00006 -0.00023
Na2 -0.00033 -0.00018 0.00050
Na3 0.00030 -0.00036 -0.00107
Na4 -0.00006 0.00024 -0.00016
Na5 0.00012 -0.00069 -0.00092
Si1 0.06670 -0.03301 0.07661
Si2 -0.00069 0.00020 -0.00378
Si3 0.00137 0.00015 0.00094
Cl1 -0.00078 -0.00215 0.00579
Cl2 0.01297 0.00154 0.01517
Cl3 -0.08076 0.03698 -0.09873
Cl4 -0.00609 0.00146 -0.00583
Cl5 -0.00156 -0.00122 0.00074
Cl6 0.00055 -0.00079 -0.00052
Cl7 -0.00043 0.00029 0.00023
Cl8 -0.00045 0.00049 0.00057
Cl9 -0.00001 0.00075 0.00127
Cl10 -0.00010 0.00037 -0.00014
Cl11 0.00132 -0.00213 -0.00050
Cl12 -0.00041 -0.00029 -0.00030
Cl13 0.00051 0.00038 0.00103
Cl14 0.00444 0.00245 0.00568
Cl15 -0.00020 -0.00064 -0.00004
Cl16 -0.00074 0.00066 -0.00077
Cl17 -0.00074 0.00023 0.00094
Cl18 -0.00016 -0.00010 0.00098
Cu1 -0.00146 -0.00046 0.00184
Zn1 -0.00004 -0.00088 -0.00181
Zn2 -0.00030 -0.00028 -0.00088
Zn3 -0.00081 0.00067 -0.00060
Se1 0.00082 0.00002 -0.00030
Se2 0.00672 -0.00439 0.00247
Se3 0.00052 0.00069 0.00185

Cl3 moved by 0.00316 0.00184 -0.01455
Na1 -0.00040 0.00045 0.00083
Na2 0.00168 0.00069 -0.00109
Na3 0.00008 -0.00080 -0.00055
Na4 -0.00010 0.00032 0.00079
Na5 -0.00007 -0.00092 0.00019
Si1 -0.06898 0.03385 -0.07997
Si2 0.00118 -0.00258 0.00072
Si3 0.00041 -0.00122 0.00055
Cl1 0.00082 0.00105 -0.00295
Cl2 -0.01420 -0.00090 -0.01321
Cl3 0.08113 -0.03674 0.09795
Cl4 0.00714 -0.00118 0.00576
Cl5 -0.00035 -0.00061 0.00062
Cl6 0.00042 -0.00044 -0.00061
Cl7 0.00013 -0.00010 0.00055
Cl8 -0.00059 0.00028 -0.00033
Cl9 -0.00106 -0.00027 -0.00105
Cl10 0.00010 0.00029 -0.00088
Cl11 -0.00056 -0.00037 -0.00120
Cl12 -0.00012 0.00012 -0.00075
Cl13 0.00077 0.00069 -0.00025
Cl14 -0.00245 0.00064 -0.00509
Cl15 -0.00027 -0.00093 -0.00101
Cl16 -0.00020 -0.00084 -0.00117
Cl17 -0.00143 0.00012 0.00025
Cl18 0.00087 0.00031 -0.00079
Cu1 -0.00091 0.00019 0.00008
Zn1 0.00083 -0.00067 0.00034
Zn2 0.00074 0.00163 0.00088
Zn3 0.00091 0.00115 0.00221
Se1 0.00134 0.00125 0.00035
Se2 -0.00703 0.00404 -0.00203
Se3 0.00009 0.00144 0.00084

Cl4 moved by 0.01500 0.00000 0.00000
Na1 -0.00027 0.00043 0.00081
Na2 0.00068 -0.00058 -0.00315
Na3 -0.00063 -0.00054 0.00000
Na4 0.00001 0.00022 0.00067
Na5 -0.00003 -0.00089 0.00021
Si1 0.15959 0.04456 -0.07512
Si2 0.00009 -0.00194 -0.00008
Si3 0.00215 -0.00356 0.00002
Cl1 0.00072 -0.00006 0.00126
Cl2 0.00462 -0.00031 -0.00992
Cl3 0.02846 0.00170 -0.00090
Cl4 -0.20356 -0.04983 0.09030
Cl5 -0.00099 -0.00269 0.00100
Cl6 0.00067 0.00019 -0.00103
Cl7 0.00104 0.00215 0.00094
Cl8 -0.00050 0.00030 -0.00015
Cl9 -0.00083 0.00009 -0.00038
Cl10 0.00029 0.00033 -0.00088
Cl11 -0.00024 -0.00082 -0.00101
Cl12 0.00037 -0.00221 0.00199
Cl13 0.00047 0.00058 -0.00058
Cl14 0.00284 0.00086 -0.00119
Cl15 -0.00027 -0.00086 -0.00088
Cl16 -0.00050 -0.00018 -0.00054
Cl17 -0.00122 0.00024 0.00029
Cl18 0.00062 0.00011 -0.00020
Cu1 -0.00094 0.00285 0.00083
Zn1 0.00049 -0.00080 0.00004
Zn2 -0.00042 0.00105 -0.00029
Zn3 0.00281 0.00163 0.00221
Se1 0.00068 -0.00036 0.00063
Se2 0.00347 0.00700 -0.00582
Se3 0.00027 0.00131 0.00092

Cl4 moved by -0.01500 0.00000 0.00000
Na1 -0.00046 -0.00004 -0.00021
Na2 0.00064 0.00111 0.00259
Na3 0.00101 -0.00062 -0.00160
Na4 -0.00016 0.00034 -0.00005
Na5 0.00009 -0.00073 -0.00095
Si1 -0.14916 -0.04066 0.06617
Si2 0.00044 -0.00049 -0.00292
Si3 -0.00046 0.00249 0.00145
Cl1 -0.00060 -0.00096 0.00138
Cl2 -0.00550 0.00106 0.01210
Cl3 -0.03041 -0.00077 -0.00036
Cl4 0.19399 0.04622 -0.08409
Cl5 -0.00091 0.00089 0.00036
Cl6 0.00029 -0.00141 -0.00008
Cl7 -0.00132 -0.00202 -0.00015
Cl8 -0.00054 0.00047 0.00039
Cl9 -0.00024 0.00040 0.00059
Cl10 -0.00029 0.00032 -0.00016
Cl11 0.00099 -0.00166 -0.00071
Cl12 -0.00091 0.00206 -0.00307
Cl13 0.00083 0.00049 0.00134
Cl14 -0.00098 0.00222 0.00169
Cl15 -0.00020 -0.00071 -0.00017
Cl16 -0.00043 -0.00002 -0.00142
Cl17 -0.00096 0.00010 0.00088
Cl18 0.00010 0.00011 0.00036
Cu1 -0.00145 -0.00308 0.00108
Zn1 0.00030 -0.00076 -0.00148
Zn2 0.00089 0.00029 0.00030
Zn3 -0.00271 0.00019 -0.00058
Se1 0.00150 0.00163 -0.00060
Se2 -0.00378 -0.00736 0.00615
Se3 0.00033 0.00084 0.00177

Cl4 moved by -0.00201 0.01486 -0.00002
Na1 -0.00019 0.00050 0.00046
Na2 0.00000 -0.00038 -0.00184
Na3 -0.00061 -0.00070 0.00052
Na4 -0.00004 0.00000 0.00050
Na5 0.00003 -0.00091 -0.00044
Si1 0.02509 0.02980 -0.01691
Si2 0.00044 -0.00188 -0.00097
Si3 -0.00187 -0.00223 0.00158
Cl1 -0.00013 -0.00002 0.00068
Cl2 -0.00625 -0.00312 0.00937
Cl3 -0.00699 -0.00446 -0.00021
Cl4 -0.02028 -0.04711 0.01686
Cl5 -0.00314 0.00772 -0.00059
Cl6 0.00079 0.00004 -0.00066
Cl7 0.00091 0.00224 0.00014
Cl8 -0.00053 0.00056 0.00005
Cl9 -0.00042 0.00049 0.00026
Cl10 0.00005 0.00071 -0.00056
Cl11 0.00007 -0.00064 -0.00114
Cl12 -0.00115 -0.00107 -0.00165
Cl13 0.00051 0.00034 -0.00069
Cl14 0.00093 0.00083 -0.00012
Cl15 -0.00014 -0.00086 -0.00042
Cl16 0.00001 -0.00004 -0.00021
Cl17 -0.00119 0.00027 0.00044
Cl18 0.00036 0.00024 -0.00004
Cu1 -0.00103 0.00063 0.00147
Zn1 0.00027 -0.00105 -0.00073
Zn2 -0.00044 0.00193 -0.00024
Zn3 0.00234 0.00140 0.00314
Se1 0.00080 0.00462 0.00036
Se2 0.01144 0.01093 -0.00966
Se3 0.00031 0.00117 0.00125

Cl4 moved by 0.00201 -0.01486 0.00002
Na1 -0.00053 -0.00010 0.00015
Na2 0.00134 0.00089 0.00129
Na3 0.00098 -0.00046 -0.00212
Na4 -0.00011 0.00056 0.00012
Na5 0.00002 -0.00070 -0.00030
Si1 -0.02524 -0.03030 0.01445
Si2 0.00009 -0.00053 -0.00208
Si3 0.00366 0.00111 -0.00012
Cl1 0.00024 -0.00103 0.00196
Cl2 0.00529 0.00393 -0.00698
Cl3 0.00428 0.00539 -0.00106
Cl4 0.02171 0.04794 -0.01730
Cl5 0.00137 -0.00991 0.00200
Cl6 0.00016 -0.00125 -0.00045
Cl7 -0.00124 -0.00211 0.00065
Cl8 -0.00051 0.00021 0.00019
Cl9 -0.00065 0.00000 -0.00003
Cl10 -0.00005 -0.00005 -0.00048
Cl11 0.00068 -0.00185 -0.00057
Cl12 0.00061 0.00088 0.00060
Cl13 0.00077 0.00073 0.00145
Cl14 0.00095 0.00224 0.00054
Cl15 -0.00033 -0.00071 -0.00063
Cl16 -0.00092 -0.00014 -0.00173
Cl17 -0.00098 0.00008 0.00074
Cl18 0.00035 -0.00002 0.00021
Cu1 -0.00133 -0.00087 0.00046
Zn1 0.00052 -0.00050 -0.00073
Zn2 0.00088 -0.00057 0.00025
Zn3 -0.00221 0.00045 -0.00151
Se1 0.00130 -0.00319 -0.00029
Se2 -0.01149 -0.01112 0.00985
Se3 0.00030 0.00097 0.00144

Cl4 moved by -0.00316 -0.00184 0.01455
Na1 -0.00035 -0.00002 -0.00047
Na2 -0.00013 -0.00011 0.00108
Na3 0.00062 -0.00030 -0.00149
Na4 -0.00017 0.00027 -0.00021
Na5 0.00008 -0.00074 -0.00107
Si1 -0.10214 -0.03383 0.07360
Si2 0.00036 0.00011 -0.00396
Si3 0.00133 0.00094 0.00158
Cl1 0.00050 -0.00193 0.00359
Cl2 -0.01630 0.00203 0.01611
Cl3 -0.00338 0.00112 -0.00552
Cl4 0.12964 0.04417 -0.09257
Cl5 -0.00039 -0.00250 0.00025
Cl6 0.00010 -0.00125 0.00009
Cl7 -0.00083 -0.00036 -0.00046
Cl8 -0.00053 0.00047 0.00064
Cl9 -0.00023 0.00049 0.00090
Cl10 -0.00036 0.00056 0.00018
Cl11 0.00069 -0.00173 -0.00091
Cl12 0.00101 -0.00124 0.00132
Cl13 0.00071 0.00032 0.00106
Cl14 -0.00081 0.00191 0.00247
Cl15 -0.00012 -0.00062 0.00012
Cl16 0.00005 0.00037 -0.00093
Cl17 -0.00066 0.00018 0.00123
Cl18 -0.00019 0.00008 0.00072
Cu1 -0.00223 -0.00271 0.00159
Zn1 0.00027 -0.00080 -0.00205
Zn2 0.00018 0.00013 -0.00040
Zn3 -0.00119 0.00163 -0.00027
Se1 0.00116 0.00119 -0.00066
Se2 -0.00716 -0.00853 0.00248
Se3 0.00039 0.00065 0.00196

Cl4 moved by 0.00316 0.00184 -0.01455
Na1 -0.00037 0.00041 0.00106
Na2 0.00146 0.00058 -0.00173
Na3 -0.00024 -0.00085 -0.00013
Na4 0.00002 0.00029 0.00083
Na5 -0.00003 -0.00088 0.00033
Si1 0.10847 0.03564 -0.07797
Si2 0.00016 -0.00249 0.00090
Si3 0.00043 -0.00200 -0.00008
Cl1 -0.00036 0.00085 -0.00087
Cl2 0.01592 -0.00141 -0.01427
Cl3 0.00061 -0.00021 0.00423
Cl4 -0.13488 -0.04552 0.09444
Cl5 -0.00153 0.00071 0.00110
Cl6 0.00084 -0.00001 -0.00120
Cl7 0.00054 0.00056 0.00124
Cl8 -0.00051 0.00029 -0.00040
Cl9 -0.00084 0.00000 -0.00068
Cl10 0.00036 0.00010 -0.00121
Cl11 0.00006 -0.00076 -0.00080
Cl12 -0.00158 0.00108 -0.00239
Cl13 0.00057 0.00075 -0.00029
Cl14 0.00262 0.00116 -0.00195
Cl15 -0.00035 -0.00095 -0.00117
Cl16 -0.00096 -0.00055 -0.00102
Cl17 -0.00150 0.00017 -0.00003
Cl18 0.00090 0.00014 -0.00054
Cu1 -0.00016 0.00239 0.00031
Zn1 0.00052 -0.00075 0.00059
Zn2 0.00026 0.00122 0.00042
Zn3 0.00133 0.00023 0.00187
Se1 0.00101 0.00008 0.00070
Se2 0.00694 0.00821 -0.00204
Se3 0.00021 0.00148 0.00074

Cl5 moved by 0.01500 0.00000 0.00000
Na1 0.00007 0.00002 0.00051
Na2 0.00159 0.00090 -0.00063
Na3 0.00025 -0.00087 -0.00099
Na4 -0.00020 0.00023 0.00078
Na5 -0.00007 -0.00083 0.00133
Si1 0.00088 -0.00302 -0.00191
Si2 0.00006 -0.00056 -0.00224
Si3 0.17885 0.06182 -0.02905
Cl1 0.00010 -0.00082 0.00187
Cl2 -0.00046 0.00114 0.00095
Cl3 0.00017 0.00315 -0.00061
Cl4 0.00044 -0.00214 0.00025
Cl5 -0.21967 -0.07464 0.03785
Cl6 0.01426 -0.00020 -0.01298
Cl7 0.01953 0.00196 0.00702
Cl8 -0.00054 0.00034 -0.00004
Cl9 -0.00045 0.00017 -0.00013
Cl10 0.00002 0.00029 -0.00023
Cl11 -0.00036 -0.00137 -0.00057
Cl12 -0.00035 -0.00006 -0.00051
Cl13 0.00071 0.00066 0.00006
Cl14 0.00081 0.00247 -0.00047
Cl15 -0.00033 -0.00069 -0.00138
Cl16 0.00042 -0.00037 -0.00073
Cl17 -0.00084 0.00019 0.00070
Cl18 0.00017 -0.00006 0.00016
Cu1 -0.00017 0.00430 0.00013
Zn1 0.00059 -0.00056 -0.00067
Zn2 -0.00156 0.00005 0.00290
Zn3 0.00020 0.00114 0.00107
Se1 0.00606 0.00733 -0.00373
Se2 -0.00086 -0.00090 0.00024
Se3 0.00059 0.00087 0.00105

Cl5 moved by -0.01500 0.00000 0.00000
Na1 -0.00079 0.00038 0.00009
Na2 -0.00027 -0.00038 0.00005
Na3 0.00012 -0.00029 -0.00061
Na4 0.00005 0.00033 -0.00015
Na5 0.00012 -0.00079 -0.00208
Si1 -0.00039 0.00311 -0.00092
Si2 0.00047 -0.00186 -0.00079
Si3 -0.19067 -0.06903 0.03340
Cl1 0.00002 -0.00022 0.00076
Cl2 -0.00044 -0.00039 0.00140
Cl3 -0.00275 -0.00218 -0.00067
Cl4 0.00052 0.00241 -0.00033
Cl5 0.23205 0.07898 -0.03953
Cl6 -0.01363 -0.00101 0.01221
Cl7 -0.02031 -0.00184 -0.00644
Cl8 -0.00050 0.00043 0.00028
Cl9 -0.00062 0.00032 0.00034
Cl10 -0.00002 0.00037 -0.00082
Cl11 0.00112 -0.00109 -0.00111
Cl12 -0.00019 -0.00012 -0.00053
Cl13 0.00057 0.00041 0.00070
Cl14 0.00107 0.00058 0.00090
Cl15 -0.00014 -0.00088 0.00032
Cl16 -0.00133 0.00016 -0.00121
Cl17 -0.00133 0.00016 0.00048
Cl18 0.00055 0.00028 0.00001
Cu1 -0.00222 -0.00453 0.00178
Zn1 0.00019 -0.00099 -0.00078
Zn2 0.00201 0.00131 -0.00287
Zn3 -0.00007 0.00067 0.00057
Se1 -0.00384 -0.00610 0.00379
Se2 0.00059 0.00048 0.00012
Se3 0.00001 0.00127 0.00163

Cl5 moved by -0.00201 0.01486 -0.00002
Na1 -0.00019 -0.00006 0.00078
Na2 0.00084 -0.00021 0.00042
Na3 0.00018 -0.00030 -0.00079
Na4 -0.00005 0.00039 0.00061
Na5 -0.00004 -0.00066 -0.00093
Si1 -0.00262 -0.00167 -0.00165
Si2 0.00003 -0.00142 -0.00200
Si3 0.04586 0.04013 -0.01034
Cl1 -0.00001 -0.00027 0.00179
Cl2 -0.00008 0.00160 0.00122
Cl3 0.00028 0.00193 -0.00034
Cl4 -0.00136 0.00922 -0.00106
Cl5 -0.04666 -0.05880 0.01023
Cl6 -0.00555 -0.00419 0.00510
Cl7 -0.00440 -0.00407 -0.00053
Cl8 -0.00048 0.00019 -0.00006
Cl9 -0.00044 0.00018 0.00003
Cl10 0.00004 0.00025 -0.00082
Cl11 0.00088 -0.00153 0.00062
Cl12 -0.00024 0.00012 -0.00040
Cl13 0.00066 0.00048 0.00050
Cl14 0.00047 0.00302 -0.00080
Cl15 -0.00033 -0.00134 -0.00148
Cl16 0.00052 0.00005 -0.00179
Cl17 -0.00093 0.00023 0.00068
Cl18 0.00033 0.00018 0.00015
Cu1 -0.00191 0.00012 0.00034
Zn1 0.00017 -0.00040 -0.00060
Zn2 -0.00041 0.00026 0.00492
Zn3 -0.00025 0.00125 0.00019
Se1 0.01531 0.01243 -0.00607
Se2 0.00011 0.00168 0.00057
Se3 0.00019 0.00118 0.00150

Cl5 moved by 0.00201 -0.01486 0.00002
Na1 -0.00053 0.00046 -0.00018
Na2 0.00051 0.00074 -0.00099
Na3 0.00019 -0.00087 -0.00081
Na4 -0.00010 0.00016 0.00002
Na5 0.00009 -0.00096 0.00021
Si1 0.00298 0.00177 -0.00118
Si2 0.00049 -0.00098 -0.00104
Si3 -0.04407 -0.04049 0.01175
Cl1 0.00013 -0.00077 0.00087
Cl2 -0.00080 -0.00081 0.00110
Cl3 -0.00282 -0.00099 -0.00093
Cl4 0.00219 -0.00854 0.00091
Cl5 0.04490 0.05621 -0.00882
Cl6 0.00660 0.00296 -0.00627
Cl7 0.00424 0.00423 0.00137
Cl8 -0.00057 0.00058 0.00030
Cl9 -0.00063 0.00031 0.00019
Cl10 -0.00004 0.00041 -0.00021
Cl11 -0.00013 -0.00094 -0.00234
Cl12 -0.00031 -0.00030 -0.00065
Cl13 0.00063 0.00060 0.00026
Cl14 0.00141 0.00002 0.00124
Cl15 -0.00013 -0.00023 0.00042
Cl16 -0.00146 -0.00025 -0.00015
Cl17 -0.00125 0.00011 0.00051
Cl18 0.00038 0.00004 0.00002
Cu1 -0.00045 -0.00041 0.00157
Zn1 0.00062 -0.00116 -0.00085
Zn2 0.00085 0.00109 -0.00494
Zn3 0.00037 0.00056 0.00145
Se1 -0.01345 -0.01144 0.00622
Se2 -0.00036 -0.00214 -0.00023
Se3 0.00042 0.00096 0.00118

Cl5 moved by -0.00316 -0.00184 0.01455
Na1 -0.00055 0.00030 0.00001
Na2 0.00026 0.00063 -0.00104
Na3 -0.00008 -0.00079 -0.00098
Na4 0.00009 0.00038 -0.00040
Na5 0.00005 -0.00076 -0.00182
Si1 0.00054 0.00164 -0.00098
Si2 0.00039 -0.00203 -0.00169
Si3 -0.07771 -0.03369 0.03466
Cl1 0.00004 -0.00013 0.00158
Cl2 -0.00068 -0.00067 0.00159
Cl3 -0.00197 -0.00067 -0.00069
Cl4 0.00103 -0.00166 -0.00050
Cl5 0.09450 0.03829 -0.04051
Cl6 -0.01712 -0.00009 0.00826
Cl7 0.00565 0.00140 -0.00124
Cl8 -0.00042 0.00034 0.00059
Cl9 -0.00047 0.00023 0.00068
Cl10 -0.00005 0.00028 -0.00006
Cl11 0.00133 0.00127 0.00279
Cl12 -0.00024 0.00001 -0.00059
Cl13 0.00042 0.00066 0.00073
Cl14 0.00098 0.00140 0.00029
Cl15 -0.00015 -0.00090 0.00012
Cl16 -0.00078 -0.00011 -0.00097
Cl17 -0.00107 0.00034 0.00067
Cl18 0.00031 0.00030 0.00020
Cu1 -0.00121 -0.00147 0.00136
Zn1 0.00032 -0.00052 -0.00165
Zn2 0.00081 0.00118 -0.00133
Zn3 0.00061 -0.00023 0.00095
Se1 -0.00480 -0.00591 -0.00233
Se2 -0.00014 -0.00012 0.00000
Se3 0.00006 0.00105 0.00232

Cl5 moved by 0.00316 0.00184 -0.01455
Na1 -0.00017 0.00010 0.00060
Na2 0.00109 -0.00011 0.00048
Na3 0.00046 -0.00038 -0.00062
Na4 -0.00024 0.00017 0.00104
Na5 0.00001 -0.00085 0.00109
Si1 -0.00012 -0.00161 -0.00185
Si2 0.00014 -0.00037 -0.00132
Si3 0.07775 0.03200 -0.03398
Cl1 0.00008 -0.00090 0.00106
Cl2 -0.00019 0.00148 0.00072
Cl3 -0.00061 0.00159 -0.00057
Cl4 -0.00006 0.00195 0.00041
Cl5 -0.09439 -0.03953 0.04262
Cl6 0.01764 -0.00104 -0.00921
Cl7 -0.00581 -0.00122 0.00210
Cl8 -0.00063 0.00043 -0.00036
Cl9 -0.00061 0.00026 -0.00047
Cl10 0.00004 0.00038 -0.00098
Cl11 -0.00062 -0.00383 -0.00461
Cl12 -0.00030 -0.00019 -0.00046
Cl13 0.00088 0.00041 0.00003
Cl14 0.00090 0.00166 0.00014
Cl15 -0.00031 -0.00067 -0.00118
Cl16 -0.00014 -0.00008 -0.00098
Cl17 -0.00111 0.00001 0.00051
Cl18 0.00042 -0.00008 -0.00004
Cu1 -0.00118 0.00119 0.00053
Zn1 0.00047 -0.00104 0.00021
Zn2 -0.00037 0.00018 0.00137
Zn3 -0.00050 0.00206 0.00069
Se1 0.00700 0.00717 0.00227
Se2 -0.00014 -0.00028 0.00036
Se3 0.00055 0.00109 0.00039

Cl6 moved by 0.01500 0.00000 0.00000
Na1 -0.00020 0.00038 0.00024
Na2 0.00087 0.00045 -0.00001
Na3 0.00026 -0.00068 -0.00047
Na4 -0.00013 0.00018 0.00069
Na5 -0.00182 -0.00120 0.00087
Si1 -0.00003 -0.00002 -0.00149
Si2 0.00113 -0.00056 -0.00155
Si3 0.04156 -0.03233 -0.05066
Cl1 0.00101 0.00048 0.00203
Cl2 -0.00044 0.00038 0.00108
Cl3 -0.00113 0.00049 -0.00053
Cl4 0.00067 0.00050 -0.00035
Cl5 0.01317 -0.00521 -0.01496
Cl6 -0.05046 0.03810 0.06068
Cl7 -0.00317 0.00019 0.00856
Cl8 -0.00057 0.00045 -0.00007
Cl9 -0.00042 0.00030 -0.00025
Cl10 0.00014 0.00041 -0.00090
Cl11 0.00016 -0.00127 -0.00127
Cl12 -0.00033 -0.00024 -0.00080
Cl13 0.00079 0.00053 -0.00012
Cl14 0.00140 -0.00037 0.00067
Cl15 -0.00037 -0.00023 -0.00011
Cl16 -0.00043 -0.00023 -0.00047
Cl17 -0.00117 0.00015 0.00064
Cl18 0.00007 -0.00023 -0.00021
Cu1 -0.00133 0.00071 0.00068
Zn1 0.00058 -0.00100 -0.00016
Zn2 0.00061 0.00122 -0.00219
Zn3 -0.00006 0.00101 0.00154
Se1 -0.00196 -0.00308 -0.00181
Se2 -0.00031 -0.00032 0.00025
Se3 0.00185 0.00100 0.00043

Cl6 moved by -0.01500 0.00000 0.00000
Na1 -0.00053 0.00002 0.00037
Na2 0.00047 0.00007 -0.00057
Na3 0.00012 -0.00049 -0.00114
Na4 -0.00003 0.00038 -0.00006
Na5 0.00185 -0.00038 -0.00174
Si1 0.00044 0.00009 -0.00133
Si2 -0.00057 -0.00187 -0.00145
Si3 -0.04019 0.03056 0.05094
Cl1 -0.00086 -0.00148 0.00061
Cl2 -0.00045 0.00039 0.00126
Cl3 -0.00147 0.00042 -0.00075
Cl4 0.00029 -0.00019 0.00025
Cl5 -0.01472 0.00332 0.01591
Cl6 0.05149 -0.03873 -0.06029
Cl7 0.00293 0.00002 -0.00765
Cl8 -0.00047 0.00032 0.00031
Cl9 -0.00065 0.00018 0.00047
Cl10 -0.00014 0.00025 -0.00013
Cl11 0.00059 -0.00121 -0.00044
Cl12 -0.00021 0.00006 -0.00024
Cl13 0.00050 0.00054 0.00088
Cl14 0.00048 0.00346 -0.00025
Cl15 -0.00010 -0.00133 -0.00095
Cl16 -0.00050 0.00003 -0.00148
Cl17 -0.00101 0.00020 0.00054
Cl18 0.00065 0.00046 0.00038
Cu1 -0.00106 -0.00097 0.00123
Zn1 0.00020 -0.00055 -0.00131
Zn2 -0.00017 0.00013 0.00223
Zn3 0.00019 0.00081 0.00010
Se1 0.00409 0.00440 0.00188
Se2 0.00003 -0.00009 0.00011
Se3 -0.00128 0.00113 0.00231

Cl6 moved by -0.00201 0.01486 -0.00002
Na1 -0.00025 -0.00032 0.00064
Na2 0.00071 0.00021 -0.00083
Na3 0.00013 -0.00038 -0.00148
Na4 -0.00012 0.00051 0.00005
Na5 0.00062 -0.00078 -0.00662
Si1 -0.00004 -0.00140 -0.00111
Si2 -0.00055 -0.00225 -0.00304
Si3 -0.03755 0.06704 0.07680
Cl1 0.00145 0.00047 0.00220
Cl2 -0.00042 0.00075 0.00139
Cl3 -0.00143 0.00062 -0.00084
Cl4 0.00127 0.00087 -0.00040
Cl5 -0.00245 -0.00384 0.00291
Cl6 0.04454 -0.07636 -0.08333
Cl7 -0.00041 -0.00387 0.00085
Cl8 -0.00044 0.00008 0.00036
Cl9 -0.00048 0.00011 0.00089
Cl10 -0.00017 0.00015 0.00028
Cl11 0.00041 -0.00151 -0.00038
Cl12 -0.00024 0.00023 0.00006
Cl13 0.00045 0.00057 0.00119
Cl14 0.00001 0.00613 -0.00011
Cl15 -0.00058 -0.00066 -0.00290
Cl16 -0.00032 0.00008 -0.00182
Cl17 -0.00073 0.00040 0.00086
Cl18 0.00050 0.00055 0.00051
Cu1 -0.00027 0.00007 0.00126
Zn1 0.00023 0.00004 -0.00213
Zn2 -0.00093 -0.00134 0.00477
Zn3 0.00020 0.00103 -0.00059
Se1 -0.00230 0.01135 0.00756
Se2 -0.00051 0.00045 0.00040
Se3 -0.00038 0.00094 0.00257

Cl6 moved by 0.00201 -0.01486 0.00002
Na1 -0.00047 0.00071 -0.00004
Na2 0.00064 0.00032 0.00025
Na3 0.00025 -0.00079 -0.00013
Na4 -0.00004 0.00005 0.00059
Na5 -0.00057 -0.00071 0.00581
Si1 0.00042 0.00147 -0.00168
Si2 0.00107 -0.00011 -0.00002
Si3 0.04080 -0.06901 -0.07894
Cl1 -0.00130 -0.00151 0.00047
Cl2 -0.00046 0.00001 0.00094
Cl3 -0.00117 0.00029 -0.00044
Cl4 -0.00026 -0.00054 0.00027
Cl5 0.00045 0.00207 -0.00147
Cl6 -0.04512 0.07601 0.08588
Cl7 0.00013 0.00411 0.00010
Cl8 -0.00060 0.00070 -0.00012
Cl9 -0.00059 0.00037 -0.00068
Cl10 0.00017 0.00051 -0.00132
Cl11 0.00034 -0.00097 -0.00134
Cl12 -0.00030 -0.00041 -0.00110
Cl13 0.00083 0.00050 -0.00043
Cl14 0.00185 -0.00293 0.00059
Cl15 0.00011 -0.00091 0.00187
Cl16 -0.00060 -0.00027 -0.00013
Cl17 -0.00144 -0.00006 0.00032
Cl18 0.00023 -0.00033 -0.00033
Cu1 -0.00216 -0.00036 0.00064
Zn1 0.00055 -0.00160 0.00067
Zn2 0.00139 0.00263 -0.00479
Zn3 -0.00008 0.00078 0.00224
Se1 0.00462 -0.01037 -0.00773
Se2 0.00025 -0.00085 -0.00005
Se3 0.00098 0.00117 0.00011

Cl6 moved by -0.00316 -0.00184 0.01455
Na1 -0.00083 -0.00010 0.00036
Na2 0.00120 0.00149 -0.00261
Na3 0.00009 -0.00110 -0.00240
Na4 -0.00008 0.00046 -0.00125
Na5 -0.00041 -0.00230 0.00887
Si1 0.00120 -0.00066 -0.00109
Si2 -0.00052 -0.00356 -0.00340
Si3 -0.04843 0.05700 0.11986
Cl1 0.00071 0.00008 0.00181
Cl2 -0.00054 0.00054 0.00123
Cl3 -0.00162 0.00050 -0.00064
Cl4 -0.00012 -0.00016 0.00058
Cl5 -0.01599 0.00429 0.01041
Cl6 0.06334 -0.07207 -0.17410
Cl7 0.00390 0.00649 0.03052
Cl8 -0.00049 0.00016 0.00102
Cl9 -0.00053 0.00017 0.00189
Cl10 -0.00029 0.00014 0.00224
Cl11 -0.00015 -0.00043 0.00027
Cl12 -0.00017 0.00011 0.00013
Cl13 0.00020 0.00072 0.00201
Cl14 0.00010 0.00521 -0.00131
Cl15 0.00027 -0.00447 0.00028
Cl16 -0.00071 0.00014 -0.00235
Cl17 -0.00070 0.00062 0.00094
Cl18 0.00036 0.00082 0.00077
Cu1 -0.00065 -0.00056 0.00198
Zn1 0.00064 0.00014 -0.00406
Zn2 0.00030 -0.00033 0.00551
Zn3 0.00049 0.00014 -0.00091
Se1 0.00088 0.00553 -0.00145
Se2 -0.00056 0.00003 0.00023
Se3 -0.00095 0.00094 0.00464

Cl6 moved by 0.00316 0.00184 -0.01455
Na1 0.00011 0.00050 0.00026
Na2 0.00014 -0.00099 0.00202
Na3 0.00028 -0.00005 0.00078
Na4 -0.00007 0.00010 0.00186
Na5 0.00039 0.00063 -0.00875
Si1 -0.00080 0.00074 -0.00178
Si2 0.00103 0.00109 0.00039
Si3 0.05393 -0.06370 -0.12534
Cl1 -0.00060 -0.00112 0.00080
Cl2 -0.00034 0.00023 0.00113
Cl3 -0.00095 0.00040 -0.00061
Cl4 0.00108 0.00049 -0.00069
Cl5 0.01441 -0.00622 -0.00920
Cl6 -0.06608 0.07683 0.17997
Cl7 -0.00440 -0.00651 -0.03064
Cl8 -0.00056 0.00060 -0.00077
Cl9 -0.00054 0.00032 -0.00166
Cl10 0.00029 0.00052 -0.00327
Cl11 0.00090 -0.00206 -0.00197
Cl12 -0.00037 -0.00029 -0.00116
Cl13 0.00109 0.00035 -0.00123
Cl14 0.00178 -0.00214 0.00170
Cl15 -0.00072 0.00281 -0.00132
Cl16 -0.00022 -0.00034 0.00038
Cl17 -0.00147 -0.00026 0.00023
Cl18 0.00037 -0.00058 -0.00059
Cu1 -0.00174 0.00030 -0.00006
Zn1 0.00014 -0.00169 0.00258
Zn2 0.00015 0.00168 -0.00542
Zn3 -0.00037 0.00170 0.00252
Se1 0.00128 -0.00415 0.00157
Se2 0.00028 -0.00045 0.00015
Se3 0.00151 0.00119 -0.00191

Cl7 moved by 0.01500 0.00000 0.00000
Na1 -0.00053 0.00020 -0.00019
Na2 0.00341 0.00431 -0.00457
Na3 0.00040 -0.00182 -0.00193
Na4 -0.00036 -0.00002 -0.00011
Na5 0.00006 -0.00078 -0.00117
Si1 -0.00057 -0.00022 -0.00065
Si2 0.00032 -0.00111 -0.00237
Si3 0.08360 -0.03164 0.07501
Cl1 0.00009 -0.00074 0.00174
Cl2 -0.00053 0.00043 0.00077
Cl3 -0.00030 -0.00059 -0.00084
Cl4 0.00165 0.00140 -0.00033
Cl5 0.01922 -0.00258 0.01087
Cl6 -0.00261 -0.00129 0.00290
Cl7 -0.10728 0.03758 -0.08383
Cl8 -0.00067 0.00062 0.00057
Cl9 -0.00065 0.00028 0.00077
Cl10 0.00028 0.00043 0.00264
Cl11 0.00376 -0.00440 -0.00537
Cl12 -0.00042 -0.00058 -0.00049
Cl13 0.00083 0.00058 0.00048
Cl14 0.00100 0.00048 0.00095
Cl15 -0.00013 -0.00060 0.00042
Cl16 -0.00061 -0.00018 -0.00080
Cl17 -0.00102 0.00025 0.00078
Cl18 0.00019 0.00014 0.00036
Cu1 -0.00132 0.00013 0.00125
Zn1 0.00122 -0.00081 -0.00245
Zn2 0.00144 0.00087 -0.00196
Zn3 0.00019 0.00114 0.00066
Se1 -0.00043 -0.00269 0.00502
Se2 -0.00050 0.00037 -0.00007
Se3 0.00016 0.00081 0.00192

Cl7 moved by -0.01500 0.00000 0.00000
Na1 -0.00019 0.00020 0.00080
Na2 -0.00213 -0.00374 0.00394
Na3 -0.00004 0.00066 0.00033
Na4 0.00021 0.00058 0.00074
Na5 -0.00001 -0.00084 0.00044
Si1 0.00099 0.00030 -0.00217
Si2 0.00020 -0.00130 -0.00067
Si3 -0.07947 0.02867 -0.06916
Cl1 0.00002 -0.00030 0.00090
Cl2 -0.00036 0.00032 0.00157
Cl3 -0.00231 0.00152 -0.00043
Cl4 -0.00071 -0.00109 0.00024
Cl5 -0.02062 0.00072 -0.00918
Cl6 0.00349 0.00007 -0.00416
Cl7 0.10431 -0.03550 0.08023
Cl8 -0.00037 0.00014 -0.00034
Cl9 -0.00042 0.00021 -0.00056
Cl10 -0.00026 0.00023 -0.00372
Cl11 -0.00297 0.00187 0.00356
Cl12 -0.00012 0.00040 -0.00055
Cl13 0.00046 0.00050 0.00028
Cl14 0.00088 0.00258 -0.00053
Cl15 -0.00033 -0.00097 -0.00148
Cl16 -0.00033 -0.00002 -0.00115
Cl17 -0.00115 0.00010 0.00040
Cl18 0.00053 0.00008 -0.00019
Cu1 -0.00106 -0.00036 0.00065
Zn1 -0.00046 -0.00074 0.00101
Zn2 -0.00101 0.00049 0.00197
Zn3 -0.00005 0.00066 0.00099
Se1 0.00253 0.00395 -0.00496
Se2 0.00023 -0.00078 0.00042
Se3 0.00045 0.00133 0.00077

Cl7 moved by -0.00201 0.01486 -0.00002
Na1 -0.00008 0.00003 0.00109
Na2 0.00138 0.00026 -0.00082
Na3 0.00007 0.00039 -0.00043
Na4 0.00012 0.00060 0.00088
Na5 -0.00001 -0.00077 -0.00015
Si1 -0.00012 -0.00200 -0.00068
Si2 0.00008 -0.00155 -0.00095
Si3 -0.03742 0.04121 -0.04666
Cl1 -0.00001 -0.00033 0.00097
Cl2 -0.00020 0.00107 0.00185
Cl3 -0.00256 0.00231 -0.00043
Cl4 0.00242 0.00247 0.00029
Cl5 -0.00182 -0.00457 0.00056
Cl6 0.00094 -0.00449 0.00496
Cl7 0.04986 -0.05210 0.05039
Cl8 -0.00040 0.00005 -0.00041
Cl9 -0.00036 0.00014 -0.00059
Cl10 -0.00013 0.00015 -0.00299
Cl11 -0.00294 -0.00049 0.00281
Cl12 -0.00012 0.00050 -0.00040
Cl13 0.00058 0.00044 0.00036
Cl14 0.00087 0.00371 -0.00117
Cl15 -0.00037 -0.00147 -0.00211
Cl16 -0.00093 -0.00004 -0.00149
Cl17 -0.00105 0.00017 0.00045
Cl18 0.00051 0.00014 -0.00012
Cu1 0.00025 0.00092 0.00032
Zn1 -0.00034 -0.00045 0.00085
Zn2 -0.00200 0.00009 0.00354
Zn3 -0.00049 0.00117 0.00033
Se1 -0.00615 0.00933 -0.01121
Se2 0.00003 0.00173 -0.00009
Se3 0.00032 0.00136 0.00103

Cl7 moved by 0.00201 -0.01486 0.00002
Na1 -0.00064 0.00036 -0.00048
Na2 -0.00002 0.00028 0.00017
Na3 0.00030 -0.00157 -0.00120
Na4 -0.00027 -0.00004 -0.00025
Na5 0.00006 -0.00084 -0.00056
Si1 0.00050 0.00204 -0.00211
Si2 0.00045 -0.00086 -0.00208
Si3 0.04022 -0.04207 0.04945
Cl1 0.00013 -0.00072 0.00167
Cl2 -0.00067 -0.00029 0.00050
Cl3 -0.00008 -0.00132 -0.00083
Cl4 -0.00139 -0.00210 -0.00038
Cl5 -0.00021 0.00278 0.00074
Cl6 -0.00003 0.00326 -0.00630
Cl7 -0.05123 0.05225 -0.05080
Cl8 -0.00064 0.00071 0.00065
Cl9 -0.00071 0.00035 0.00080
Cl10 0.00014 0.00049 0.00191
Cl11 0.00373 -0.00198 -0.00458
Cl12 -0.00042 -0.00066 -0.00064
Cl13 0.00071 0.00064 0.00041
Cl14 0.00101 -0.00067 0.00161
Cl15 -0.00009 -0.00009 0.00105
Cl16 0.00001 -0.00015 -0.00046
Cl17 -0.00113 0.00018 0.00073
Cl18 0.00020 0.00008 0.00028
Cu1 -0.00265 -0.00120 0.00159
Zn1 0.00111 -0.00110 -0.00228
Zn2 0.00246 0.00127 -0.00354
Zn3 0.00061 0.00063 0.00131
Se1 0.00852 -0.00833 0.01152
Se2 -0.00032 -0.00217 0.00044
Se3 0.00028 0.00078 0.00165

Cl7 moved by -0.00316 -0.00184 0.01455
Na1 -0.00064 0.00023 -0.00054
Na2 -0.00028 -0.00121 0.00035
Na3 -0.00008 -0.00164 -0.00183
Na4 -0.00011 0.00028 -0.00114
Na5 0.00056 -0.00054 -0.00312
Si1 -0.00004 0.00169 -0.00001
Si2 0.00006 -0.00156 -0.00308
Si3 0.05392 -0.03654 0.08934
Cl1 0.00028 -0.00066 0.00196
Cl2 -0.00048 -0.00046 0.00011
Cl3 -0.00137 0.00045 -0.00077
Cl4 0.00050 -0.00059 -0.00078
Cl5 0.00108 -0.00011 -0.00189
Cl6 0.00912 0.00160 0.03088
Cl7 -0.06406 0.03749 -0.12520
Cl8 -0.00050 0.00051 0.00105
Cl9 -0.00060 0.00026 0.00150
Cl10 0.00041 0.00036 0.00324
Cl11 -0.00606 0.00474 0.00361
Cl12 -0.00033 -0.00042 -0.00054
Cl13 0.00001 0.00109 0.00120
Cl14 0.00083 0.00087 0.00071
Cl15 0.00001 -0.00095 0.00082
Cl16 -0.00015 -0.00015 -0.00100
Cl17 -0.00092 0.00039 0.00095
Cl18 0.00020 0.00032 0.00062
Cu1 -0.00230 -0.00090 0.00183
Zn1 0.00088 -0.00061 -0.00331
Zn2 0.00127 0.00124 -0.00155
Zn3 0.00134 -0.00123 0.00161
Se1 0.00743 -0.00427 0.00288
Se2 -0.00027 -0.00050 -0.00024
Se3 0.00023 0.00077 0.00233

Cl7 moved by 0.00316 0.00184 -0.01455
Na1 -0.00008 0.00017 0.00116
Na2 0.00171 0.00195 -0.00116
Na3 0.00046 0.00050 0.00023
Na4 -0.00004 0.00028 0.00178
Na5 -0.00050 -0.00107 0.00239
Si1 0.00042 -0.00163 -0.00287
Si2 0.00046 -0.00086 0.00006
Si3 -0.04833 0.03373 -0.08499
Cl1 -0.00016 -0.00038 0.00067
Cl2 -0.00040 0.00125 0.00226
Cl3 -0.00120 0.00044 -0.00048
Cl4 0.00045 0.00089 0.00069
Cl5 -0.00311 -0.00168 0.00316
Cl6 -0.00788 -0.00264 -0.03106
Cl7 0.05949 -0.03587 0.12273
Cl8 -0.00054 0.00025 -0.00082
Cl9 -0.00046 0.00022 -0.00130
Cl10 -0.00044 0.00030 -0.00438
Cl11 0.00698 -0.00738 -0.00541
Cl12 -0.00021 0.00025 -0.00049
Cl13 0.00129 -0.00003 -0.00044
Cl14 0.00105 0.00220 -0.00029
Cl15 -0.00047 -0.00063 -0.00191
Cl16 -0.00077 -0.00004 -0.00097
Cl17 -0.00125 -0.00005 0.00023
Cl18 0.00053 -0.00010 -0.00046
Cu1 -0.00009 0.00062 0.00007
Zn1 -0.00011 -0.00094 0.00189
Zn2 -0.00084 0.00012 0.00161
Zn3 -0.00124 0.00308 0.00001
Se1 -0.00516 0.00552 -0.00290
Se2 0.00000 0.00010 0.00060
Se3 0.00037 0.00138 0.00035

Cl8 moved by 0.01500 0.00000 0.00000
Na1 0.00898 0.00440 0.01035
Na2 0.00145 0.00039 -0.00040
Na3 0.00291 -0.00002 -0.00447
Na4 0.00321 0.00246 0.00226
Na5 -0.00009 -0.00119 0.00008
Si1 0.00029 0.00016 -0.00141
Si2 0.00094 0.00032 0.00007
Si3 0.00110 -0.00078 0.00055
Cl1 0.00018 -0.00097 0.00131
Cl2 -0.00047 0.00037 0.00112
Cl3 -0.00124 0.00040 -0.00055
Cl4 0.00050 0.00014 -0.00006
Cl5 -0.00098 -0.00087 0.00079
Cl6 0.00043 -0.00053 -0.00052
Cl7 -0.00029 0.00019 0.00040
Cl8 -0.04068 0.01162 -0.00514
Cl9 0.00045 0.00497 0.00181
Cl10 0.00365 -0.00594 -0.00692
Cl11 0.00130 -0.00126 0.00225
Cl12 -0.00005 -0.00032 -0.00048
Cl13 0.00520 0.00129 -0.00175
Cl14 0.00129 0.00136 0.00040
Cl15 0.00510 0.00017 -0.00328
Cl16 -0.00098 -0.00014 -0.00088
Cl17 -0.00121 -0.00177 -0.00022
Cl18 0.00039 0.00014 0.00003
Cu1 -0.00121 -0.00012 0.00094
Zn1 0.00975 -0.01621 0.00009
Zn2 0.00042 0.00110 0.00094
Zn3 -0.00118 0.00219 0.00112
Se1 0.00099 0.00065 -0.00002
Se2 -0.00011 -0.00033 0.00012
Se3 -0.00010 -0.00192 0.00147

Cl8 moved by -0.01500 0.00000 0.00000
Na1 -0.00999 -0.00422 -0.01027
Na2 -0.00011 0.00013 -0.00017
Na3 -0.00250 -0.00117 0.00293
Na4 -0.00285 -0.00171 -0.00142
Na5 0.00015 -0.00043 -0.00082
Si1 0.00010 -0.00007 -0.00141
Si2 -0.00040 -0.00268 -0.00308
Si3 0.00068 -0.00032 0.00091
Cl1 -0.00006 -0.00009 0.00133
Cl2 -0.00041 0.00038 0.00121
Cl3 -0.00134 0.00050 -0.00071
Cl4 0.00047 0.00016 -0.00004
Cl5 -0.00094 -0.00096 0.00057
Cl6 0.00053 -0.00067 -0.00059
Cl7 0.00000 -0.00001 0.00040
Cl8 0.03905 -0.01078 0.00557
Cl9 -0.00156 -0.00448 -0.00159
Cl10 -0.00363 0.00665 0.00593
Cl11 -0.00056 -0.00122 -0.00394
Cl12 -0.00050 0.00014 -0.00056
Cl13 -0.00396 -0.00028 0.00259
Cl14 0.00059 0.00169 0.00003
Cl15 -0.00547 -0.00168 0.00211
Cl16 0.00006 -0.00005 -0.00106
Cl17 -0.00097 0.00208 0.00139
Cl18 0.00033 0.00008 0.00014
Cu1 -0.00117 -0.00015 0.00097
Zn1 -0.00870 0.01465 -0.00154
Zn2 0.00004 0.00028 -0.00091
Zn3 0.00132 -0.00038 0.00050
Se1 0.00118 0.00064 0.00007
Se2 -0.00016 -0.00008 0.00025
Se3 0.00072 0.00400 0.00121

Cl8 moved by -0.00201 0.01486 -0.00002
Na1 0.00114 0.00132 0.00125
Na2 0.00043 -0.00078 -0.00169
Na3 -0.00023 0.00150 0.00062
Na4 0.00275 0.00474 0.00168
Na5 -0.00051 -0.00156 0.00033
Si1 0.00032 -0.00127 -0.00227
Si2 0.00030 -0.01146 -0.00716
Si3 0.00065 0.00051 0.00093
Cl1 -0.00086 0.00321 0.00092
Cl2 -0.00051 0.00103 0.00188
Cl3 -0.00127 0.00060 -0.00051
Cl4 0.00040 0.00032 0.00004
Cl5 -0.00100 -0.00112 0.00059
Cl6 0.00055 -0.00092 -0.00082
Cl7 0.00011 -0.00022 0.00054
Cl8 0.01670 -0.10486 -0.01132
Cl9 0.00382 0.00916 0.00303
Cl10 -0.00789 0.00708 0.00852
Cl11 0.00042 -0.00303 -0.00137
Cl12 -0.00052 0.00124 -0.00148
Cl13 0.00210 0.00084 -0.00202
Cl14 0.00114 0.00146 0.00069
Cl15 0.00040 -0.00225 -0.00126
Cl16 -0.00046 -0.00051 -0.00059
Cl17 -0.00156 0.00590 0.00268
Cl18 -0.00012 0.00203 0.00093
Cu1 -0.00138 -0.00005 0.00087
Zn1 -0.01471 0.06976 0.00116
Zn2 0.00072 0.00151 -0.00045
Zn3 0.00000 0.00142 0.00350
Se1 0.00104 0.00026 0.00006
Se2 -0.00014 0.00019 -0.00013
Se3 -0.00191 0.01390 0.00085

Cl8 moved by 0.00201 -0.01486 0.00002
Na1 -0.00184 -0.00090 -0.00062
Na2 0.00091 0.00131 0.00112
Na3 0.00062 -0.00268 -0.00224
Na4 -0.00290 -0.00421 -0.00105
Na5 0.00057 -0.00003 -0.00105
Si1 0.00007 0.00135 -0.00055
Si2 0.00024 0.00909 0.00414
Si3 0.00113 -0.00160 0.00054
Cl1 0.00097 -0.00424 0.00169
Cl2 -0.00037 -0.00026 0.00047
Cl3 -0.00131 0.00030 -0.00076
Cl4 0.00057 -0.00001 -0.00015
Cl5 -0.00092 -0.00071 0.00078
Cl6 0.00040 -0.00029 -0.00030
Cl7 -0.00040 0.00040 0.00025
Cl8 -0.01630 0.09934 0.01104
Cl9 -0.00479 -0.00849 -0.00273
Cl10 0.00774 -0.00632 -0.00938
Cl11 0.00032 0.00056 -0.00038
Cl12 -0.00001 -0.00142 0.00045
Cl13 -0.00080 0.00025 0.00278
Cl14 0.00074 0.00160 -0.00026
Cl15 -0.00088 0.00067 0.00023
Cl16 -0.00046 0.00031 -0.00134
Cl17 -0.00054 -0.00574 -0.00155
Cl18 0.00083 -0.00184 -0.00077
Cu1 -0.00100 -0.00022 0.00103
Zn1 0.01405 -0.06531 -0.00221
Zn2 -0.00028 -0.00016 0.00045
Zn3 0.00012 0.00038 -0.00187
Se1 0.00113 0.00102 -0.00001
Se2 -0.00013 -0.00060 0.00049
Se3 0.00247 -0.01159 0.00176

Cl8 moved by -0.00316 -0.00184 0.01455
Na1 0.00687 0.00297 0.00854
Na2 0.00028 -0.00005 -0.00065
Na3 -0.00321 -0.00205 0.00969
Na4 0.00056 0.00011 0.00267
Na5 0.00017 -0.00033 0.00025
Si1 0.00012 0.00030 -0.00309
Si2 -0.00028 0.00156 0.00241
Si3 0.00078 0.00011 -0.00148
Cl1 0.00034 -0.00163 0.00120
Cl2 -0.00040 0.00069 0.00192
Cl3 -0.00095 0.00020 -0.00017
Cl4 0.00023 0.00003 0.00039
Cl5 -0.00111 -0.00109 0.00109
Cl6 0.00029 -0.00037 0.00035
Cl7 0.00030 -0.00035 0.00135
Cl8 0.00157 -0.00088 -0.04069
Cl9 0.00011 0.00144 -0.00153
Cl10 -0.00508 0.00700 0.00299
Cl11 0.00302 -0.00076 0.00401
Cl12 -0.00006 -0.00104 0.00007
Cl13 -0.00168 -0.00087 0.00145
Cl14 0.00111 0.00174 0.00064
Cl15 -0.00323 -0.00207 0.00112
Cl16 -0.00045 -0.00068 0.00364
Cl17 -0.00175 -0.00008 -0.00018
Cl18 0.00114 -0.00020 -0.00076
Cu1 -0.00179 -0.00013 -0.00040
Zn1 0.00020 -0.00129 0.00498
Zn2 0.00152 0.00055 -0.00195
Zn3 -0.00117 0.00230 -0.00095
Se1 0.00086 0.00016 0.00079
Se2 0.00008 -0.00051 0.00116
Se3 0.00153 -0.00482 0.00115

Cl8 moved by 0.00316 0.00184 -0.01455
Na1 -0.00786 -0.00271 -0.00806
Na2 0.00106 0.00057 0.00009
Na3 0.00327 0.00067 -0.01039
Na4 -0.00075 0.00041 -0.00206
Na5 -0.00012 -0.00128 -0.00099
Si1 0.00027 -0.00020 0.00028
Si2 0.00080 -0.00392 -0.00543
Si3 0.00101 -0.00121 0.00293
Cl1 -0.00022 0.00057 0.00144
Cl2 -0.00048 0.00007 0.00042
Cl3 -0.00163 0.00070 -0.00110
Cl4 0.00074 0.00027 -0.00049
Cl5 -0.00081 -0.00073 0.00028
Cl6 0.00066 -0.00083 -0.00146
Cl7 -0.00059 0.00053 -0.00056
Cl8 -0.00209 0.00233 0.04024
Cl9 -0.00120 -0.00101 0.00172
Cl10 0.00504 -0.00627 -0.00404
Cl11 -0.00221 -0.00170 -0.00562
Cl12 -0.00048 0.00084 -0.00111
Cl13 0.00293 0.00193 -0.00068
Cl14 0.00077 0.00131 -0.00020
Cl15 0.00285 0.00054 -0.00219
Cl16 -0.00048 0.00050 -0.00574
Cl17 -0.00043 0.00042 0.00136
Cl18 -0.00042 0.00042 0.00093
Cu1 -0.00058 -0.00014 0.00231
Zn1 0.00065 -0.00064 -0.00641
Zn2 -0.00109 0.00082 0.00195
Zn3 0.00129 -0.00047 0.00259
Se1 0.00131 0.00113 -0.00073
Se2 -0.00035 0.00009 -0.00081
Se3 -0.00093 0.00694 0.00153

Cl9 moved by 0.01500 0.00000 0.00000
Na1 -0.00106 0.00001 0.00003
Na2 0.00665 -0.00128 -0.00819
Na3 0.00030 -0.00113 -0.00034
Na4 0.00294 -0.00698 -0.00085
Na5 0.00143 -0.00051 -0.00284
Si1 0.00094 -0.00108 -0.00297
Si2 -0.00251 0.00443 0.00197
Si3 0.00082 -0.00106 0.00057
Cl1 0.00042 -0.00152 0.00085
Cl2 -0.00042 0.00240 0.00422
Cl3 -0.00097 0.00056 -0.00001
Cl4 0.00019 0.00023 0.00021
Cl5 -0.00087 -0.00081 0.00079
Cl6 0.00059 -0.00053 -0.00052
Cl7 -0.00026 0.00025 0.00032
Cl8 0.00049 0.00487 0.00158
Cl9 -0.07996 -0.01841 -0.01473
Cl10 0.02043 0.00493 -0.00469
Cl11 -0.00023 -0.00175 -0.00042
Cl12 -0.00039 -0.00049 -0.00068
Cl13 0.00084 0.00068 0.00040
Cl14 0.00094 0.00113 0.00015
Cl15 0.00042 -0.00275 -0.00325
Cl16 -0.00072 -0.00006 -0.00085
Cl17 -0.00083 -0.00304 0.00146
Cl18 0.00432 0.00074 -0.00242
Cu1 -0.00126 -0.00018 0.00080
Zn1 0.03984 0.01912 0.01790
Zn2 0.00112 0.00115 0.00089
Zn3 0.00020 0.00097 0.00086
Se1 0.00107 0.00082 -0.00014
Se2 -0.00022 0.00016 0.00034
Se3 0.00567 -0.00095 0.00957

Cl9 moved by -0.01500 0.00000 0.00000
Na1 0.00033 0.00038 0.00057
Na2 -0.00538 0.00186 0.00791
Na3 0.00007 -0.00003 -0.00126
Na4 -0.00304 0.00729 0.00148
Na5 -0.00140 -0.00110 0.00208
Si1 -0.00055 0.00116 0.00015
Si2 0.00297 -0.00680 -0.00499
Si3 0.00096 -0.00003 0.00089
Cl1 -0.00030 0.00047 0.00179
Cl2 -0.00047 -0.00163 -0.00186
Cl3 -0.00161 0.00034 -0.00125
Cl4 0.00078 0.00008 -0.00031
Cl5 -0.00104 -0.00102 0.00058
Cl6 0.00036 -0.00067 -0.00060
Cl7 -0.00003 -0.00007 0.00047
Cl8 -0.00152 -0.00410 -0.00135
Cl9 0.08181 0.02106 0.01632
Cl10 -0.02063 -0.00446 0.00384
Cl11 0.00097 -0.00070 -0.00132
Cl12 -0.00015 0.00030 -0.00036
Cl13 0.00045 0.00039 0.00036
Cl14 0.00094 0.00191 0.00028
Cl15 -0.00089 0.00117 0.00218
Cl16 -0.00020 -0.00014 -0.00110
Cl17 -0.00129 0.00339 -0.00028
Cl18 -0.00352 -0.00047 0.00254
Cu1 -0.00113 -0.00009 0.00110
Zn1 -0.04178 -0.02256 -0.02097
Zn2 -0.00067 0.00022 -0.00088
Zn3 -0.00006 0.00085 0.00078
Se1 0.00110 0.00047 0.00019
Se2 -0.00005 -0.00057 0.00002
Se3 -0.00506 0.00305 -0.00700

Cl9 moved by -0.00201 0.01486 -0.00002
Na1 -0.00071 -0.00064 -0.00044
Na2 -0.00082 0.00158 0.00220
Na3 -0.00021 -0.00135 -0.00004
Na4 -0.00860 0.01958 0.00173
Na5 0.00074 0.00055 -0.00255
Si1 0.00076 -0.00189 -0.00303
Si2 0.00208 0.00250 0.00230
Si3 0.00084 -0.00009 0.00099
Cl1 -0.00023 -0.00088 0.00039
Cl2 0.00032 0.00242 0.00448
Cl3 -0.00109 0.00073 -0.00010
Cl4 0.00037 0.00037 0.00016
Cl5 -0.00104 -0.00100 0.00063
Cl6 0.00052 -0.00074 -0.00065
Cl7 -0.00010 -0.00003 0.00042
Cl8 0.00398 0.00916 0.00336
Cl9 -0.00934 -0.05623 -0.00663
Cl10 0.00106 -0.00133 -0.00185
Cl11 -0.00005 0.00383 -0.00499
Cl12 -0.00022 0.00173 -0.00016
Cl13 0.00066 0.00136 0.00004
Cl14 0.00100 0.00227 0.00026
Cl15 -0.00087 0.00040 0.00217
Cl16 -0.00035 -0.00013 -0.00068
Cl17 -0.00573 0.00638 -0.00525
Cl18 0.00185 0.00022 -0.00122
Cu1 -0.00123 -0.00014 0.00080
Zn1 0.01482 0.01329 0.00741
Zn2 -0.00017 -0.00028 -0.00107
Zn3 0.00025 -0.00144 0.00079
Se1 0.00108 0.00054 0.00022
Se2 -0.00027 0.00055 0.00019
Se3 0.00062 -0.00135 0.00009

Cl9 moved by 0.00201 -0.01486 0.00002
Na1 -0.00001 0.00103 0.00105
Na2 0.00218 -0.00109 -0.00277
Na3 0.00059 0.00017 -0.00157
Na4 0.00918 -0.02035 -0.00117
Na5 -0.00070 -0.00220 0.00190
Si1 -0.00036 0.00196 0.00019
Si2 -0.00154 -0.00479 -0.00528
Si3 0.00095 -0.00101 0.00047
Cl1 0.00034 -0.00018 0.00223
Cl2 -0.00119 -0.00165 -0.00211
Cl3 -0.00149 0.00017 -0.00116
Cl4 0.00060 -0.00006 -0.00026
Cl5 -0.00087 -0.00083 0.00074
Cl6 0.00043 -0.00047 -0.00047
Cl7 -0.00019 0.00021 0.00037
Cl8 -0.00511 -0.00855 -0.00318
Cl9 0.00793 0.05792 0.00707
Cl10 -0.00099 0.00204 0.00079
Cl11 0.00080 -0.00640 0.00338
Cl12 -0.00033 -0.00190 -0.00088
Cl13 0.00062 -0.00029 0.00072
Cl14 0.00089 0.00078 0.00017
Cl15 0.00042 -0.00198 -0.00325
Cl16 -0.00058 -0.00006 -0.00127
Cl17 0.00341 -0.00579 0.00622
Cl18 -0.00110 -0.00001 0.00136
Cu1 -0.00115 -0.00013 0.00110
Zn1 -0.01442 -0.01472 -0.00904
Zn2 0.00061 0.00164 0.00107
Zn3 -0.00014 0.00325 0.00085
Se1 0.00109 0.00076 -0.00016
Se2 0.00000 -0.00096 0.00018
Se3 0.00004 0.00344 0.00268

Cl9 moved by -0.00316 -0.00184 0.01455
Na1 -0.00016 0.00007 0.00042
Na2 -0.00718 0.00292 0.01173
Na3 0.00058 -0.00002 -0.00002
Na4 0.00011 0.00075 0.00265
Na5 -0.00532 -0.00344 0.01806
Si1 0.00102 -0.00103 -0.00501
Si2 -0.00021 0.00278 -0.00069
Si3 0.00074 -0.00056 -0.00273
Cl1 0.00022 -0.00167 0.00192
Cl2 0.00114 0.00380 0.00664
Cl3 -0.00068 0.00031 0.00047
Cl4 0.00009 0.00019 0.00056
Cl5 -0.00119 -0.00104 0.00118
Cl6 0.00010 0.00013 0.00123
Cl7 0.00052 -0.00052 0.00188
Cl8 0.00035 0.00134 -0.00149
Cl9 0.00391 0.00256 -0.06074
Cl10 -0.00767 -0.00262 -0.00161
Cl11 0.00143 -0.00805 0.00235
Cl12 -0.00042 0.00056 -0.00057
Cl13 0.00110 0.00022 -0.00089
Cl14 0.00104 0.00175 0.00099
Cl15 -0.00111 0.00224 0.00259
Cl16 -0.00038 -0.00005 -0.00016
Cl17 0.00061 -0.00428 0.00188
Cl18 -0.00084 -0.00152 0.00046
Cu1 -0.00136 -0.00015 0.00014
Zn1 0.00703 0.00403 0.00988
Zn2 -0.00030 0.00021 -0.00240
Zn3 -0.00187 0.00234 0.00170
Se1 0.00099 0.00028 0.00099
Se2 0.00007 -0.00011 0.00078
Se3 0.00758 -0.00148 0.00781

Cl9 moved by 0.00316 0.00184 -0.01455
Na1 -0.00057 0.00032 0.00017
Na2 0.00794 -0.00212 -0.01144
Na3 -0.00021 -0.00115 -0.00157
Na4 -0.00030 -0.00008 -0.00201
Na5 0.00583 0.00211 -0.02024
Si1 -0.00063 0.00110 0.00216
Si2 0.00071 -0.00517 -0.00235
Si3 0.00104 -0.00054 0.00419
Cl1 -0.00009 0.00062 0.00073
Cl2 -0.00196 -0.00296 -0.00421
Cl3 -0.00190 0.00059 -0.00172
Cl4 0.00087 0.00012 -0.00066
Cl5 -0.00072 -0.00079 0.00019
Cl6 0.00086 -0.00133 -0.00235
Cl7 -0.00081 0.00070 -0.00108
Cl8 -0.00136 -0.00050 0.00176
Cl9 -0.00492 -0.00285 0.06130
Cl10 0.00765 0.00327 0.00050
Cl11 -0.00065 0.00542 -0.00400
Cl12 -0.00013 -0.00074 -0.00048
Cl13 0.00020 0.00086 0.00164
Cl14 0.00085 0.00129 -0.00056
Cl15 0.00068 -0.00385 -0.00369
Cl16 -0.00054 -0.00015 -0.00179
Cl17 -0.00282 0.00469 -0.00069
Cl18 0.00159 0.00176 -0.00029
Cu1 -0.00102 -0.00012 0.00176
Zn1 -0.00616 -0.00552 -0.01111
Zn2 0.00075 0.00116 0.00241
Zn3 0.00197 -0.00051 -0.00004
Se1 0.00118 0.00100 -0.00094
Se2 -0.00034 -0.00030 -0.00041
Se3 -0.00706 0.00361 -0.00517

Cl10 moved by 0.01500 0.00000 0.00000
Na1 0.00036 0.00018 0.00049
Na2 0.00626 0.00372 0.00208
Na3 0.00231 -0.00148 -0.00114
Na4 0.00266 0.00352 0.00195
Na5 -0.00062 -0.00065 0.00012
Si1 0.00051 0.00016 -0.00032
Si2 0.00120 -0.00204 -0.00169
Si3 0.00063 -0.00048 0.00127
Cl1 -0.00011 -0.00031 0.00120
Cl2 -0.00007 -0.00042 -0.00005
Cl3 -0.00141 0.00049 -0.00075
Cl4 0.00077 0.00024 -0.00035
Cl5 -0.00094 -0.00087 0.00065
Cl6 0.00061 -0.00076 -0.00085
Cl7 0.00012 0.00000 0.00088
Cl8 0.00311 -0.00706 -0.00528
Cl9 0.02009 0.00413 -0.00292
Cl10 -0.07366 -0.00302 0.04402
Cl11 0.00352 -0.00190 -0.00073
Cl12 -0.00007 0.00033 -0.00040
Cl13 0.00123 0.00264 0.00036
Cl14 0.00091 0.00172 0.00010
Cl15 0.00030 -0.00059 0.00046
Cl16 -0.00033 -0.00006 -0.00126
Cl17 -0.00118 0.00008 0.00051
Cl18 0.00011 -0.00006 0.00047
Cu1 -0.00115 -0.00013 0.00118
Zn1 0.03364 0.00034 -0.04246
Zn2 -0.00015 0.00025 -0.00009
Zn3 -0.00091 0.00073 0.00145
Se1 0.00113 0.00066 -0.00002
Se2 -0.00006 -0.00047 0.00008
Se3 0.00109 0.00101 0.00104

Cl10 moved by -0.01500 0.00000 0.00000
Na1 -0.00109 0.00022 0.00011
Na2 -0.00468 -0.00296 -0.00244
Na3 -0.00193 0.00026 -0.00044
Na4 -0.00324 -0.00326 -0.00153
Na5 0.00069 -0.00097 -0.00083
Si1 -0.00013 -0.00007 -0.00253
Si2 -0.00069 -0.00032 -0.00132
Si3 0.00117 -0.00062 0.00019
Cl1 0.00023 -0.00075 0.00144
Cl2 -0.00082 0.00121 0.00242
Cl3 -0.00117 0.00041 -0.00051
Cl4 0.00019 0.00006 0.00025
Cl5 -0.00098 -0.00096 0.00072
Cl6 0.00034 -0.00045 -0.00027
Cl7 -0.00042 0.00019 -0.00009
Cl8 -0.00417 0.00775 0.00546
Cl9 -0.02097 -0.00349 0.00300
Cl10 0.07250 0.00371 -0.04266
Cl11 -0.00278 -0.00064 -0.00096
Cl12 -0.00047 -0.00052 -0.00064
Cl13 0.00007 -0.00158 0.00040
Cl14 0.00097 0.00133 0.00033
Cl15 -0.00077 -0.00099 -0.00153
Cl16 -0.00059 -0.00014 -0.00069
Cl17 -0.00100 0.00026 0.00067
Cl18 0.00062 0.00028 -0.00031
Cu1 -0.00124 -0.00014 0.00073
Zn1 -0.03172 -0.00189 0.03868
Zn2 0.00060 0.00113 0.00010
Zn3 0.00103 0.00111 0.00020
Se1 0.00104 0.00063 0.00007
Se2 -0.00021 0.00006 0.00028
Se3 -0.00051 0.00107 0.00167

Cl10 moved by -0.00201 0.01486 -0.00002
Na1 -0.00079 -0.00043 -0.00065
Na2 0.00238 0.00272 0.00031
Na3 0.00072 -0.00147 0.00044
Na4 0.00257 0.00397 0.00170
Na5 0.00016 -0.00063 0.00028
Si1 -0.00004 -0.00202 -0.00292
Si2 -0.00125 -0.00252 -0.00025
Si3 0.00070 -0.00012 0.00089
Cl1 0.00018 -0.00023 0.00100
Cl2 -0.00105 0.00226 0.00293
Cl3 -0.00132 0.00074 -0.00055
Cl4 0.00045 0.00052 0.00028
Cl5 -0.00100 -0.00101 0.00061
Cl6 0.00054 -0.00075 -0.00072
Cl7 -0.00009 -0.00005 0.00035
Cl8 -0.00718 0.00720 0.00695
Cl9 0.00133 -0.00135 -0.00162
Cl10 0.00651 -0.02174 -0.01568
Cl11 -0.00061 -0.00059 -0.00183
Cl12 0.00030 0.00173 -0.00066
Cl13 0.00237 0.00417 -0.00004
Cl14 0.00092 0.00177 0.00034
Cl15 -0.00009 -0.00117 0.00018
Cl16 -0.00039 -0.00019 -0.00077
Cl17 -0.00072 0.00060 0.00069
Cl18 0.00070 0.00112 -0.00124
Cu1 -0.00130 -0.00007 0.00097
Zn1 -0.00492 0.00545 0.00807
Zn2 0.00028 0.00038 -0.00053
Zn3 -0.00121 -0.00069 0.00243
Se1 0.00111 0.00045 0.00011
Se2 -0.00011 0.00062 0.00005
Se3 0.00077 0.00127 -0.00116

Cl10 moved by 0.00201 -0.01486 0.00002
Na1 0.00007 0.00082 0.00126
Na2 -0.00094 -0.00216 -0.00080
Na3 -0.00026 0.00008 -0.00199
Na4 -0.00281 -0.00343 -0.00109
Na5 -0.00010 -0.00098 -0.00102
Si1 0.00042 0.00210 0.00009
Si2 0.00175 0.00016 -0.00276
Si3 0.00109 -0.00097 0.00055
Cl1 -0.00005 -0.00083 0.00164
Cl2 0.00014 -0.00146 -0.00055
Cl3 -0.00126 0.00016 -0.00071
Cl4 0.00052 -0.00022 -0.00037
Cl5 -0.00092 -0.00082 0.00075
Cl6 0.00041 -0.00045 -0.00039
Cl7 -0.00020 0.00023 0.00044
Cl8 0.00625 -0.00649 -0.00683
Cl9 -0.00248 0.00178 0.00184
Cl10 -0.00632 0.02258 0.01430
Cl11 0.00137 -0.00189 0.00012
Cl12 -0.00083 -0.00190 -0.00038
Cl13 -0.00112 -0.00318 0.00079
Cl14 0.00096 0.00128 0.00009
Cl15 -0.00037 -0.00039 -0.00123
Cl16 -0.00053 0.00000 -0.00118
Cl17 -0.00146 -0.00026 0.00049
Cl18 0.00002 -0.00087 0.00137
Cu1 -0.00109 -0.00020 0.00093
Zn1 0.00549 -0.00689 -0.00920
Zn2 0.00016 0.00098 0.00053
Zn3 0.00133 0.00251 -0.00080
Se1 0.00106 0.00084 -0.00005
Se2 -0.00016 -0.00103 0.00031
Se3 -0.00019 0.00084 0.00387

Cl10 moved by -0.00316 -0.00184 0.01455
Na1 -0.00096 -0.00012 -0.00039
Na2 -0.00001 -0.00020 0.00194
Na3 -0.00105 0.00197 0.00160
Na4 0.00284 0.00106 0.00433
Na5 0.00047 -0.00041 -0.00114
Si1 -0.00032 -0.00017 -0.00390
Si2 -0.00106 0.00458 -0.00061
Si3 -0.00146 0.00097 -0.00441
Cl1 0.00066 -0.00193 0.00200
Cl2 -0.00095 0.00176 0.00326
Cl3 -0.00092 0.00025 -0.00019
Cl4 0.00007 0.00000 0.00058
Cl5 -0.00067 -0.00118 0.00119
Cl6 0.00006 0.00019 0.00231
Cl7 0.00290 -0.00186 0.00456
Cl8 -0.00671 0.00909 0.00364
Cl9 -0.00953 -0.00228 -0.00117
Cl10 0.05587 -0.00515 -0.07775
Cl11 0.00029 -0.00304 -0.00106
Cl12 -0.00017 0.00007 -0.00096
Cl13 0.00062 -0.00068 -0.00165
Cl14 0.00105 0.00139 0.00107
Cl15 0.00018 -0.00001 0.00115
Cl16 -0.00043 -0.00005 0.00017
Cl17 -0.00152 -0.00053 0.00026
Cl18 0.00110 -0.00104 0.00009
Cu1 -0.00152 -0.00016 -0.00001
Zn1 -0.03679 -0.00251 0.05754
Zn2 0.00043 0.00048 -0.00249
Zn3 -0.00037 0.00256 0.00165
Se1 0.00111 -0.00016 0.00118
Se2 0.00009 -0.00011 0.00042
Se3 -0.00337 -0.00283 0.00679

Cl10 moved by 0.00316 0.00184 -0.01455
Na1 0.00024 0.00052 0.00098
Na2 0.00137 0.00073 -0.00248
Na3 0.00142 -0.00315 -0.00316
Na4 -0.00297 -0.00050 -0.00366
Na5 -0.00041 -0.00120 0.00038
Si1 0.00070 0.00025 0.00108
Si2 0.00160 -0.00700 -0.00246
Si3 0.00322 -0.00203 0.00584
Cl1 -0.00054 0.00088 0.00065
Cl2 0.00005 -0.00097 -0.00090
Cl3 -0.00166 0.00065 -0.00108
Cl4 0.00089 0.00030 -0.00068
Cl5 -0.00124 -0.00066 0.00018
Cl6 0.00089 -0.00139 -0.00340
Cl7 -0.00313 0.00201 -0.00368
Cl8 0.00574 -0.00842 -0.00342
Cl9 0.00854 0.00277 0.00142
Cl10 -0.05985 0.00602 0.08069
Cl11 0.00043 0.00055 -0.00066
Cl12 -0.00037 -0.00025 -0.00009
Cl13 0.00068 0.00177 0.00239
Cl14 0.00083 0.00167 -0.00063
Cl15 -0.00064 -0.00156 -0.00220
Cl16 -0.00049 -0.00015 -0.00211
Cl17 -0.00065 0.00088 0.00092
Cl18 -0.00040 0.00127 0.00009
Cu1 -0.00087 -0.00011 0.00191
Zn1 0.04129 0.00076 -0.06297
Zn2 0.00001 0.00089 0.00248
Zn3 0.00049 -0.00073 0.00002
Se1 0.00106 0.00143 -0.00112
Se2 -0.00036 -0.00030 -0.00006
Se3 0.00404 0.00502 -0.00426

Cl11 moved by 0.01500 0.00000 0.00000
Na1 -0.00072 -0.00005 0.00038
Na2 0.00056 0.00174 -0.00031
Na3 0.01179 0.00603 0.00371
Na4 0.00389 -0.00016 -0.00557
Na5 0.00007 -0.00070 -0.00040
Si1 0.00207 0.00443 -0.00120
Si2 -0.00005 -0.00085 -0.00118
Si3 0.00330 -0.00127 0.00340
Cl1 0.00009 -0.00061 0.00129
Cl2 -0.00056 -0.00041 0.00079
Cl3 -0.00035 -0.00136 0.00031
Cl4 -0.00013 -0.00024 0.00009
Cl5 -0.00169 -0.00051 0.00157
Cl6 0.00026 -0.00060 -0.00114
Cl7 0.00318 -0.00279 -0.00588
Cl8 0.00042 0.00056 0.00303
Cl9 -0.00113 -0.00027 0.00099
Cl10 0.00314 -0.00022 -0.00001
Cl11 -0.04875 0.02950 0.00297
Cl12 -0.00094 0.00285 -0.00046
Cl13 0.00665 -0.00495 -0.00543
Cl14 0.00095 0.00174 0.00018
Cl15 -0.00028 -0.00066 -0.00072
Cl16 -0.00032 -0.00009 -0.00059
Cl17 -0.00102 0.00013 0.00061
Cl18 0.00060 0.00000 -0.00011
Cu1 -0.00104 -0.00009 0.00049
Zn1 -0.00003 0.00033 -0.00159
Zn2 -0.00016 0.00035 0.00016
Zn3 0.01529 -0.02584 0.00046
Se1 0.00139 0.00118 -0.00069
Se2 0.00302 -0.00790 0.00358
Se3 0.00046 0.00069 0.00130

Cl11 moved by -0.01500 0.00000 0.00000
Na1 0.00000 0.00045 0.00022
Na2 0.00079 -0.00126 -0.00026
Na3 -0.01222 -0.00770 -0.00565
Na4 -0.00403 0.00074 0.00602
Na5 -0.00002 -0.00091 -0.00033
Si1 -0.00167 -0.00434 -0.00159
Si2 0.00057 -0.00157 -0.00186
Si3 -0.00156 0.00021 -0.00196
Cl1 0.00002 -0.00043 0.00135
Cl2 -0.00031 0.00117 0.00155
Cl3 -0.00222 0.00224 -0.00158
Cl4 0.00109 0.00054 -0.00020
Cl5 -0.00022 -0.00133 -0.00021
Cl6 0.00070 -0.00061 0.00003
Cl7 -0.00355 0.00305 0.00683
Cl8 -0.00144 0.00020 -0.00280
Cl9 0.00007 0.00074 -0.00076
Cl10 -0.00315 0.00093 -0.00108
Cl11 0.05049 -0.03056 -0.00419
Cl12 0.00045 -0.00293 -0.00058
Cl13 -0.00534 0.00594 0.00611
Cl14 0.00093 0.00131 0.00025
Cl15 -0.00018 -0.00091 -0.00033
Cl16 -0.00061 -0.00010 -0.00136
Cl17 -0.00115 0.00022 0.00057
Cl18 0.00012 0.00022 0.00028
Cu1 -0.00134 -0.00019 0.00142
Zn1 0.00079 -0.00188 0.00016
Zn2 0.00060 0.00101 -0.00015
Zn3 -0.01525 0.02677 0.00116
Se1 0.00078 0.00011 0.00074
Se2 -0.00325 0.00742 -0.00316
Se3 0.00015 0.00146 0.00139

Cl11 moved by -0.00201 0.01486 -0.00002
Na1 -0.00014 0.00043 0.00005
Na2 0.00268 -0.00577 -0.00061
Na3 0.00722 0.00666 0.00170
Na4 -0.00101 0.00299 0.00187
Na5 -0.00022 -0.00113 0.00030
Si1 -0.00116 -0.00672 -0.00159
Si2 0.00061 -0.00257 -0.00217
Si3 0.00034 0.00311 -0.00384
Cl1 0.00000 -0.00026 0.00137
Cl2 -0.00042 0.00186 0.00211
Cl3 -0.00215 0.00241 -0.00160
Cl4 0.00098 0.00087 -0.00039
Cl5 -0.00100 -0.00129 0.00311
Cl6 0.00048 -0.00088 0.00031
Cl7 -0.00373 0.00080 0.00686
Cl8 -0.00066 -0.00145 -0.00001
Cl9 -0.00098 0.00541 -0.00646
Cl10 -0.00107 0.00097 -0.00250
Cl11 0.03546 -0.10441 -0.00689
Cl12 0.00308 0.01620 -0.00016
Cl13 -0.00723 0.00443 0.00706
Cl14 0.00092 0.00138 0.00015
Cl15 -0.00024 -0.00135 -0.00108
Cl16 -0.00060 -0.00013 -0.00153
Cl17 -0.00108 0.00068 0.00061
Cl18 0.00010 0.00042 0.00039
Cu1 -0.00119 0.00023 0.00181
Zn1 0.00137 0.00037 0.00252
Zn2 0.00056 0.00092 0.00050
Zn3 -0.02648 0.06585 0.00115
Se1 0.00096 -0.00036 -0.00018
Se2 -0.00542 0.00847 -0.00379
Se3 -0.00009 0.00180 0.00094

Cl11 moved by 0.00201 -0.01486 0.00002
Na1 -0.00059 -0.00003 0.00055
Na2 -0.00132 0.00624 0.00004
Na3 -0.00695 -0.00778 -0.00333
Na4 0.00084 -0.00240 -0.00118
Na5 0.00027 -0.00049 -0.00102
Si1 0.00156 0.00675 -0.00125
Si2 -0.00009 0.00015 -0.00086
Si3 0.00142 -0.00415 0.00526
Cl1 0.00012 -0.00078 0.00127
Cl2 -0.00045 -0.00107 0.00026
Cl3 -0.00043 -0.00150 0.00034
Cl4 -0.00001 -0.00056 0.00029
Cl5 -0.00091 -0.00056 -0.00172
Cl6 0.00048 -0.00033 -0.00142
Cl7 0.00338 -0.00064 -0.00595
Cl8 -0.00036 0.00220 0.00029
Cl9 -0.00009 -0.00481 0.00650
Cl10 0.00103 -0.00032 0.00144
Cl11 -0.03748 0.10782 0.00525
Cl12 -0.00374 -0.01674 -0.00091
Cl13 0.00863 -0.00340 -0.00639
Cl14 0.00096 0.00168 0.00028
Cl15 -0.00023 -0.00023 0.00003
Cl16 -0.00032 -0.00007 -0.00043
Cl17 -0.00109 -0.00033 0.00057
Cl18 0.00062 -0.00019 -0.00022
Cu1 -0.00119 -0.00050 0.00010
Zn1 -0.00057 -0.00188 -0.00394
Zn2 -0.00012 0.00045 -0.00049
Zn3 0.02946 -0.06963 0.00047
Se1 0.00121 0.00163 0.00023
Se2 0.00526 -0.00892 0.00422
Se3 0.00069 0.00034 0.00174

Cl11 moved by -0.00316 -0.00184 0.01455
Na1 -0.00071 0.00004 -0.00104
Na2 0.00063 0.00053 0.00119
Na3 0.00162 -0.00026 0.00185
Na4 -0.00612 -0.00014 0.01358
Na5 0.00021 -0.00074 -0.00146
Si1 0.00098 0.00280 -0.00025
Si2 0.00005 -0.00085 -0.00317
Si3 0.00183 -0.00124 -0.00254
Cl1 0.00027 -0.00099 0.00216
Cl2 -0.00042 -0.00034 0.00031
Cl3 -0.00110 -0.00033 -0.00044
Cl4 0.00042 -0.00014 -0.00017
Cl5 -0.00051 0.00056 0.00418
Cl6 0.00012 -0.00015 0.00055
Cl7 -0.00487 0.00376 0.00504
Cl8 0.00226 0.00049 0.00489
Cl9 0.00009 -0.00425 0.00344
Cl10 -0.00047 -0.00056 -0.00069
Cl11 0.01044 -0.00088 -0.03867
Cl12 -0.00042 -0.00222 -0.00275
Cl13 -0.00483 0.00562 0.00279
Cl14 0.00111 0.00109 0.00108
Cl15 0.00000 -0.00050 0.00147
Cl16 -0.00067 -0.00022 -0.00008
Cl17 -0.00082 0.00015 0.00098
Cl18 0.00001 0.00019 0.00062
Cu1 -0.00167 0.00006 0.00027
Zn1 -0.00087 0.00079 -0.00205
Zn2 0.00073 0.00116 -0.00272
Zn3 -0.00095 0.00012 0.00577
Se1 0.00031 -0.00038 0.00254
Se2 0.00286 -0.00389 0.00142
Se3 0.00041 0.00065 0.00185

Cl11 moved by 0.00316 0.00184 -0.01455
Na1 -0.00001 0.00036 0.00164
Na2 0.00072 -0.00004 -0.00176
Na3 -0.00117 -0.00085 -0.00341
Na4 0.00654 0.00081 -0.01408
Na5 -0.00015 -0.00087 0.00072
Si1 -0.00060 -0.00274 -0.00255
Si2 0.00048 -0.00157 0.00012
Si3 -0.00003 0.00014 0.00400
Cl1 -0.00015 -0.00006 0.00048
Cl2 -0.00046 0.00110 0.00203
Cl3 -0.00148 0.00124 -0.00083
Cl4 0.00056 0.00045 0.00006
Cl5 -0.00138 -0.00233 -0.00271
Cl6 0.00083 -0.00105 -0.00167
Cl7 0.00444 -0.00347 -0.00417
Cl8 -0.00337 0.00026 -0.00474
Cl9 -0.00117 0.00484 -0.00329
Cl10 0.00048 0.00122 -0.00035
Cl11 -0.01005 -0.00246 0.03796
Cl12 -0.00011 0.00212 0.00169
Cl13 0.00615 -0.00460 -0.00202
Cl14 0.00077 0.00195 -0.00065
Cl15 -0.00046 -0.00107 -0.00252
Cl16 -0.00026 0.00003 -0.00187
Cl17 -0.00135 0.00020 0.00021
Cl18 0.00071 0.00003 -0.00045
Cu1 -0.00072 -0.00033 0.00165
Zn1 0.00166 -0.00234 0.00058
Zn2 -0.00028 0.00022 0.00271
Zn3 0.00090 0.00215 -0.00414
Se1 0.00184 0.00163 -0.00241
Se2 -0.00312 0.00350 -0.00108
Se3 0.00019 0.00149 0.00084

Cl12 moved by 0.01500 0.00000 0.00000
Na1 -0.00055 0.00029 0.00042
Na2 0.00327 -0.00547 0.00013
Na3 0.00136 -0.00207 -0.00027
Na4 0.00014 -0.00029 0.00057
Na5 -0.00005 -0.00097 -0.00046
Si1 -0.00230 0.00293 -0.00136
Si2 0.00107 -0.00136 -0.00251
Si3 0.00121 -0.00073 0.00057
Cl1 -0.00005 -0.00063 0.00153
Cl2 0.00407 -0.00020 0.00110
Cl3 -0.00034 -0.00005 -0.00063
Cl4 0.00112 -0.00065 0.00133
Cl5 -0.00103 -0.00089 0.00070
Cl6 0.00042 -0.00058 -0.00047
Cl7 -0.00029 0.00022 0.00031
Cl8 -0.00029 0.00016 0.00036
Cl9 -0.00066 0.00028 -0.00006
Cl10 0.00020 0.00093 -0.00030
Cl11 -0.00032 0.00208 -0.00074
Cl12 -0.07924 -0.04466 -0.00637
Cl13 0.00935 0.00478 -0.00455
Cl14 0.00094 0.00140 0.00025
Cl15 -0.00024 -0.00065 -0.00053
Cl16 -0.00024 -0.00016 -0.00066
Cl17 -0.00114 0.00023 0.00052
Cl18 0.00009 0.00032 0.00065
Cu1 -0.00152 -0.00006 0.00104
Zn1 0.00065 -0.00081 -0.00086
Zn2 0.00009 0.00077 -0.00011
Zn3 0.05552 0.04255 0.00735
Se1 0.00175 0.00071 0.00018
Se2 0.00673 0.00146 0.00143
Se3 0.00019 0.00108 0.00142

Cl12 moved by -0.01500 0.00000 0.00000
Na1 -0.00017 0.00011 0.00019
Na2 -0.00199 0.00598 -0.00069
Na3 -0.00108 0.00107 -0.00138
Na4 -0.00029 0.00084 0.00004
Na5 0.00011 -0.00064 -0.00027
Si1 0.00274 -0.00286 -0.00151
Si2 -0.00057 -0.00105 -0.00053
Si3 0.00057 -0.00036 0.00090
Cl1 0.00017 -0.00042 0.00111
Cl2 -0.00498 0.00089 0.00129
Cl3 -0.00224 0.00095 -0.00062
Cl4 -0.00016 0.00095 -0.00141
Cl5 -0.00088 -0.00094 0.00066
Cl6 0.00053 -0.00063 -0.00065
Cl7 0.00000 -0.00004 0.00047
Cl8 -0.00075 0.00061 -0.00011
Cl9 -0.00042 0.00020 0.00028
Cl10 -0.00020 -0.00027 -0.00074
Cl11 0.00107 -0.00462 -0.00097
Cl12 0.07590 0.04109 0.00501
Cl13 -0.00796 -0.00361 0.00519
Cl14 0.00094 0.00165 0.00018
Cl15 -0.00022 -0.00091 -0.00052
Cl16 -0.00069 -0.00004 -0.00129
Cl17 -0.00103 0.00013 0.00067
Cl18 0.00063 -0.00010 -0.00049
Cu1 -0.00085 -0.00021 0.00085
Zn1 0.00013 -0.00075 -0.00060
Zn2 0.00035 0.00060 0.00011
Zn3 -0.05260 -0.03751 -0.00536
Se1 0.00041 0.00058 -0.00013
Se2 -0.00695 -0.00179 -0.00096
Se3 0.00041 0.00106 0.00127

Cl12 moved by -0.00201 0.01486 -0.00002
Na1 -0.00029 0.00046 0.00073
Na2 -0.00237 0.01104 -0.00088
Na3 -0.00255 0.00695 -0.00216
Na4 -0.00064 -0.00088 0.00160
Na5 0.00006 -0.00096 -0.00068
Si1 0.00131 0.00711 0.00095
Si2 0.00027 -0.00182 -0.00230
Si3 0.00156 -0.00181 0.00050
Cl1 0.00007 -0.00044 0.00144
Cl2 -0.00145 -0.00033 -0.00115
Cl3 -0.00101 -0.00052 -0.00088
Cl4 -0.00171 -0.00099 -0.00203
Cl5 -0.00092 -0.00071 0.00082
Cl6 0.00034 -0.00031 -0.00036
Cl7 -0.00061 0.00058 0.00004
Cl8 -0.00078 0.00171 -0.00076
Cl9 -0.00091 0.00199 0.00092
Cl10 0.00039 0.00211 -0.00006
Cl11 0.00337 0.01533 -0.00032
Cl12 -0.03318 -0.07519 -0.00055
Cl13 0.00396 0.00089 -0.00139
Cl14 0.00095 0.00112 0.00013
Cl15 -0.00023 -0.00058 -0.00044
Cl16 -0.00049 -0.00019 -0.00084
Cl17 -0.00102 0.00053 0.00117
Cl18 0.00029 0.00030 0.00033
Cu1 -0.00125 -0.00004 0.00048
Zn1 0.00033 -0.00267 -0.00138
Zn2 0.00028 0.00130 -0.00026
Zn3 0.03413 0.03525 0.00464
Se1 0.00092 0.00112 0.00043
Se2 0.00082 -0.00176 0.00078
Se3 0.00031 0.00132 0.00150

Cl12 moved by 0.00201 -0.01486 0.00002
Na1 -0.00043 -0.00006 -0.00013
Na2 0.00401 -0.01171 0.00035
Na3 0.00256 -0.00755 0.00039
Na4 0.00048 0.00146 -0.00096
Na5 -0.00001 -0.00066 -0.00004
Si1 -0.00093 -0.00714 -0.00380
Si2 0.00024 -0.00060 -0.00074
Si3 0.00021 0.00075 0.00094
Cl1 0.00005 -0.00061 0.00120
Cl2 0.00059 0.00111 0.00353
Cl3 -0.00158 0.00143 -0.00038
Cl4 0.00270 0.00132 0.00195
Cl5 -0.00099 -0.00113 0.00055
Cl6 0.00062 -0.00090 -0.00075
Cl7 0.00033 -0.00041 0.00077
Cl8 -0.00026 -0.00095 0.00099
Cl9 -0.00016 -0.00152 -0.00073
Cl10 -0.00040 -0.00147 -0.00099
Cl11 -0.00254 -0.01748 -0.00137
Cl12 0.03086 0.07458 -0.00055
Cl13 -0.00270 0.00013 0.00219
Cl14 0.00093 0.00193 0.00031
Cl15 -0.00023 -0.00100 -0.00062
Cl16 -0.00043 0.00000 -0.00113
Cl17 -0.00115 -0.00017 0.00002
Cl18 0.00043 -0.00007 -0.00016
Cu1 -0.00113 -0.00023 0.00144
Zn1 0.00046 0.00113 -0.00005
Zn2 0.00016 0.00006 0.00028
Zn3 -0.03218 -0.03261 -0.00286
Se1 0.00125 0.00016 -0.00038
Se2 -0.00113 0.00134 -0.00045
Se3 0.00029 0.00082 0.00119

Cl12 moved by -0.00316 -0.00184 0.01455
Na1 -0.00043 0.00031 -0.00067
Na2 0.00080 -0.00039 0.00076
Na3 0.00100 -0.00211 0.00155
Na4 -0.00005 0.00110 0.00019
Na5 0.00014 -0.00107 -0.00090
Si1 -0.00073 -0.00008 0.00020
Si2 -0.00117 -0.00199 -0.00395
Si3 0.00098 -0.00144 0.00061
Cl1 0.00042 -0.00094 0.00224
Cl2 -0.00101 -0.00025 0.00045
Cl3 -0.00159 0.00038 -0.00041
Cl4 0.00310 -0.00030 0.00221
Cl5 -0.00094 -0.00082 0.00061
Cl6 0.00024 -0.00011 0.00005
Cl7 -0.00002 0.00012 0.00046
Cl8 -0.00050 -0.00066 0.00065
Cl9 -0.00062 0.00035 0.00001
Cl10 0.00002 -0.00015 -0.00105
Cl11 0.00022 -0.00369 -0.00310
Cl12 0.01594 0.01826 -0.01342
Cl13 -0.00556 -0.00248 0.00321
Cl14 0.00102 0.00131 0.00090
Cl15 -0.00007 -0.00065 0.00042
Cl16 -0.00049 -0.00009 -0.00040
Cl17 -0.00062 0.00116 0.00305
Cl18 0.00029 0.00028 0.00069
Cu1 -0.00150 -0.00038 0.00021
Zn1 0.00000 -0.00009 -0.00063
Zn2 0.00025 0.00084 -0.00138
Zn3 -0.01196 -0.00929 0.00419
Se1 0.00087 0.00084 0.00037
Se2 0.00149 0.00080 0.00126
Se3 0.00040 0.00120 0.00162

Cl12 moved by 0.00316 0.00184 -0.01455
Na1 -0.00029 0.00009 0.00128
Na2 0.00051 0.00101 -0.00135
Na3 -0.00062 0.00093 -0.00313
Na4 -0.00010 -0.00054 0.00043
Na5 -0.00009 -0.00054 0.00017
Si1 0.00110 0.00012 -0.00299
Si2 0.00171 -0.00040 0.00091
Si3 0.00080 0.00035 0.00086
Cl1 -0.00031 -0.00010 0.00040
Cl2 0.00010 0.00101 0.00189
Cl3 -0.00101 0.00051 -0.00083
Cl4 -0.00206 0.00058 -0.00224
Cl5 -0.00098 -0.00101 0.00075
Cl6 0.00072 -0.00109 -0.00117
Cl7 -0.00027 0.00006 0.00034
Cl8 -0.00054 0.00144 -0.00041
Cl9 -0.00045 0.00014 0.00021
Cl10 -0.00002 0.00081 0.00001
Cl11 0.00052 0.00115 0.00140
Cl12 -0.01622 -0.01823 0.01216
Cl13 0.00692 0.00358 -0.00247
Cl14 0.00086 0.00175 -0.00047
Cl15 -0.00039 -0.00092 -0.00148
Cl16 -0.00044 -0.00010 -0.00155
Cl17 -0.00154 -0.00083 -0.00196
Cl18 0.00042 -0.00006 -0.00052
Cu1 -0.00088 0.00010 0.00169
Zn1 0.00078 -0.00147 -0.00083
Zn2 0.00020 0.00052 0.00139
Zn3 0.01181 0.01092 -0.00233
Se1 0.00129 0.00045 -0.00032
Se2 -0.00181 -0.00120 -0.00091
Se3 0.00020 0.00093 0.00107

Cl13 moved by 0.01500 0.00000 0.00000
Na1 -0.00076 -0.00011 0.00222
Na2 0.00049 -0.00007 -0.00074
Na3 0.01422 0.00610 0.00622
Na4 0.00514 -0.00928 0.00117
Na5 0.00029 -0.00076 -0.00020
Si1 0.00001 -0.00053 -0.00147
Si2 -0.00324 -0.00187 -0.00021
Si3 0.00070 -0.00052 0.00188
Cl1 0.00045 -0.00038 0.00118
Cl2 -0.00040 0.00046 0.00150
Cl3 -0.00129 0.00066 -0.00074
Cl4 0.00031 0.00000 -0.00004
Cl5 -0.00089 -0.00089 0.00046
Cl6 0.00063 -0.00078 -0.00101
Cl7 0.00004 0.00005 -0.00022
Cl8 0.00410 0.00251 -0.00102
Cl9 -0.00034 0.00029 0.00062
Cl10 0.00057 0.00217 -0.00019
Cl11 0.00636 -0.00838 -0.00609
Cl12 0.00833 0.00438 -0.00445
Cl13 -0.06454 0.00520 0.02739
Cl14 0.00078 0.00161 -0.00022
Cl15 -0.00035 -0.00065 -0.00106
Cl16 -0.00056 -0.00004 -0.00131
Cl17 0.00348 0.00326 0.00377
Cl18 0.00370 -0.00275 -0.00322
Cu1 -0.00084 -0.00038 0.00080
Zn1 -0.00010 -0.00190 -0.00065
Zn2 0.00020 0.00060 0.00079
Zn3 0.02201 -0.00022 -0.02638
Se1 0.00102 0.00084 -0.00021
Se2 -0.00073 -0.00005 0.00022
Se3 0.00111 0.00139 0.00120

Cl13 moved by -0.01500 0.00000 0.00000
Na1 0.00005 0.00050 -0.00160
Na2 0.00084 0.00059 0.00017
Na3 -0.01290 -0.00680 -0.00727
Na4 -0.00526 0.01005 -0.00060
Na5 -0.00023 -0.00085 -0.00052
Si1 0.00037 0.00056 -0.00135
Si2 0.00374 -0.00056 -0.00283
Si3 0.00108 -0.00056 -0.00042
Cl1 -0.00034 -0.00066 0.00145
Cl2 -0.00049 0.00032 0.00085
Cl3 -0.00130 0.00025 -0.00053
Cl4 0.00067 0.00031 -0.00006
Cl5 -0.00103 -0.00094 0.00090
Cl6 0.00033 -0.00043 -0.00011
Cl7 -0.00033 0.00013 0.00102
Cl8 -0.00507 -0.00166 0.00121
Cl9 -0.00073 0.00020 -0.00040
Cl10 -0.00059 -0.00151 -0.00084
Cl11 -0.00564 0.00601 0.00445
Cl12 -0.00898 -0.00467 0.00350
Cl13 0.06554 -0.00470 -0.02867
Cl14 0.00110 0.00145 0.00065
Cl15 -0.00011 -0.00093 0.00001
Cl16 -0.00037 -0.00016 -0.00066
Cl17 -0.00572 -0.00300 -0.00268
Cl18 -0.00295 0.00290 0.00333
Cu1 -0.00154 0.00011 0.00112
Zn1 0.00089 0.00032 -0.00082
Zn2 0.00024 0.00077 -0.00078
Zn3 -0.02243 0.00207 0.02970
Se1 0.00114 0.00045 0.00025
Se2 0.00044 -0.00034 0.00006
Se3 -0.00051 0.00074 0.00148

Cl13 moved by -0.00201 0.01486 -0.00002
Na1 -0.00048 0.00100 0.00067
Na2 0.00031 -0.00130 -0.00057
Na3 0.00505 0.00317 0.00144
Na4 -0.00995 0.02242 -0.00361
Na5 0.00002 -0.00156 -0.00041
Si1 0.00015 0.00109 0.00066
Si2 0.00121 -0.00225 -0.00310
Si3 0.00060 -0.00025 -0.00039
Cl1 0.00024 -0.00058 0.00216
Cl2 -0.00038 0.00090 -0.00058
Cl3 -0.00134 0.00019 -0.00082
Cl4 0.00055 -0.00001 -0.00029
Cl5 -0.00084 -0.00096 0.00086
Cl6 0.00046 -0.00055 -0.00032
Cl7 -0.00013 0.00000 0.00105
Cl8 -0.00036 0.00051 -0.00094
Cl9 -0.00042 0.00108 -0.00015
Cl10 0.00203 0.00407 -0.00085
Cl11 -0.00585 0.00292 0.00434
Cl12 0.00275 0.00026 -0.00207
Cl13 0.01451 -0.04313 -0.01156
Cl14 0.00097 0.00110 0.00017
Cl15 -0.00049 -0.00053 -0.00201
Cl16 -0.00065 -0.00006 -0.00131
Cl17 0.00160 0.00253 0.00280
Cl18 -0.00322 0.00333 0.00366
Cu1 -0.00133 -0.00010 0.00123
Zn1 -0.00063 -0.00192 0.00120
Zn2 0.00060 0.00140 0.00070
Zn3 -0.00566 0.00642 0.00777
Se1 0.00102 0.00049 -0.00002
Se2 -0.00022 -0.00219 -0.00118
Se3 -0.00016 0.00249 0.00146

Cl13 moved by 0.00201 -0.01486 0.00002
Na1 -0.00024 -0.00061 -0.00005
Na2 0.00103 0.00181 -0.00001
Na3 -0.00470 -0.00441 -0.00307
Na4 0.00907 -0.02044 0.00386
Na5 0.00004 -0.00005 -0.00031
Si1 0.00024 -0.00108 -0.00351
Si2 -0.00070 -0.00016 0.00008
Si3 0.00118 -0.00083 0.00185
Cl1 -0.00012 -0.00046 0.00046
Cl2 -0.00049 -0.00016 0.00298
Cl3 -0.00125 0.00072 -0.00044
Cl4 0.00042 0.00033 0.00019
Cl5 -0.00107 -0.00087 0.00050
Cl6 0.00050 -0.00066 -0.00081
Cl7 -0.00016 0.00018 -0.00026
Cl8 -0.00069 0.00025 0.00119
Cl9 -0.00065 -0.00059 0.00036
Cl10 -0.00200 -0.00335 -0.00018
Cl11 0.00653 -0.00538 -0.00598
Cl12 -0.00326 -0.00041 0.00102
Cl13 -0.01271 0.04304 0.01320
Cl14 0.00091 0.00196 0.00025
Cl15 0.00003 -0.00104 0.00095
Cl16 -0.00028 -0.00014 -0.00066
Cl17 -0.00381 -0.00219 -0.00166
Cl18 0.00406 -0.00321 -0.00362
Cu1 -0.00105 -0.00017 0.00069
Zn1 0.00142 0.00038 -0.00265
Zn2 -0.00015 -0.00003 -0.00068
Zn3 0.00599 -0.00473 -0.00642
Se1 0.00115 0.00080 0.00007
Se2 -0.00004 0.00181 0.00146
Se3 0.00077 -0.00037 0.00122

Cl13 moved by -0.00316 -0.00184 0.01455
Na1 0.00129 0.00069 -0.00414
Na2 0.00097 0.00103 0.00119
Na3 0.00639 0.00104 0.00507
Na4 0.00085 -0.00243 0.00343
Na5 -0.00011 -0.00098 -0.00105
Si1 0.00013 0.00767 -0.00166
Si2 0.00081 -0.00090 -0.00561
Si3 0.00142 -0.00147 -0.00171
Cl1 0.00041 -0.00117 0.00288
Cl2 -0.00044 -0.00144 0.00121
Cl3 -0.00016 -0.00123 0.00008
Cl4 -0.00041 -0.00096 0.00030
Cl5 -0.00130 -0.00083 0.00100
Cl6 -0.00004 0.00016 0.00111
Cl7 -0.00010 0.00010 0.00129
Cl8 -0.00365 -0.00271 0.00079
Cl9 -0.00058 -0.00020 -0.00127
Cl10 -0.00041 -0.00097 -0.00261
Cl11 -0.00585 0.00574 0.00164
Cl12 -0.00739 -0.00356 0.00210
Cl13 0.04260 -0.00386 -0.08792
Cl14 0.00141 0.00118 0.00190
Cl15 0.00078 -0.00162 0.00301
Cl16 0.00027 -0.00023 0.00217
Cl17 0.00151 0.00208 0.00310
Cl18 -0.00291 0.00337 0.00364
Cu1 -0.00089 -0.00038 -0.00088
Zn1 0.00042 0.00161 0.00046
Zn2 -0.00088 0.00081 -0.00391
Zn3 -0.03533 0.00028 0.05588
Se1 0.00144 0.00043 0.00122
Se2 -0.00019 -0.00294 0.01535
Se3 -0.00013 0.00166 0.00192

Cl13 moved by 0.00316 0.00184 -0.01455
Na1 -0.00204 -0.00030 0.00479
Na2 0.00037 -0.00052 -0.00176
Na3 -0.00603 -0.00220 -0.00677
Na4 -0.00101 0.00296 -0.00280
Na5 0.00017 -0.00064 0.00032
Si1 0.00026 -0.00756 -0.00111
Si2 -0.00031 -0.00152 0.00260
Si3 0.00036 0.00038 0.00320
Cl1 -0.00029 0.00012 -0.00025
Cl2 -0.00044 0.00218 0.00112
Cl3 -0.00242 0.00213 -0.00135
Cl4 0.00138 0.00127 -0.00040
Cl5 -0.00062 -0.00099 0.00036
Cl6 0.00100 -0.00137 -0.00224
Cl7 -0.00020 0.00008 -0.00051
Cl8 0.00268 0.00353 -0.00054
Cl9 -0.00049 0.00069 0.00151
Cl10 0.00039 0.00160 0.00160
Cl11 0.00654 -0.00816 -0.00334
Cl12 0.00673 0.00336 -0.00311
Cl13 -0.03801 0.00486 0.08417
Cl14 0.00046 0.00188 -0.00149
Cl15 -0.00125 0.00008 -0.00410
Cl16 -0.00119 0.00004 -0.00412
Cl17 -0.00370 -0.00175 -0.00193
Cl18 0.00369 -0.00324 -0.00351
Cu1 -0.00148 0.00010 0.00280
Zn1 0.00037 -0.00318 -0.00195
Zn2 0.00133 0.00056 0.00394
Zn3 0.03221 0.00170 -0.05012
Se1 0.00073 0.00086 -0.00118
Se2 -0.00002 0.00253 -0.01462
Se3 0.00074 0.00046 0.00077

Cl14 moved by 0.01500 0.00000 0.00000
Na1 0.01304 0.00831 0.01178
Na2 0.00067 0.00026 -0.00034
Na3 0.00017 -0.00058 -0.00100
Na4 -0.00009 0.00020 0.00036
Na5 0.00008 -0.00004 -0.00053
Si1 -0.00268 0.00021 -0.00175
Si2 -0.00069 -0.00034 -0.00267
Si3 -0.00014 0.00091 0.00170
Cl1 0.00923 -0.00212 0.00222
Cl2 0.00025 0.00052 0.00160
Cl3 0.00213 0.00055 0.00363
Cl4 0.00240 0.00040 -0.00139
Cl5 -0.00109 -0.00141 0.00063
Cl6 0.00094 -0.00147 -0.00144
Cl7 -0.00008 0.00002 0.00029
Cl8 -0.00017 0.00064 0.00040
Cl9 -0.00053 0.00030 0.00021
Cl10 -0.00003 0.00031 -0.00041
Cl11 0.00039 -0.00126 -0.00068
Cl12 -0.00027 -0.00008 -0.00044
Cl13 0.00048 0.00055 0.00084
Cl14 -0.04858 0.03004 -0.01797
Cl15 -0.00248 -0.00247 -0.00168
Cl16 0.00748 -0.00377 0.00003
Cl17 0.00051 0.00175 -0.00165
Cl18 0.00108 -0.00044 -0.00002
Cu1 -0.00156 -0.00069 0.00054
Zn1 0.00039 -0.00090 -0.00090
Zn2 0.01694 -0.02971 0.00639
Zn3 0.00007 0.00090 0.00035
Se1 0.00165 -0.00108 -0.00024
Se2 0.00015 -0.00015 0.00039
Se3 0.00029 0.00060 0.00176

Cl14 moved by -0.01500 0.00000 0.00000
Na1 -0.01316 -0.00745 -0.01054
Na2 0.00068 0.00026 -0.00023
Na3 0.00021 -0.00058 -0.00060
Na4 -0.00007 0.00035 0.00028
Na5 -0.00002 -0.00156 -0.00021
Si1 0.00307 -0.00013 -0.00107
Si2 0.00118 -0.00204 -0.00043
Si3 0.00191 -0.00195 -0.00022
Cl1 -0.00909 0.00088 0.00050
Cl2 -0.00113 0.00024 0.00074
Cl3 -0.00474 0.00033 -0.00499
Cl4 -0.00141 -0.00010 0.00126
Cl5 -0.00083 -0.00043 0.00074
Cl6 0.00002 0.00026 0.00031
Cl7 -0.00020 0.00015 0.00051
Cl8 -0.00087 0.00014 -0.00016
Cl9 -0.00053 0.00019 0.00000
Cl10 0.00003 0.00035 -0.00062
Cl11 0.00036 -0.00123 -0.00103
Cl12 -0.00027 -0.00010 -0.00060
Cl13 0.00080 0.00052 -0.00008
Cl14 0.04975 -0.02803 0.01800
Cl15 0.00202 0.00080 0.00057
Cl16 -0.00850 0.00365 -0.00201
Cl17 -0.00266 -0.00142 0.00287
Cl18 -0.00035 0.00065 0.00020
Cu1 -0.00081 0.00041 0.00138
Zn1 0.00039 -0.00065 -0.00056
Zn2 -0.01631 0.03196 -0.00653
Zn3 0.00005 0.00092 0.00129
Se1 0.00052 0.00229 0.00033
Se2 -0.00042 -0.00026 -0.00003
Se3 0.00032 0.00152 0.00094

Cl14 moved by -0.00201 0.01486 -0.00002
Na1 0.00717 0.00748 0.00604
Na2 0.00057 -0.00012 -0.00015
Na3 0.00028 -0.00035 -0.00050
Na4 0.00015 0.00063 -0.00094
Na5 0.00063 -0.00475 0.00040
Si1 0.00019 0.00276 -0.00260
Si2 -0.00024 -0.00731 0.00049
Si3 0.00289 -0.00951 -0.00486
Cl1 -0.00214 0.00280 -0.00103
Cl2 -0.00045 0.00021 0.00195
Cl3 -0.00021 -0.00074 -0.00009
Cl4 -0.00044 -0.00068 0.00027
Cl5 0.00001 0.00078 0.00097
Cl6 -0.00145 0.00372 0.00339
Cl7 -0.00120 0.00215 -0.00024
Cl8 -0.00073 0.00026 0.00025
Cl9 -0.00092 0.00093 0.00033
Cl10 0.00020 0.00060 -0.00060
Cl11 0.00059 -0.00136 -0.00129
Cl12 -0.00039 -0.00051 -0.00083
Cl13 0.00075 0.00011 -0.00008
Cl14 0.03801 -0.12754 0.00867
Cl15 -0.00003 0.01555 0.00996
Cl16 -0.00430 0.00282 -0.00193
Cl17 0.00133 0.00218 -0.00184
Cl18 -0.00002 0.00132 -0.00023
Cu1 -0.00130 0.00036 0.00167
Zn1 0.00035 -0.00148 -0.00031
Zn2 -0.04000 0.09182 -0.01434
Zn3 0.00001 0.00140 0.00161
Se1 0.00056 0.01460 -0.00518
Se2 -0.00015 -0.00120 0.00029
Se3 0.00021 0.00302 0.00075

Cl14 moved by 0.00201 -0.01486 0.00002
Na1 -0.00779 -0.00717 -0.00536
Na2 0.00077 0.00064 -0.00043
Na3 0.00010 -0.00081 -0.00111
Na4 -0.00030 -0.00006 0.00157
Na5 -0.00058 0.00318 -0.00115
Si1 0.00019 -0.00267 -0.00023
Si2 0.00076 0.00491 -0.00354
Si3 -0.00113 0.00846 0.00636
Cl1 0.00231 -0.00384 0.00368
Cl2 -0.00042 0.00055 0.00040
Cl3 -0.00234 0.00164 -0.00113
Cl4 0.00141 0.00098 -0.00036
Cl5 -0.00191 -0.00261 0.00040
Cl6 0.00247 -0.00508 -0.00462
Cl7 0.00090 -0.00197 0.00102
Cl8 -0.00031 0.00050 -0.00002
Cl9 -0.00015 -0.00044 -0.00011
Cl10 -0.00020 0.00005 -0.00044
Cl11 0.00017 -0.00112 -0.00042
Cl12 -0.00015 0.00033 -0.00021
Cl13 0.00054 0.00096 0.00084
Cl14 -0.03293 0.12346 -0.00709
Cl15 -0.00042 -0.01677 -0.01075
Cl16 0.00333 -0.00297 -0.00004
Cl17 -0.00352 -0.00181 0.00305
Cl18 0.00076 -0.00110 0.00041
Cu1 -0.00108 -0.00062 0.00023
Zn1 0.00043 -0.00006 -0.00115
Zn2 0.03705 -0.08374 0.01308
Zn3 0.00011 0.00043 0.00003
Se1 0.00163 -0.01318 0.00505
Se2 -0.00011 0.00080 0.00008
Se3 0.00039 -0.00088 0.00195

Cl14 moved by -0.00316 -0.00184 0.01455
Na1 0.00596 0.00366 0.00589
Na2 0.00059 0.00019 -0.00139
Na3 0.00011 -0.00055 -0.00180
Na4 -0.00003 0.00006 -0.00068
Na5 0.00011 -0.00034 0.00001
Si1 0.00004 0.00214 -0.00320
Si2 0.00191 0.00089 0.00134
Si3 -0.00032 0.00438 0.00426
Cl1 -0.00134 -0.00101 0.00045
Cl2 -0.00038 0.00081 0.00299
Cl3 0.00300 0.00021 0.00474
Cl4 -0.00120 -0.00031 0.00201
Cl5 -0.00170 -0.00210 0.00045
Cl6 0.00106 -0.00123 -0.00230
Cl7 0.00069 -0.00141 0.00099
Cl8 -0.00039 0.00083 0.00056
Cl9 -0.00055 0.00018 0.00082
Cl10 -0.00013 0.00041 0.00031
Cl11 0.00031 -0.00129 0.00000
Cl12 -0.00022 -0.00012 0.00019
Cl13 0.00025 0.00049 0.00192
Cl14 -0.00972 0.01596 -0.02952
Cl15 -0.00019 0.00551 0.00021
Cl16 -0.00096 -0.00034 -0.00269
Cl17 -0.00611 -0.00424 0.00486
Cl18 0.00038 -0.00047 -0.00021
Cu1 -0.00039 0.00004 0.00138
Zn1 0.00060 -0.00107 -0.00148
Zn2 0.00726 -0.01397 0.00639
Zn3 0.00026 0.00090 -0.00114
Se1 0.00081 -0.00832 0.00262
Se2 -0.00017 -0.00068 0.00081
Se3 0.00037 0.00071 0.00121

Cl14 moved by 0.00316 0.00184 -0.01455
Na1 -0.00657 -0.00322 -0.00532
Na2 0.00076 0.00033 0.00082
Na3 0.00027 -0.00062 0.00020
Na4 -0.00012 0.00049 0.00132
Na5 -0.00006 -0.00126 -0.00074
Si1 0.00034 -0.00210 0.00037
Si2 -0.00137 -0.00329 -0.00431
Si3 0.00210 -0.00545 -0.00282
Cl1 0.00144 -0.00002 0.00216
Cl2 -0.00050 -0.00005 -0.00067
Cl3 -0.00571 0.00067 -0.00615
Cl4 0.00224 0.00061 -0.00221
Cl5 -0.00020 0.00027 0.00092
Cl6 -0.00011 0.00003 0.00119
Cl7 -0.00098 0.00160 -0.00021
Cl8 -0.00065 -0.00006 -0.00033
Cl9 -0.00052 0.00030 -0.00061
Cl10 0.00013 0.00025 -0.00135
Cl11 0.00044 -0.00119 -0.00172
Cl12 -0.00032 -0.00006 -0.00123
Cl13 0.00104 0.00058 -0.00116
Cl14 0.01159 -0.01248 0.02988
Cl15 -0.00028 -0.00712 -0.00135
Cl16 0.00007 0.00011 0.00075
Cl17 0.00377 0.00443 -0.00347
Cl18 0.00034 0.00068 0.00038
Cu1 -0.00200 -0.00031 0.00051
Zn1 0.00018 -0.00048 0.00003
Zn2 -0.00672 0.01502 -0.00611
Zn3 -0.00014 0.00092 0.00278
Se1 0.00136 0.00968 -0.00260
Se2 -0.00010 0.00027 -0.00045
Se3 0.00024 0.00143 0.00148

Cl15 moved by 0.01500 0.00000 0.00000
Na1 0.00209 -0.00261 0.00072
Na2 0.00051 0.00019 -0.00046
Na3 0.00007 -0.00051 -0.00094
Na4 0.00117 0.00046 -0.00321
Na5 0.00177 -0.00566 -0.00033
Si1 0.00031 -0.00033 -0.00175
Si2 0.00268 -0.00266 -0.00189
Si3 0.00115 -0.00014 0.00028
Cl1 -0.00033 -0.00026 0.00097
Cl2 -0.00045 0.00053 0.00134
Cl3 -0.00134 0.00051 -0.00060
Cl4 0.00045 0.00025 0.00007
Cl5 -0.00105 -0.00103 0.00073
Cl6 0.00034 -0.00097 -0.00012
Cl7 -0.00004 -0.00004 0.00065
Cl8 0.00473 0.00172 -0.00165
Cl9 0.00013 -0.00032 -0.00074
Cl10 0.00054 0.00055 0.00006
Cl11 0.00033 -0.00125 -0.00063
Cl12 -0.00028 -0.00009 -0.00036
Cl13 0.00052 0.00026 0.00137
Cl14 -0.00132 0.00146 -0.00022
Cl15 -0.03148 -0.00736 -0.01421
Cl16 0.00743 0.00154 0.00329
Cl17 -0.00097 0.00105 0.00122
Cl18 0.00032 -0.00011 -0.00011
Cu1 -0.00167 0.00027 0.00017
Zn1 -0.00181 -0.00073 -0.00104
Zn2 0.00849 0.00749 0.01569
Zn3 0.00017 0.00092 0.00005
Se1 0.00131 0.00085 -0.00022
Se2 0.00003 -0.00018 0.00052
Se3 0.00614 0.00617 0.00135

Cl15 moved by -0.01500 0.00000 0.00000
Na1 -0.00260 0.00274 -0.00013
Na2 0.00083 0.00032 -0.00011
Na3 0.00030 -0.00066 -0.00067
Na4 -0.00126 0.00010 0.00380
Na5 -0.00167 0.00412 -0.00040
Si1 0.00007 0.00042 -0.00107
Si2 -0.00212 0.00020 -0.00117
Si3 0.00064 -0.00092 0.00117
Cl1 0.00044 -0.00077 0.00166
Cl2 -0.00043 0.00024 0.00101
Cl3 -0.00124 0.00039 -0.00067
Cl4 0.00052 0.00006 -0.00017
Cl5 -0.00086 -0.00080 0.00064
Cl6 0.00061 -0.00024 -0.00099
Cl7 -0.00024 0.00021 0.00015
Cl8 -0.00584 -0.00100 0.00198
Cl9 -0.00119 0.00081 0.00096
Cl10 -0.00053 0.00012 -0.00107
Cl11 0.00042 -0.00123 -0.00108
Cl12 -0.00026 -0.00009 -0.00068
Cl13 0.00076 0.00081 -0.00060
Cl14 0.00318 0.00167 0.00069
Cl15 0.03050 0.00600 0.01344
Cl16 -0.00846 -0.00176 -0.00534
Cl17 -0.00119 -0.00068 -0.00002
Cl18 0.00039 0.00034 0.00029
Cu1 -0.00070 -0.00055 0.00175
Zn1 0.00258 -0.00084 -0.00043
Zn2 -0.00783 -0.00632 -0.01600
Zn3 -0.00005 0.00090 0.00158
Se1 0.00086 0.00043 0.00031
Se2 -0.00030 -0.00024 -0.00015
Se3 -0.00541 -0.00384 0.00134

Cl15 moved by -0.00201 0.01486 -0.00002
Na1 -0.00252 0.00464 0.00139
Na2 0.00078 -0.00008 -0.00115
Na3 0.00030 -0.00027 -0.00085
Na4 0.00022 0.00253 -0.00219
Na5 -0.00583 0.01349 0.00128
Si1 0.00006 -0.00015 -0.00262
Si2 0.00024 -0.00711 -0.00107
Si3 -0.00033 0.00334 0.00313
Cl1 -0.00027 0.00101 0.00010
Cl2 -0.00043 0.00080 0.00189
Cl3 -0.00102 0.00023 -0.00046
Cl4 0.00042 0.00006 0.00008
Cl5 -0.00085 -0.00144 0.00051
Cl6 0.00104 -0.00035 -0.00424
Cl7 0.00003 -0.00056 0.00015
Cl8 -0.00030 -0.00113 -0.00095
Cl9 -0.00258 0.00125 0.00305
Cl10 0.00012 -0.00006 0.00020
Cl11 0.00050 -0.00179 -0.00064
Cl12 -0.00014 0.00014 -0.00035
Cl13 0.00080 0.00084 -0.00056
Cl14 -0.00037 0.01732 0.00829
Cl15 -0.00248 -0.05915 -0.02924
Cl16 0.00038 -0.00069 0.00030
Cl17 -0.00070 0.00123 0.00115
Cl18 0.00051 0.00110 0.00017
Cu1 -0.00127 0.00005 0.00051
Zn1 0.00136 0.00160 -0.00154
Zn2 0.00731 0.01678 0.02025
Zn3 -0.00061 0.00120 0.00085
Se1 0.00169 -0.00072 0.00070
Se2 0.00003 -0.00020 0.00030
Se3 0.00384 0.00605 0.00157

Cl15 moved by 0.00201 -0.01486 0.00002
Na1 0.00216 -0.00457 -0.00081
Na2 0.00056 0.00059 0.00057
Na3 0.00008 -0.00089 -0.00076
Na4 -0.00036 -0.00191 0.00275
Na5 0.00544 -0.01393 -0.00187
Si1 0.00033 0.00022 -0.00020
Si2 0.00027 0.00467 -0.00196
Si3 0.00209 -0.00434 -0.00164
Cl1 0.00039 -0.00205 0.00253
Cl2 -0.00045 -0.00004 0.00046
Cl3 -0.00156 0.00068 -0.00081
Cl4 0.00055 0.00025 -0.00018
Cl5 -0.00106 -0.00040 0.00086
Cl6 -0.00008 -0.00084 0.00303
Cl7 -0.00031 0.00073 0.00064
Cl8 -0.00072 0.00191 0.00117
Cl9 0.00148 -0.00075 -0.00279
Cl10 -0.00012 0.00071 -0.00123
Cl11 0.00025 -0.00070 -0.00107
Cl12 -0.00040 -0.00032 -0.00069
Cl13 0.00049 0.00023 0.00133
Cl14 0.00227 -0.01459 -0.00807
Cl15 0.00236 0.05691 0.02910
Cl16 -0.00125 0.00051 -0.00223
Cl17 -0.00147 -0.00088 0.00003
Cl18 0.00021 -0.00087 0.00000
Cu1 -0.00111 -0.00032 0.00139
Zn1 -0.00057 -0.00312 0.00009
Zn2 -0.00723 -0.01547 -0.02105
Zn3 0.00073 0.00062 0.00078
Se1 0.00048 0.00198 -0.00059
Se2 -0.00029 -0.00020 0.00007
Se3 -0.00319 -0.00389 0.00111

Cl15 moved by -0.00316 -0.00184 0.01455
Na1 -0.00124 0.00189 0.00423
Na2 0.00065 -0.00009 -0.00211
Na3 -0.00003 -0.00006 -0.00267
Na4 -0.00192 -0.00092 0.01181
Na5 0.00066 -0.00246 0.00203
Si1 0.00033 -0.00075 -0.00395
Si2 0.00011 -0.00281 0.00098
Si3 0.00069 0.00577 -0.00105
Cl1 -0.00034 0.00056 -0.00018
Cl2 -0.00046 0.00118 0.00252
Cl3 -0.00091 0.00031 -0.00011
Cl4 0.00016 0.00020 0.00048
Cl5 -0.00177 -0.00187 0.00104
Cl6 0.00084 -0.00280 0.00039
Cl7 0.00074 -0.00122 0.00176
Cl8 -0.00441 -0.00083 0.00162
Cl9 -0.00309 0.00257 0.00282
Cl10 0.00084 0.00116 0.00126
Cl11 0.00018 -0.00174 0.00095
Cl12 -0.00029 -0.00003 0.00038
Cl13 0.00013 -0.00097 0.00353
Cl14 0.00051 0.00956 0.00113
Cl15 -0.00563 -0.02178 -0.06851
Cl16 0.00319 0.00128 0.00069
Cl17 -0.00134 0.00009 -0.00014
Cl18 0.00083 0.00029 -0.00061
Cu1 -0.00070 -0.00010 -0.00003
Zn1 0.00081 -0.00284 0.00018
Zn2 0.01144 0.01519 0.03352
Zn3 0.00039 0.00125 -0.00251
Se1 0.00090 -0.00123 0.00926
Se2 -0.00006 -0.00012 0.00128
Se3 -0.00126 0.00128 -0.00001

Cl15 moved by 0.00316 0.00184 -0.01455
Na1 0.00050 -0.00147 -0.00359
Na2 0.00069 0.00061 0.00153
Na3 0.00040 -0.00110 0.00106
Na4 0.00160 0.00136 -0.01008
Na5 -0.00057 0.00075 -0.00275
Si1 0.00006 0.00084 0.00111
Si2 0.00041 0.00043 -0.00398
Si3 0.00110 -0.00689 0.00246
Cl1 0.00045 -0.00161 0.00281
Cl2 -0.00042 -0.00041 -0.00017
Cl3 -0.00166 0.00058 -0.00115
Cl4 0.00081 0.00011 -0.00058
Cl5 -0.00014 0.00004 0.00033
Cl6 0.00010 0.00165 -0.00152
Cl7 -0.00102 0.00140 -0.00096
Cl8 0.00328 0.00157 -0.00137
Cl9 0.00197 -0.00204 -0.00256
Cl10 -0.00082 -0.00049 -0.00228
Cl11 0.00057 -0.00075 -0.00266
Cl12 -0.00025 -0.00016 -0.00142
Cl13 0.00116 0.00201 -0.00275
Cl14 0.00135 -0.00651 -0.00066
Cl15 0.00651 0.02178 0.06805
Cl16 -0.00410 -0.00148 -0.00263
Cl17 -0.00084 0.00025 0.00131
Cl18 -0.00010 -0.00007 0.00077
Cu1 -0.00170 -0.00017 0.00193
Zn1 -0.00003 0.00127 -0.00159
Zn2 -0.01204 -0.01521 -0.03517
Zn3 -0.00027 0.00058 0.00414
Se1 0.00131 0.00253 -0.00942
Se2 -0.00021 -0.00029 -0.00091
Se3 0.00185 0.00084 0.00270

Cl16 moved by 0.01500 0.00000 0.00000
Na1 0.00242 0.00262 -0.00325
Na2 0.00066 0.00019 -0.00039
Na3 0.00028 -0.00051 -0.00083
Na4 0.00016 0.00044 -0.00043
Na5 0.00027 -0.00141 -0.00064
Si1 0.00153 -0.00042 -0.00160
Si2 -0.00020 -0.00098 -0.00150
Si3 0.00239 -0.00176 0.00106
Cl1 0.00002 -0.00012 0.00087
Cl2 -0.00066 0.00044 0.00110
Cl3 -0.00153 0.00039 -0.00097
Cl4 0.00045 0.00062 0.00052
Cl5 -0.00008 0.00021 0.00069
Cl6 0.00051 -0.00045 -0.00078
Cl7 -0.00029 -0.00040 0.00062
Cl8 -0.00104 0.00031 0.00000
Cl9 -0.00079 0.00033 0.00014
Cl10 0.00013 0.00042 -0.00044
Cl11 0.00052 -0.00136 -0.00105
Cl12 -0.00005 -0.00009 -0.00050
Cl13 0.00055 0.00034 0.00110
Cl14 0.00899 -0.00129 0.00108
Cl15 0.00779 0.00116 0.00528
Cl16 -0.11257 0.00954 -0.02399
Cl17 -0.00159 -0.00055 0.00020
Cl18 0.00080 -0.00002 -0.00004
Cu1 0.00729 -0.00012 0.01897
Zn1 0.00040 -0.00094 -0.00034
Zn2 0.06115 -0.00807 0.00358
Zn3 -0.00066 0.00126 0.00066
Se1 0.01901 0.00091 -0.00119
Se2 0.00297 -0.00132 0.00113
Se3 0.00110 0.00059 0.00095

Cl16 moved by -0.01500 0.00000 0.00000
Na1 -0.00333 -0.00237 0.00410
Na2 0.00068 0.00033 -0.00018
Na3 0.00010 -0.00064 -0.00078
Na4 -0.00031 0.00012 0.00104
Na5 -0.00021 -0.00021 -0.00010
Si1 -0.00115 0.00044 -0.00119
Si2 0.00075 -0.00143 -0.00152
Si3 -0.00062 0.00060 0.00041
Cl1 0.00010 -0.00089 0.00176
Cl2 -0.00022 0.00034 0.00125
Cl3 -0.00106 0.00051 -0.00030
Cl4 0.00052 -0.00031 -0.00063
Cl5 -0.00182 -0.00203 0.00068
Cl6 0.00045 -0.00075 -0.00034
Cl7 -0.00001 0.00059 0.00016
Cl8 0.00000 0.00045 0.00021
Cl9 -0.00028 0.00016 0.00008
Cl10 -0.00013 0.00024 -0.00059
Cl11 0.00023 -0.00112 -0.00066
Cl12 -0.00049 -0.00009 -0.00054
Cl13 0.00074 0.00073 -0.00031
Cl14 -0.00699 0.00424 -0.00063
Cl15 -0.00810 -0.00266 -0.00616
Cl16 0.10611 -0.00904 0.02270
Cl17 -0.00059 0.00090 0.00098
Cl18 -0.00008 0.00023 0.00021
Cu1 -0.01003 -0.00003 -0.01844
Zn1 0.00038 -0.00062 -0.00111
Zn2 -0.05490 0.00870 -0.00314
Zn3 0.00076 0.00058 0.00097
Se1 -0.01685 0.00050 0.00104
Se2 -0.00324 0.00094 -0.00067
Se3 -0.00050 0.00154 0.00173

Cl16 moved by -0.00201 0.01486 -0.00002
Na1 0.00225 0.00257 -0.00240
Na2 0.00066 0.00017 -0.00034
Na3 0.00016 -0.00059 -0.00067
Na4 0.00001 0.00035 0.00039
Na5 -0.00013 -0.00106 -0.00047
Si1 -0.00035 0.00145 -0.00315
Si2 0.00111 -0.00409 0.00330
Si3 0.00080 -0.00122 0.00108
Cl1 -0.00049 0.00714 -0.00299
Cl2 -0.00036 0.00004 0.00142
Cl3 -0.00111 0.00058 0.00022
Cl4 0.00041 0.00013 0.00033
Cl5 -0.00134 -0.00096 0.00063
Cl6 0.00035 -0.00046 -0.00029
Cl7 -0.00021 0.00020 0.00030
Cl8 -0.00050 -0.00003 -0.00054
Cl9 -0.00046 0.00020 0.00016
Cl10 0.00002 0.00023 -0.00048
Cl11 0.00036 -0.00125 -0.00096
Cl12 -0.00036 -0.00019 -0.00055
Cl13 0.00072 0.00061 0.00017
Cl14 -0.00378 0.00428 -0.00061
Cl15 0.00032 -0.00143 0.00040
Cl16 0.02351 -0.02424 0.00979
Cl17 -0.00065 0.00133 0.00068
Cl18 -0.00058 0.00132 0.00018
Cu1 -0.00317 0.00346 -0.00520
Zn1 0.00016 -0.00007 -0.00100
Zn2 -0.01388 0.00549 -0.00152
Zn3 0.00022 0.00080 0.00104
Se1 -0.00162 -0.00050 -0.00214
Se2 -0.00103 -0.00206 0.00007
Se3 -0.00111 0.00775 0.00315

Cl16 moved by 0.00201 -0.01486 0.00002
Na1 -0.00301 -0.00214 0.00305
Na2 0.00068 0.00035 -0.00023
Na3 0.00021 -0.00058 -0.00094
Na4 -0.00016 0.00021 0.00024
Na5 0.00018 -0.00055 -0.00026
Si1 0.00075 -0.00138 0.00034
Si2 -0.00061 0.00167 -0.00632
Si3 0.00097 0.00017 0.00040
Cl1 0.00059 -0.00846 0.00571
Cl2 -0.00052 0.00072 0.00093
Cl3 -0.00146 0.00030 -0.00151
Cl4 0.00056 0.00018 -0.00043
Cl5 -0.00058 -0.00088 0.00074
Cl6 0.00062 -0.00074 -0.00083
Cl7 -0.00008 -0.00002 0.00050
Cl8 -0.00055 0.00079 0.00077
Cl9 -0.00061 0.00028 0.00006
Cl10 -0.00003 0.00043 -0.00055
Cl11 0.00039 -0.00123 -0.00075
Cl12 -0.00018 0.00001 -0.00049
Cl13 0.00057 0.00046 0.00061
Cl14 0.00572 -0.00126 0.00105
Cl15 -0.00081 -0.00015 -0.00149
Cl16 -0.02429 0.02396 -0.01235
Cl17 -0.00151 -0.00096 0.00050
Cl18 0.00127 -0.00108 0.00001
Cu1 0.00091 -0.00383 0.00729
Zn1 0.00062 -0.00147 -0.00046
Zn2 0.01425 -0.00384 0.00155
Zn3 -0.00011 0.00103 0.00060
Se1 0.00372 0.00174 0.00224
Se2 0.00077 0.00164 0.00038
Se3 0.00167 -0.00542 -0.00033

Cl16 moved by -0.00316 -0.00184 0.01455
Na1 -0.00554 -0.00392 0.00737
Na2 0.00057 0.00002 -0.00113
Na3 0.00076 0.00001 -0.00245
Na4 -0.00039 0.00046 -0.00081
Na5 -0.00002 -0.00114 -0.00007
Si1 0.00024 -0.00359 -0.00036
Si2 0.00023 -0.00132 -0.00290
Si3 -0.00039 0.00313 0.00251
Cl1 -0.00005 -0.00352 0.00216
Cl2 -0.00045 0.00153 0.00163
Cl3 -0.00163 0.00110 -0.00047
Cl4 0.00093 0.00085 0.00001
Cl5 -0.00088 -0.00193 0.00065
Cl6 0.00098 -0.00143 -0.00190
Cl7 0.00007 -0.00030 0.00033
Cl8 -0.00032 0.00084 0.00506
Cl9 -0.00037 0.00054 0.00097
Cl10 -0.00031 0.00049 0.00057
Cl11 0.00072 -0.00170 0.00012
Cl12 -0.00001 0.00011 0.00015
Cl13 0.00034 0.00022 0.00328
Cl14 0.00067 0.00102 -0.00149
Cl15 0.00206 0.00067 0.00083
Cl16 0.00000 0.00844 -0.07304
Cl17 -0.00060 0.00088 0.00097
Cl18 -0.00043 0.00049 0.00065
Cu1 0.02137 -0.00621 0.03510
Zn1 0.00069 -0.00230 -0.00260
Zn2 -0.01251 0.00117 0.00560
Zn3 -0.00203 0.00163 -0.00170
Se1 -0.00367 -0.00210 0.00520
Se2 -0.00005 0.00222 0.01315
Se3 -0.00005 0.00359 0.00263

Cl16 moved by 0.00316 0.00184 -0.01455
Na1 0.00442 0.00403 -0.00637
Na2 0.00077 0.00050 0.00055
Na3 -0.00038 -0.00118 0.00083
Na4 0.00023 0.00009 0.00144
Na5 0.00007 -0.00048 -0.00065
Si1 0.00016 0.00366 -0.00250
Si2 0.00030 -0.00108 -0.00014
Si3 0.00218 -0.00416 -0.00106
Cl1 0.00016 0.00245 0.00046
Cl2 -0.00043 -0.00077 0.00072
Cl3 -0.00095 -0.00021 -0.00081
Cl4 0.00004 -0.00054 -0.00011
Cl5 -0.00104 0.00011 0.00072
Cl6 -0.00002 0.00020 0.00077
Cl7 -0.00035 0.00046 0.00048
Cl8 -0.00072 -0.00007 -0.00466
Cl9 -0.00070 -0.00004 -0.00075
Cl10 0.00031 0.00018 -0.00159
Cl11 0.00004 -0.00078 -0.00182
Cl12 -0.00053 -0.00029 -0.00118
Cl13 0.00094 0.00085 -0.00252
Cl14 0.00115 0.00205 0.00190
Cl15 -0.00255 -0.00224 -0.00193
Cl16 0.00156 -0.00860 0.07295
Cl17 -0.00157 -0.00052 0.00022
Cl18 0.00114 -0.00027 -0.00047
Cu1 -0.02565 0.00623 -0.03532
Zn1 0.00010 0.00072 0.00114
Zn2 0.01270 0.00018 -0.00538
Zn3 0.00217 0.00019 0.00331
Se1 0.00590 0.00338 -0.00518
Se2 -0.00016 -0.00268 -0.01308
Se3 0.00065 -0.00144 0.00006

Cl17 moved by 0.01500 0.00000 0.00000
Na1 -0.00123 0.00107 0.00057
Na2 0.00087 0.00061 -0.00081
Na3 0.00036 -0.00083 -0.00097
Na4 -0.00041 -0.00019 0.00033
Na5 -0.00230 0.00062 -0.00001
Si1 0.00030 0.00044 -0.00233
Si2 0.12527 0.06381 0.06884
Si3 0.00056 -0.00121 0.00002
Cl1 0.00622 0.00111 0.01322
Cl2 -0.00048 0.00042 0.00140
Cl3 -0.00117 0.00033 -0.00027
Cl4 0.00036 0.00003 0.00034
Cl5 -0.00071 -0.00072 0.00078
Cl6 0.00040 -0.00025 -0.00014
Cl7 -0.00008 0.00014 0.00059
Cl8 -0.00063 -0.00015 -0.00066
Cl9 -0.00034 -0.00435 0.00135
Cl10 -0.00009 0.00069 -0.00095
Cl11 0.00044 -0.00122 -0.00057
Cl12 -0.00033 -0.00003 -0.00006
Cl13 0.00529 0.00396 0.00457
Cl14 0.00252 0.00421 -0.00423
Cl15 -0.00012 -0.00037 -0.00071
Cl16 -0.00097 0.00027 -0.00053
Cl17 -0.16631 -0.07995 -0.08677
Cl18 0.03172 0.00914 0.00147
Cu1 -0.00130 -0.00017 0.00066
Zn1 0.00184 -0.00169 0.00146
Zn2 0.00128 -0.00031 0.00030
Zn3 -0.00045 0.00035 -0.00029
Se1 0.00107 0.00100 0.00008
Se2 -0.00007 -0.00036 0.00053
Se3 -0.00157 0.00355 0.00278

Cl17 moved by -0.01500 0.00000 0.00000
Na1 0.00048 -0.00069 0.00003
Na2 0.00048 -0.00010 0.00024
Na3 0.00000 -0.00033 -0.00062
Na4 0.00027 0.00074 0.00031
Na5 0.00240 -0.00221 -0.00071
Si1 0.00009 -0.00035 -0.00049
Si2 -0.13078 -0.07129 -0.07724
Si3 0.00121 0.00012 0.00144
Cl1 -0.00612 -0.00218 -0.01078
Cl2 -0.00040 0.00034 0.00094
Cl3 -0.00141 0.00057 -0.00100
Cl4 0.00061 0.00028 -0.00044
Cl5 -0.00120 -0.00111 0.00059
Cl6 0.00056 -0.00095 -0.00098
Cl7 -0.00021 0.00004 0.00021
Cl8 -0.00040 0.00091 0.00089
Cl9 -0.00080 0.00480 -0.00113
Cl10 0.00009 -0.00003 -0.00010
Cl11 0.00031 -0.00126 -0.00115
Cl12 -0.00022 -0.00016 -0.00101
Cl13 -0.00390 -0.00276 -0.00365
Cl14 -0.00065 -0.00110 0.00459
Cl15 -0.00034 -0.00118 -0.00034
Cl16 0.00004 -0.00046 -0.00141
Cl17 0.17080 0.08551 0.09342
Cl18 -0.03179 -0.00923 -0.00131
Cu1 -0.00108 -0.00010 0.00125
Zn1 -0.00104 0.00015 -0.00287
Zn2 -0.00082 0.00165 -0.00030
Zn3 0.00061 0.00148 0.00191
Se1 0.00110 0.00029 -0.00003
Se2 -0.00021 -0.00005 -0.00016
Se3 0.00226 -0.00136 -0.00008

Cl17 moved by -0.00201 0.01486 -0.00002
Na1 0.00001 -0.00135 0.00065
Na2 0.00066 0.00090 -0.00034
Na3 0.00028 -0.00106 -0.00103
Na4 -0.00009 -0.00020 0.00061
Na5 0.00024 0.00182 0.00100
Si1 0.00012 -0.00034 -0.00150
Si2 0.05344 0.06000 0.03852
Si3 0.00078 -0.00086 -0.00018
Cl1 -0.00376 -0.00474 -0.00530
Cl2 -0.00042 0.00049 0.00123
Cl3 -0.00130 0.00056 -0.00061
Cl4 0.00057 0.00028 -0.00006
Cl5 -0.00097 -0.00088 0.00085
Cl6 0.00046 -0.00042 -0.00014
Cl7 -0.00008 0.00009 0.00061
Cl8 -0.00245 0.00612 0.00027
Cl9 -0.00370 0.00642 -0.00455
Cl10 -0.00008 0.00070 -0.00115
Cl11 0.00032 -0.00074 -0.00087
Cl12 -0.00021 0.00025 0.00049
Cl13 0.00316 0.00289 0.00285
Cl14 0.00232 0.00337 -0.00302
Cl15 0.00061 0.00034 -0.00025
Cl16 -0.00111 0.00090 -0.00034
Cl17 -0.05970 -0.07738 -0.04021
Cl18 0.00004 -0.00491 -0.00004
Cu1 -0.00131 -0.00028 0.00058
Zn1 0.00111 -0.00405 0.00323
Zn2 0.00078 -0.00118 -0.00037
Zn3 -0.00029 0.00008 0.00013
Se1 0.00107 0.00083 0.00028
Se2 -0.00006 -0.00009 0.00035
Se3 0.00949 0.01242 0.00831

Cl17 moved by 0.00201 -0.01486 0.00002
Na1 -0.00073 0.00176 -0.00003
Na2 0.00068 -0.00038 -0.00022
Na3 0.00009 -0.00011 -0.00059
Na4 -0.00006 0.00074 0.00003
Na5 -0.00010 -0.00357 -0.00181
Si1 0.00027 0.00044 -0.00133
Si2 -0.05425 -0.06203 -0.04238
Si3 0.00101 -0.00025 0.00163
Cl1 0.00395 0.00368 0.00800
Cl2 -0.00046 0.00027 0.00112
Cl3 -0.00127 0.00034 -0.00065
Cl4 0.00040 0.00003 -0.00003
Cl5 -0.00094 -0.00095 0.00052
Cl6 0.00049 -0.00078 -0.00097
Cl7 -0.00021 0.00009 0.00018
Cl8 0.00133 -0.00514 0.00000
Cl9 0.00274 -0.00612 0.00491
Cl10 0.00008 -0.00002 0.00011
Cl11 0.00043 -0.00173 -0.00084
Cl12 -0.00033 -0.00045 -0.00153
Cl13 -0.00181 -0.00177 -0.00200
Cl14 -0.00041 -0.00034 0.00342
Cl15 -0.00107 -0.00190 -0.00081
Cl16 0.00019 -0.00109 -0.00161
Cl17 0.05859 0.07775 0.04217
Cl18 0.00085 0.00521 0.00024
Cu1 -0.00107 0.00001 0.00133
Zn1 -0.00035 0.00241 -0.00469
Zn2 -0.00034 0.00254 0.00038
Zn3 0.00042 0.00174 0.00148
Se1 0.00109 0.00046 -0.00023
Se2 -0.00021 -0.00033 0.00002
Se3 -0.00906 -0.01052 -0.00581

Cl17 moved by -0.00316 -0.00184 0.01455
Na1 -0.00098 -0.00007 0.00165
Na2 0.00062 0.00044 -0.00103
Na3 0.00029 -0.00078 -0.00112
Na4 -0.00026 0.00030 0.00041
Na5 0.00032 0.00067 0.00144
Si1 0.00038 0.00036 -0.00268
Si2 0.03606 0.02316 0.04691
Si3 0.00070 -0.00078 -0.00003
Cl1 0.01339 0.00107 0.01258
Cl2 -0.00049 0.00060 0.00157
Cl3 -0.00110 0.00029 -0.00034
Cl4 0.00022 -0.00002 0.00041
Cl5 -0.00091 -0.00087 0.00076
Cl6 0.00055 -0.00043 -0.00030
Cl7 0.00002 -0.00003 0.00072
Cl8 -0.00104 0.00177 -0.00042
Cl9 0.00067 -0.00503 0.00118
Cl10 -0.00005 0.00030 -0.00068
Cl11 0.00038 -0.00128 -0.00053
Cl12 -0.00034 0.00042 0.00186
Cl13 0.00244 0.00212 0.00270
Cl14 -0.00172 -0.00193 0.00487
Cl15 0.00024 -0.00038 -0.00104
Cl16 -0.00064 -0.00027 -0.00085
Cl17 -0.04261 -0.02369 -0.06457
Cl18 -0.01137 -0.00298 -0.00520
Cu1 -0.00120 -0.00012 0.00071
Zn1 0.00168 -0.00088 0.00146
Zn2 0.00032 0.00110 0.00028
Zn3 -0.00030 0.00077 0.00030
Se1 0.00107 0.00059 0.00013
Se2 -0.00008 -0.00036 0.00057
Se3 0.00366 0.00590 -0.00170

Cl17 moved by 0.00316 0.00184 -0.01455
Na1 0.00027 0.00047 -0.00103
Na2 0.00072 0.00008 0.00045
Na3 0.00008 -0.00039 -0.00049
Na4 0.00011 0.00024 0.00023
Na5 -0.00026 -0.00230 -0.00215
Si1 0.00000 -0.00026 -0.00015
Si2 -0.03577 -0.02574 -0.04912
Si3 0.00108 -0.00031 0.00147
Cl1 -0.01357 -0.00209 -0.01016
Cl2 -0.00039 0.00016 0.00078
Cl3 -0.00147 0.00060 -0.00092
Cl4 0.00075 0.00032 -0.00051
Cl5 -0.00101 -0.00096 0.00061
Cl6 0.00041 -0.00077 -0.00081
Cl7 -0.00031 0.00021 0.00009
Cl8 -0.00001 -0.00100 0.00064
Cl9 -0.00171 0.00543 -0.00098
Cl10 0.00005 0.00037 -0.00036
Cl11 0.00036 -0.00119 -0.00118
Cl12 -0.00022 -0.00058 -0.00279
Cl13 -0.00111 -0.00100 -0.00188
Cl14 0.00372 0.00510 -0.00463
Cl15 -0.00070 -0.00118 -0.00002
Cl16 -0.00028 0.00007 -0.00109
Cl17 0.04074 0.02405 0.06518
Cl18 0.01208 0.00324 0.00530
Cu1 -0.00119 -0.00016 0.00119
Zn1 -0.00088 -0.00070 -0.00287
Zn2 0.00013 0.00029 -0.00029
Zn3 0.00043 0.00105 0.00132
Se1 0.00110 0.00070 -0.00008
Se2 -0.00019 -0.00005 -0.00020
Se3 -0.00303 -0.00374 0.00444

Cl18 moved by 0.01500 0.00000 0.00000
Na1 0.00050 0.00199 -0.00128
Na2 0.00076 0.00024 0.00010
Na3 0.00040 -0.00018 -0.00055
Na4 -0.00029 0.00002 -0.00007
Na5 0.00083 0.00219 0.00138
Si1 0.00029 0.00033 0.00039
Si2 0.12217 -0.01883 -0.07928
Si3 0.00162 -0.00069 0.00121
Cl1 0.00047 0.00071 -0.00659
Cl2 -0.00047 -0.00019 0.00057
Cl3 -0.00154 0.00059 -0.00120
Cl4 0.00074 0.00019 -0.00055
Cl5 -0.00114 -0.00096 0.00058
Cl6 0.00018 -0.00051 -0.00061
Cl7 -0.00031 0.00022 0.00021
Cl8 -0.00049 -0.00010 0.00087
Cl9 0.00334 0.00222 -0.00002
Cl10 -0.00026 0.00065 0.00024
Cl11 0.00061 -0.00147 -0.00119
Cl12 -0.00055 -0.00020 -0.00066
Cl13 0.00396 -0.00265 -0.00267
Cl14 0.00165 0.00124 0.00034
Cl15 -0.00027 -0.00063 -0.00004
Cl16 -0.00002 -0.00097 -0.00179
Cl17 0.03106 0.00417 -0.00420
Cl18 -0.16702 0.01504 0.10026
Cu1 -0.00102 -0.00012 0.00147
Zn1 -0.00060 -0.00009 -0.00515
Zn2 -0.00078 0.00077 0.00006
Zn3 -0.00014 0.00085 0.00185
Se1 0.00110 0.00069 -0.00013
Se2 -0.00025 -0.00015 -0.00032
Se3 0.00543 -0.00442 -0.00320

Cl18 moved by -0.01500 0.00000 0.00000
Na1 -0.00125 -0.00158 0.00188
Na2 0.00059 0.00027 -0.00067
Na3 -0.00003 -0.00098 -0.00105
Na4 0.00014 0.00054 0.00070
Na5 -0.00096 -0.00403 -0.00227
Si1 0.00009 -0.00024 -0.00322
Si2 -0.11469 0.01506 0.06994
Si3 0.00016 -0.00041 0.00025
Cl1 -0.00046 -0.00177 0.00924
Cl2 -0.00041 0.00096 0.00178
Cl3 -0.00103 0.00031 -0.00006
Cl4 0.00022 0.00011 0.00045
Cl5 -0.00077 -0.00086 0.00079
Cl6 0.00077 -0.00070 -0.00051
Cl7 0.00002 -0.00004 0.00058
Cl8 -0.00055 0.00085 -0.00063
Cl9 -0.00450 -0.00181 0.00027
Cl10 0.00025 0.00003 -0.00128
Cl11 0.00013 -0.00101 -0.00052
Cl12 -0.00001 0.00001 -0.00038
Cl13 -0.00269 0.00381 0.00351
Cl14 0.00022 0.00183 0.00007
Cl15 -0.00020 -0.00093 -0.00102
Cl16 -0.00090 0.00078 -0.00015
Cl17 -0.03244 -0.00361 0.00520
Cl18 0.16046 -0.01341 -0.09347
Cu1 -0.00137 -0.00015 0.00044
Zn1 0.00143 -0.00148 0.00372
Zn2 0.00124 0.00059 -0.00005
Zn3 0.00029 0.00099 -0.00023
Se1 0.00107 0.00060 0.00018
Se2 -0.00002 -0.00026 0.00069
Se3 -0.00489 0.00649 0.00581

Cl18 moved by -0.00201 0.01486 -0.00002
Na1 0.00001 -0.00286 0.00149
Na2 0.00072 0.00061 -0.00026
Na3 0.00030 -0.00104 -0.00101
Na4 -0.00028 -0.00004 0.00058
Na5 0.00592 0.00578 0.00474
Si1 0.00034 -0.00055 -0.00158
Si2 -0.03598 0.02885 0.02460
Si3 0.00105 -0.00109 -0.00025
Cl1 0.00489 -0.00338 -0.00752
Cl2 -0.00045 0.00067 0.00124
Cl3 -0.00133 0.00061 -0.00076
Cl4 0.00045 0.00028 0.00000
Cl5 -0.00110 -0.00086 0.00086
Cl6 0.00017 -0.00022 0.00014
Cl7 -0.00009 0.00010 0.00065
Cl8 -0.00049 0.00241 -0.00004
Cl9 -0.00046 0.00018 -0.00139
Cl10 -0.00013 0.00125 -0.00171
Cl11 0.00023 -0.00092 -0.00072
Cl12 -0.00003 0.00014 -0.00026
Cl13 -0.00265 0.00391 0.00398
Cl14 0.00030 0.00271 -0.00037
Cl15 -0.00045 0.00015 -0.00034
Cl16 -0.00064 0.00120 -0.00035
Cl17 0.00367 -0.00421 -0.00044
Cl18 0.03643 -0.03740 -0.03408
Cu1 -0.00131 -0.00022 0.00063
Zn1 0.00193 -0.00298 0.00289
Zn2 0.00081 -0.00086 -0.00046
Zn3 -0.00002 0.00064 0.00035
Se1 0.00104 0.00084 0.00021
Se2 -0.00009 -0.00007 0.00036
Se3 -0.01282 0.00632 0.00880

Cl18 moved by 0.00201 -0.01486 0.00002
Na1 -0.00073 0.00325 -0.00087
Na2 0.00062 -0.00009 -0.00030
Na3 0.00008 -0.00014 -0.00060
Na4 0.00012 0.00059 0.00005
Na5 -0.00607 -0.00747 -0.00560
Si1 0.00005 0.00064 -0.00126
Si2 0.03647 -0.03064 -0.02765
Si3 0.00073 -0.00001 0.00170
Cl1 -0.00482 0.00227 0.01022
Cl2 -0.00043 0.00009 0.00111
Cl3 -0.00124 0.00028 -0.00050
Cl4 0.00052 0.00003 -0.00010
Cl5 -0.00082 -0.00097 0.00051
Cl6 0.00078 -0.00098 -0.00125
Cl7 -0.00020 0.00008 0.00015
Cl8 -0.00054 -0.00159 0.00029
Cl9 -0.00062 0.00032 0.00161
Cl10 0.00014 -0.00061 0.00068
Cl11 0.00051 -0.00156 -0.00099
Cl12 -0.00051 -0.00032 -0.00078
Cl13 0.00383 -0.00273 -0.00311
Cl14 0.00157 0.00035 0.00079
Cl15 -0.00001 -0.00171 -0.00072
Cl16 -0.00028 -0.00140 -0.00160
Cl17 -0.00601 0.00450 0.00165
Cl18 -0.03538 0.03726 0.03436
Cu1 -0.00107 -0.00005 0.00128
Zn1 -0.00112 0.00138 -0.00434
Zn2 -0.00037 0.00223 0.00046
Zn3 0.00015 0.00117 0.00128
Se1 0.00113 0.00045 -0.00015
Se2 -0.00018 -0.00034 0.00001
Se3 0.01362 -0.00432 -0.00630

Cl18 moved by -0.00316 -0.00184 0.01455
Na1 -0.00119 -0.00037 0.00264
Na2 0.00036 0.00041 -0.00133
Na3 0.00000 -0.00098 -0.00141
Na4 0.00015 0.00043 0.00083
Na5 0.00498 0.00422 0.00439
Si1 -0.00022 0.00053 -0.00403
Si2 -0.09393 0.01206 0.09176
Si3 0.00048 -0.00094 -0.00068
Cl1 -0.01346 -0.00480 0.02209
Cl2 -0.00029 0.00087 0.00194
Cl3 -0.00080 0.00002 0.00045
Cl4 0.00015 -0.00003 0.00061
Cl5 -0.00082 -0.00083 0.00083
Cl6 0.00029 -0.00029 0.00005
Cl7 0.00016 -0.00010 0.00100
Cl8 -0.00058 0.00107 -0.00079
Cl9 -0.00387 -0.00182 -0.00003
Cl10 0.00046 -0.00110 -0.00062
Cl11 0.00015 -0.00095 -0.00026
Cl12 0.00032 0.00023 0.00025
Cl13 -0.00291 0.00405 0.00395
Cl14 0.00076 0.00111 -0.00010
Cl15 -0.00039 -0.00088 -0.00139
Cl16 -0.00066 0.00001 -0.00032
Cl17 -0.00760 -0.00015 -0.00313
Cl18 0.12356 -0.01888 -0.12155
Cu1 -0.00132 -0.00011 0.00038
Zn1 0.00079 -0.00081 0.00375
Zn2 0.00110 0.00131 0.00018
Zn3 0.00001 0.00084 -0.00092
Se1 0.00106 0.00065 0.00024
Se2 0.00008 -0.00050 0.00098
Se3 -0.00688 0.00570 0.00026

Cl18 moved by 0.00316 0.00184 -0.01455
Na1 0.00048 0.00083 -0.00205
Na2 0.00098 0.00011 0.00075
Na3 0.00037 -0.00020 -0.00020
Na4 -0.00029 0.00013 -0.00018
Na5 -0.00495 -0.00587 -0.00503
Si1 0.00060 -0.00045 0.00119
Si2 0.10112 -0.01581 -0.09828
Si3 0.00132 -0.00016 0.00210
Cl1 0.01402 0.00399 -0.02023
Cl2 -0.00059 -0.00010 0.00042
Cl3 -0.00178 0.00088 -0.00171
Cl4 0.00081 0.00034 -0.00071
Cl5 -0.00110 -0.00100 0.00054
Cl6 0.00065 -0.00090 -0.00114
Cl7 -0.00044 0.00028 -0.00019
Cl8 -0.00046 -0.00031 0.00102
Cl9 0.00274 0.00225 0.00023
Cl10 -0.00045 0.00172 -0.00042
Cl11 0.00060 -0.00152 -0.00144
Cl12 -0.00085 -0.00039 -0.00128
Cl13 0.00414 -0.00287 -0.00314
Cl14 0.00114 0.00192 0.00055
Cl15 -0.00007 -0.00069 0.00033
Cl16 -0.00026 -0.00020 -0.00162
Cl17 0.00533 0.00047 0.00437
Cl18 -0.12975 0.02024 0.12571
Cu1 -0.00107 -0.00016 0.00151
Zn1 0.00000 -0.00074 -0.00513
Zn2 -0.00067 0.00007 -0.00019
Zn3 0.00011 0.00098 0.00255
Se1 0.00111 0.00063 -0.00018
Se2 -0.00034 0.00009 -0.00061
Se3 0.00749 -0.00360 0.00246

Cu1 moved by 0.01500 0.00000 0.00000
Na1 -0.00145 -0.00033 0.00079
Na2 0.00060 0.00017 0.00022
Na3 0.00056 -0.00036 -0.00058
Na4 -0.00005 0.00039 0.00051
Na5 0.00012 -0.00071 -0.00065
Si1 -0.00145 -0.00449 0.00156
Si2 0.00030 -0.00099 -0.00131
Si3 0.00010 -0.01289 0.00161
Cl1 0.00001 -0.00040 0.00116
Cl2 -0.00013 0.00102 0.00075
Cl3 -0.00120 0.00068 -0.00088
Cl4 0.00075 0.00035 -0.00104
Cl5 0.00011 -0.00146 0.00080
Cl6 0.00034 0.00037 0.00012
Cl7 -0.00029 0.00157 -0.00062
Cl8 -0.00054 0.00019 -0.00054
Cl9 -0.00060 0.00020 -0.00009
Cl10 0.00005 0.00023 -0.00086
Cl11 0.00052 -0.00122 -0.00132
Cl12 -0.00061 -0.00020 -0.00093
Cl13 0.00100 0.00044 0.00077
Cl14 0.00056 0.00135 0.00095
Cl15 -0.00072 -0.00093 -0.00012
Cl16 0.00828 -0.00098 0.02556
Cl17 -0.00120 0.00004 0.00055
Cl18 0.00053 0.00002 -0.00002
Cu1 -0.07953 0.01090 -0.00336
Zn1 0.00031 -0.00042 -0.00027
Zn2 0.00699 0.00198 -0.00421
Zn3 -0.00180 0.00119 0.00071
Se1 0.05624 0.00246 0.00493
Se2 0.01194 0.00061 -0.02569
Se3 0.00019 0.00120 0.00147

Cu1 moved by -0.01500 0.00000 0.00000
Na1 0.00071 0.00072 -0.00018
Na2 0.00074 0.00034 -0.00078
Na3 -0.00018 -0.00080 -0.00102
Na4 -0.00010 0.00017 0.00012
Na5 -0.00006 -0.00090 -0.00010
Si1 0.00185 0.00447 -0.00435
Si2 0.00023 -0.00142 -0.00173
Si3 0.00160 0.01167 -0.00011
Cl1 0.00010 -0.00064 0.00148
Cl2 -0.00075 -0.00023 0.00160
Cl3 -0.00138 0.00022 -0.00041
Cl4 0.00024 -0.00002 0.00094
Cl5 -0.00195 -0.00027 0.00053
Cl6 0.00060 -0.00150 -0.00119
Cl7 -0.00003 -0.00132 0.00134
Cl8 -0.00050 0.00058 0.00077
Cl9 -0.00047 0.00029 0.00030
Cl10 -0.00005 0.00043 -0.00018
Cl11 0.00023 -0.00126 -0.00041
Cl12 0.00006 0.00001 -0.00012
Cl13 0.00029 0.00062 0.00003
Cl14 0.00131 0.00168 -0.00051
Cl15 0.00025 -0.00064 -0.00091
Cl16 -0.00905 0.00070 -0.02644
Cl17 -0.00098 0.00031 0.00064
Cl18 0.00018 0.00021 0.00019
Cu1 0.08209 -0.01166 0.00533
Zn1 0.00047 -0.00112 -0.00118
Zn2 -0.00646 -0.00058 0.00416
Zn3 0.00187 0.00065 0.00092
Se1 -0.05941 -0.00057 -0.00503
Se2 -0.01195 -0.00112 0.02505
Se3 0.00041 0.00095 0.00122

Cu1 moved by -0.00201 0.01486 -0.00002
Na1 -0.00030 0.00027 -0.00010
Na2 0.00065 0.00062 -0.00014
Na3 -0.00027 -0.00089 -0.00043
Na4 -0.00003 0.00017 0.00021
Na5 0.00003 -0.00083 -0.00017
Si1 -0.00607 -0.00047 0.00321
Si2 0.00013 -0.00062 -0.00167
Si3 -0.00871 -0.00089 0.00137
Cl1 0.00007 -0.00055 0.00144
Cl2 0.00010 0.00204 0.00128
Cl3 -0.00081 0.00067 -0.00080
Cl4 0.00333 0.00125 -0.00170
Cl5 0.00338 0.00005 0.00035
Cl6 0.00134 -0.00039 -0.00087
Cl7 0.00012 0.00101 -0.00008
Cl8 -0.00050 0.00050 0.00024
Cl9 -0.00057 0.00024 0.00011
Cl10 0.00000 0.00041 -0.00049
Cl11 0.00040 -0.00086 -0.00054
Cl12 -0.00015 0.00003 -0.00068
Cl13 0.00035 0.00055 0.00003
Cl14 0.00045 0.00195 0.00022
Cl15 0.00024 -0.00052 -0.00042
Cl16 -0.00174 0.00370 -0.01051
Cl17 -0.00111 0.00004 0.00059
Cl18 0.00035 0.00004 0.00011
Cu1 0.02094 -0.02100 -0.00073
Zn1 0.00046 -0.00109 -0.00072
Zn2 -0.00149 0.00038 0.00230
Zn3 0.00081 0.00057 0.00116
Se1 -0.00845 0.00664 -0.00243
Se2 -0.00347 0.00600 0.00865
Se3 0.00046 0.00094 0.00119

Cu1 moved by 0.00201 -0.01486 0.00002
Na1 -0.00041 0.00014 0.00070
Na2 0.00069 -0.00010 -0.00045
Na3 0.00064 -0.00028 -0.00117
Na4 -0.00013 0.00039 0.00041
Na5 0.00003 -0.00078 -0.00056
Si1 0.00661 0.00081 -0.00608
Si2 0.00040 -0.00180 -0.00135
Si3 0.01028 -0.00049 0.00017
Cl1 0.00005 -0.00049 0.00119
Cl2 -0.00100 -0.00133 0.00106
Cl3 -0.00175 0.00018 -0.00047
Cl4 -0.00248 -0.00099 0.00169
Cl5 -0.00511 -0.00183 0.00099
Cl6 -0.00036 -0.00079 -0.00026
Cl7 -0.00040 -0.00078 0.00084
Cl8 -0.00054 0.00027 0.00001
Cl9 -0.00050 0.00025 0.00011
Cl10 0.00000 0.00026 -0.00054
Cl11 0.00034 -0.00160 -0.00117
Cl12 -0.00039 -0.00022 -0.00036
Cl13 0.00093 0.00052 0.00072
Cl14 0.00144 0.00108 0.00020
Cl15 -0.00070 -0.00104 -0.00063
Cl16 0.00074 -0.00380 0.00840
Cl17 -0.00107 0.00031 0.00059
Cl18 0.00037 0.00018 0.00005
Cu1 -0.02310 0.02064 0.00274
Zn1 0.00033 -0.00048 -0.00073
Zn2 0.00188 0.00102 -0.00231
Zn3 -0.00066 0.00125 0.00050
Se1 0.01049 -0.00539 0.00250
Se2 0.00317 -0.00634 -0.00830
Se3 0.00014 0.00120 0.00149

Cu1 moved by -0.00316 -0.00184 0.01455
Na1 -0.00120 -0.00057 0.00190
Na2 0.00085 0.00064 0.00000
Na3 -0.00048 -0.00143 0.00068
Na4 0.00001 0.00000 0.00132
Na5 0.00004 -0.00049 -0.00011
Si1 0.00048 0.01170 -0.00609
Si2 0.00015 -0.00073 -0.00016
Si3 0.00343 0.00404 -0.00142
Cl1 -0.00010 -0.00023 0.00065
Cl2 -0.00086 -0.00141 0.00127
Cl3 -0.00056 -0.00053 0.00040
Cl4 -0.00008 0.00042 0.00108
Cl5 -0.00253 -0.00163 0.00085
Cl6 0.00014 -0.00059 0.00031
Cl7 0.00016 -0.00096 0.00158
Cl8 -0.00054 0.00033 -0.00112
Cl9 -0.00066 0.00009 -0.00072
Cl10 0.00021 0.00039 -0.00135
Cl11 -0.00012 -0.00050 -0.00149
Cl12 -0.00012 -0.00054 -0.00119
Cl13 0.00044 0.00080 -0.00153
Cl14 0.00068 0.00216 0.00047
Cl15 -0.00095 -0.00132 -0.00186
Cl16 0.01674 -0.00409 0.03400
Cl17 -0.00135 -0.00019 0.00025
Cl18 0.00082 -0.00011 -0.00039
Cu1 0.00804 -0.00196 -0.07059
Zn1 0.00037 -0.00053 0.00072
Zn2 0.00652 0.00037 -0.00159
Zn3 0.00243 0.00039 0.00465
Se1 -0.00594 -0.00342 -0.00248
Se2 -0.02625 -0.00127 0.04087
Se3 0.00015 0.00114 0.00108

Cu1 moved by 0.00316 0.00184 -0.01455
Na1 0.00049 0.00097 -0.00128
Na2 0.00049 -0.00011 -0.00058
Na3 0.00084 0.00025 -0.00227
Na4 -0.00016 0.00055 -0.00068
Na5 0.00001 -0.00112 -0.00061
Si1 -0.00008 -0.01155 0.00318
Si2 0.00037 -0.00167 -0.00285
Si3 -0.00163 -0.00496 0.00284
Cl1 0.00021 -0.00082 0.00198
Cl2 -0.00002 0.00212 0.00106
Cl3 -0.00198 0.00139 -0.00163
Cl4 0.00100 -0.00018 -0.00114
Cl5 0.00059 -0.00025 0.00053
Cl6 0.00082 -0.00066 -0.00146
Cl7 -0.00042 0.00108 -0.00072
Cl8 -0.00051 0.00044 0.00135
Cl9 -0.00041 0.00040 0.00092
Cl10 -0.00021 0.00027 0.00031
Cl11 0.00086 -0.00195 -0.00023
Cl12 -0.00043 0.00035 0.00014
Cl13 0.00084 0.00028 0.00224
Cl14 0.00120 0.00090 -0.00005
Cl15 0.00048 -0.00025 0.00077
Cl16 -0.01593 0.00365 -0.03389
Cl17 -0.00083 0.00053 0.00093
Cl18 -0.00010 0.00033 0.00055
Cu1 -0.01479 0.00280 0.07417
Zn1 0.00042 -0.00103 -0.00216
Zn2 -0.00612 0.00094 0.00167
Zn3 -0.00225 0.00140 -0.00302
Se1 0.00837 0.00466 0.00238
Se2 0.02837 0.00019 -0.04405
Se3 0.00045 0.00100 0.00160

Zn1 moved by 0.01500 0.00000 0.00000
Na1 -0.00123 0.00103 -0.00016
Na2 -0.00447 -0.00086 0.00225
Na3 -0.00178 0.00204 -0.00013
Na4 0.01019 -0.00283 0.00216
Na5 0.00345 0.00145 -0.00574
Si1 -0.00048 0.00086 -0.00020
Si2 0.00154 -0.00793 -0.00402
Si3 -0.00002 0.00059 0.00003
Cl1 -0.00074 0.00010 0.00187
Cl2 -0.00003 -0.00043 0.00044
Cl3 -0.00156 0.00040 -0.00114
Cl4 0.00058 0.00004 -0.00017
Cl5 -0.00076 -0.00112 0.00063
Cl6 0.00067 -0.00074 -0.00027
Cl7 0.00069 -0.00053 0.00101
Cl8 0.00857 -0.01276 0.00020
Cl9 0.04162 0.02146 0.01911
Cl10 0.03211 -0.00055 -0.03273
Cl11 -0.00003 -0.00032 -0.00213
Cl12 -0.00001 -0.00012 -0.00087
Cl13 0.00015 -0.00056 0.00016
Cl14 0.00094 0.00149 0.00043
Cl15 -0.00242 -0.00009 -0.00045
Cl16 -0.00044 -0.00033 -0.00070
Cl17 0.00036 0.00110 0.00234
Cl18 -0.00066 0.00151 0.00045
Cu1 -0.00127 -0.00008 0.00092
Zn1 -0.09094 -0.00611 0.00990
Zn2 0.00021 0.00106 -0.00024
Zn3 0.00094 0.00092 0.00100
Se1 0.00114 0.00030 0.00017
Se2 -0.00013 -0.00032 -0.00004
Se3 0.00376 0.00127 0.00592

Zn1 moved by -0.01500 0.00000 0.00000
Na1 0.00054 -0.00064 0.00077
Na2 0.00581 0.00137 -0.00283
Na3 0.00217 -0.00320 -0.00149
Na4 -0.01029 0.00331 -0.00146
Na5 -0.00336 -0.00300 0.00496
Si1 0.00087 -0.00078 -0.00262
Si2 -0.00099 0.00551 0.00099
Si3 0.00181 -0.00167 0.00142
Cl1 0.00085 -0.00113 0.00076
Cl2 -0.00085 0.00119 0.00190
Cl3 -0.00102 0.00050 -0.00012
Cl4 0.00039 0.00027 0.00007
Cl5 -0.00116 -0.00072 0.00074
Cl6 0.00028 -0.00047 -0.00084
Cl7 -0.00098 0.00071 -0.00022
Cl8 -0.00987 0.01369 0.00002
Cl9 -0.04000 -0.01920 -0.01739
Cl10 -0.03325 0.00121 0.03376
Cl11 0.00079 -0.00216 0.00042
Cl12 -0.00053 -0.00006 -0.00017
Cl13 0.00114 0.00164 0.00060
Cl14 0.00094 0.00157 0.00001
Cl15 0.00197 -0.00144 -0.00053
Cl16 -0.00047 0.00014 -0.00125
Cl17 -0.00252 -0.00077 -0.00116
Cl18 0.00137 -0.00129 -0.00028
Cu1 -0.00111 -0.00019 0.00099
Zn1 0.09020 0.00288 -0.01542
Zn2 0.00021 0.00028 0.00020
Zn3 -0.00082 0.00090 0.00064
Se1 0.00102 0.00098 -0.00011
Se2 -0.00014 -0.00009 0.00040
Se3 -0.00303 0.00060 -0.00275

Zn1 moved by -0.00201 0.01486 -0.00002
Na1 0.00316 0.00343 0.00542
Na2 0.00071 0.00100 0.00320
Na3 0.00224 0.00045 -0.00704
Na4 -0.00548 -0.00433 -0.00291
Na5 0.00175 -0.00109 -0.00230
Si1 0.00002 0.00179 -0.00071
Si2 -0.00086 0.01415 -0.00661
Si3 0.00094 -0.00274 -0.00063
Cl1 0.00027 -0.00202 0.00200
Cl2 -0.00037 -0.00023 0.00073
Cl3 -0.00123 0.00019 -0.00069
Cl4 0.00045 -0.00011 -0.00009
Cl5 -0.00077 -0.00048 0.00105
Cl6 0.00023 0.00021 0.00040
Cl7 -0.00029 0.00049 0.00052
Cl8 -0.01638 0.06467 0.00450
Cl9 0.01468 0.01427 0.00918
Cl10 -0.00302 0.00675 0.00299
Cl11 0.00153 -0.00010 0.00131
Cl12 -0.00034 -0.00199 -0.00002
Cl13 -0.00039 -0.00061 0.00245
Cl14 0.00082 0.00080 -0.00023
Cl15 0.00011 0.00149 -0.00232
Cl16 -0.00062 0.00061 -0.00250
Cl17 -0.00219 -0.00330 -0.00036
Cl18 0.00119 -0.00216 -0.00011
Cu1 -0.00084 -0.00040 0.00125
Zn1 0.00717 -0.10480 0.01121
Zn2 -0.00033 0.00109 0.00197
Zn3 0.00029 0.00163 -0.00164
Se1 0.00123 0.00135 -0.00020
Se2 -0.00015 -0.00088 0.00045
Se3 -0.00359 0.01082 -0.02025

Zn1 moved by 0.00201 -0.01486 0.00002
Na1 -0.00389 -0.00305 -0.00485
Na2 0.00064 -0.00051 -0.00376
Na3 -0.00188 -0.00163 0.00548
Na4 0.00537 0.00492 0.00355
Na5 -0.00169 -0.00054 0.00158
Si1 0.00037 -0.00172 -0.00212
Si2 0.00138 -0.01654 0.00338
Si3 0.00084 0.00166 0.00209
Cl1 -0.00017 0.00103 0.00063
Cl2 -0.00051 0.00099 0.00162
Cl3 -0.00135 0.00071 -0.00057
Cl4 0.00052 0.00042 -0.00001
Cl5 -0.00115 -0.00135 0.00031
Cl6 0.00073 -0.00141 -0.00151
Cl7 0.00000 -0.00031 0.00028
Cl8 0.01675 -0.06981 -0.00472
Cl9 -0.01557 -0.01388 -0.00885
Cl10 0.00341 -0.00611 -0.00449
Cl11 -0.00078 -0.00240 -0.00304
Cl12 -0.00020 0.00181 -0.00103
Cl13 0.00169 0.00169 -0.00170
Cl14 0.00107 0.00225 0.00066
Cl15 -0.00058 -0.00307 0.00127
Cl16 -0.00030 -0.00080 0.00056
Cl17 0.00002 0.00367 0.00155
Cl18 -0.00048 0.00240 0.00030
Cu1 -0.00155 0.00013 0.00065
Zn1 -0.00831 0.10921 -0.01122
Zn2 0.00079 0.00028 -0.00196
Zn3 -0.00017 0.00019 0.00329
Se1 0.00094 -0.00007 0.00025
Se2 -0.00012 0.00047 -0.00009
Se3 0.00414 -0.00868 0.02246

Zn1 moved by -0.00316 -0.00184 0.01455
Na1 0.00001 0.00089 -0.00082
Na2 0.00397 0.00427 0.00463
Na3 0.00109 -0.00623 -0.00012
Na4 -0.00341 -0.00297 -0.00431
Na5 -0.00347 -0.00225 -0.00238
Si1 0.00044 0.00050 0.00322
Si2 0.00521 -0.02393 -0.01198
Si3 0.00243 -0.00053 0.00750
Cl1 -0.00176 0.00597 0.00014
Cl2 -0.00062 -0.00058 -0.00090
Cl3 -0.00206 0.00081 -0.00173
Cl4 0.00120 0.00031 -0.00116
Cl5 -0.00097 -0.00079 -0.00025
Cl6 0.00102 -0.00197 -0.00410
Cl7 -0.00200 0.00148 -0.00256
Cl8 0.00017 -0.00283 0.00562
Cl9 0.00699 0.00441 0.01061
Cl10 -0.04821 0.00305 0.06062
Cl11 -0.00053 0.00146 -0.00195
Cl12 -0.00045 -0.00052 -0.00052
Cl13 0.00097 0.00283 0.00164
Cl14 0.00079 0.00202 -0.00052
Cl15 -0.00007 -0.00205 0.00039
Cl16 -0.00007 -0.00035 -0.00266
Cl17 0.00083 0.00456 0.00346
Cl18 -0.00382 0.00303 0.00390
Cu1 -0.00078 -0.00005 0.00247
Zn1 0.03473 0.02452 -0.14207
Zn2 -0.00080 0.00056 0.00194
Zn3 0.00137 -0.00138 0.00118
Se1 0.00116 0.00113 -0.00127
Se2 -0.00047 0.00007 -0.00085
Se3 0.00705 -0.01544 0.07282

Zn1 moved by 0.00316 0.00184 -0.01455
Na1 -0.00073 -0.00049 0.00143
Na2 -0.00260 -0.00371 -0.00516
Na3 -0.00072 0.00502 -0.00147
Na4 0.00323 0.00354 0.00492
Na5 0.00357 0.00067 0.00164
Si1 -0.00006 -0.00042 -0.00604
Si2 -0.00466 0.02154 0.00893
Si3 -0.00063 -0.00056 -0.00603
Cl1 0.00187 -0.00699 0.00250
Cl2 -0.00026 0.00134 0.00324
Cl3 -0.00052 0.00009 0.00046
Cl4 -0.00023 0.00000 0.00106
Cl5 -0.00095 -0.00104 0.00162
Cl6 -0.00007 0.00076 0.00299
Cl7 0.00170 -0.00130 0.00334
Cl8 -0.00132 0.00429 -0.00538
Cl9 -0.00837 -0.00411 -0.01072
Cl10 0.04456 -0.00218 -0.05777
Cl11 0.00126 -0.00393 0.00024
Cl12 -0.00009 0.00033 -0.00052
Cl13 0.00032 -0.00175 -0.00088
Cl14 0.00109 0.00104 0.00095
Cl15 -0.00040 0.00049 -0.00146
Cl16 -0.00085 0.00015 0.00071
Cl17 -0.00300 -0.00422 -0.00228
Cl18 0.00453 -0.00282 -0.00374
Cu1 -0.00161 -0.00022 -0.00056
Zn1 -0.02910 -0.02890 0.14130
Zn2 0.00125 0.00080 -0.00194
Zn3 -0.00124 0.00319 0.00047
Se1 0.00100 0.00015 0.00132
Se2 0.00020 -0.00047 0.00121
Se3 -0.00724 0.01964 -0.07436

Zn2 moved by 0.01500 0.00000 0.00000
Na1 0.00826 0.00034 0.00051
Na2 0.00077 0.00055 -0.00027
Na3 0.00001 -0.00079 -0.00103
Na4 -0.00058 -0.00030 0.00199
Na5 -0.00084 0.00004 -0.00030
Si1 0.00087 0.00248 -0.00034
Si2 -0.00075 -0.00177 -0.00361
Si3 0.00118 0.00762 0.00167
Cl1 0.00079 -0.00085 0.00244
Cl2 -0.00055 -0.00026 0.00092
Cl3 -0.00114 -0.00025 -0.00122
Cl4 -0.00017 -0.00060 -0.00033
Cl5 -0.00273 -0.00178 0.00079
Cl6 0.00087 -0.00172 -0.00054
Cl7 0.00108 -0.00199 0.00149
Cl8 -0.00033 0.00091 0.00157
Cl9 0.00036 -0.00003 -0.00028
Cl10 -0.00037 0.00034 -0.00038
Cl11 0.00000 -0.00095 -0.00038
Cl12 -0.00040 -0.00005 -0.00052
Cl13 0.00062 0.00091 -0.00071
Cl14 0.01746 -0.03534 0.00646
Cl15 0.00785 0.00771 0.01448
Cl16 0.05462 -0.00612 -0.00237
Cl17 -0.00004 0.00088 0.00100
Cl18 -0.00065 0.00057 0.00083
Cu1 0.00551 -0.00091 0.00881
Zn1 0.00039 -0.00134 -0.00186
Zn2 -0.10133 0.03036 -0.00865
Zn3 0.00135 0.00032 0.00150
Se1 0.00812 0.00259 -0.02101
Se2 -0.00130 -0.00067 -0.00155
Se3 0.00100 0.00004 0.00088

Zn2 moved by -0.01500 0.00000 0.00000
Na1 -0.00894 0.00001 0.00019
Na2 0.00057 -0.00003 -0.00031
Na3 0.00037 -0.00038 -0.00057
Na4 0.00043 0.00086 -0.00137
Na5 0.00090 -0.00166 -0.00044
Si1 -0.00047 -0.00242 -0.00248
Si2 0.00128 -0.00064 0.00060
Si3 0.00062 -0.00873 -0.00020
Cl1 -0.00068 -0.00019 0.00019
Cl2 -0.00033 0.00102 0.00142
Cl3 -0.00144 0.00116 -0.00004
Cl4 0.00114 0.00091 0.00023
Cl5 0.00084 -0.00002 0.00058
Cl6 0.00009 0.00052 -0.00058
Cl7 -0.00138 0.00216 -0.00069
Cl8 -0.00072 -0.00015 -0.00135
Cl9 -0.00143 0.00052 0.00049
Cl10 0.00037 0.00032 -0.00066
Cl11 0.00075 -0.00153 -0.00134
Cl12 -0.00014 -0.00013 -0.00052
Cl13 0.00067 0.00016 0.00148
Cl14 -0.01578 0.03776 -0.00591
Cl15 -0.00848 -0.00922 -0.01540
Cl16 -0.06143 0.00659 0.00006
Cl17 -0.00214 -0.00053 0.00017
Cl18 0.00137 -0.00035 -0.00067
Cu1 -0.00794 0.00065 -0.00695
Zn1 0.00039 -0.00021 0.00041
Zn2 0.10813 -0.02917 0.00909
Zn3 -0.00124 0.00150 0.00014
Se1 -0.00610 -0.00118 0.02070
Se2 0.00105 0.00026 0.00192
Se3 -0.00040 0.00210 0.00180

Zn2 moved by -0.00201 0.01486 -0.00002
Na1 -0.00438 -0.00555 -0.00335
Na2 0.00079 0.00075 -0.00001
Na3 0.00011 -0.00086 -0.00105
Na4 -0.00080 -0.00030 0.00254
Na5 -0.00040 0.00398 0.00031
Si1 0.00244 -0.00518 0.00261
Si2 0.00054 0.00752 -0.00427
Si3 0.00241 0.00716 -0.00350
Cl1 0.00106 -0.00364 0.00409
Cl2 -0.00071 0.00067 -0.00035
Cl3 -0.00330 0.00264 -0.00169
Cl4 0.00094 0.00155 -0.00032
Cl5 -0.00134 -0.00129 0.00099
Cl6 0.00096 -0.00236 -0.00171
Cl7 -0.00013 -0.00018 0.00079
Cl8 -0.00015 0.00120 -0.00001
Cl9 -0.00020 -0.00061 -0.00033
Cl10 -0.00039 -0.00003 -0.00088
Cl11 0.00010 -0.00109 -0.00048
Cl12 -0.00017 0.00053 -0.00025
Cl13 0.00056 0.00119 0.00073
Cl14 -0.03030 0.08677 -0.01091
Cl15 0.00562 0.01517 0.01687
Cl16 -0.01642 0.00419 -0.00168
Cl17 -0.00220 -0.00191 0.00048
Cl18 0.00059 -0.00148 0.00044
Cu1 -0.00082 -0.00018 -0.00012
Zn1 0.00078 -0.00025 -0.00056
Zn2 0.04198 -0.11092 0.00404
Zn3 0.00026 0.00034 0.00002
Se1 0.00295 0.00239 -0.00465
Se2 -0.00094 0.00161 0.00050
Se3 0.00049 -0.00188 0.00170

Zn2 moved by 0.00201 -0.01486 0.00002
Na1 0.00367 0.00598 0.00396
Na2 0.00056 -0.00023 -0.00056
Na3 0.00027 -0.00031 -0.00056
Na4 0.00065 0.00086 -0.00192
Na5 0.00046 -0.00558 -0.00102
Si1 -0.00207 0.00529 -0.00545
Si2 -0.00001 -0.00994 0.00125
Si3 -0.00056 -0.00835 0.00482
Cl1 -0.00095 0.00260 -0.00147
Cl2 -0.00017 0.00009 0.00269
Cl3 0.00075 -0.00176 0.00044
Cl4 0.00002 -0.00125 0.00022
Cl5 -0.00056 -0.00051 0.00039
Cl6 -0.00003 0.00118 0.00063
Cl7 -0.00018 0.00039 0.00000
Cl8 -0.00090 -0.00043 0.00026
Cl9 -0.00088 0.00110 0.00055
Cl10 0.00039 0.00069 -0.00015
Cl11 0.00065 -0.00139 -0.00123
Cl12 -0.00037 -0.00072 -0.00079
Cl13 0.00073 -0.00012 0.00003
Cl14 0.03541 -0.09034 0.01254
Cl15 -0.00582 -0.01665 -0.01733
Cl16 0.01575 -0.00460 -0.00030
Cl17 0.00003 0.00226 0.00070
Cl18 0.00014 0.00170 -0.00028
Cu1 -0.00156 -0.00008 0.00206
Zn1 0.00001 -0.00131 -0.00089
Zn2 -0.04524 0.11905 -0.00590
Zn3 -0.00014 0.00149 0.00163
Se1 -0.00087 -0.00117 0.00484
Se2 0.00067 -0.00203 -0.00014
Se3 0.00012 0.00402 0.00098

Zn2 moved by -0.00316 -0.00184 0.01455
Na1 0.00288 -0.00208 -0.00052
Na2 0.00065 0.00035 0.00209
Na3 0.00038 -0.00105 0.00206
Na4 -0.00060 -0.00014 0.00547
Na5 -0.00089 0.00288 -0.00138
Si1 0.00131 0.00200 0.00097
Si2 -0.00114 0.00051 -0.00158
Si3 0.00568 -0.02366 -0.00359
Cl1 0.00039 -0.00086 0.00179
Cl2 -0.00057 -0.00062 -0.00016
Cl3 -0.00195 0.00052 -0.00141
Cl4 0.00029 -0.00013 -0.00046
Cl5 0.00229 0.00453 0.00054
Cl6 -0.00182 0.00427 0.00514
Cl7 -0.00234 0.00381 -0.00149
Cl8 0.00030 -0.00017 -0.00200
Cl9 0.00007 -0.00052 -0.00209
Cl10 0.00004 -0.00016 -0.00308
Cl11 0.00064 -0.00083 -0.00363
Cl12 -0.00036 -0.00046 -0.00200
Cl13 0.00142 0.00114 -0.00308
Cl14 0.00737 -0.01339 0.00614
Cl15 0.01304 0.01831 0.03525
Cl16 -0.00814 -0.00028 0.00541
Cl17 -0.00089 -0.00005 0.00082
Cl18 0.00061 -0.00024 0.00001
Cu1 -0.00681 0.00174 -0.00299
Zn1 0.00013 0.00120 0.00165
Zn2 0.00845 0.01009 -0.09588
Zn3 -0.00056 0.00109 0.00548
Se1 -0.02116 -0.00570 0.05258
Se2 0.00129 -0.00134 -0.00114
Se3 -0.00010 -0.00081 0.00106

Zn2 moved by 0.00316 0.00184 -0.01455
Na1 -0.00360 0.00248 0.00108
Na2 0.00069 0.00017 -0.00266
Na3 0.00000 -0.00012 -0.00365
Na4 0.00045 0.00071 -0.00482
Na5 0.00094 -0.00449 0.00065
Si1 -0.00094 -0.00191 -0.00380
Si2 0.00165 -0.00292 -0.00147
Si3 -0.00389 0.02253 0.00496
Cl1 -0.00027 -0.00019 0.00086
Cl2 -0.00031 0.00138 0.00250
Cl3 -0.00062 0.00038 0.00015
Cl4 0.00068 0.00043 0.00036
Cl5 -0.00420 -0.00637 0.00084
Cl6 0.00277 -0.00547 -0.00625
Cl7 0.00204 -0.00362 0.00228
Cl8 -0.00132 0.00092 0.00222
Cl9 -0.00115 0.00101 0.00230
Cl10 -0.00003 0.00082 0.00204
Cl11 0.00011 -0.00165 0.00191
Cl12 -0.00018 0.00028 0.00095
Cl13 -0.00013 -0.00007 0.00383
Cl14 -0.00573 0.01701 -0.00600
Cl15 -0.01257 -0.01862 -0.03473
Cl16 0.00770 0.00003 -0.00744
Cl17 -0.00127 0.00041 0.00037
Cl18 0.00011 0.00046 0.00016
Cu1 0.00445 -0.00203 0.00491
Zn1 0.00064 -0.00273 -0.00310
Zn2 -0.01113 -0.01192 0.09851
Zn3 0.00067 0.00074 -0.00383
Se1 0.02523 0.00845 -0.05625
Se2 -0.00155 0.00092 0.00149
Se3 0.00070 0.00293 0.00162

Zn3 moved by 0.01500 0.00000 0.00000
Na1 0.00042 0.00042 -0.00055
Na2 -0.00036 0.00329 -0.00075
Na3 0.01345 -0.00248 0.00137
Na4 -0.00332 0.00313 0.00213
Na5 -0.00016 -0.00082 0.00010
Si1 0.00068 -0.01570 -0.00033
Si2 0.00117 -0.00125 -0.00104
Si3 0.00078 0.00015 -0.00161
Cl1 -0.00007 -0.00031 0.00116
Cl2 -0.00021 0.00329 0.00301
Cl3 -0.00331 0.00347 -0.00157
Cl4 0.00324 0.00282 -0.00041
Cl5 -0.00082 -0.00121 0.00125
Cl6 0.00035 -0.00048 -0.00012
Cl7 -0.00002 -0.00045 0.00169
Cl8 -0.00177 0.00015 -0.00144
Cl9 -0.00041 0.00045 -0.00182
Cl10 -0.00098 -0.00109 -0.00135
Cl11 0.01573 -0.02702 -0.00180
Cl12 0.05243 0.03918 0.00397
Cl13 0.02311 -0.00239 -0.03070
Cl14 0.00095 0.00148 0.00042
Cl15 -0.00012 -0.00145 -0.00024
Cl16 -0.00117 -0.00003 -0.00329
Cl17 -0.00161 -0.00025 0.00005
Cl18 0.00014 -0.00001 -0.00003
Cu1 -0.00304 0.00037 0.00304
Zn1 0.00127 -0.00042 0.00086
Zn2 0.00151 0.00106 -0.00030
Zn3 -0.13543 -0.01174 -0.00952
Se1 0.00041 0.00004 0.00002
Se2 0.03715 0.00614 0.03668
Se3 -0.00007 0.00163 0.00116

Zn3 moved by -0.01500 0.00000 0.00000
Na1 -0.00114 -0.00002 0.00116
Na2 0.00170 -0.00278 0.00018
Na3 -0.01313 0.00138 -0.00304
Na4 0.00316 -0.00258 -0.00149
Na5 0.00021 -0.00079 -0.00083
Si1 -0.00027 0.01580 -0.00247
Si2 -0.00065 -0.00116 -0.00199
Si3 0.00101 -0.00124 0.00307
Cl1 0.00019 -0.00074 0.00148
Cl2 -0.00067 -0.00254 -0.00067
Cl3 0.00073 -0.00259 0.00031
Cl4 -0.00227 -0.00251 0.00031
Cl5 -0.00109 -0.00062 0.00012
Cl6 0.00060 -0.00072 -0.00099
Cl7 -0.00027 0.00063 -0.00089
Cl8 0.00073 0.00061 0.00169
Cl9 -0.00067 0.00004 0.00203
Cl10 0.00097 0.00174 0.00031
Cl11 -0.01481 0.02519 0.00010
Cl12 -0.05570 -0.04245 -0.00532
Cl13 -0.02133 0.00345 0.02998
Cl14 0.00093 0.00157 0.00001
Cl15 -0.00034 -0.00012 -0.00081
Cl16 0.00025 -0.00016 0.00133
Cl17 -0.00056 0.00060 0.00114
Cl18 0.00058 0.00023 0.00020
Cu1 0.00063 -0.00063 -0.00112
Zn1 -0.00049 -0.00113 -0.00231
Zn2 -0.00107 0.00030 0.00031
Zn3 0.13646 0.01595 0.01101
Se1 0.00177 0.00124 0.00002
Se2 -0.03621 -0.00651 -0.03437
Se3 0.00067 0.00051 0.00153

Zn3 moved by -0.00201 0.01486 -0.00002
Na1 -0.00069 -0.00017 0.00027
Na2 -0.00031 0.00824 -0.00001
Na3 -0.00434 -0.00757 -0.00219
Na4 0.00250 0.00148 -0.00715
Na5 0.00011 -0.00037 -0.00058
Si1 -0.00543 -0.00041 -0.01059
Si2 0.00062 0.00076 -0.00029
Si3 0.00050 -0.00248 0.00569
Cl1 0.00001 -0.00079 0.00109
Cl2 -0.00035 0.00063 0.00310
Cl3 -0.00150 0.00205 -0.00060
Cl4 0.00083 0.00036 0.00094
Cl5 -0.00074 -0.00050 -0.00047
Cl6 0.00059 -0.00048 -0.00137
Cl7 0.00007 0.00046 -0.00189
Cl8 0.00092 0.00112 0.00212
Cl9 -0.00049 -0.00211 0.00154
Cl10 -0.00006 -0.00111 0.00103
Cl11 -0.02916 0.06921 0.00072
Cl12 0.03132 0.03334 0.00204
Cl13 -0.00356 0.00637 0.00431
Cl14 0.00093 0.00201 0.00024
Cl15 -0.00024 -0.00041 -0.00018
Cl16 -0.00003 -0.00017 0.00013
Cl17 -0.00157 -0.00068 0.00028
Cl18 0.00032 -0.00015 -0.00002
Cu1 -0.00068 -0.00051 0.00016
Zn1 0.00028 -0.00011 -0.00319
Zn2 -0.00054 -0.00002 0.00001
Zn3 0.00711 -0.11476 0.00199
Se1 0.00191 0.00177 -0.00061
Se2 0.00117 0.00479 0.00187
Se3 0.00041 0.00016 0.00157

Zn3 moved by 0.00201 -0.01486 0.00002
Na1 -0.00003 0.00056 0.00034
Na2 0.00163 -0.00774 -0.00057
Na3 0.00469 0.00637 0.00057
Na4 -0.00264 -0.00091 0.00771
Na5 -0.00006 -0.00125 -0.00016
Si1 0.00586 0.00059 0.00789
Si2 -0.00010 -0.00317 -0.00273
Si3 0.00127 0.00138 -0.00422
Cl1 0.00011 -0.00026 0.00154
Cl2 -0.00053 0.00009 -0.00082
Cl3 -0.00108 -0.00118 -0.00067
Cl4 0.00014 -0.00007 -0.00104
Cl5 -0.00117 -0.00133 0.00183
Cl6 0.00036 -0.00073 0.00025
Cl7 -0.00036 -0.00028 0.00268
Cl8 -0.00196 -0.00033 -0.00187
Cl9 -0.00057 0.00261 -0.00132
Cl10 0.00005 0.00176 -0.00206
Cl11 0.02717 -0.06622 -0.00237
Cl12 -0.03344 -0.03432 -0.00322
Cl13 0.00459 -0.00525 -0.00309
Cl14 0.00095 0.00104 0.00019
Cl15 -0.00023 -0.00116 -0.00088
Cl16 -0.00089 -0.00002 -0.00209
Cl17 -0.00060 0.00102 0.00090
Cl18 0.00040 0.00037 0.00018
Cu1 -0.00170 0.00024 0.00173
Zn1 0.00050 -0.00146 0.00173
Zn2 0.00098 0.00139 0.00000
Zn3 -0.00213 0.11194 -0.00034
Se1 0.00026 -0.00048 0.00066
Se2 -0.00174 -0.00524 -0.00188
Se3 0.00019 0.00198 0.00111

Zn3 moved by -0.00316 -0.00184 0.01455
Na1 -0.00107 -0.00034 0.00440
Na2 0.00062 -0.00133 -0.00213
Na3 -0.00376 -0.00097 -0.00750
Na4 0.00160 -0.00772 0.00309
Na5 0.00000 -0.00039 0.00091
Si1 0.00292 -0.01538 -0.00004
Si2 0.00078 -0.00057 0.00354
Si3 -0.00015 0.00318 0.00114
Cl1 -0.00049 0.00039 -0.00087
Cl2 -0.00081 0.00356 0.00417
Cl3 -0.00255 0.00312 -0.00175
Cl4 0.00116 0.00197 -0.00054
Cl5 -0.00077 -0.00148 0.00081
Cl6 0.00119 -0.00195 -0.00228
Cl7 -0.00036 -0.00034 0.00110
Cl8 -0.00011 0.00301 -0.00114
Cl9 -0.00053 0.00046 0.00124
Cl10 0.00083 0.00249 0.00063
Cl11 0.00016 -0.00371 0.00412
Cl12 -0.01020 -0.00883 0.00321
Cl13 -0.02958 0.00374 0.05231
Cl14 0.00048 0.00218 -0.00180
Cl15 -0.00100 -0.00075 -0.00413
Cl16 -0.00050 0.00009 -0.00309
Cl17 -0.00196 -0.00042 -0.00009
Cl18 0.00142 -0.00015 -0.00143
Cu1 -0.00094 0.00012 0.00443
Zn1 0.00038 -0.00333 -0.00068
Zn2 0.00068 -0.00001 0.00479
Zn3 0.01800 0.01785 -0.08780
Se1 0.00085 0.00004 -0.00129
Se2 0.02313 0.00464 0.02614
Se3 0.00052 0.00078 0.00054

Zn3 moved by 0.00316 0.00184 -0.01455
Na1 0.00034 0.00074 -0.00379
Na2 0.00072 0.00184 0.00156
Na3 0.00418 -0.00019 0.00592
Na4 -0.00175 0.00836 -0.00250
Na5 0.00006 -0.00122 -0.00164
Si1 -0.00247 0.01549 -0.00279
Si2 -0.00027 -0.00185 -0.00658
Si3 0.00193 -0.00423 0.00030
Cl1 0.00061 -0.00144 0.00350
Cl2 -0.00007 -0.00280 -0.00182
Cl3 -0.00001 -0.00225 0.00050
Cl4 -0.00021 -0.00168 0.00046
Cl5 -0.00115 -0.00035 0.00056
Cl6 -0.00023 0.00073 0.00116
Cl7 0.00007 0.00051 -0.00029
Cl8 -0.00092 -0.00224 0.00138
Cl9 -0.00054 0.00002 -0.00103
Cl10 -0.00084 -0.00184 -0.00168
Cl11 0.00081 0.00061 -0.00577
Cl12 0.01007 0.00907 -0.00436
Cl13 0.03393 -0.00283 -0.05557
Cl14 0.00140 0.00087 0.00223
Cl15 0.00054 -0.00082 0.00307
Cl16 -0.00041 -0.00028 0.00116
Cl17 -0.00019 0.00078 0.00128
Cl18 -0.00070 0.00038 0.00160
Cu1 -0.00145 -0.00038 -0.00252
Zn1 0.00041 0.00178 -0.00076
Zn2 -0.00024 0.00137 -0.00477
Zn3 -0.02280 -0.01578 0.09275
Se1 0.00131 0.00123 0.00135
Se2 -0.02230 -0.00500 -0.02506
Se3 0.00009 0.00136 0.00215

Se1 moved by 0.01500 0.00000 0.00000
Na1 -0.00067 -0.00005 0.00065
Na2 0.00100 0.00050 -0.00055
Na3 0.00030 -0.00075 -0.00041
Na4 -0.00016 0.00030 0.00054
Na5 -0.00001 -0.00081 -0.00008
Si1 0.00341 -0.00059 -0.00156
Si2 0.00034 -0.00120 -0.00148
Si3 0.02114 -0.00157 -0.00371
Cl1 0.00003 -0.00059 0.00132
Cl2 -0.00092 0.00072 0.00112
Cl3 -0.00196 0.00116 -0.00096
Cl4 0.00009 -0.00014 -0.00010
Cl5 0.00407 0.01440 -0.00243
Cl6 -0.00255 -0.00446 -0.00188
Cl7 -0.00162 -0.00747 0.00556
Cl8 -0.00061 0.00032 -0.00014
Cl9 -0.00055 0.00024 0.00001
Cl10 0.00004 0.00036 -0.00048
Cl11 0.00069 -0.00133 -0.00160
Cl12 0.00040 -0.00017 -0.00060
Cl13 0.00059 0.00046 0.00074
Cl14 0.00151 0.00104 0.00002
Cl15 -0.00001 -0.00014 -0.00059
Cl16 0.01742 -0.00041 -0.00196
Cl17 -0.00110 0.00016 0.00057
Cl18 0.00037 0.00006 0.00005
Cu1 0.05925 -0.00212 0.00605
Zn1 0.00045 -0.00062 -0.00061
Zn2 0.00752 0.00346 -0.02180
Zn3 -0.00065 0.00165 0.00051
Se1 -0.11920 -0.00059 0.02483
Se2 0.01116 -0.00306 -0.00239
Se3 0.00017 0.00116 0.00135

Se1 moved by -0.01500 0.00000 0.00000
Na1 -0.00007 0.00044 -0.00005
Na2 0.00034 0.00001 -0.00002
Na3 0.00009 -0.00041 -0.00120
Na4 0.00000 0.00026 0.00008
Na5 0.00007 -0.00080 -0.00066
Si1 -0.00301 0.00054 -0.00128
Si2 0.00019 -0.00121 -0.00155
Si3 -0.01930 -0.00093 0.00529
Cl1 0.00009 -0.00046 0.00132
Cl2 0.00004 0.00007 0.00123
Cl3 -0.00064 -0.00023 -0.00032
Cl4 0.00091 0.00048 0.00000
Cl5 -0.00583 -0.01595 0.00374
Cl6 0.00351 0.00334 0.00083
Cl7 0.00134 0.00770 -0.00486
Cl8 -0.00043 0.00044 0.00037
Cl9 -0.00052 0.00025 0.00021
Cl10 -0.00005 0.00030 -0.00056
Cl11 0.00008 -0.00116 -0.00013
Cl12 -0.00094 -0.00001 -0.00044
Cl13 0.00070 0.00061 0.00005
Cl14 0.00037 0.00196 0.00046
Cl15 -0.00046 -0.00143 -0.00044
Cl16 -0.01844 0.00013 0.00019
Cl17 -0.00108 0.00018 0.00061
Cl18 0.00035 0.00016 0.00012
Cu1 -0.05640 0.00134 -0.00385
Zn1 0.00033 -0.00093 -0.00085
Zn2 -0.00670 -0.00225 0.02219
Zn3 0.00072 0.00018 0.00110
Se1 0.11560 0.00376 -0.02547
Se2 -0.01137 0.00258 0.00253
Se3 0.00043 0.00098 0.00135

Se1 moved by -0.00201 0.01486 -0.00002
Na1 0.00034 -0.00011 0.00164
Na2 0.00029 -0.00072 0.00106
Na3 0.00037 0.00002 -0.00066
Na4 -0.00012 0.00041 0.00115
Na5 0.00010 -0.00051 -0.00179
Si1 0.00017 -0.00277 -0.00094
Si2 -0.00025 -0.00221 -0.00191
Si3 -0.00004 0.18420 -0.00088
Cl1 0.00007 -0.00030 0.00135
Cl2 -0.00039 0.00082 0.00134
Cl3 -0.00056 0.00299 -0.00074
Cl4 -0.00043 0.00391 0.00077
Cl5 0.00521 0.01007 -0.00255
Cl6 -0.00288 0.01049 0.00522
Cl7 -0.00335 0.00973 -0.00513
Cl8 -0.00050 0.00001 -0.00040
Cl9 -0.00036 0.00016 -0.00023
Cl10 0.00001 0.00013 -0.00137
Cl11 0.00088 -0.00217 -0.00180
Cl12 -0.00029 0.00040 -0.00024
Cl13 0.00084 0.00041 0.00013
Cl14 -0.00080 0.01518 -0.00755
Cl15 -0.00006 -0.00222 -0.00266
Cl16 -0.00262 -0.00112 -0.00375
Cl17 -0.00073 0.00041 0.00064
Cl18 0.00041 0.00032 0.00014
Cu1 -0.00742 0.00633 -0.00272
Zn1 0.00004 -0.00013 -0.00022
Zn2 0.00113 0.00233 -0.00362
Zn3 -0.00046 0.00187 0.00025
Se1 0.01468 -0.23934 0.02126
Se2 -0.00354 0.00006 0.00252
Se3 0.00020 0.00129 0.00166

Se1 moved by 0.00201 -0.01486 0.00002
Na1 -0.00105 0.00049 -0.00102
Na2 0.00104 0.00120 -0.00159
Na3 0.00002 -0.00117 -0.00093
Na4 -0.00003 0.00015 -0.00049
Na5 -0.00004 -0.00108 0.00102
Si1 0.00021 0.00276 -0.00188
Si2 0.00076 -0.00020 -0.00113
Si3 0.00180 -0.17306 0.00154
Cl1 0.00004 -0.00074 0.00129
Cl2 -0.00049 -0.00003 0.00102
Cl3 -0.00208 -0.00215 -0.00054
Cl4 0.00144 -0.00371 -0.00090
Cl5 -0.00677 -0.01153 0.00384
Cl6 0.00372 -0.01127 -0.00605
Cl7 0.00285 -0.00909 0.00560
Cl8 -0.00054 0.00075 0.00062
Cl9 -0.00071 0.00033 0.00043
Cl10 -0.00001 0.00052 0.00031
Cl11 -0.00011 -0.00034 0.00006
Cl12 -0.00025 -0.00059 -0.00081
Cl13 0.00045 0.00066 0.00062
Cl14 0.00270 -0.01226 0.00807
Cl15 -0.00041 0.00062 0.00145
Cl16 0.00177 0.00099 0.00177
Cl17 -0.00144 -0.00006 0.00054
Cl18 0.00032 -0.00010 0.00003
Cu1 0.00508 -0.00657 0.00462
Zn1 0.00073 -0.00141 -0.00122
Zn2 -0.00077 -0.00097 0.00374
Zn3 0.00055 -0.00002 0.00138
Se1 -0.01250 0.22738 -0.02030
Se2 0.00325 -0.00039 -0.00212
Se3 0.00041 0.00085 0.00104

Se1 moved by -0.00316 -0.00184 0.01455
Na1 -0.00074 0.00104 -0.00043
Na2 0.00087 0.00076 -0.00153
Na3 0.00007 -0.00064 -0.00209
Na4 0.00017 0.00048 -0.00157
Na5 0.00028 -0.00153 -0.00083
Si1 -0.00082 -0.00215 0.00030
Si2 0.00059 -0.00175 -0.00194
Si3 -0.00777 -0.02254 0.02349
Cl1 0.00007 -0.00046 0.00139
Cl2 -0.00021 0.00079 0.00117
Cl3 -0.00167 -0.00002 -0.00098
Cl4 0.00129 0.00015 -0.00065
Cl5 -0.00645 -0.01220 -0.00209
Cl6 -0.00022 0.00621 -0.00191
Cl7 0.00538 -0.00977 0.00249
Cl8 -0.00055 0.00048 0.00099
Cl9 -0.00071 0.00042 0.00112
Cl10 -0.00005 0.00042 0.00073
Cl11 -0.00044 -0.00138 0.00167
Cl12 -0.00027 0.00028 -0.00011
Cl13 0.00041 0.00049 0.00147
Cl14 0.00073 -0.00511 0.00315
Cl15 -0.00056 -0.00014 0.00921
Cl16 -0.00539 -0.00219 0.00430
Cl17 -0.00108 0.00041 0.00074
Cl18 0.00021 0.00025 0.00028
Cu1 -0.00887 -0.00233 -0.00126
Zn1 0.00055 -0.00110 -0.00210
Zn2 -0.02270 -0.00815 0.05638
Zn3 0.00029 0.00000 -0.00044
Se1 0.05171 0.05460 -0.09752
Se2 -0.00439 0.00347 0.00499
Se3 0.00021 0.00117 0.00156

Se1 moved by 0.00316 0.00184 -0.01455
Na1 0.00003 -0.00063 0.00105
Na2 0.00047 -0.00024 0.00096
Na3 0.00030 -0.00052 0.00049
Na4 -0.00032 0.00008 0.00221
Na5 -0.00023 -0.00009 0.00010
Si1 0.00123 0.00224 -0.00308
Si2 -0.00007 -0.00067 -0.00109
Si3 0.00939 0.02052 -0.02174
Cl1 0.00004 -0.00058 0.00124
Cl2 -0.00067 -0.00004 0.00116
Cl3 -0.00093 0.00091 -0.00031
Cl4 -0.00032 0.00016 0.00054
Cl5 0.00458 0.01040 0.00356
Cl6 0.00117 -0.00734 0.00083
Cl7 -0.00575 0.01003 -0.00170
Cl8 -0.00049 0.00029 -0.00076
Cl9 -0.00036 0.00007 -0.00091
Cl10 0.00006 0.00024 -0.00177
Cl11 0.00121 -0.00107 -0.00347
Cl12 -0.00027 -0.00047 -0.00094
Cl13 0.00088 0.00058 -0.00072
Cl14 0.00111 0.00816 -0.00271
Cl15 0.00009 -0.00142 -0.01005
Cl16 0.00437 0.00199 -0.00621
Cl17 -0.00109 -0.00005 0.00044
Cl18 0.00051 -0.00003 -0.00011
Cu1 0.00618 0.00200 0.00329
Zn1 0.00023 -0.00046 0.00066
Zn2 0.02124 0.00820 -0.05270
Zn3 -0.00015 0.00182 0.00208
Se1 -0.04705 -0.05119 0.09319
Se2 0.00415 -0.00390 -0.00465
Se3 0.00039 0.00097 0.00112

Se2 moved by 0.01500 0.00000 0.00000
Na1 -0.00027 0.00027 0.00004
Na2 0.00090 0.00000 -0.00050
Na3 0.00054 -0.00054 -0.00271
Na4 0.00006 0.00024 0.00006
Na5 0.00001 -0.00085 -0.00037
Si1 0.01722 0.01419 -0.00315
Si2 0.00021 -0.00122 -0.00200
Si3 0.00351 0.00062 0.00105
Cl1 0.00019 -0.00059 0.00154
Cl2 -0.00379 -0.00249 0.00033
Cl3 0.00138 -0.01148 0.00559
Cl4 0.00408 0.01213 -0.00495
Cl5 -0.00168 -0.00078 0.00054
Cl6 0.00031 -0.00101 -0.00108
Cl7 -0.00050 0.00021 0.00020
Cl8 -0.00050 0.00039 0.00034
Cl9 -0.00061 0.00009 0.00028
Cl10 0.00008 0.00037 -0.00027
Cl11 0.00350 -0.00617 0.00226
Cl12 0.00654 0.00178 0.00286
Cl13 0.00003 0.00035 0.00017
Cl14 0.00123 0.00155 0.00024
Cl15 -0.00007 -0.00060 -0.00039
Cl16 0.00262 -0.00058 -0.00035
Cl17 -0.00102 0.00026 0.00067
Cl18 0.00025 0.00014 0.00028
Cu1 0.01065 -0.00182 -0.02429
Zn1 0.00039 -0.00079 -0.00107
Zn2 -0.00094 -0.00029 0.00108
Zn3 0.03618 0.00738 0.03207
Se1 0.01234 -0.00123 -0.00210
Se2 -0.09321 -0.01058 -0.00776
Se3 0.00033 0.00100 0.00138

Se2 moved by -0.01500 0.00000 0.00000
Na1 -0.00045 0.00013 0.00057
Na2 0.00043 0.00052 -0.00007
Na3 -0.00019 -0.00061 0.00107
Na4 -0.00021 0.00032 0.00057
Na5 0.00005 -0.00077 -0.00037
Si1 -0.01657 -0.01282 0.00001
Si2 0.00031 -0.00119 -0.00103
Si3 -0.00174 -0.00169 0.00041
Cl1 -0.00008 -0.00045 0.00109
Cl2 0.00288 0.00324 0.00200
Cl3 -0.00395 0.01225 -0.00674
Cl4 -0.00316 -0.01197 0.00496
Cl5 -0.00023 -0.00106 0.00082
Cl6 0.00065 -0.00020 -0.00003
Cl7 0.00023 -0.00004 0.00060
Cl8 -0.00055 0.00038 -0.00011
Cl9 -0.00045 0.00039 -0.00007
Cl10 -0.00007 0.00029 -0.00078
Cl11 -0.00278 0.00374 -0.00401
Cl12 -0.00714 -0.00205 -0.00400
Cl13 0.00120 0.00070 0.00065
Cl14 0.00065 0.00151 0.00019
Cl15 -0.00040 -0.00097 -0.00067
Cl16 -0.00359 0.00039 -0.00169
Cl17 -0.00116 0.00009 0.00051
Cl18 0.00047 0.00008 -0.00011
Cu1 -0.01324 0.00173 0.02724
Zn1 0.00039 -0.00076 -0.00038
Zn2 0.00141 0.00166 -0.00109
Zn3 -0.03718 -0.00561 -0.03237
Se1 -0.01020 0.00258 0.00229
Se2 0.09431 0.00901 0.00921
Se3 0.00028 0.00114 0.00130

Se2 moved by -0.00201 0.01486 -0.00002
Na1 -0.00021 0.00056 0.00065
Na2 -0.00009 -0.00114 -0.00140
Na3 -0.00020 0.00011 0.00038
Na4 -0.00026 -0.00035 0.00115
Na5 0.00003 -0.00094 -0.00029
Si1 0.00847 0.16641 -0.02317
Si2 0.00064 -0.00197 -0.00050
Si3 0.00079 -0.00396 0.00024
Cl1 -0.00009 -0.00011 0.00085
Cl2 -0.00034 0.01330 0.00546
Cl3 -0.00545 0.00882 -0.00563
Cl4 0.00700 0.01041 -0.00480
Cl5 -0.00156 0.00090 0.00087
Cl6 0.00039 0.00008 -0.00019
Cl7 0.00049 0.00212 0.00051
Cl8 -0.00065 0.00075 -0.00020
Cl9 -0.00016 0.00106 0.00035
Cl10 -0.00027 0.00111 -0.00041
Cl11 -0.00768 0.00711 -0.00576
Cl12 0.00046 -0.00165 0.00024
Cl13 0.00086 -0.00144 -0.00255
Cl14 0.00096 0.00054 -0.00038
Cl15 -0.00023 -0.00081 -0.00045
Cl16 -0.00199 -0.00203 0.00088
Cl17 -0.00125 0.00027 0.00040
Cl18 0.00043 0.00025 -0.00021
Cu1 -0.00188 0.00634 0.00457
Zn1 0.00028 -0.00146 -0.00051
Zn2 -0.00007 0.00256 -0.00117
Zn3 0.00143 0.00591 0.00353
Se1 -0.00321 0.00072 0.00342
Se2 0.00298 -0.21473 0.02293
Se3 0.00031 0.00122 0.00119

Se2 moved by 0.00201 -0.01486 0.00002
Na1 -0.00051 -0.00017 -0.00006
Na2 0.00145 0.00166 0.00084
Na3 0.00058 -0.00125 -0.00197
Na4 0.00010 0.00093 -0.00052
Na5 0.00002 -0.00068 -0.00044
Si1 -0.00868 -0.17792 0.02253
Si2 -0.00013 -0.00044 -0.00257
Si3 0.00101 0.00294 0.00120
Cl1 0.00021 -0.00094 0.00180
Cl2 -0.00055 -0.01302 -0.00336
Cl3 0.00306 -0.00823 0.00458
Cl4 -0.00627 -0.01035 0.00485
Cl5 -0.00039 -0.00269 0.00051
Cl6 0.00057 -0.00130 -0.00093
Cl7 -0.00075 -0.00190 0.00030
Cl8 -0.00039 0.00000 0.00044
Cl9 -0.00091 -0.00058 -0.00015
Cl10 0.00027 -0.00046 -0.00063
Cl11 0.00835 -0.00955 0.00400
Cl12 -0.00092 0.00153 -0.00124
Cl13 0.00042 0.00249 0.00347
Cl14 0.00092 0.00253 0.00082
Cl15 -0.00024 -0.00076 -0.00060
Cl16 0.00108 0.00183 -0.00292
Cl17 -0.00092 0.00008 0.00079
Cl18 0.00029 -0.00003 0.00039
Cu1 -0.00047 -0.00669 -0.00267
Zn1 0.00051 -0.00008 -0.00093
Zn2 0.00053 -0.00122 0.00118
Zn3 -0.00114 -0.00407 -0.00177
Se1 0.00539 0.00051 -0.00343
Se2 -0.00287 0.22687 -0.02502
Se3 0.00029 0.00092 0.00150

Se2 moved by -0.00316 -0.00184 0.01455
Na1 0.00011 0.00043 -0.00107
Na2 0.00042 0.00026 0.00091
Na3 -0.00126 -0.00006 0.00174
Na4 -0.00032 0.00127 -0.00029
Na5 0.00007 -0.00090 -0.00108
Si1 -0.00674 -0.04523 0.02568
Si2 0.00007 -0.00093 -0.00398
Si3 0.00019 -0.00151 0.00218
Cl1 0.00031 -0.00111 0.00230
Cl2 0.00107 0.00959 -0.00001
Cl3 0.00421 -0.00908 0.00064
Cl4 -0.00705 -0.01432 0.00136
Cl5 -0.00067 -0.00079 0.00058
Cl6 0.00060 -0.00037 -0.00040
Cl7 -0.00035 -0.00049 -0.00005
Cl8 -0.00057 0.00003 0.00103
Cl9 -0.00040 0.00020 0.00066
Cl10 -0.00008 0.00009 -0.00040
Cl11 0.00390 -0.00460 0.00055
Cl12 -0.00074 0.00043 0.00004
Cl13 0.00083 -0.00043 0.01544
Cl14 0.00107 0.00179 0.00097
Cl15 0.00005 -0.00067 0.00061
Cl16 -0.00008 0.00025 0.01207
Cl17 -0.00075 0.00035 0.00107
Cl18 -0.00011 0.00019 0.00078
Cu1 -0.02959 0.00482 0.04582
Zn1 0.00020 -0.00046 -0.00171
Zn2 -0.00114 0.00075 -0.00175
Zn3 0.02542 0.00531 0.02678
Se1 -0.00339 0.00302 0.00465
Se2 0.01428 0.05124 -0.13697
Se3 0.00039 0.00089 0.00186

Se2 moved by 0.00316 0.00184 -0.01455
Na1 -0.00084 -0.00004 0.00170
Na2 0.00092 0.00025 -0.00147
Na3 0.00176 -0.00106 -0.00348
Na4 0.00017 -0.00072 0.00094
Na5 -0.00002 -0.00071 0.00035
Si1 0.00725 0.04550 -0.02898
Si2 0.00045 -0.00147 0.00097
Si3 0.00155 0.00053 -0.00079
Cl1 -0.00019 0.00006 0.00032
Cl2 -0.00195 -0.00888 0.00235
Cl3 -0.00666 0.00982 -0.00190
Cl4 0.00785 0.01440 -0.00147
Cl5 -0.00125 -0.00107 0.00080
Cl6 0.00036 -0.00085 -0.00071
Cl7 0.00011 0.00064 0.00090
Cl8 -0.00047 0.00075 -0.00081
Cl9 -0.00067 0.00028 -0.00046
Cl10 0.00008 0.00058 -0.00065
Cl11 -0.00320 0.00215 -0.00227
Cl12 0.00022 -0.00061 -0.00108
Cl13 0.00046 0.00152 -0.01510
Cl14 0.00080 0.00129 -0.00054
Cl15 -0.00052 -0.00091 -0.00169
Cl16 -0.00080 -0.00043 -0.01376
Cl17 -0.00143 -0.00001 0.00010
Cl18 0.00084 0.00003 -0.00062
Cu1 0.02490 -0.00444 -0.04048
Zn1 0.00059 -0.00110 0.00028
Zn2 0.00162 0.00061 0.00179
Zn3 -0.02647 -0.00361 -0.02573
Se1 0.00543 -0.00172 -0.00460
Se2 -0.01118 -0.05207 0.13527
Se3 0.00022 0.00125 0.00082

Se3 moved by 0.01500 0.00000 0.00000
Na1 -0.00054 0.00176 0.00028
Na2 0.00135 0.00021 -0.00079
Na3 0.00047 -0.00058 -0.00086
Na4 -0.00076 0.00076 0.00018
Na5 0.00595 0.00117 0.00243
Si1 0.00026 -0.00005 -0.00195
Si2 0.02507 -0.02614 -0.00836
Si3 0.00123 -0.00007 0.00119
Cl1 -0.00202 -0.00606 0.00298
Cl2 -0.00051 0.00056 0.00148
Cl3 -0.00119 0.00041 -0.00040
Cl4 0.00045 0.00016 0.00004
Cl5 -0.00067 -0.00099 0.00048
Cl6 0.00205 -0.00108 -0.00157
Cl7 -0.00029 0.00009 0.00029
Cl8 -0.00093 -0.00189 0.00102
Cl9 0.00484 0.00128 0.00899
Cl10 0.00080 0.00092 -0.00411
Cl11 0.00053 -0.00162 -0.00076
Cl12 -0.00038 -0.00010 -0.00044
Cl13 0.00145 0.00017 0.00006
Cl14 0.00093 0.00143 0.00027
Cl15 0.00549 0.00348 -0.00033
Cl16 0.00036 -0.00142 -0.00134
Cl17 -0.00301 0.00929 0.00480
Cl18 0.00551 -0.01247 -0.00774
Cu1 -0.00130 0.00001 0.00080
Zn1 0.00371 -0.00416 0.00671
Zn2 0.00090 0.00095 -0.00024
Zn3 -0.00031 0.00097 0.00097
Se1 0.00096 0.00052 -0.00011
Se2 -0.00011 -0.00019 0.00027
Se3 -0.05034 0.03261 -0.00425

Se3 moved by -0.01500 0.00000 0.00000
Na1 -0.00016 -0.00136 0.00031
Na2 0.00000 0.00031 0.00022
Na3 -0.00009 -0.00059 -0.00074
Na4 0.00061 -0.00021 0.00046
Na5 -0.00519 -0.00260 -0.00298
Si1 0.00013 0.00014 -0.00086
Si2 -0.02398 0.02302 0.00495
Si3 0.00057 -0.00102 0.00025
Cl1 0.00214 0.00505 -0.00035
Cl2 -0.00037 0.00020 0.00086
Cl3 -0.00139 0.00049 -0.00087
Cl4 0.00052 0.00015 -0.00014
Cl5 -0.00125 -0.00084 0.00088
Cl6 -0.00108 -0.00012 0.00042
Cl7 0.00000 0.00009 0.00050
Cl8 -0.00011 0.00264 -0.00077
Cl9 -0.00589 -0.00079 -0.00870
Cl10 -0.00080 -0.00025 0.00305
Cl11 0.00022 -0.00087 -0.00096
Cl12 -0.00016 -0.00009 -0.00060
Cl13 -0.00017 0.00090 0.00069
Cl14 0.00096 0.00161 0.00017
Cl15 -0.00605 -0.00519 -0.00072
Cl16 -0.00123 0.00117 -0.00064
Cl17 0.00083 -0.00892 -0.00358
Cl18 -0.00480 0.01283 0.00804
Cu1 -0.00107 -0.00028 0.00112
Zn1 -0.00308 0.00268 -0.00858
Zn2 -0.00050 0.00039 0.00022
Zn3 0.00043 0.00085 0.00068
Se1 0.00121 0.00077 0.00016
Se2 -0.00016 -0.00022 0.00008
Se3 0.04987 -0.03002 0.00744

Se3 moved by -0.00201 0.01486 -0.00002
Na1 0.00012 -0.00270 -0.00131
Na2 0.00070 0.00108 0.00054
Na3 -0.00024 -0.00162 0.00010
Na4 0.00033 -0.00076 0.00112
Na5 0.00274 0.00381 -0.00005
Si1 0.00017 -0.00014 0.00010
Si2 -0.03025 0.18728 0.04947
Si3 0.00121 -0.00088 0.00086
Cl1 -0.00463 0.01598 -0.00295
Cl2 -0.00041 0.00007 0.00046
Cl3 -0.00159 0.00063 -0.00109
Cl4 0.00072 0.00029 -0.00042
Cl5 -0.00119 -0.00082 0.00066
Cl6 0.00020 -0.00066 -0.00057
Cl7 -0.00038 0.00034 0.00007
Cl8 -0.00338 0.01295 -0.00505
Cl9 -0.00330 -0.00256 -0.00451
Cl10 -0.00013 0.00047 -0.00406
Cl11 -0.00003 -0.00051 -0.00129
Cl12 -0.00025 0.00016 -0.00036
Cl13 0.00086 0.00207 0.00131
Cl14 0.00048 0.00344 -0.00003
Cl15 0.00393 0.00428 0.00147
Cl16 -0.00103 0.00652 0.00230
Cl17 0.00168 0.01090 0.00709
Cl18 -0.00585 0.00648 0.00540
Cu1 -0.00105 -0.00027 0.00105
Zn1 0.00030 0.00946 -0.01809
Zn2 -0.00087 -0.00247 -0.00248
Zn3 0.00067 0.00006 0.00051
Se1 0.00119 0.00090 0.00019
Se2 -0.00020 -0.00006 -0.00001
Se3 0.03943 -0.25378 -0.03042

Se3 moved by 0.00201 -0.01486 0.00002
Na1 -0.00085 0.00304 0.00192
Na2 0.00064 -0.00055 -0.00110
Na3 0.00061 0.00044 -0.00171
Na4 -0.00048 0.00129 -0.00050
Na5 -0.00272 -0.00541 -0.00068
Si1 0.00022 0.00021 -0.00290
Si2 0.02850 -0.17756 -0.04854
Si3 0.00058 -0.00023 0.00059
Cl1 0.00455 -0.01636 0.00532
Cl2 -0.00047 0.00069 0.00187
Cl3 -0.00100 0.00027 -0.00018
Cl4 0.00025 0.00003 0.00032
Cl5 -0.00073 -0.00101 0.00071
Cl6 0.00074 -0.00054 -0.00052
Cl7 0.00009 -0.00016 0.00072
Cl8 0.00238 -0.01235 0.00536
Cl9 0.00213 0.00305 0.00463
Cl10 0.00014 0.00022 0.00297
Cl11 0.00078 -0.00196 -0.00042
Cl12 -0.00029 -0.00034 -0.00068
Cl13 0.00043 -0.00098 -0.00052
Cl14 0.00139 -0.00036 0.00044
Cl15 -0.00445 -0.00585 -0.00252
Cl16 0.00014 -0.00687 -0.00437
Cl17 -0.00369 -0.01025 -0.00570
Cl18 0.00633 -0.00609 -0.00504
Cu1 -0.00133 0.00000 0.00085
Zn1 0.00057 -0.01107 0.01739
Zn2 0.00135 0.00380 0.00250
Zn3 -0.00054 0.00175 0.00110
Se1 0.00098 0.00040 -0.00014
Se2 -0.00006 -0.00035 0.00038
Se3 -0.03626 0.24304 0.02841

Se3 moved by -0.00316 -0.00184 0.01455
Na1 -0.00086 0.00028 0.00164
Na2 0.00053 -0.00019 -0.00167
Na3 -0.00003 -0.00003 -0.00110
Na4 0.00024 0.00126 0.00110
Na5 0.00100 -0.00091 0.00221
Si1 0.00024 0.00019 -0.00378
Si2 -0.01085 0.03459 0.03570
Si3 0.00055 -0.00250 -0.00288
Cl1 0.00616 -0.01838 0.00288
Cl2 -0.00048 0.00090 0.00221
Cl3 -0.00081 0.00026 -0.00005
Cl4 0.00005 -0.00001 0.00048
Cl5 -0.00127 -0.00079 0.00163
Cl6 -0.00074 0.00060 0.00286
Cl7 0.00047 -0.00017 0.00154
Cl8 0.00005 -0.00107 0.00035
Cl9 0.00668 0.00020 0.00693
Cl10 -0.00049 -0.00234 0.00595
Cl11 0.00035 -0.00164 -0.00039
Cl12 -0.00018 0.00004 -0.00026
Cl13 0.00030 0.00052 0.00089
Cl14 0.00140 0.00077 0.00012
Cl15 -0.00206 -0.00218 -0.00214
Cl16 -0.00094 0.00100 0.00008
Cl17 0.00042 0.00388 -0.00305
Cl18 -0.00448 0.00906 0.00005
Cu1 -0.00106 -0.00028 0.00074
Zn1 0.00428 -0.02250 0.07374
Zn2 -0.00025 0.00131 0.00003
Zn3 -0.00011 0.00120 0.00001
Se1 0.00110 0.00095 0.00029
Se2 -0.00009 -0.00038 0.00068
Se3 0.00081 -0.00370 -0.12680

Se3 moved by 0.00316 0.00184 -0.01455
Na1 0.00013 0.00015 -0.00106
Na2 0.00081 0.00070 0.00111
Na3 0.00040 -0.00114 -0.00048
Na4 -0.00038 -0.00070 -0.00048
Na5 -0.00101 -0.00075 -0.00299
Si1 0.00014 -0.00010 0.00097
Si2 0.01163 -0.03773 -0.03941
Si3 0.00124 0.00142 0.00437
Cl1 -0.00611 0.01745 -0.00022
Cl2 -0.00040 -0.00014 0.00013
Cl3 -0.00177 0.00064 -0.00122
Cl4 0.00092 0.00032 -0.00058
Cl5 -0.00064 -0.00104 -0.00030
Cl6 0.00173 -0.00181 -0.00403
Cl7 -0.00077 0.00035 -0.00075
Cl8 -0.00110 0.00190 -0.00010
Cl9 -0.00763 0.00030 -0.00662
Cl10 0.00045 0.00295 -0.00683
Cl11 0.00040 -0.00084 -0.00134
Cl12 -0.00036 -0.00022 -0.00079
Cl13 0.00099 0.00055 -0.00014
Cl14 0.00048 0.00227 0.00032
Cl15 0.00159 0.00060 0.00109
Cl16 0.00003 -0.00123 -0.00208
Cl17 -0.00256 -0.00354 0.00419
Cl18 0.00510 -0.00872 0.00013
Cu1 -0.00132 0.00001 0.00118
Zn1 -0.00266 0.01895 -0.07103
Zn2 0.00068 0.00007 -0.00002
Zn3 0.00024 0.00062 0.00165
Se1 0.00107 0.00034 -0.00025
Se2 -0.00018 -0.00004 -0.00033
Se3 -0.00121 0.00838 0.12591
```

### The stretched cell

Its vectors, as rows in Å, are:

```
 6.8353   0.0018  -0.0135
-1.2878   9.5096  -0.0100
-2.8517  -1.6447  13.0318
```

It returned this stress in GPa, positive in tension:

```
 0.1586   0.0001   0.0009
 0.0001   0.1564  -0.0006
 0.0009  -0.0006   0.1570
```

So its pressure is -0.1576 GPa from the relaxed cell's 0.0003, at a volume +1.20% from it. The largest force left on an atom is 2.0 meV/Å. Its displaced cells returned these forces in eV/Å, with the shifts in Å:

```
at rest
Na1 -0.00037 0.00015 0.00036
Na2 0.00063 0.00022 -0.00025
Na3 0.00018 -0.00050 -0.00063
Na4 -0.00009 0.00025 0.00033
Na5 0.00003 -0.00077 -0.00034
Si1 0.00025 -0.00003 -0.00132
Si2 0.00027 -0.00117 -0.00155
Si3 0.00089 -0.00045 0.00070
Cl1 0.00005 -0.00051 0.00133
Cl2 -0.00038 0.00030 0.00110
Cl3 -0.00132 0.00042 -0.00062
Cl4 0.00046 0.00014 -0.00007
Cl5 -0.00095 -0.00088 0.00063
Cl6 0.00044 -0.00053 -0.00058
Cl7 -0.00015 0.00009 0.00037
Cl8 -0.00047 0.00027 0.00007
Cl9 -0.00051 0.00031 0.00017
Cl10 -0.00006 0.00029 -0.00042
Cl11 0.00043 -0.00117 -0.00078
Cl12 -0.00033 -0.00008 -0.00051
Cl13 0.00071 0.00047 0.00027
Cl14 0.00099 0.00144 0.00022
Cl15 -0.00019 -0.00072 -0.00050
Cl16 -0.00060 -0.00006 -0.00098
Cl17 -0.00107 0.00018 0.00053
Cl18 0.00031 0.00016 0.00017
Cu1 -0.00115 -0.00015 0.00094
Zn1 0.00035 -0.00075 -0.00071
Zn2 0.00025 0.00063 -0.00006
Zn3 0.00007 0.00091 0.00086
Se1 0.00100 0.00052 -0.00001
Se2 -0.00001 -0.00002 0.00007
Se3 0.00031 0.00104 0.00122

Na1 moved by 0.01500 0.00000 -0.00003
Na1 -0.03711 -0.00907 -0.01596
Na2 0.00066 0.00029 -0.00002
Na3 -0.00036 -0.00083 0.00026
Na4 0.00138 -0.00020 -0.00115
Na5 0.00051 -0.00157 -0.00084
Si1 0.00037 -0.00052 -0.00101
Si2 0.00132 -0.00427 0.00224
Si3 0.00056 -0.00128 0.00118
Cl1 0.00097 -0.00141 -0.00118
Cl2 -0.00040 0.00028 0.00083
Cl3 -0.00156 0.00068 -0.00061
Cl4 0.00057 0.00034 -0.00002
Cl5 -0.00051 -0.00064 0.00055
Cl6 0.00060 -0.00040 -0.00100
Cl7 -0.00033 0.00037 0.00006
Cl8 0.00827 0.00269 0.00974
Cl9 -0.00121 -0.00011 0.00018
Cl10 0.00065 -0.00005 -0.00092
Cl11 0.00008 -0.00101 -0.00119
Cl12 -0.00050 -0.00004 -0.00062
Cl13 0.00035 0.00031 0.00169
Cl14 0.01379 0.01064 0.00954
Cl15 0.00168 -0.00215 -0.00122
Cl16 0.00279 0.00333 -0.00572
Cl17 -0.00184 0.00043 -0.00018
Cl18 0.00122 0.00056 -0.00044
Cu1 -0.00228 -0.00025 -0.00021
Zn1 -0.00050 0.00260 -0.00007
Zn2 0.00918 -0.00234 0.00485
Zn3 0.00075 0.00070 0.00036
Se1 0.00068 0.00123 -0.00041
Se2 0.00008 0.00016 0.00056
Se3 0.00013 0.00153 0.00073

Na1 moved by -0.01500 0.00000 0.00003
Na1 0.03684 0.00929 0.01718
Na2 0.00060 0.00015 -0.00047
Na3 0.00072 -0.00017 -0.00152
Na4 -0.00158 0.00070 0.00183
Na5 -0.00046 0.00003 0.00015
Si1 0.00012 0.00047 -0.00164
Si2 -0.00082 0.00190 -0.00535
Si3 0.00123 0.00038 0.00022
Cl1 -0.00084 0.00032 0.00380
Cl2 -0.00035 0.00032 0.00136
Cl3 -0.00109 0.00016 -0.00064
Cl4 0.00036 -0.00005 -0.00012
Cl5 -0.00139 -0.00111 0.00071
Cl6 0.00029 -0.00067 -0.00016
Cl7 0.00003 -0.00018 0.00067
Cl8 -0.00894 -0.00195 -0.00912
Cl9 0.00019 0.00073 0.00015
Cl10 -0.00077 0.00062 0.00007
Cl11 0.00077 -0.00133 -0.00037
Cl12 -0.00016 -0.00013 -0.00040
Cl13 0.00106 0.00063 -0.00115
Cl14 -0.01245 -0.00822 -0.00970
Cl15 -0.00228 0.00094 0.00023
Cl16 -0.00380 -0.00329 0.00351
Cl17 -0.00027 -0.00006 0.00126
Cl18 -0.00058 -0.00024 0.00078
Cu1 -0.00003 -0.00005 0.00208
Zn1 0.00120 -0.00410 -0.00135
Zn2 -0.00873 0.00363 -0.00505
Zn3 -0.00061 0.00112 0.00135
Se1 0.00133 -0.00019 0.00039
Se2 -0.00011 -0.00020 -0.00043
Se3 0.00049 0.00054 0.00171

Na1 moved by -0.00201 0.01486 -0.00002
Na1 -0.00440 -0.01749 -0.00687
Na2 0.00066 0.00048 -0.00022
Na3 -0.00001 -0.00095 -0.00042
Na4 -0.00048 0.00030 0.00205
Na5 0.00021 0.00181 0.00007
Si1 0.00032 -0.00117 -0.00068
Si2 -0.00589 0.00935 -0.00423
Si3 0.00093 0.00123 0.00075
Cl1 -0.00067 -0.00085 0.00594
Cl2 -0.00038 0.00046 0.00093
Cl3 -0.00162 0.00075 -0.00091
Cl4 0.00070 0.00046 -0.00022
Cl5 -0.00117 -0.00119 0.00068
Cl6 0.00060 -0.00104 -0.00085
Cl7 -0.00012 -0.00012 0.00043
Cl8 0.00213 0.00158 0.00253
Cl9 -0.00057 -0.00043 -0.00011
Cl10 -0.00018 -0.00025 -0.00075
Cl11 0.00023 -0.00099 -0.00091
Cl12 -0.00023 0.00017 -0.00034
Cl13 0.00045 0.00116 0.00065
Cl14 0.00696 0.00878 0.00464
Cl15 -0.00278 0.00338 0.00129
Cl16 0.00171 0.00234 -0.00382
Cl17 -0.00015 -0.00132 0.00047
Cl18 0.00177 -0.00268 -0.00012
Cu1 -0.00152 -0.00016 0.00020
Zn1 0.00128 0.00190 0.00053
Zn2 -0.00077 -0.00483 -0.00359
Zn3 0.00019 0.00060 0.00038
Se1 0.00083 0.00009 0.00080
Se2 0.00005 0.00034 0.00029
Se3 0.00189 -0.00173 0.00143

Na1 moved by 0.00201 -0.01486 0.00002
Na1 0.00383 0.01785 0.00780
Na2 0.00059 -0.00004 -0.00027
Na3 0.00037 -0.00006 -0.00085
Na4 0.00028 0.00018 -0.00138
Na5 -0.00016 -0.00336 -0.00076
Si1 0.00017 0.00113 -0.00197
Si2 0.00649 -0.01175 0.00114
Si3 0.00086 -0.00215 0.00063
Cl1 0.00093 -0.00041 -0.00343
Cl2 -0.00038 0.00014 0.00126
Cl3 -0.00103 0.00009 -0.00033
Cl4 0.00022 -0.00018 0.00008
Cl5 -0.00072 -0.00056 0.00058
Cl6 0.00029 -0.00001 -0.00029
Cl7 -0.00018 0.00031 0.00030
Cl8 -0.00308 -0.00106 -0.00240
Cl9 -0.00046 0.00105 0.00044
Cl10 0.00005 0.00083 -0.00010
Cl11 0.00062 -0.00135 -0.00065
Cl12 -0.00044 -0.00034 -0.00069
Cl13 0.00096 -0.00023 -0.00009
Cl14 -0.00506 -0.00585 -0.00426
Cl15 0.00208 -0.00452 -0.00225
Cl16 -0.00285 -0.00248 0.00182
Cl17 -0.00200 0.00167 0.00059
Cl18 -0.00116 0.00302 0.00046
Cu1 -0.00077 -0.00013 0.00168
Zn1 -0.00054 -0.00343 -0.00190
Zn2 0.00125 0.00604 0.00346
Zn3 -0.00004 0.00122 0.00133
Se1 0.00118 0.00096 -0.00083
Se2 -0.00007 -0.00038 -0.00015
Se3 -0.00126 0.00381 0.00101

Na1 moved by -0.00318 -0.00184 0.01454
Na1 -0.00789 -0.00515 -0.02377
Na2 0.00077 0.00029 0.00069
Na3 0.00049 -0.00049 0.00148
Na4 -0.00061 0.00173 0.00127
Na5 -0.00018 -0.00091 -0.00138
Si1 -0.00008 0.00002 0.00107
Si2 0.00197 -0.00066 -0.00975
Si3 0.00132 -0.00289 0.00134
Cl1 -0.00085 -0.00025 0.00660
Cl2 -0.00034 -0.00029 -0.00002
Cl3 -0.00161 0.00061 -0.00115
Cl4 0.00091 0.00026 -0.00070
Cl5 -0.00082 -0.00038 0.00046
Cl6 0.00030 -0.00013 -0.00028
Cl7 -0.00060 0.00078 -0.00043
Cl8 0.00678 0.00155 0.00852
Cl9 -0.00063 -0.00031 0.00012
Cl10 0.00001 -0.00048 -0.00107
Cl11 0.00055 -0.00139 -0.00201
Cl12 -0.00024 0.00028 -0.00137
Cl13 0.00251 0.00101 -0.00381
Cl14 0.00725 0.00493 0.00537
Cl15 0.00006 0.00028 0.00371
Cl16 -0.00537 -0.00432 0.00637
Cl17 -0.00072 0.00068 0.00209
Cl18 -0.00152 0.00141 0.00228
Cu1 -0.00037 -0.00045 0.00292
Zn1 -0.00003 0.00326 -0.00146
Zn2 -0.00158 -0.00144 -0.00227
Zn3 -0.00075 0.00080 0.00470
Se1 0.00142 0.00180 -0.00049
Se2 -0.00031 0.00018 -0.00139
Se3 0.00016 -0.00031 0.00238

Na1 moved by 0.00318 0.00184 -0.01454
Na1 0.00639 0.00505 0.02473
Na2 0.00048 0.00015 -0.00119
Na3 -0.00012 -0.00051 -0.00273
Na4 0.00040 -0.00122 -0.00061
Na5 0.00024 -0.00063 0.00069
Si1 0.00059 -0.00009 -0.00371
Si2 -0.00143 -0.00166 0.00661
Si3 0.00047 0.00201 0.00007
Cl1 0.00098 -0.00083 -0.00394
Cl2 -0.00042 0.00089 0.00221
Cl3 -0.00105 0.00023 -0.00009
Cl4 0.00002 0.00002 0.00056
Cl5 -0.00107 -0.00138 0.00079
Cl6 0.00059 -0.00094 -0.00089
Cl7 0.00029 -0.00060 0.00116
Cl8 -0.00742 -0.00085 -0.00817
Cl9 -0.00040 0.00093 0.00023
Cl10 -0.00014 0.00105 0.00023
Cl11 0.00031 -0.00096 0.00045
Cl12 -0.00042 -0.00044 0.00035
Cl13 -0.00106 -0.00008 0.00431
Cl14 -0.00534 -0.00208 -0.00489
Cl15 -0.00042 -0.00172 -0.00472
Cl16 0.00464 0.00453 -0.00878
Cl17 -0.00140 -0.00032 -0.00101
Cl18 0.00214 -0.00109 -0.00191
Cu1 -0.00192 0.00017 -0.00105
Zn1 0.00075 -0.00477 0.00003
Zn2 0.00210 0.00267 0.00220
Zn3 0.00087 0.00103 -0.00296
Se1 0.00060 -0.00077 0.00046
Se2 0.00029 -0.00021 0.00152
Se3 0.00045 0.00239 0.00008

Na2 moved by 0.01500 0.00000 -0.00003
Na1 -0.00033 0.00019 0.00052
Na2 -0.01457 -0.00149 0.00406
Na3 -0.00011 0.00012 -0.00086
Na4 0.00124 -0.00005 0.00023
Na5 0.00035 -0.00062 -0.00094
Si1 0.00100 0.00383 0.00462
Si2 -0.00017 -0.00147 -0.00114
Si3 -0.00230 -0.00023 -0.00085
Cl1 0.00009 -0.00041 0.00125
Cl2 0.00402 -0.00062 -0.00144
Cl3 -0.00245 0.00044 -0.00193
Cl4 0.00056 -0.00049 -0.00098
Cl5 -0.00004 -0.00060 0.00045
Cl6 0.00064 -0.00047 -0.00002
Cl7 0.00242 0.00080 0.00046
Cl8 0.00033 0.00013 -0.00019
Cl9 0.00553 -0.00041 -0.00610
Cl10 0.00525 0.00246 0.00009
Cl11 0.00032 0.00080 -0.00061
Cl12 0.00235 -0.00259 -0.00022
Cl13 0.00054 0.00008 0.00050
Cl14 0.00098 0.00134 0.00012
Cl15 -0.00035 -0.00063 -0.00055
Cl16 -0.00061 -0.00007 -0.00109
Cl17 -0.00086 0.00021 0.00052
Cl18 0.00040 0.00022 -0.00013
Cu1 -0.00122 -0.00019 0.00111
Zn1 -0.00491 -0.00140 0.00151
Zn2 0.00035 0.00076 -0.00002
Zn3 -0.00101 -0.00019 0.00044
Se1 0.00132 0.00021 0.00021
Se2 0.00025 -0.00081 -0.00024
Se3 0.00100 0.00115 0.00123

Na2 moved by -0.01500 0.00000 0.00003
Na1 -0.00040 0.00011 0.00020
Na2 0.01551 0.00211 -0.00418
Na3 0.00048 -0.00113 -0.00040
Na4 -0.00142 0.00055 0.00043
Na5 -0.00030 -0.00093 0.00026
Si1 -0.00054 -0.00381 -0.00714
Si2 0.00072 -0.00088 -0.00195
Si3 0.00405 -0.00066 0.00223
Cl1 0.00001 -0.00060 0.00141
Cl2 -0.00438 0.00130 0.00363
Cl3 -0.00020 0.00039 0.00067
Cl4 0.00040 0.00077 0.00081
Cl5 -0.00183 -0.00115 0.00081
Cl6 0.00026 -0.00059 -0.00114
Cl7 -0.00269 -0.00064 0.00030
Cl8 -0.00127 0.00041 0.00034
Cl9 -0.00648 0.00096 0.00616
Cl10 -0.00561 -0.00212 -0.00114
Cl11 0.00055 -0.00314 -0.00095
Cl12 -0.00297 0.00244 -0.00080
Cl13 0.00088 0.00085 0.00005
Cl14 0.00100 0.00153 0.00032
Cl15 -0.00002 -0.00081 -0.00045
Cl16 -0.00059 -0.00004 -0.00086
Cl17 -0.00127 0.00015 0.00054
Cl18 0.00022 0.00011 0.00048
Cu1 -0.00108 -0.00011 0.00077
Zn1 0.00564 -0.00008 -0.00291
Zn2 0.00016 0.00050 -0.00009
Zn3 0.00112 0.00201 0.00127
Se1 0.00069 0.00083 -0.00024
Se2 -0.00027 0.00075 0.00037
Se3 -0.00038 0.00092 0.00122

Na2 moved by -0.00201 0.01486 -0.00002
Na1 -0.00030 0.00042 0.00045
Na2 0.00108 -0.02094 -0.00531
Na3 -0.00014 0.00286 -0.00085
Na4 -0.00014 0.00151 0.00109
Na5 -0.00004 -0.00116 -0.00005
Si1 0.00183 0.00226 0.00058
Si2 0.00006 -0.00298 -0.00266
Si3 -0.00226 0.00224 -0.00345
Cl1 0.00006 -0.00021 0.00146
Cl2 -0.00004 -0.00007 0.00038
Cl3 -0.00150 0.00013 -0.00102
Cl4 -0.00028 -0.00047 -0.00061
Cl5 -0.00043 -0.00128 0.00110
Cl6 0.00061 -0.00057 0.00061
Cl7 0.00307 -0.00003 0.00052
Cl8 -0.00044 -0.00075 -0.00031
Cl9 -0.00286 0.00164 0.00321
Cl10 0.00238 0.00282 -0.00002
Cl11 0.00194 -0.00722 -0.00087
Cl12 -0.00625 0.01077 -0.00089
Cl13 0.00039 -0.00110 0.00078
Cl14 0.00099 0.00107 0.00012
Cl15 -0.00023 -0.00108 -0.00093
Cl16 -0.00067 -0.00016 -0.00125
Cl17 -0.00072 0.00088 0.00093
Cl18 0.00029 0.00051 0.00042
Cu1 -0.00123 0.00020 0.00134
Zn1 -0.00002 -0.00003 0.00299
Zn2 0.00053 0.00113 0.00018
Zn3 0.00328 0.00936 0.00099
Se1 0.00121 -0.00035 0.00038
Se2 -0.00034 -0.00129 -0.00017
Se3 0.00016 0.00187 0.00084

Na2 moved by 0.00201 -0.01486 0.00002
Na1 -0.00043 -0.00012 0.00026
Na2 0.00062 0.02022 0.00485
Na3 0.00048 -0.00387 -0.00042
Na4 -0.00004 -0.00100 -0.00044
Na5 0.00010 -0.00039 -0.00062
Si1 -0.00133 -0.00237 -0.00326
Si2 0.00048 0.00062 -0.00044
Si3 0.00404 -0.00313 0.00484
Cl1 0.00003 -0.00080 0.00120
Cl2 -0.00073 0.00069 0.00183
Cl3 -0.00114 0.00072 -0.00022
Cl4 0.00121 0.00076 0.00047
Cl5 -0.00146 -0.00047 0.00015
Cl6 0.00028 -0.00050 -0.00177
Cl7 -0.00340 0.00017 0.00032
Cl8 -0.00050 0.00128 0.00046
Cl9 0.00183 -0.00100 -0.00290
Cl10 -0.00260 -0.00231 -0.00091
Cl11 -0.00111 0.00491 -0.00070
Cl12 0.00530 -0.00973 -0.00016
Cl13 0.00101 0.00203 -0.00022
Cl14 0.00099 0.00180 0.00032
Cl15 -0.00014 -0.00036 -0.00008
Cl16 -0.00053 0.00004 -0.00071
Cl17 -0.00141 -0.00052 0.00014
Cl18 0.00034 -0.00018 -0.00008
Cu1 -0.00107 -0.00049 0.00054
Zn1 0.00073 -0.00144 -0.00439
Zn2 -0.00002 0.00012 -0.00029
Zn3 -0.00310 -0.00754 0.00072
Se1 0.00080 0.00139 -0.00041
Se2 0.00030 0.00127 0.00030
Se3 0.00046 0.00021 0.00160

Na2 moved by -0.00318 -0.00184 0.01454
Na1 -0.00016 0.00017 0.00131
Na2 0.00778 -0.00097 -0.02095
Na3 0.00011 -0.00023 -0.00193
Na4 -0.00042 0.00212 0.00027
Na5 -0.00046 -0.00100 0.00217
Si1 0.00355 0.00189 -0.00558
Si2 0.00114 -0.00205 0.00189
Si3 0.00542 -0.00359 0.00814
Cl1 -0.00033 0.00039 -0.00010
Cl2 -0.00163 0.00065 0.00276
Cl3 -0.00093 -0.00008 0.00039
Cl4 -0.00206 -0.00148 0.00061
Cl5 -0.00156 -0.00027 -0.00014
Cl6 0.00065 -0.00105 -0.00319
Cl7 -0.00497 -0.00042 -0.00073
Cl8 -0.00077 -0.00097 -0.00039
Cl9 -0.00874 0.00149 0.01011
Cl10 0.00047 0.00023 0.00216
Cl11 0.00025 -0.00122 0.00060
Cl12 0.00010 -0.00118 0.00063
Cl13 0.00034 0.00041 0.00151
Cl14 0.00094 0.00164 -0.00083
Cl15 -0.00031 -0.00156 -0.00242
Cl16 -0.00070 -0.00009 -0.00179
Cl17 -0.00167 -0.00004 -0.00038
Cl18 0.00066 0.00018 -0.00071
Cu1 -0.00063 0.00001 0.00127
Zn1 0.00405 0.00305 0.00426
Zn2 0.00021 0.00079 0.00234
Zn3 -0.00046 0.00040 -0.00096
Se1 0.00064 0.00197 -0.00128
Se2 -0.00020 -0.00080 0.00111
Se3 -0.00031 0.00164 -0.00013

Na2 moved by 0.00318 0.00184 -0.01454
Na1 -0.00057 0.00013 -0.00059
Na2 -0.00696 0.00203 0.02110
Na3 0.00025 -0.00078 0.00067
Na4 0.00024 -0.00163 0.00040
Na5 0.00052 -0.00054 -0.00285
Si1 -0.00304 -0.00195 0.00283
Si2 -0.00061 -0.00030 -0.00499
Si3 -0.00361 0.00266 -0.00670
Cl1 0.00042 -0.00140 0.00276
Cl2 0.00086 -0.00004 -0.00052
Cl3 -0.00171 0.00091 -0.00161
Cl4 0.00296 0.00175 -0.00072
Cl5 -0.00034 -0.00147 0.00139
Cl6 0.00024 -0.00002 0.00203
Cl7 0.00457 0.00041 0.00166
Cl8 -0.00017 0.00152 0.00053
Cl9 0.00827 -0.00113 -0.01060
Cl10 -0.00060 0.00034 -0.00302
Cl11 0.00061 -0.00112 -0.00217
Cl12 -0.00074 0.00097 -0.00164
Cl13 0.00108 0.00052 -0.00097
Cl14 0.00105 0.00123 0.00126
Cl15 -0.00007 0.00012 0.00141
Cl16 -0.00050 -0.00002 -0.00016
Cl17 -0.00046 0.00040 0.00146
Cl18 -0.00002 0.00016 0.00105
Cu1 -0.00166 -0.00031 0.00060
Zn1 -0.00338 -0.00460 -0.00569
Zn2 0.00029 0.00047 -0.00245
Zn3 0.00057 0.00141 0.00267
Se1 0.00137 -0.00092 0.00125
Se2 0.00018 0.00076 -0.00096
Se3 0.00094 0.00044 0.00258

Na3 moved by 0.01500 0.00000 -0.00003
Na1 -0.00090 -0.00012 0.00052
Na2 0.00033 -0.00013 -0.00043
Na3 -0.04442 -0.01178 -0.01171
Na4 0.00340 -0.00045 -0.00009
Na5 0.00015 -0.00071 -0.00038
Si1 -0.00011 0.00235 -0.00113
Si2 -0.00034 -0.00119 -0.00118
Si3 0.00055 -0.00037 0.00147
Cl1 0.00009 -0.00054 0.00123
Cl2 -0.00051 -0.00012 0.00090
Cl3 -0.00096 0.00007 -0.00049
Cl4 -0.00031 -0.00074 0.00009
Cl5 -0.00088 -0.00086 0.00039
Cl6 0.00051 -0.00058 -0.00067
Cl7 0.00004 0.00003 0.00012
Cl8 0.00214 0.00023 -0.00242
Cl9 -0.00041 -0.00007 0.00055
Cl10 0.00189 0.00138 -0.00119
Cl11 0.01233 0.00779 0.00455
Cl12 0.00090 -0.00245 0.00037
Cl13 0.01402 0.00686 0.00996
Cl14 0.00098 0.00152 0.00014
Cl15 -0.00029 -0.00062 -0.00073
Cl16 -0.00052 -0.00006 -0.00040
Cl17 -0.00088 0.00031 0.00070
Cl18 0.00055 0.00029 0.00004
Cu1 -0.00080 -0.00055 0.00029
Zn1 -0.00154 0.00099 0.00004
Zn2 0.00008 0.00053 0.00008
Zn3 0.01320 -0.00188 -0.00074
Se1 0.00109 0.00071 -0.00007
Se2 0.00001 -0.00051 -0.00081
Se3 0.00059 0.00066 0.00102

Na3 moved by -0.01500 0.00000 0.00003
Na1 0.00018 0.00041 0.00020
Na2 0.00092 0.00058 -0.00007
Na3 0.04486 0.01088 0.01056
Na4 -0.00359 0.00097 0.00072
Na5 -0.00009 -0.00083 -0.00031
Si1 0.00059 -0.00243 -0.00152
Si2 0.00088 -0.00116 -0.00191
Si3 0.00123 -0.00052 -0.00008
Cl1 0.00001 -0.00048 0.00143
Cl2 -0.00025 0.00072 0.00129
Cl3 -0.00169 0.00078 -0.00076
Cl4 0.00125 0.00102 -0.00023
Cl5 -0.00101 -0.00089 0.00086
Cl6 0.00038 -0.00049 -0.00049
Cl7 -0.00034 0.00015 0.00062
Cl8 -0.00309 0.00033 0.00254
Cl9 -0.00062 0.00069 -0.00021
Cl10 -0.00203 -0.00079 0.00034
Cl11 -0.01062 -0.00962 -0.00577
Cl12 -0.00147 0.00214 -0.00134
Cl13 -0.01364 -0.00637 -0.00996
Cl14 0.00101 0.00136 0.00029
Cl15 -0.00008 -0.00081 -0.00028
Cl16 -0.00068 -0.00005 -0.00156
Cl17 -0.00126 0.00005 0.00036
Cl18 0.00008 0.00004 0.00031
Cu1 -0.00150 0.00026 0.00159
Zn1 0.00225 -0.00251 -0.00145
Zn2 0.00042 0.00072 -0.00019
Zn3 -0.01300 0.00362 0.00252
Se1 0.00092 0.00033 0.00005
Se2 -0.00005 0.00047 0.00099
Se3 0.00003 0.00142 0.00143

Na3 moved by -0.00201 0.01486 -0.00002
Na1 -0.00062 -0.00031 0.00021
Na2 0.00129 0.00373 0.00064
Na3 -0.00526 -0.01508 -0.00003
Na4 -0.00100 -0.00101 -0.00077
Na5 0.00009 -0.00031 -0.00057
Si1 0.00038 0.00052 -0.00276
Si2 -0.00011 0.00071 -0.00020
Si3 0.00227 -0.00216 0.00265
Cl1 0.00011 -0.00075 0.00116
Cl2 -0.00037 0.00016 0.00144
Cl3 -0.00126 0.00040 -0.00041
Cl4 0.00061 0.00017 0.00018
Cl5 -0.00122 -0.00066 0.00044
Cl6 0.00035 -0.00035 -0.00104
Cl7 -0.00129 0.00085 -0.00077
Cl8 -0.00021 0.00245 -0.00066
Cl9 -0.00106 -0.00049 0.00047
Cl10 -0.00092 -0.00154 0.00208
Cl11 0.00552 0.00588 0.00140
Cl12 -0.00166 0.00680 -0.00159
Cl13 0.00502 0.00415 0.00230
Cl14 0.00100 0.00167 0.00030
Cl15 -0.00010 -0.00043 0.00014
Cl16 -0.00054 -0.00005 -0.00044
Cl17 -0.00135 -0.00038 0.00015
Cl18 0.00070 -0.00028 -0.00022
Cu1 -0.00101 -0.00037 0.00020
Zn1 0.00310 0.00053 -0.00565
Zn2 0.00008 0.00032 -0.00065
Zn3 -0.00356 -0.00601 -0.00065
Se1 0.00084 0.00102 -0.00002
Se2 -0.00011 0.00078 0.00100
Se3 0.00029 0.00002 0.00168

Na3 moved by 0.00201 -0.01486 0.00002
Na1 -0.00011 0.00061 0.00051
Na2 -0.00003 -0.00327 -0.00112
Na3 0.00516 0.01438 -0.00142
Na4 0.00080 0.00147 0.00143
Na5 -0.00004 -0.00123 -0.00012
Si1 0.00010 -0.00053 0.00014
Si2 0.00067 -0.00306 -0.00291
Si3 -0.00046 0.00124 -0.00125
Cl1 -0.00001 -0.00027 0.00151
Cl2 -0.00038 0.00042 0.00075
Cl3 -0.00139 0.00043 -0.00083
Cl4 0.00031 0.00010 -0.00032
Cl5 -0.00067 -0.00109 0.00082
Cl6 0.00054 -0.00072 -0.00012
Cl7 0.00098 -0.00065 0.00149
Cl8 -0.00074 -0.00190 0.00083
Cl9 0.00003 0.00111 -0.00012
Cl10 0.00075 0.00227 -0.00294
Cl11 -0.00456 -0.00825 -0.00294
Cl12 0.00135 -0.00751 0.00074
Cl13 -0.00359 -0.00315 -0.00172
Cl14 0.00099 0.00120 0.00014
Cl15 -0.00027 -0.00100 -0.00114
Cl16 -0.00066 -0.00007 -0.00151
Cl17 -0.00079 0.00074 0.00092
Cl18 -0.00008 0.00061 0.00057
Cu1 -0.00129 0.00007 0.00167
Zn1 -0.00235 -0.00205 0.00417
Zn2 0.00042 0.00093 0.00054
Zn3 0.00374 0.00789 0.00234
Se1 0.00116 0.00002 -0.00001
Se2 0.00009 -0.00083 -0.00087
Se3 0.00033 0.00205 0.00078

Na3 moved by -0.00318 -0.00184 0.01454
Na1 0.00065 0.00059 0.00267
Na2 0.00039 -0.00037 -0.00170
Na3 0.00013 0.00299 -0.01739
Na4 -0.00107 -0.00059 -0.00067
Na5 -0.00010 -0.00085 0.00041
Si1 0.00105 -0.00497 -0.00151
Si2 0.00053 -0.00166 -0.00013
Si3 0.00172 0.00007 0.00311
Cl1 -0.00020 0.00012 0.00044
Cl2 -0.00043 0.00141 0.00187
Cl3 -0.00185 0.00117 -0.00097
Cl4 0.00138 0.00169 -0.00050
Cl5 -0.00108 -0.00092 0.00047
Cl6 0.00077 -0.00116 -0.00205
Cl7 -0.00107 0.00025 -0.00063
Cl8 -0.00424 0.00106 0.00913
Cl9 -0.00003 0.00129 0.00104
Cl10 -0.00081 0.00152 0.00185
Cl11 0.00155 -0.00094 0.00186
Cl12 0.00012 -0.00162 0.00182
Cl13 0.00322 0.00134 0.00511
Cl14 0.00080 0.00166 -0.00077
Cl15 -0.00031 -0.00084 -0.00239
Cl16 -0.00066 0.00007 -0.00278
Cl17 -0.00124 -0.00003 0.00015
Cl18 0.00046 0.00000 -0.00033
Cu1 -0.00102 0.00038 0.00276
Zn1 0.00114 -0.00724 -0.00045
Zn2 0.00011 0.00041 0.00271
Zn3 -0.00022 0.00135 -0.00475
Se1 0.00136 0.00059 -0.00117
Se2 -0.00127 0.00110 0.00175
Se3 0.00020 0.00210 0.00103

Na3 moved by 0.00318 0.00184 -0.01454
Na1 -0.00139 -0.00030 -0.00197
Na2 0.00086 0.00081 0.00120
Na3 0.00006 -0.00421 0.01694
Na4 0.00091 0.00108 0.00136
Na5 0.00015 -0.00069 -0.00109
Si1 -0.00055 0.00487 -0.00115
Si2 0.00001 -0.00069 -0.00295
Si3 0.00008 -0.00095 -0.00172
Cl1 0.00030 -0.00114 0.00222
Cl2 -0.00033 -0.00080 0.00034
Cl3 -0.00079 -0.00032 -0.00027
Cl4 -0.00044 -0.00140 0.00036
Cl5 -0.00082 -0.00084 0.00078
Cl6 0.00012 0.00009 0.00089
Cl7 0.00076 -0.00007 0.00136
Cl8 0.00359 -0.00030 -0.00986
Cl9 -0.00100 -0.00068 -0.00072
Cl10 0.00070 -0.00094 -0.00273
Cl11 -0.00077 -0.00146 -0.00348
Cl12 -0.00076 0.00146 -0.00286
Cl13 -0.00175 -0.00039 -0.00449
Cl14 0.00119 0.00121 0.00120
Cl15 -0.00006 -0.00060 0.00139
Cl16 -0.00054 -0.00018 0.00083
Cl17 -0.00090 0.00039 0.00092
Cl18 0.00017 0.00033 0.00067
Cu1 -0.00127 -0.00067 -0.00088
Zn1 -0.00045 0.00580 -0.00094
Zn2 0.00039 0.00084 -0.00282
Zn3 0.00032 0.00049 0.00640
Se1 0.00065 0.00045 0.00114
Se2 0.00116 -0.00117 -0.00148
Se3 0.00043 -0.00003 0.00141

Na4 moved by 0.01500 0.00000 -0.00003
Na1 0.00111 -0.00004 0.00012
Na2 0.00196 0.00035 -0.00028
Na3 0.00367 -0.00096 -0.00092
Na4 -0.02867 0.01405 0.00268
Na5 -0.00068 -0.00078 0.00025
Si1 0.00042 -0.00003 -0.00112
Si2 0.00098 -0.00086 -0.00173
Si3 0.00135 -0.00049 0.00049
Cl1 -0.00002 -0.00046 0.00127
Cl2 -0.00044 0.00034 0.00098
Cl3 -0.00133 0.00040 -0.00061
Cl4 0.00054 0.00019 -0.00014
Cl5 -0.00106 -0.00087 0.00076
Cl6 0.00040 -0.00058 -0.00059
Cl7 -0.00041 0.00024 0.00031
Cl8 0.00127 0.00304 0.00134
Cl9 0.00221 -0.00754 -0.00005
Cl10 0.00197 0.00283 0.00315
Cl11 0.00433 -0.00165 -0.00592
Cl12 -0.00012 -0.00063 -0.00052
Cl13 0.00577 -0.00783 0.00116
Cl14 0.00098 0.00166 0.00030
Cl15 0.00107 -0.00027 -0.00167
Cl16 -0.00036 0.00006 -0.00122
Cl17 -0.00141 0.00012 0.00027
Cl18 0.00009 -0.00005 0.00033
Cu1 -0.00113 -0.00009 0.00103
Zn1 0.01022 -0.00474 -0.00252
Zn2 -0.00023 -0.00017 -0.00083
Zn3 -0.00317 0.00313 0.00219
Se1 0.00093 0.00046 0.00022
Se2 0.00012 -0.00019 -0.00017
Se3 -0.00037 0.00135 0.00144

Na4 moved by -0.01500 0.00000 0.00003
Na1 -0.00186 0.00033 0.00057
Na2 -0.00070 0.00010 -0.00021
Na3 -0.00331 -0.00009 -0.00030
Na4 0.02873 -0.01373 -0.00224
Na5 0.00074 -0.00077 -0.00093
Si1 0.00007 -0.00002 -0.00153
Si2 -0.00044 -0.00147 -0.00136
Si3 0.00044 -0.00042 0.00091
Cl1 0.00012 -0.00056 0.00139
Cl2 -0.00031 0.00025 0.00121
Cl3 -0.00131 0.00044 -0.00064
Cl4 0.00039 0.00009 0.00000
Cl5 -0.00083 -0.00088 0.00049
Cl6 0.00049 -0.00049 -0.00056
Cl7 0.00011 -0.00005 0.00043
Cl8 -0.00270 -0.00265 -0.00136
Cl9 -0.00329 0.00836 0.00039
Cl10 -0.00172 -0.00201 -0.00382
Cl11 -0.00352 -0.00072 0.00451
Cl12 -0.00055 0.00047 -0.00051
Cl13 -0.00436 0.00858 -0.00056
Cl14 0.00101 0.00120 0.00014
Cl15 -0.00148 -0.00118 0.00070
Cl16 -0.00084 -0.00017 -0.00073
Cl17 -0.00073 0.00025 0.00080
Cl18 0.00054 0.00038 0.00002
Cu1 -0.00117 -0.00020 0.00084
Zn1 -0.00954 0.00336 0.00107
Zn2 0.00075 0.00143 0.00072
Zn3 0.00333 -0.00128 -0.00051
Se1 0.00108 0.00058 -0.00024
Se2 -0.00015 0.00015 0.00032
Se3 0.00099 0.00071 0.00101

Na4 moved by -0.00201 0.01486 -0.00002
Na1 -0.00100 0.00018 0.00179
Na2 0.00015 0.00142 0.00176
Na3 -0.00099 -0.00177 -0.00177
Na4 0.01754 -0.04848 0.00915
Na5 0.00003 0.00103 -0.00318
Si1 0.00007 0.00192 -0.00063
Si2 0.00088 0.00100 -0.00115
Si3 0.00117 -0.00097 0.00046
Cl1 0.00004 -0.00096 0.00143
Cl2 -0.00034 -0.00036 0.00058
Cl3 -0.00123 0.00010 -0.00067
Cl4 0.00039 -0.00016 -0.00011
Cl5 -0.00098 -0.00077 0.00071
Cl6 0.00035 -0.00031 -0.00037
Cl7 -0.00038 0.00034 0.00035
Cl8 0.00085 0.00453 0.00062
Cl9 -0.00765 0.01988 0.00152
Cl10 0.00239 0.00377 0.00086
Cl11 -0.00053 0.00158 -0.00036
Cl12 -0.00092 -0.00126 0.00004
Cl13 -0.00857 0.01977 -0.00175
Cl14 0.00092 0.00175 0.00001
Cl15 -0.00019 0.00155 -0.00098
Cl16 -0.00046 0.00002 -0.00069
Cl17 -0.00149 -0.00037 0.00040
Cl18 0.00008 -0.00016 0.00019
Cu1 -0.00105 -0.00026 0.00063
Zn1 -0.00403 -0.00516 -0.00512
Zn2 -0.00026 0.00004 -0.00066
Zn3 0.00335 0.00208 -0.00653
Se1 0.00103 0.00066 0.00020
Se2 -0.00007 -0.00064 0.00104
Se3 0.00089 0.00001 0.00218

Na4 moved by 0.00201 -0.01486 0.00002
Na1 0.00028 0.00013 -0.00108
Na2 0.00109 -0.00098 -0.00225
Na3 0.00135 0.00078 0.00051
Na4 -0.01778 0.04904 -0.00896
Na5 0.00002 -0.00256 0.00246
Si1 0.00042 -0.00197 -0.00201
Si2 -0.00035 -0.00336 -0.00197
Si3 0.00062 0.00007 0.00093
Cl1 0.00006 -0.00006 0.00123
Cl2 -0.00042 0.00096 0.00161
Cl3 -0.00142 0.00074 -0.00057
Cl4 0.00054 0.00044 -0.00003
Cl5 -0.00091 -0.00098 0.00054
Cl6 0.00054 -0.00076 -0.00079
Cl7 0.00008 -0.00015 0.00038
Cl8 -0.00179 -0.00397 -0.00047
Cl9 0.00593 -0.01799 -0.00112
Cl10 -0.00243 -0.00318 -0.00169
Cl11 0.00143 -0.00393 -0.00131
Cl12 0.00026 0.00110 -0.00107
Cl13 0.01067 -0.02019 0.00270
Cl14 0.00107 0.00111 0.00043
Cl15 -0.00020 -0.00302 0.00003
Cl16 -0.00074 -0.00014 -0.00127
Cl17 -0.00063 0.00073 0.00068
Cl18 0.00055 0.00049 0.00016
Cu1 -0.00125 -0.00004 0.00124
Zn1 0.00470 0.00362 0.00370
Zn2 0.00077 0.00123 0.00056
Zn3 -0.00322 -0.00025 0.00831
Se1 0.00098 0.00038 -0.00023
Se2 0.00004 0.00060 -0.00091
Se3 -0.00026 0.00208 0.00027

Na4 moved by -0.00318 -0.00184 0.01454
Na1 -0.00206 0.00166 0.00104
Na2 0.00028 0.00078 -0.00048
Na3 -0.00088 -0.00138 -0.00168
Na4 0.00677 0.01229 -0.03365
Na5 0.00081 -0.00359 0.00005
Si1 0.00020 -0.00121 0.00017
Si2 0.00069 -0.00250 -0.00245
Si3 0.00050 -0.00158 0.00421
Cl1 0.00001 -0.00036 0.00145
Cl2 -0.00041 0.00027 0.00054
Cl3 -0.00179 0.00092 -0.00114
Cl4 0.00081 0.00041 -0.00047
Cl5 -0.00046 -0.00053 0.00002
Cl6 0.00083 -0.00077 -0.00209
Cl7 -0.00051 0.00054 -0.00110
Cl8 0.00034 0.00053 0.00260
Cl9 -0.00136 0.00097 0.00239
Cl10 0.00036 0.00059 0.00300
Cl11 -0.00576 -0.00061 0.01241
Cl12 -0.00005 0.00152 -0.00049
Cl13 0.00158 -0.00352 0.00320
Cl14 0.00104 0.00014 -0.00093
Cl15 -0.00347 -0.00377 0.00737
Cl16 -0.00141 -0.00012 -0.00225
Cl17 -0.00093 0.00054 0.00074
Cl18 0.00004 0.00046 0.00057
Cu1 -0.00097 -0.00020 0.00199
Zn1 0.00031 -0.00220 -0.00426
Zn2 0.00204 0.00327 0.00597
Zn3 0.00221 -0.00665 0.00376
Se1 0.00124 0.00135 -0.00182
Se2 -0.00030 0.00088 -0.00060
Se3 0.00027 0.00185 0.00191

Na4 moved by 0.00318 0.00184 -0.01454
Na1 0.00135 -0.00138 -0.00032
Na2 0.00097 -0.00034 -0.00002
Na3 0.00122 0.00037 0.00040
Na4 -0.00666 -0.01165 0.03434
Na5 -0.00077 0.00208 -0.00073
Si1 0.00030 0.00115 -0.00282
Si2 -0.00015 0.00016 -0.00063
Si3 0.00129 0.00069 -0.00282
Cl1 0.00008 -0.00065 0.00120
Cl2 -0.00035 0.00033 0.00166
Cl3 -0.00086 -0.00008 -0.00010
Cl4 0.00012 -0.00012 0.00033
Cl5 -0.00143 -0.00122 0.00123
Cl6 0.00006 -0.00030 0.00093
Cl7 0.00021 -0.00036 0.00184
Cl8 -0.00125 0.00002 -0.00244
Cl9 0.00039 -0.00048 -0.00206
Cl10 -0.00050 -0.00003 -0.00386
Cl11 0.00608 -0.00186 -0.01293
Cl12 -0.00061 -0.00167 -0.00053
Cl13 -0.00019 0.00450 -0.00268
Cl14 0.00094 0.00274 0.00137
Cl15 0.00325 0.00246 -0.00939
Cl16 0.00021 0.00001 0.00030
Cl17 -0.00121 -0.00018 0.00032
Cl18 0.00059 -0.00014 -0.00023
Cu1 -0.00133 -0.00010 -0.00012
Zn1 0.00043 0.00070 0.00289
Zn2 -0.00154 -0.00203 -0.00612
Zn3 -0.00204 0.00837 -0.00203
Se1 0.00077 -0.00031 0.00179
Se2 0.00027 -0.00091 0.00074
Se3 0.00035 0.00023 0.00052

Na5 moved by 0.01500 0.00000 -0.00003
Na1 0.00011 0.00040 0.00028
Na2 0.00095 0.00019 -0.00069
Na3 0.00030 -0.00042 -0.00072
Na4 -0.00080 0.00016 0.00097
Na5 -0.02106 -0.00487 0.00215
Si1 0.00035 -0.00009 -0.00163
Si2 0.01447 -0.00437 -0.00362
Si3 0.00204 -0.00075 -0.00043
Cl1 -0.00119 0.00021 0.00121
Cl2 -0.00042 0.00040 0.00130
Cl3 -0.00129 0.00040 -0.00052
Cl4 0.00040 0.00014 -0.00002
Cl5 -0.00108 -0.00095 0.00063
Cl6 -0.00124 -0.00007 -0.00132
Cl7 -0.00010 0.00007 0.00095
Cl8 -0.00060 -0.00032 0.00013
Cl9 0.00089 0.00113 -0.00470
Cl10 -0.00074 0.00032 -0.00010
Cl11 0.00047 -0.00141 -0.00062
Cl12 -0.00041 -0.00006 -0.00040
Cl13 0.00096 0.00049 0.00020
Cl14 0.00103 0.00206 0.00040
Cl15 0.00161 -0.00612 -0.00019
Cl16 -0.00036 -0.00018 -0.00100
Cl17 -0.00352 0.00023 0.00039
Cl18 0.00082 0.00606 0.00598
Cu1 -0.00105 -0.00014 0.00097
Zn1 0.00373 0.00144 -0.00332
Zn2 -0.00063 0.00006 -0.00128
Zn3 -0.00012 0.00097 0.00078
Se1 0.00096 0.00060 0.00025
Se2 -0.00003 -0.00001 0.00012
Se3 0.00553 0.00443 0.00384

Na5 moved by -0.01500 0.00000 0.00003
Na1 -0.00086 -0.00010 0.00043
Na2 0.00031 0.00025 0.00019
Na3 0.00006 -0.00059 -0.00054
Na4 0.00061 0.00034 -0.00032
Na5 0.02180 0.00323 -0.00300
Si1 0.00014 0.00004 -0.00101
Si2 -0.01399 0.00216 0.00057
Si3 -0.00028 -0.00012 0.00185
Cl1 0.00129 -0.00125 0.00146
Cl2 -0.00034 0.00020 0.00089
Cl3 -0.00136 0.00044 -0.00072
Cl4 0.00053 0.00014 -0.00012
Cl5 -0.00080 -0.00080 0.00062
Cl6 0.00212 -0.00102 0.00020
Cl7 -0.00021 0.00012 -0.00023
Cl8 -0.00035 0.00087 0.00001
Cl9 -0.00191 -0.00053 0.00505
Cl10 0.00062 0.00025 -0.00076
Cl11 0.00038 -0.00094 -0.00095
Cl12 -0.00026 -0.00010 -0.00062
Cl13 0.00046 0.00045 0.00034
Cl14 0.00095 0.00081 0.00003
Cl15 -0.00203 0.00460 -0.00083
Cl16 -0.00085 0.00007 -0.00095
Cl17 0.00137 0.00012 0.00066
Cl18 0.00002 -0.00549 -0.00548
Cu1 -0.00125 -0.00016 0.00090
Zn1 -0.00303 -0.00298 0.00200
Zn2 0.00115 0.00120 0.00118
Zn3 0.00026 0.00085 0.00093
Se1 0.00105 0.00044 -0.00028
Se2 0.00001 -0.00002 0.00002
Se3 -0.00565 -0.00247 -0.00154

Na5 moved by -0.00201 0.01486 -0.00002
Na1 -0.00122 0.00259 0.00037
Na2 0.00074 -0.00014 -0.00044
Na3 0.00022 -0.00005 -0.00063
Na4 -0.00001 0.00204 -0.00241
Na5 -0.00140 -0.02380 0.00062
Si1 0.00020 0.00038 -0.00154
Si2 -0.00129 -0.00868 -0.00856
Si3 0.00125 -0.00165 0.00031
Cl1 0.00004 -0.00001 0.00250
Cl2 -0.00038 0.00024 0.00119
Cl3 -0.00120 0.00031 -0.00051
Cl4 0.00039 0.00003 -0.00003
Cl5 -0.00095 -0.00071 0.00069
Cl6 0.00030 -0.00051 -0.00180
Cl7 -0.00013 0.00015 0.00056
Cl8 -0.00083 -0.00044 0.00038
Cl9 -0.00050 0.00172 -0.00165
Cl10 0.00019 0.00050 -0.00002
Cl11 0.00053 -0.00145 -0.00075
Cl12 -0.00049 -0.00025 -0.00086
Cl13 0.00073 -0.00027 0.00002
Cl14 0.00171 -0.00246 0.00031
Cl15 -0.00501 0.01219 -0.00168
Cl16 -0.00125 -0.00039 -0.00151
Cl17 0.00080 0.00278 0.00260
Cl18 0.00289 0.00614 0.00584
Cu1 -0.00106 -0.00016 0.00128
Zn1 0.00212 -0.00109 -0.00125
Zn2 0.00119 0.00552 0.00470
Zn3 0.00008 0.00134 0.00134
Se1 0.00101 0.00082 -0.00075
Se2 -0.00005 -0.00016 -0.00007
Se3 0.00136 0.00545 0.00175

Na5 moved by 0.00201 -0.01486 0.00002
Na1 0.00050 -0.00229 0.00035
Na2 0.00052 0.00058 -0.00006
Na3 0.00013 -0.00096 -0.00063
Na4 -0.00018 -0.00156 0.00311
Na5 0.00085 0.02333 -0.00135
Si1 0.00029 -0.00045 -0.00111
Si2 0.00174 0.00624 0.00544
Si3 0.00051 0.00081 0.00112
Cl1 0.00006 -0.00099 0.00015
Cl2 -0.00038 0.00036 0.00101
Cl3 -0.00145 0.00053 -0.00073
Cl4 0.00054 0.00026 -0.00010
Cl5 -0.00093 -0.00105 0.00056
Cl6 0.00060 -0.00062 0.00068
Cl7 -0.00017 0.00003 0.00016
Cl8 -0.00010 0.00097 -0.00024
Cl9 -0.00052 -0.00108 0.00192
Cl10 -0.00032 0.00007 -0.00082
Cl11 0.00033 -0.00090 -0.00082
Cl12 -0.00018 0.00009 -0.00017
Cl13 0.00069 0.00120 0.00052
Cl14 0.00028 0.00530 0.00014
Cl15 0.00508 -0.01482 0.00054
Cl16 0.00006 0.00028 -0.00044
Cl17 -0.00296 -0.00231 -0.00147
Cl18 -0.00206 -0.00571 -0.00538
Cu1 -0.00124 -0.00013 0.00059
Zn1 -0.00140 -0.00036 -0.00016
Zn2 -0.00070 -0.00427 -0.00485
Zn3 0.00006 0.00048 0.00037
Se1 0.00100 0.00020 0.00073
Se2 0.00003 0.00012 0.00021
Se3 -0.00070 -0.00334 0.00071

Na5 moved by -0.00318 -0.00184 0.01454
Na1 -0.00085 0.00013 -0.00072
Na2 -0.00003 0.00048 0.00229
Na3 0.00011 -0.00081 0.00010
Na4 0.00064 -0.00265 0.00070
Na5 0.00769 0.00443 -0.03415
Si1 -0.00010 0.00043 0.00141
Si2 -0.00163 -0.00279 -0.00837
Si3 -0.00301 0.00558 0.00994
Cl1 0.00064 -0.00128 0.00360
Cl2 -0.00030 -0.00050 -0.00021
Cl3 -0.00179 0.00052 -0.00129
Cl4 0.00105 0.00017 -0.00066
Cl5 0.00072 -0.00122 -0.00052
Cl6 0.00212 -0.00639 0.00560
Cl7 -0.00095 0.00017 -0.00268
Cl8 0.00005 0.00126 0.00086
Cl9 -0.00297 -0.00246 0.01931
Cl10 0.00052 0.00094 -0.00107
Cl11 0.00035 -0.00044 -0.00182
Cl12 -0.00040 -0.00038 -0.00108
Cl13 0.00080 0.00053 -0.00033
Cl14 0.00077 0.00244 0.00058
Cl15 0.00002 0.00044 0.00221
Cl16 -0.00084 -0.00016 -0.00071
Cl17 -0.00032 0.00115 0.00231
Cl18 0.00130 0.00308 0.00362
Cu1 -0.00144 0.00000 0.00112
Zn1 -0.00588 -0.00377 -0.00355
Zn2 0.00038 0.00086 -0.00125
Zn3 0.00059 0.00069 0.00216
Se1 0.00129 -0.00086 -0.00053
Se2 -0.00001 0.00007 -0.00063
Se3 0.00148 0.00034 0.00377

Na5 moved by 0.00318 0.00184 -0.01454
Na1 0.00012 0.00017 0.00144
Na2 0.00129 -0.00003 -0.00278
Na3 0.00024 -0.00020 -0.00137
Na4 -0.00082 0.00312 -0.00004
Na5 -0.00727 -0.00577 0.03292
Si1 0.00060 -0.00048 -0.00406
Si2 0.00216 0.00041 0.00532
Si3 0.00482 -0.00651 -0.00862
Cl1 -0.00055 0.00027 -0.00095
Cl2 -0.00046 0.00110 0.00240
Cl3 -0.00086 0.00032 0.00005
Cl4 -0.00012 0.00011 0.00052
Cl5 -0.00262 -0.00053 0.00179
Cl6 -0.00114 0.00539 -0.00755
Cl7 0.00064 0.00002 0.00341
Cl8 -0.00099 -0.00071 -0.00070
Cl9 0.00151 0.00279 -0.01759
Cl10 -0.00064 -0.00036 0.00023
Cl11 0.00050 -0.00190 0.00025
Cl12 -0.00027 0.00022 0.00006
Cl13 0.00062 0.00041 0.00089
Cl14 0.00122 0.00042 -0.00016
Cl15 -0.00042 -0.00179 -0.00321
Cl16 -0.00036 0.00004 -0.00126
Cl17 -0.00182 -0.00077 -0.00123
Cl18 -0.00066 -0.00276 -0.00333
Cu1 -0.00085 -0.00030 0.00076
Zn1 0.00653 0.00224 0.00210
Zn2 0.00013 0.00039 0.00117
Zn3 -0.00044 0.00113 -0.00046
Se1 0.00072 0.00192 0.00051
Se2 -0.00001 -0.00011 0.00077
Se3 -0.00079 0.00175 -0.00130

Si1 moved by 0.01500 0.00000 -0.00003
Na1 -0.00024 0.00024 0.00005
Na2 0.00140 0.00190 0.00353
Na3 -0.00018 -0.00039 0.00013
Na4 0.00008 0.00009 0.00030
Na5 0.00013 -0.00080 -0.00069
Si1 -0.33495 0.01010 -0.02564
Si2 0.00088 -0.00133 -0.00112
Si3 -0.00009 0.00290 0.00043
Cl1 -0.00126 -0.00058 0.00062
Cl2 0.02389 -0.00482 -0.00813
Cl3 0.14354 -0.05053 0.09604
Cl4 0.14941 0.04458 -0.06711
Cl5 -0.00030 -0.00347 0.00072
Cl6 0.00024 -0.00083 0.00030
Cl7 -0.00086 -0.00039 -0.00007
Cl8 -0.00038 0.00040 0.00004
Cl9 0.00013 0.00090 0.00117
Cl10 0.00023 0.00014 -0.00085
Cl11 0.00227 -0.00227 0.00030
Cl12 -0.00273 0.00071 -0.00187
Cl13 0.00053 0.00041 0.00017
Cl14 -0.00184 0.00102 -0.00058
Cl15 -0.00007 -0.00085 -0.00036
Cl16 0.00075 -0.00044 -0.00072
Cl17 -0.00096 0.00012 0.00074
Cl18 0.00042 0.00031 -0.00018
Cu1 -0.00278 -0.00677 0.00014
Zn1 -0.00027 -0.00098 -0.00063
Zn2 0.00093 0.00296 0.00150
Zn3 0.00043 -0.00467 0.00279
Se1 0.00403 0.00084 -0.00039
Se2 0.01726 0.01047 -0.00190
Se3 0.00037 0.00102 0.00127

Si1 moved by -0.01500 0.00000 0.00003
Na1 -0.00049 0.00006 0.00067
Na2 -0.00013 -0.00150 -0.00406
Na3 0.00052 -0.00060 -0.00140
Na4 -0.00026 0.00041 0.00037
Na5 -0.00008 -0.00074 0.00001
Si1 0.33884 -0.00217 0.00832
Si2 -0.00034 -0.00104 -0.00195
Si3 0.00188 -0.00375 0.00096
Cl1 0.00136 -0.00041 0.00201
Cl2 -0.02489 0.00606 0.01153
Cl3 -0.13915 0.04779 -0.09035
Cl4 -0.15863 -0.04815 0.07325
Cl5 -0.00161 0.00175 0.00053
Cl6 0.00066 -0.00025 -0.00147
Cl7 0.00055 0.00058 0.00080
Cl8 -0.00056 0.00013 0.00011
Cl9 -0.00117 -0.00029 -0.00084
Cl10 -0.00034 0.00043 0.00000
Cl11 -0.00143 -0.00010 -0.00186
Cl12 0.00203 -0.00093 0.00090
Cl13 0.00088 0.00053 0.00037
Cl14 0.00383 0.00186 0.00102
Cl15 -0.00030 -0.00059 -0.00065
Cl16 -0.00194 0.00032 -0.00122
Cl17 -0.00117 0.00024 0.00033
Cl18 0.00022 0.00002 0.00052
Cu1 0.00053 0.00646 0.00167
Zn1 0.00099 -0.00051 -0.00076
Zn2 -0.00043 -0.00172 -0.00160
Zn3 -0.00018 0.00653 -0.00110
Se1 -0.00202 0.00016 0.00037
Se2 -0.01740 -0.01166 0.00238
Se3 0.00025 0.00106 0.00116

Si1 moved by -0.00201 0.01486 -0.00002
Na1 -0.00088 -0.00109 0.00019
Na2 0.00431 0.00283 0.00240
Na3 0.00259 0.00033 -0.00515
Na4 -0.00012 0.00222 -0.00063
Na5 -0.00005 -0.00036 0.00020
Si1 0.05022 -0.32878 0.01285
Si2 -0.00121 0.00091 -0.00338
Si3 0.00506 0.00822 -0.00025
Cl1 0.00068 -0.00153 0.00220
Cl2 -0.01069 0.07210 0.07645
Cl3 -0.06813 0.04964 -0.05084
Cl4 0.02239 0.03034 -0.01318
Cl5 -0.00400 -0.00271 0.00136
Cl6 0.00043 -0.00199 -0.00160
Cl7 -0.00029 -0.00188 0.00183
Cl8 -0.00036 -0.00104 0.00021
Cl9 -0.00167 -0.00180 -0.00156
Cl10 0.00002 -0.00167 -0.00086
Cl11 0.00447 -0.00695 0.00217
Cl12 0.00290 0.00740 0.00117
Cl13 0.00021 0.00148 0.00804
Cl14 0.00148 0.00425 0.00272
Cl15 -0.00058 -0.00092 -0.00146
Cl16 -0.00127 0.00134 -0.00469
Cl17 -0.00069 -0.00013 0.00088
Cl18 0.00056 -0.00039 0.00070
Cu1 -0.00527 -0.00040 0.01199
Zn1 0.00124 0.00112 0.00016
Zn2 0.00260 -0.00455 0.00165
Zn3 -0.01554 -0.00115 -0.01906
Se1 0.00003 -0.00232 -0.00268
Se2 0.01135 0.17664 -0.02316
Se3 0.00022 0.00083 0.00132

Si1 moved by 0.00201 -0.01486 0.00002
Na1 0.00014 0.00137 0.00052
Na2 -0.00305 -0.00236 -0.00288
Na3 -0.00222 -0.00132 0.00387
Na4 -0.00006 -0.00171 0.00129
Na5 0.00010 -0.00118 -0.00088
Si1 -0.05258 0.31705 -0.01011
Si2 0.00174 -0.00323 0.00026
Si3 -0.00339 -0.00903 0.00165
Cl1 -0.00057 0.00051 0.00047
Cl2 0.01004 -0.07270 -0.07795
Cl3 0.06686 -0.04832 0.05071
Cl4 -0.02067 -0.02939 0.01256
Cl5 0.00220 0.00096 -0.00013
Cl6 0.00048 0.00090 0.00042
Cl7 0.00000 0.00205 -0.00108
Cl8 -0.00057 0.00156 -0.00006
Cl9 0.00063 0.00240 0.00188
Cl10 -0.00014 0.00224 0.00001
Cl11 -0.00360 0.00458 -0.00371
Cl12 -0.00354 -0.00751 -0.00218
Cl13 0.00122 -0.00056 -0.00740
Cl14 0.00050 -0.00134 -0.00227
Cl15 0.00021 -0.00051 0.00045
Cl16 0.00007 -0.00143 0.00269
Cl17 -0.00144 0.00048 0.00020
Cl18 0.00007 0.00071 -0.00035
Cu1 0.00293 0.00004 -0.01002
Zn1 -0.00052 -0.00260 -0.00156
Zn2 -0.00208 0.00574 -0.00174
Zn3 0.01551 0.00296 0.02055
Se1 0.00198 0.00334 0.00260
Se2 -0.01067 -0.16496 0.02105
Se3 0.00040 0.00125 0.00113

Si1 moved by -0.00318 -0.00184 0.01454
Na1 -0.00002 0.00095 0.00299
Na2 0.00568 0.00215 -0.00406
Na3 0.00015 -0.00201 -0.00056
Na4 0.00008 0.00075 0.00209
Na5 -0.00028 -0.00106 0.00231
Si1 0.05559 0.05120 -0.31582
Si2 0.00072 -0.00486 0.00673
Si3 -0.00060 -0.00350 -0.00170
Cl1 -0.00087 0.00233 -0.00212
Cl2 -0.01725 0.06754 0.13399
Cl3 0.06723 -0.03277 0.07658
Cl4 -0.10967 -0.04013 0.07740
Cl5 -0.00121 -0.00031 0.00083
Cl6 0.00041 0.00001 -0.00025
Cl7 0.00079 0.00108 0.00203
Cl8 -0.00053 -0.00043 -0.00173
Cl9 -0.00200 -0.00129 -0.00393
Cl10 0.00087 -0.00067 -0.00268
Cl11 -0.00033 -0.00032 -0.00033
Cl12 -0.00031 0.00116 0.00134
Cl13 0.00075 0.00239 -0.00066
Cl14 0.00127 -0.00009 -0.00191
Cl15 -0.00047 -0.00189 -0.00313
Cl16 -0.00100 -0.00187 0.00029
Cl17 -0.00205 0.00002 -0.00105
Cl18 0.00196 0.00029 -0.00197
Cu1 0.00261 0.00628 -0.00390
Zn1 0.00156 -0.00012 0.00408
Zn2 0.00082 0.00477 0.00237
Zn3 0.00285 -0.00637 0.00346
Se1 0.00018 0.00112 0.00212
Se2 -0.00675 -0.04681 0.02824
Se3 -0.00020 0.00245 -0.00107

Si1 moved by 0.00318 0.00184 -0.01454
Na1 -0.00072 -0.00066 -0.00227
Na2 -0.00445 -0.00172 0.00357
Na3 0.00021 0.00102 -0.00069
Na4 -0.00026 -0.00025 -0.00142
Na5 0.00034 -0.00048 -0.00300
Si1 -0.05166 -0.04271 0.31789
Si2 -0.00017 0.00250 -0.00981
Si3 0.00238 0.00266 0.00307
Cl1 0.00096 -0.00334 0.00476
Cl2 0.01673 -0.07276 -0.13904
Cl3 -0.06750 0.03284 -0.07740
Cl4 0.10464 0.03853 -0.07580
Cl5 -0.00068 -0.00143 0.00042
Cl6 0.00048 -0.00109 -0.00090
Cl7 -0.00109 -0.00090 -0.00128
Cl8 -0.00041 0.00096 0.00187
Cl9 0.00096 0.00191 0.00426
Cl10 -0.00099 0.00124 0.00183
Cl11 0.00116 -0.00203 -0.00126
Cl12 -0.00039 -0.00135 -0.00236
Cl13 0.00068 -0.00147 0.00119
Cl14 0.00072 0.00298 0.00235
Cl15 0.00009 0.00045 0.00213
Cl16 -0.00020 0.00176 -0.00224
Cl17 -0.00008 0.00034 0.00211
Cl18 -0.00134 0.00004 0.00231
Cu1 -0.00484 -0.00671 0.00571
Zn1 -0.00085 -0.00138 -0.00548
Zn2 -0.00028 -0.00354 -0.00249
Zn3 -0.00271 0.00824 -0.00169
Se1 0.00180 -0.00011 -0.00216
Se2 0.00663 0.04682 -0.02769
Se3 0.00082 -0.00036 0.00351

Si2 moved by 0.01500 0.00000 -0.00003
Na1 0.00072 -0.00594 0.00158
Na2 0.00018 -0.00005 0.00052
Na3 -0.00043 -0.00098 -0.00056
Na4 0.00062 0.00096 0.00102
Na5 0.01428 -0.00042 0.00089
Si1 0.00085 -0.00143 -0.00091
Si2 -0.31077 -0.00279 -0.02919
Si3 0.00020 0.00095 0.00125
Cl1 0.02685 -0.02123 0.03109
Cl2 -0.00039 0.00080 0.00110
Cl3 -0.00149 0.00081 -0.00148
Cl4 0.00032 0.00030 0.00000
Cl5 -0.00110 -0.00112 0.00067
Cl6 0.00132 -0.00128 -0.00131
Cl7 -0.00010 -0.00008 0.00011
Cl8 0.00014 0.00049 -0.00034
Cl9 -0.00327 0.00173 -0.00068
Cl10 0.00092 -0.00109 -0.00179
Cl11 0.00012 -0.00090 -0.00104
Cl12 0.00045 0.00002 -0.00183
Cl13 -0.00265 0.00093 0.00016
Cl14 0.00006 0.00089 0.00146
Cl15 0.00211 -0.00048 -0.00011
Cl16 -0.00103 0.00070 -0.00098
Cl17 0.12866 0.07334 0.07683
Cl18 0.11666 -0.01945 -0.07369
Cu1 -0.00112 -0.00028 0.00081
Zn1 0.00169 -0.00179 0.00467
Zn2 -0.00067 0.00068 -0.00160
Zn3 0.00101 0.00141 0.00164
Se1 0.00109 0.00003 0.00027
Se2 -0.00007 0.00035 -0.00009
Se3 0.02486 -0.02508 -0.00847

Si2 moved by -0.01500 0.00000 0.00003
Na1 -0.00141 0.00624 -0.00089
Na2 0.00107 0.00050 -0.00101
Na3 0.00078 -0.00002 -0.00070
Na4 -0.00081 -0.00048 -0.00035
Na5 -0.01420 -0.00124 -0.00156
Si1 -0.00036 0.00137 -0.00171
Si2 0.31260 -0.00623 0.01347
Si3 0.00162 -0.00186 0.00011
Cl1 -0.02619 0.01988 -0.02773
Cl2 -0.00036 -0.00020 0.00109
Cl3 -0.00115 0.00003 0.00024
Cl4 0.00062 -0.00001 -0.00015
Cl5 -0.00081 -0.00064 0.00059
Cl6 -0.00044 0.00023 0.00019
Cl7 -0.00020 0.00026 0.00063
Cl8 -0.00107 0.00002 0.00051
Cl9 0.00226 -0.00109 0.00101
Cl10 -0.00105 0.00167 0.00094
Cl11 0.00073 -0.00144 -0.00053
Cl12 -0.00112 -0.00019 0.00079
Cl13 0.00409 0.00002 0.00041
Cl14 0.00192 0.00194 -0.00100
Cl15 -0.00247 -0.00093 -0.00089
Cl16 -0.00016 -0.00080 -0.00098
Cl17 -0.12481 -0.06810 -0.07048
Cl18 -0.12342 0.02120 0.08040
Cu1 -0.00117 -0.00002 0.00106
Zn1 -0.00100 0.00030 -0.00611
Zn2 0.00114 0.00057 0.00147
Zn3 -0.00085 0.00042 0.00006
Se1 0.00092 0.00101 -0.00029
Se2 0.00005 -0.00039 0.00023
Se3 -0.02478 0.02798 0.01120

Si2 moved by -0.00201 0.01486 -0.00002
Na1 -0.00360 0.01112 0.00130
Na2 0.00039 -0.00157 -0.00154
Na3 0.00024 0.00143 -0.00090
Na4 0.00012 0.00236 -0.00076
Na5 -0.00509 -0.00867 -0.00384
Si1 0.00001 0.00220 -0.00491
Si2 0.04250 -0.34984 -0.01315
Si3 0.00042 0.00123 0.00344
Cl1 -0.02358 0.07981 -0.08842
Cl2 -0.00039 0.00051 0.00235
Cl3 -0.00049 -0.00055 0.00093
Cl4 -0.00026 -0.00065 0.00100
Cl5 -0.00033 -0.00099 -0.00007
Cl6 0.00090 -0.00136 -0.00272
Cl7 -0.00007 -0.00021 0.00004
Cl8 0.00090 -0.00986 0.00187
Cl9 0.00540 0.00431 0.00617
Cl10 -0.00110 -0.00099 0.00530
Cl11 0.00084 -0.00254 -0.00046
Cl12 -0.00060 -0.00070 -0.00127
Cl13 0.00056 -0.00078 0.00024
Cl14 0.00194 -0.00440 0.00153
Cl15 -0.00180 -0.00665 -0.00329
Cl16 -0.00030 -0.00307 -0.00151
Cl17 0.04827 0.06007 0.03907
Cl18 -0.03173 0.03005 0.02390
Cu1 -0.00093 0.00047 0.00157
Zn1 -0.00634 0.01384 -0.02392
Zn2 -0.00020 0.00907 0.00282
Zn3 -0.00012 0.00278 0.00161
Se1 0.00098 -0.00040 -0.00072
Se2 -0.00001 -0.00084 0.00027
Se3 -0.02656 0.17481 0.05405

Si2 moved by 0.00201 -0.01486 0.00002
Na1 0.00281 -0.01079 -0.00063
Na2 0.00086 0.00204 0.00106
Na3 0.00011 -0.00246 -0.00035
Na4 -0.00029 -0.00189 0.00144
Na5 0.00521 0.00723 0.00317
Si1 0.00048 -0.00227 0.00229
Si2 -0.04483 0.35902 0.01768
Si3 0.00136 -0.00215 -0.00206
Cl1 0.02284 -0.07935 0.08686
Cl2 -0.00037 0.00009 -0.00016
Cl3 -0.00216 0.00139 -0.00217
Cl4 0.00119 0.00093 -0.00115
Cl5 -0.00155 -0.00076 0.00133
Cl6 -0.00001 0.00031 0.00159
Cl7 -0.00024 0.00039 0.00069
Cl8 -0.00185 0.01039 -0.00176
Cl9 -0.00648 -0.00370 -0.00591
Cl10 0.00098 0.00157 -0.00620
Cl11 0.00000 0.00021 -0.00112
Cl12 -0.00007 0.00054 0.00026
Cl13 0.00086 0.00175 0.00032
Cl14 0.00004 0.00731 -0.00110
Cl15 0.00146 0.00526 0.00231
Cl16 -0.00088 0.00293 -0.00047
Cl17 -0.04930 -0.06005 -0.03737
Cl18 0.03262 -0.03026 -0.02376
Cu1 -0.00136 -0.00077 0.00031
Zn1 0.00711 -0.01551 0.02276
Zn2 0.00069 -0.00786 -0.00297
Zn3 0.00028 -0.00099 0.00009
Se1 0.00102 0.00145 0.00070
Se2 -0.00001 0.00080 -0.00013
Se3 0.02946 -0.18484 -0.05555

Si2 moved by -0.00318 -0.00184 0.01454
Na1 0.00345 -0.00194 -0.00767
Na2 0.00116 -0.00052 0.00314
Na3 0.00066 0.00074 0.00104
Na4 -0.00046 0.00019 -0.00059
Na5 -0.00465 -0.00701 -0.00838
Si1 0.00055 -0.00170 0.00716
Si2 0.04971 0.01942 -0.31937
Si3 0.00231 0.00106 0.00440
Cl1 0.02265 -0.08345 0.15286
Cl2 -0.00046 -0.00124 -0.00197
Cl3 -0.00316 0.00154 -0.00305
Cl4 0.00197 0.00095 -0.00225
Cl5 -0.00164 -0.00134 0.00031
Cl6 0.00021 -0.00172 -0.00220
Cl7 -0.00099 0.00061 -0.00121
Cl8 0.00072 -0.00377 0.00358
Cl9 0.00272 0.00362 0.00176
Cl10 -0.00038 0.00202 0.00030
Cl11 0.00076 -0.00166 -0.00234
Cl12 -0.00148 -0.00093 -0.00287
Cl13 0.00267 -0.00085 -0.00357
Cl14 0.00010 0.00408 0.00234
Cl15 -0.00083 0.00043 0.00221
Cl16 -0.00048 0.00450 -0.00170
Cl17 0.03455 0.02582 0.04901
Cl18 -0.09804 0.01728 0.09638
Cu1 -0.00097 -0.00031 0.00224
Zn1 -0.00141 -0.00741 -0.01073
Zn2 -0.00145 -0.00334 -0.00093
Zn3 0.00040 0.00183 0.00583
Se1 0.00103 0.00039 -0.00043
Se2 -0.00048 0.00094 -0.00235
Se3 -0.00874 0.03177 0.03905

Si2 moved by 0.00318 0.00184 -0.01454
Na1 -0.00418 0.00226 0.00842
Na2 0.00010 0.00096 -0.00363
Na3 -0.00031 -0.00175 -0.00232
Na4 0.00027 0.00029 0.00125
Na5 0.00468 0.00548 0.00770
Si1 -0.00007 0.00165 -0.00982
Si2 -0.03944 -0.03080 0.32199
Si3 -0.00053 -0.00197 -0.00301
Cl1 -0.02559 0.08923 -0.15925
Cl2 -0.00029 0.00184 0.00417
Cl3 0.00053 -0.00071 0.00183
Cl4 -0.00105 -0.00067 0.00211
Cl5 -0.00024 -0.00040 0.00095
Cl6 0.00069 0.00066 0.00104
Cl7 0.00069 -0.00042 0.00194
Cl8 -0.00167 0.00433 -0.00343
Cl9 -0.00374 -0.00301 -0.00140
Cl10 0.00025 -0.00142 -0.00114
Cl11 0.00008 -0.00068 0.00078
Cl12 0.00080 0.00075 0.00185
Cl13 -0.00124 0.00180 0.00415
Cl14 0.00189 -0.00125 -0.00190
Cl15 0.00046 -0.00187 -0.00322
Cl16 -0.00072 -0.00462 -0.00025
Cl17 -0.03660 -0.02529 -0.04872
Cl18 0.09215 -0.01563 -0.09252
Cu1 -0.00132 0.00001 -0.00036
Zn1 0.00217 0.00588 0.00934
Zn2 0.00195 0.00463 0.00083
Zn3 -0.00023 -0.00001 -0.00415
Se1 0.00098 0.00065 0.00040
Se2 0.00046 -0.00098 0.00249
Se3 0.00907 -0.02893 -0.03612

Si3 moved by 0.01500 0.00000 -0.00003
Na1 -0.00071 0.00014 0.00072
Na2 -0.00254 -0.00337 0.00324
Na3 -0.00016 0.00083 0.00030
Na4 0.00037 0.00059 0.00005
Na5 0.00118 -0.00024 -0.00410
Si1 -0.00073 0.00408 -0.00255
Si2 -0.00044 -0.00175 -0.00032
Si3 -0.33441 -0.00752 0.01681
Cl1 0.00036 0.00029 0.00057
Cl2 -0.00025 -0.00039 0.00191
Cl3 -0.00152 -0.00046 -0.00029
Cl4 0.00177 -0.00237 0.00030
Cl5 0.19040 0.07235 -0.03328
Cl6 0.04097 -0.03354 -0.04757
Cl7 0.08016 -0.02701 0.06544
Cl8 -0.00028 0.00006 -0.00005
Cl9 -0.00058 0.00025 0.00000
Cl10 -0.00031 0.00006 -0.00276
Cl11 0.00279 -0.00145 0.00057
Cl12 -0.00001 0.00061 -0.00027
Cl13 0.00055 0.00014 0.00072
Cl14 -0.00001 0.00324 -0.00104
Cl15 0.00007 -0.00193 -0.00082
Cl16 0.00092 0.00005 -0.00197
Cl17 -0.00136 0.00002 0.00026
Cl18 0.00106 0.00041 -0.00005
Cu1 -0.00207 -0.00973 0.00216
Zn1 -0.00049 -0.00084 0.00062
Zn2 0.00050 0.00226 0.00521
Zn3 -0.00014 0.00061 -0.00032
Se1 0.02174 0.00305 -0.00443
Se2 0.00253 0.00018 -0.00008
Se3 0.00064 0.00136 0.00101

Si3 moved by -0.01500 0.00000 0.00003
Na1 -0.00003 0.00016 0.00000
Na2 0.00378 0.00381 -0.00375
Na3 0.00052 -0.00183 -0.00157
Na4 -0.00055 -0.00009 0.00060
Na5 -0.00112 -0.00129 0.00337
Si1 0.00124 -0.00418 -0.00009
Si2 0.00098 -0.00060 -0.00277
Si3 0.32450 -0.00342 -0.00898
Cl1 -0.00026 -0.00130 0.00208
Cl2 -0.00051 0.00099 0.00029
Cl3 -0.00114 0.00131 -0.00096
Cl4 -0.00082 0.00263 -0.00043
Cl5 -0.17852 -0.06790 0.03147
Cl6 -0.03969 0.03315 0.04743
Cl7 -0.08286 0.02908 -0.06897
Cl8 -0.00066 0.00048 0.00019
Cl9 -0.00045 0.00036 0.00035
Cl10 0.00019 0.00051 0.00191
Cl11 -0.00194 -0.00087 -0.00211
Cl12 -0.00065 -0.00077 -0.00075
Cl13 0.00087 0.00079 -0.00016
Cl14 0.00199 -0.00037 0.00148
Cl15 -0.00044 0.00049 -0.00016
Cl16 -0.00214 -0.00017 0.00002
Cl17 -0.00078 0.00034 0.00081
Cl18 -0.00043 -0.00008 0.00039
Cu1 -0.00027 0.00949 -0.00028
Zn1 0.00119 -0.00066 -0.00203
Zn2 0.00009 -0.00099 -0.00533
Zn3 0.00028 0.00121 0.00201
Se1 -0.01979 -0.00079 0.00429
Se2 -0.00254 -0.00020 0.00022
Se3 -0.00002 0.00071 0.00142

Si3 moved by -0.00201 0.01486 -0.00002
Na1 -0.00115 0.00172 -0.00217
Na2 0.00125 0.00340 -0.00352
Na3 0.00030 -0.00236 -0.00044
Na4 -0.00019 -0.00032 -0.00086
Na5 -0.00043 -0.00208 0.00609
Si1 0.00372 0.00843 -0.00246
Si2 0.00176 0.00077 0.00037
Si3 0.04455 -0.32427 -0.00832
Cl1 -0.00009 -0.00094 0.00076
Cl2 -0.00085 -0.00195 -0.00008
Cl3 -0.00122 -0.00043 -0.00010
Cl4 -0.00266 -0.00164 0.00053
Cl5 0.03867 0.03849 -0.00865
Cl6 -0.03591 0.06823 0.06992
Cl7 -0.04153 0.04137 -0.04723
Cl8 -0.00071 0.00131 0.00086
Cl9 -0.00101 0.00071 0.00015
Cl10 0.00003 0.00076 0.00140
Cl11 -0.00062 0.00221 -0.00137
Cl12 -0.00057 -0.00143 -0.00160
Cl13 0.00073 0.00080 -0.00064
Cl14 0.00247 -0.00755 0.00463
Cl15 0.00008 0.00338 0.00657
Cl16 -0.00187 -0.00087 0.00242
Cl17 -0.00166 -0.00018 0.00014
Cl18 0.00005 -0.00040 -0.00029
Cu1 -0.01314 -0.00054 0.00266
Zn1 0.00151 -0.00276 -0.00089
Zn2 0.00851 0.00892 -0.02126
Zn3 0.00084 -0.00080 0.00457
Se1 -0.00229 0.17053 0.00045
Se2 0.00076 -0.00332 -0.00107
Se3 0.00066 0.00082 -0.00057

Si3 moved by 0.00201 -0.01486 0.00002
Na1 0.00042 -0.00144 0.00291
Na2 -0.00001 -0.00300 0.00305
Na3 0.00006 0.00137 -0.00083
Na4 0.00000 0.00082 0.00155
Na5 0.00048 0.00058 -0.00680
Si1 -0.00314 -0.00860 -0.00023
Si2 -0.00122 -0.00314 -0.00347
Si3 -0.04004 0.33588 0.00654
Cl1 0.00019 -0.00006 0.00189
Cl2 0.00008 0.00258 0.00230
Cl3 -0.00144 0.00128 -0.00114
Cl4 0.00353 0.00193 -0.00063
Cl5 -0.04085 -0.04105 0.01002
Cl6 0.03535 -0.06828 -0.06752
Cl7 0.04030 -0.04140 0.04672
Cl8 -0.00023 -0.00078 -0.00073
Cl9 -0.00001 -0.00010 0.00018
Cl10 -0.00015 -0.00020 -0.00228
Cl11 0.00148 -0.00460 -0.00019
Cl12 -0.00010 0.00127 0.00059
Cl13 0.00069 0.00013 0.00119
Cl14 -0.00049 0.01045 -0.00420
Cl15 -0.00045 -0.00483 -0.00767
Cl16 0.00069 0.00078 -0.00441
Cl17 -0.00047 0.00055 0.00093
Cl18 0.00058 0.00074 0.00064
Cu1 0.01098 0.00027 -0.00082
Zn1 -0.00082 0.00128 -0.00051
Zn2 -0.00809 -0.00786 0.02136
Zn3 -0.00072 0.00266 -0.00291
Se1 0.00423 -0.18181 0.00019
Se2 -0.00080 0.00332 0.00125
Se3 -0.00004 0.00126 0.00302

Si3 moved by -0.00318 -0.00184 0.01454
Na1 0.00028 0.00008 0.00134
Na2 -0.00022 -0.00359 0.00592
Na3 0.00099 0.00143 0.00196
Na4 -0.00038 -0.00001 0.00398
Na5 -0.00128 -0.00124 0.00869
Si1 -0.00021 -0.00302 -0.00345
Si2 0.00081 0.00149 0.00210
Si3 0.08585 0.03025 -0.27987
Cl1 -0.00053 -0.00089 0.00005
Cl2 -0.00021 0.00151 0.00239
Cl3 -0.00092 0.00168 -0.00035
Cl4 -0.00016 0.00168 0.00055
Cl5 -0.07837 -0.03662 0.03612
Cl6 -0.05446 0.07073 0.12579
Cl7 0.05454 -0.03520 0.08836
Cl8 -0.00065 0.00037 -0.00217
Cl9 -0.00061 0.00049 -0.00322
Cl10 0.00051 0.00049 -0.00500
Cl11 0.00247 -0.00545 -0.00416
Cl12 -0.00053 -0.00028 -0.00067
Cl13 0.00183 -0.00040 -0.00195
Cl14 0.00188 -0.00299 0.00302
Cl15 -0.00069 0.00138 -0.00283
Cl16 -0.00044 0.00044 0.00072
Cl17 -0.00163 -0.00072 -0.00039
Cl18 0.00059 -0.00069 -0.00109
Cu1 0.00138 0.00287 -0.00140
Zn1 -0.00027 -0.00189 0.00531
Zn2 0.00016 -0.00485 -0.00314
Zn3 -0.00222 0.00548 0.00114
Se1 -0.00765 -0.02373 0.02246
Se2 -0.00048 -0.00001 0.00172
Se3 0.00061 0.00122 -0.00192

Si3 moved by 0.00318 0.00184 -0.01454
Na1 -0.00101 0.00022 -0.00063
Na2 0.00145 0.00404 -0.00640
Na3 -0.00065 -0.00244 -0.00323
Na4 0.00020 0.00051 -0.00333
Na5 0.00132 -0.00027 -0.00937
Si1 0.00070 0.00292 0.00084
Si2 -0.00027 -0.00382 -0.00521
Si3 -0.07825 -0.04014 0.27670
Cl1 0.00062 -0.00013 0.00261
Cl2 -0.00055 -0.00091 -0.00020
Cl3 -0.00173 -0.00083 -0.00090
Cl4 0.00109 -0.00140 -0.00070
Cl5 0.07822 0.03555 -0.03414
Cl6 0.05166 -0.06614 -0.11991
Cl7 -0.05866 0.03719 -0.09058
Cl8 -0.00028 0.00016 0.00232
Cl9 -0.00042 0.00012 0.00356
Cl10 -0.00062 0.00008 0.00414
Cl11 -0.00166 0.00316 0.00267
Cl12 -0.00014 0.00013 -0.00035
Cl13 -0.00042 0.00134 0.00249
Cl14 0.00011 0.00586 -0.00258
Cl15 0.00033 -0.00279 0.00184
Cl16 -0.00075 -0.00055 -0.00266
Cl17 -0.00050 0.00107 0.00146
Cl18 0.00004 0.00102 0.00144
Cu1 -0.00376 -0.00312 0.00327
Zn1 0.00096 0.00040 -0.00672
Zn2 0.00031 0.00603 0.00302
Zn3 0.00239 -0.00371 0.00059
Se1 0.00977 0.02559 -0.02282
Se2 0.00046 0.00000 -0.00159
Se3 0.00000 0.00085 0.00436

Cl1 moved by 0.01500 0.00000 -0.00003
Na1 0.00054 -0.00051 -0.00048
Na2 0.00067 0.00024 -0.00061
Na3 0.00022 -0.00044 -0.00086
Na4 -0.00017 0.00022 0.00028
Na5 -0.00121 -0.00095 -0.00003
Si1 -0.00108 0.00042 -0.00247
Si2 0.02650 -0.02063 0.02600
Si3 0.00120 -0.00054 0.00017
Cl1 -0.04030 0.02248 -0.03140
Cl2 -0.00021 0.00035 0.00140
Cl3 -0.00027 0.00041 -0.00100
Cl4 0.00108 0.00007 0.00041
Cl5 -0.00092 -0.00095 0.00061
Cl6 0.00125 0.00087 0.00042
Cl7 -0.00012 0.00002 0.00059
Cl8 -0.00035 -0.00064 0.00026
Cl9 -0.00015 0.00008 0.00037
Cl10 -0.00023 0.00038 0.00016
Cl11 0.00046 -0.00122 -0.00058
Cl12 -0.00043 -0.00008 -0.00016
Cl13 0.00109 0.00068 0.00071
Cl14 0.00902 0.00066 0.00057
Cl15 -0.00055 -0.00109 -0.00102
Cl16 -0.00058 -0.00058 -0.00112
Cl17 0.00497 -0.00286 0.01565
Cl18 0.00099 0.00527 -0.01333
Cu1 -0.00119 -0.00014 0.00077
Zn1 -0.00043 -0.00060 -0.00272
Zn2 0.00092 0.00169 0.00053
Zn3 -0.00007 0.00084 0.00028
Se1 0.00097 0.00053 0.00000
Se2 0.00013 -0.00015 0.00033
Se3 -0.00177 -0.00383 0.00630

Cl1 moved by -0.01500 0.00000 0.00003
Na1 -0.00128 0.00087 0.00120
Na2 0.00059 0.00020 0.00013
Na3 0.00014 -0.00057 -0.00039
Na4 -0.00002 0.00027 0.00039
Na5 0.00127 -0.00059 -0.00067
Si1 0.00154 -0.00048 -0.00014
Si2 -0.02652 0.01858 -0.02964
Si3 0.00059 -0.00035 0.00123
Cl1 0.04101 -0.02404 0.03438
Cl2 -0.00055 0.00024 0.00079
Cl3 -0.00237 0.00043 -0.00026
Cl4 -0.00015 0.00022 -0.00058
Cl5 -0.00098 -0.00081 0.00064
Cl6 -0.00040 -0.00198 -0.00161
Cl7 -0.00019 0.00016 0.00014
Cl8 -0.00059 0.00119 -0.00012
Cl9 -0.00088 0.00054 -0.00004
Cl10 0.00011 0.00020 -0.00101
Cl11 0.00039 -0.00112 -0.00100
Cl12 -0.00024 -0.00009 -0.00087
Cl13 0.00033 0.00026 -0.00018
Cl14 -0.00706 0.00238 -0.00017
Cl15 0.00018 -0.00034 0.00003
Cl16 -0.00061 0.00048 -0.00082
Cl17 -0.00705 0.00323 -0.01432
Cl18 -0.00032 -0.00493 0.01376
Cu1 -0.00110 -0.00016 0.00110
Zn1 0.00113 -0.00090 0.00134
Zn2 -0.00043 -0.00043 -0.00067
Zn3 0.00022 0.00098 0.00145
Se1 0.00104 0.00051 -0.00002
Se2 -0.00015 0.00011 -0.00019
Se3 0.00233 0.00593 -0.00392

Cl1 moved by -0.00201 0.01486 -0.00002
Na1 -0.00142 0.00001 0.00059
Na2 0.00072 0.00053 0.00078
Na3 0.00014 -0.00075 0.00001
Na4 -0.00003 -0.00019 0.00045
Na5 0.00091 -0.00017 -0.00095
Si1 0.00033 -0.00112 0.00160
Si2 -0.02347 0.07758 -0.08632
Si3 0.00163 -0.00080 0.00050
Cl1 0.02849 -0.09991 0.10573
Cl2 -0.00039 -0.00013 0.00003
Cl3 -0.00172 0.00100 -0.00208
Cl4 0.00086 0.00072 -0.00138
Cl5 -0.00124 -0.00071 0.00089
Cl6 0.00122 0.00037 0.00024
Cl7 -0.00038 0.00028 0.00017
Cl8 -0.00090 0.00415 -0.00063
Cl9 -0.00156 -0.00009 -0.00132
Cl10 0.00019 0.00063 -0.00185
Cl11 0.00032 -0.00091 -0.00128
Cl12 -0.00043 -0.00003 -0.00101
Cl13 0.00079 0.00039 -0.00042
Cl14 -0.00146 0.00460 -0.00026
Cl15 0.00010 0.00091 0.00096
Cl16 -0.00025 0.00673 -0.00271
Cl17 -0.00042 -0.00340 -0.00025
Cl18 0.00162 -0.00300 -0.00286
Cu1 -0.00103 -0.00020 0.00129
Zn1 0.00108 -0.00238 0.00614
Zn2 -0.00020 -0.00272 -0.00094
Zn3 0.00032 0.00069 0.00191
Se1 0.00096 0.00076 0.00006
Se2 -0.00011 0.00041 -0.00054
Se3 -0.00471 0.01673 -0.01655

Cl1 moved by 0.00201 -0.01486 0.00002
Na1 0.00053 0.00051 0.00025
Na2 0.00054 -0.00009 -0.00127
Na3 0.00021 -0.00025 -0.00127
Na4 -0.00016 0.00069 0.00021
Na5 -0.00087 -0.00140 0.00026
Si1 0.00014 0.00106 -0.00422
Si2 0.02484 -0.08133 0.08759
Si3 0.00014 -0.00015 0.00086
Cl1 -0.02908 0.10027 -0.10754
Cl2 -0.00036 0.00072 0.00216
Cl3 -0.00092 -0.00016 0.00084
Cl4 0.00007 -0.00044 0.00122
Cl5 -0.00064 -0.00103 0.00035
Cl6 -0.00035 -0.00143 -0.00138
Cl7 0.00008 -0.00009 0.00057
Cl8 -0.00003 -0.00362 0.00080
Cl9 0.00054 0.00072 0.00167
Cl10 -0.00031 -0.00005 0.00101
Cl11 0.00053 -0.00143 -0.00029
Cl12 -0.00023 -0.00014 -0.00002
Cl13 0.00062 0.00053 0.00096
Cl14 0.00337 -0.00173 0.00069
Cl15 -0.00047 -0.00234 -0.00196
Cl16 -0.00093 -0.00660 0.00067
Cl17 -0.00181 0.00381 0.00117
Cl18 -0.00095 0.00343 0.00308
Cu1 -0.00126 -0.00010 0.00060
Zn1 -0.00037 0.00084 -0.00760
Zn2 0.00069 0.00395 0.00084
Zn3 -0.00017 0.00114 -0.00019
Se1 0.00105 0.00029 -0.00009
Se2 0.00008 -0.00045 0.00068
Se3 0.00548 -0.01515 0.01934

Cl1 moved by -0.00318 -0.00184 0.01454
Na1 -0.00289 0.00467 0.00581
Na2 0.00053 0.00029 -0.00171
Na3 0.00007 -0.00068 -0.00158
Na4 -0.00014 0.00039 0.00046
Na5 0.00009 0.00033 0.00205
Si1 -0.00015 0.00074 -0.00490
Si2 0.02759 -0.09159 0.15926
Si3 0.00001 -0.00103 -0.00069
Cl1 -0.02803 0.10973 -0.20317
Cl2 -0.00033 0.00105 0.00254
Cl3 -0.00164 -0.00082 0.00319
Cl4 0.00013 -0.00051 0.00194
Cl5 -0.00045 -0.00048 0.00093
Cl6 0.00079 -0.00004 -0.00014
Cl7 0.00027 -0.00020 0.00104
Cl8 -0.00047 -0.00042 -0.00010
Cl9 -0.00091 -0.00055 0.00067
Cl10 -0.00016 -0.00012 0.00019
Cl11 0.00040 -0.00115 0.00004
Cl12 -0.00008 0.00007 0.00045
Cl13 0.00048 0.00120 0.00184
Cl14 0.00025 -0.00093 -0.00063
Cl15 -0.00045 -0.00207 -0.00228
Cl16 -0.00107 -0.00466 -0.00040
Cl17 0.00927 -0.00370 0.01084
Cl18 -0.00802 -0.01051 0.02195
Cu1 -0.00131 -0.00005 0.00025
Zn1 0.00096 0.00021 -0.00202
Zn2 0.00120 0.00363 0.00095
Zn3 -0.00011 0.00072 -0.00136
Se1 0.00100 0.00050 0.00006
Se2 0.00019 -0.00047 0.00106
Se3 0.00295 -0.00356 0.00345

Cl1 moved by 0.00318 0.00184 -0.01454
Na1 0.00209 -0.00423 -0.00509
Na2 0.00073 0.00016 0.00123
Na3 0.00028 -0.00034 0.00033
Na4 -0.00004 0.00010 0.00022
Na5 -0.00003 -0.00187 -0.00273
Si1 0.00064 -0.00082 0.00228
Si2 -0.02397 0.08242 -0.15341
Si3 0.00181 0.00015 0.00207
Cl1 0.02512 -0.10382 0.19622
Cl2 -0.00043 -0.00045 -0.00036
Cl3 -0.00094 0.00170 -0.00460
Cl4 0.00078 0.00082 -0.00216
Cl5 -0.00146 -0.00129 0.00031
Cl6 0.00010 -0.00101 -0.00100
Cl7 -0.00058 0.00039 -0.00031
Cl8 -0.00048 0.00096 0.00022
Cl9 -0.00014 0.00116 -0.00035
Cl10 0.00004 0.00069 -0.00105
Cl11 0.00044 -0.00119 -0.00162
Cl12 -0.00058 -0.00023 -0.00148
Cl13 0.00094 -0.00026 -0.00131
Cl14 0.00180 0.00377 0.00111
Cl15 0.00008 0.00063 0.00129
Cl16 -0.00013 0.00458 -0.00152
Cl17 -0.01118 0.00401 -0.00961
Cl18 0.00830 0.01054 -0.02083
Cu1 -0.00099 -0.00025 0.00162
Zn1 -0.00025 -0.00170 0.00067
Zn2 -0.00071 -0.00237 -0.00110
Zn3 0.00026 0.00110 0.00308
Se1 0.00100 0.00053 -0.00007
Se2 -0.00022 0.00044 -0.00093
Se3 -0.00232 0.00568 -0.00115

Cl2 moved by 0.01500 0.00000 -0.00003
Na1 -0.00039 0.00014 0.00040
Na2 0.00464 0.00107 -0.00054
Na3 0.00005 -0.00052 -0.00072
Na4 -0.00016 0.00028 0.00030
Na5 -0.00001 -0.00077 -0.00026
Si1 0.02476 -0.00760 -0.01514
Si2 0.00025 -0.00119 -0.00162
Si3 0.00102 -0.00089 0.00083
Cl1 0.00022 -0.00049 0.00141
Cl2 -0.03658 0.00828 0.01478
Cl3 0.00015 0.00425 0.01423
Cl4 0.00528 -0.00500 -0.01595
Cl5 -0.00097 -0.00053 0.00042
Cl6 0.00045 -0.00051 -0.00068
Cl7 -0.00025 0.00032 0.00031
Cl8 -0.00050 0.00020 0.00011
Cl9 -0.00059 0.00086 0.00144
Cl10 0.00019 -0.00005 -0.00073
Cl11 0.00029 -0.00121 -0.00080
Cl12 0.00382 -0.00085 -0.00008
Cl13 0.00073 0.00055 0.00029
Cl14 0.00165 0.00152 0.00043
Cl15 -0.00020 -0.00070 -0.00052
Cl16 -0.00082 0.00000 -0.00102
Cl17 -0.00110 0.00020 0.00049
Cl18 0.00028 0.00015 0.00032
Cu1 -0.00084 0.00045 0.00063
Zn1 0.00074 -0.00063 -0.00080
Zn2 0.00014 0.00034 -0.00025
Zn3 0.00039 0.00110 0.00057
Se1 0.00054 0.00051 0.00012
Se2 -0.00342 -0.00034 0.00085
Se3 0.00025 0.00106 0.00117

Cl2 moved by -0.01500 0.00000 0.00003
Na1 -0.00034 0.00015 0.00033
Na2 -0.00377 -0.00077 -0.00003
Na3 0.00031 -0.00049 -0.00056
Na4 -0.00003 0.00022 0.00037
Na5 0.00007 -0.00077 -0.00042
Si1 -0.02401 0.00701 0.01160
Si2 0.00028 -0.00116 -0.00145
Si3 0.00076 0.00001 0.00055
Cl1 -0.00012 -0.00051 0.00124
Cl2 0.03606 -0.00701 -0.01188
Cl3 -0.00284 -0.00343 -0.01535
Cl4 -0.00439 0.00532 0.01606
Cl5 -0.00092 -0.00123 0.00083
Cl6 0.00045 -0.00056 -0.00049
Cl7 -0.00005 -0.00014 0.00044
Cl8 -0.00044 0.00033 0.00003
Cl9 -0.00046 -0.00025 -0.00112
Cl10 -0.00030 0.00060 -0.00013
Cl11 0.00056 -0.00115 -0.00075
Cl12 -0.00447 0.00081 -0.00095
Cl13 0.00069 0.00039 0.00027
Cl14 0.00033 0.00135 -0.00001
Cl15 -0.00018 -0.00074 -0.00050
Cl16 -0.00038 -0.00011 -0.00095
Cl17 -0.00103 0.00016 0.00058
Cl18 0.00036 0.00018 0.00002
Cu1 -0.00146 -0.00076 0.00125
Zn1 -0.00002 -0.00086 -0.00059
Zn2 0.00036 0.00091 0.00015
Zn3 -0.00029 0.00072 0.00109
Se1 0.00147 0.00053 -0.00015
Se2 0.00342 0.00022 -0.00076
Se3 0.00037 0.00102 0.00126

Cl2 moved by -0.00201 0.01486 -0.00002
Na1 -0.00038 0.00031 -0.00023
Na2 -0.00088 -0.00043 -0.00014
Na3 -0.00022 -0.00068 0.00039
Na4 -0.00004 -0.00040 0.00023
Na5 0.00013 -0.00082 -0.00115
Si1 -0.00830 0.07317 0.08174
Si2 0.00077 -0.00091 -0.00296
Si3 0.00020 -0.00273 0.00145
Cl1 0.00008 -0.00092 0.00204
Cl2 0.01194 -0.08502 -0.09921
Cl3 -0.00166 -0.00349 -0.00171
Cl4 -0.00086 -0.00280 0.00326
Cl5 -0.00019 0.00037 -0.00011
Cl6 0.00044 -0.00016 -0.00037
Cl7 -0.00012 0.00075 -0.00043
Cl8 -0.00046 0.00090 0.00047
Cl9 0.00118 0.00234 0.00370
Cl10 -0.00065 0.00175 0.00080
Cl11 -0.00034 0.00009 -0.00154
Cl12 -0.00172 -0.00092 -0.00144
Cl13 0.00078 0.00089 -0.00143
Cl14 0.00104 0.00127 0.00063
Cl15 -0.00004 -0.00028 0.00041
Cl16 -0.00050 -0.00040 0.00020
Cl17 -0.00101 0.00029 0.00079
Cl18 -0.00023 0.00036 0.00055
Cu1 -0.00056 0.00154 -0.00055
Zn1 -0.00047 -0.00147 -0.00195
Zn2 -0.00039 0.00086 -0.00118
Zn3 0.00293 0.00164 0.00493
Se1 0.00139 0.00100 0.00052
Se2 -0.00238 0.01311 0.01052
Se3 0.00049 0.00077 0.00175

Cl2 moved by 0.00201 -0.01486 0.00002
Na1 -0.00035 -0.00001 0.00095
Na2 0.00215 0.00083 -0.00036
Na3 0.00058 -0.00030 -0.00165
Na4 -0.00015 0.00091 0.00044
Na5 -0.00008 -0.00073 0.00047
Si1 0.00873 -0.07214 -0.08059
Si2 -0.00022 -0.00146 -0.00013
Si3 0.00160 0.00186 -0.00008
Cl1 0.00001 -0.00009 0.00061
Cl2 -0.01259 0.08427 0.09764
Cl3 -0.00104 0.00427 0.00033
Cl4 0.00184 0.00299 -0.00347
Cl5 -0.00172 -0.00214 0.00138
Cl6 0.00045 -0.00091 -0.00078
Cl7 -0.00018 -0.00057 0.00118
Cl8 -0.00048 -0.00038 -0.00032
Cl9 -0.00225 -0.00174 -0.00342
Cl10 0.00056 -0.00122 -0.00169
Cl11 0.00119 -0.00247 -0.00004
Cl12 0.00104 0.00074 0.00041
Cl13 0.00064 0.00005 0.00197
Cl14 0.00094 0.00159 -0.00021
Cl15 -0.00033 -0.00116 -0.00142
Cl16 -0.00070 0.00028 -0.00215
Cl17 -0.00112 0.00007 0.00028
Cl18 0.00086 -0.00003 -0.00021
Cu1 -0.00172 -0.00181 0.00240
Zn1 0.00119 -0.00001 0.00056
Zn2 0.00089 0.00041 0.00106
Zn3 -0.00282 0.00030 -0.00320
Se1 0.00061 0.00003 -0.00054
Se2 0.00233 -0.01275 -0.01009
Se3 0.00013 0.00132 0.00069

Cl2 moved by -0.00318 -0.00184 0.01454
Na1 -0.00062 -0.00007 -0.00077
Na2 -0.00262 -0.00095 0.00073
Na3 0.00007 -0.00017 0.00002
Na4 -0.00019 -0.00020 -0.00030
Na5 0.00022 -0.00065 -0.00150
Si1 -0.01362 0.07003 0.13905
Si2 0.00021 0.00002 -0.00426
Si3 0.00172 -0.00113 0.00192
Cl1 0.00031 -0.00145 0.00260
Cl2 0.01917 -0.08880 -0.17700
Cl3 0.00664 0.00728 0.01297
Cl4 -0.01123 0.00843 0.01721
Cl5 -0.00122 -0.00107 0.00113
Cl6 0.00037 -0.00038 -0.00054
Cl7 -0.00054 0.00059 -0.00065
Cl8 -0.00049 0.00086 0.00084
Cl9 0.00171 0.00305 0.00519
Cl10 -0.00099 0.00143 0.00131
Cl11 0.00017 -0.00049 -0.00150
Cl12 -0.00104 -0.00214 -0.00148
Cl13 0.00099 -0.00119 0.00031
Cl14 0.00122 0.00225 0.00203
Cl15 -0.00005 -0.00006 0.00085
Cl16 -0.00063 0.00020 -0.00065
Cl17 -0.00082 0.00026 0.00098
Cl18 -0.00017 0.00014 0.00068
Cu1 -0.00169 -0.00045 0.00121
Zn1 -0.00032 -0.00122 -0.00279
Zn2 0.00010 -0.00083 -0.00142
Zn3 0.00146 0.00296 0.00408
Se1 0.00103 0.00064 -0.00011
Se2 0.00025 0.00267 -0.00229
Se3 0.00059 0.00044 0.00216

Cl2 moved by 0.00318 0.00184 -0.01454
Na1 -0.00011 0.00037 0.00149
Na2 0.00385 0.00140 -0.00130
Na3 0.00028 -0.00084 -0.00130
Na4 0.00001 0.00070 0.00096
Na5 -0.00016 -0.00089 0.00083
Si1 0.01395 -0.06423 -0.13462
Si2 0.00033 -0.00237 0.00118
Si3 0.00004 0.00022 -0.00049
Cl1 -0.00021 0.00045 0.00004
Cl2 -0.01958 0.08335 0.17159
Cl3 -0.00904 -0.00630 -0.01389
Cl4 0.01175 -0.00793 -0.01685
Cl5 -0.00066 -0.00069 0.00013
Cl6 0.00053 -0.00069 -0.00063
Cl7 0.00023 -0.00039 0.00137
Cl8 -0.00045 -0.00033 -0.00070
Cl9 -0.00282 -0.00252 -0.00495
Cl10 0.00090 -0.00089 -0.00217
Cl11 0.00068 -0.00185 -0.00005
Cl12 0.00041 0.00198 0.00048
Cl13 0.00041 0.00218 0.00023
Cl14 0.00076 0.00064 -0.00159
Cl15 -0.00032 -0.00138 -0.00186
Cl16 -0.00057 -0.00031 -0.00132
Cl17 -0.00131 0.00010 0.00009
Cl18 0.00081 0.00019 -0.00034
Cu1 -0.00060 0.00013 0.00067
Zn1 0.00105 -0.00027 0.00139
Zn2 0.00041 0.00207 0.00133
Zn3 -0.00132 -0.00116 -0.00242
Se1 0.00098 0.00040 0.00007
Se2 -0.00025 -0.00274 0.00236
Se3 0.00003 0.00164 0.00027

Cl3 moved by 0.01500 0.00000 -0.00003
Na1 -0.00060 -0.00018 -0.00002
Na2 -0.00051 -0.00011 -0.00012
Na3 0.00055 -0.00039 -0.00108
Na4 -0.00010 0.00034 -0.00014
Na5 0.00006 -0.00064 -0.00080
Si1 0.13813 -0.04707 0.08932
Si2 0.00011 -0.00037 -0.00336
Si3 0.00067 -0.00036 0.00109
Cl1 0.00109 -0.00076 0.00116
Cl2 0.00115 0.00019 0.00944
Cl3 -0.17620 0.05225 -0.11138
Cl4 0.02892 -0.00157 0.00391
Cl5 0.00037 0.00070 0.00047
Cl6 0.00058 -0.00062 -0.00093
Cl7 0.00071 -0.00076 0.00039
Cl8 -0.00041 0.00030 0.00045
Cl9 -0.00021 0.00054 0.00089
Cl10 -0.00018 0.00023 -0.00007
Cl11 0.00134 -0.00189 -0.00045
Cl12 0.00060 0.00032 -0.00052
Cl13 0.00072 0.00042 0.00143
Cl14 0.00419 0.00295 0.00513
Cl15 -0.00024 -0.00044 -0.00009
Cl16 -0.00086 0.00010 -0.00136
Cl17 -0.00094 0.00019 0.00076
Cl18 0.00006 0.00008 0.00061
Cu1 -0.00105 0.00036 0.00176
Zn1 0.00009 -0.00072 -0.00155
Zn2 0.00041 -0.00143 -0.00095
Zn3 -0.00198 0.00039 -0.00100
Se1 0.00036 0.00110 -0.00047
Se2 0.00276 -0.00393 0.00579
Se3 0.00041 0.00075 0.00170

Cl3 moved by -0.01500 0.00000 0.00003
Na1 -0.00014 0.00048 0.00074
Na2 0.00175 0.00056 -0.00035
Na3 -0.00019 -0.00062 -0.00018
Na4 -0.00008 0.00015 0.00080
Na5 -0.00001 -0.00090 0.00011
Si1 -0.14456 0.05054 -0.09896
Si2 0.00045 -0.00200 0.00030
Si3 0.00106 -0.00053 0.00031
Cl1 -0.00101 -0.00024 0.00150
Cl2 -0.00182 0.00040 -0.00730
Cl3 0.18096 -0.05503 0.11726
Cl4 -0.02867 0.00192 -0.00424
Cl5 -0.00222 -0.00247 0.00077
Cl6 0.00032 -0.00045 -0.00023
Cl7 -0.00099 0.00092 0.00034
Cl8 -0.00053 0.00024 -0.00030
Cl9 -0.00082 0.00008 -0.00054
Cl10 0.00006 0.00034 -0.00078
Cl11 -0.00047 -0.00046 -0.00111
Cl12 -0.00125 -0.00047 -0.00052
Cl13 0.00070 0.00051 -0.00087
Cl14 -0.00217 -0.00004 -0.00457
Cl15 -0.00013 -0.00099 -0.00091
Cl16 -0.00034 -0.00022 -0.00060
Cl17 -0.00120 0.00017 0.00030
Cl18 0.00058 0.00025 -0.00027
Cu1 -0.00126 -0.00066 0.00010
Zn1 0.00062 -0.00078 0.00014
Zn2 0.00013 0.00266 0.00083
Zn3 0.00209 0.00141 0.00268
Se1 0.00164 -0.00006 0.00043
Se2 -0.00270 0.00394 -0.00565
Se3 0.00021 0.00133 0.00074

Cl3 moved by -0.00201 0.01486 -0.00002
Na1 -0.00008 0.00056 0.00070
Na2 0.00080 -0.00003 -0.00080
Na3 -0.00022 -0.00058 0.00011
Na4 -0.00011 -0.00009 0.00086
Na5 0.00001 -0.00090 -0.00020
Si1 -0.06840 0.04865 -0.05355
Si2 0.00069 -0.00220 -0.00018
Si3 0.00005 -0.00142 0.00160
Cl1 -0.00010 0.00011 0.00013
Cl2 0.00328 -0.00303 0.00737
Cl3 0.07679 -0.05578 0.05729
Cl4 -0.00200 -0.00440 -0.00026
Cl5 0.00123 0.00049 0.00031
Cl6 0.00050 -0.00038 -0.00044
Cl7 -0.00102 0.00145 0.00028
Cl8 -0.00053 0.00042 -0.00023
Cl9 -0.00045 0.00057 0.00000
Cl10 -0.00001 0.00058 -0.00062
Cl11 -0.00144 0.00059 -0.00183
Cl12 -0.00099 -0.00122 -0.00079
Cl13 0.00091 0.00024 -0.00157
Cl14 0.00062 0.00014 -0.00083
Cl15 -0.00012 -0.00096 -0.00070
Cl16 -0.00062 0.00007 -0.00025
Cl17 -0.00120 0.00026 0.00033
Cl18 0.00048 0.00035 -0.00025
Cu1 -0.00093 0.00005 -0.00010
Zn1 0.00034 -0.00103 -0.00028
Zn2 -0.00046 0.00291 0.00022
Zn3 0.00338 0.00305 0.00483
Se1 0.00173 0.00278 0.00009
Se2 -0.01239 0.00752 -0.01221
Se3 0.00026 0.00125 0.00098

Cl3 moved by 0.00201 -0.01486 0.00002
Na1 -0.00065 -0.00026 0.00001
Na2 0.00044 0.00046 0.00031
Na3 0.00058 -0.00042 -0.00137
Na4 -0.00007 0.00058 -0.00020
Na5 0.00005 -0.00064 -0.00050
Si1 0.06731 -0.04921 0.04966
Si2 -0.00015 -0.00014 -0.00293
Si3 0.00175 0.00055 -0.00023
Cl1 0.00021 -0.00112 0.00253
Cl2 -0.00393 0.00366 -0.00504
Cl3 -0.07786 0.05684 -0.05720
Cl4 0.00307 0.00464 0.00013
Cl5 -0.00319 -0.00230 0.00095
Cl6 0.00039 -0.00069 -0.00072
Cl7 0.00077 -0.00133 0.00045
Cl8 -0.00041 0.00012 0.00038
Cl9 -0.00057 0.00006 0.00035
Cl10 -0.00011 -0.00001 -0.00022
Cl11 0.00229 -0.00292 0.00025
Cl12 0.00032 0.00105 -0.00022
Cl13 0.00051 0.00069 0.00211
Cl14 0.00134 0.00276 0.00125
Cl15 -0.00026 -0.00047 -0.00030
Cl16 -0.00060 -0.00017 -0.00170
Cl17 -0.00092 0.00010 0.00074
Cl18 0.00014 -0.00002 0.00059
Cu1 -0.00137 -0.00032 0.00197
Zn1 0.00036 -0.00047 -0.00114
Zn2 0.00098 -0.00165 -0.00029
Zn3 -0.00322 -0.00120 -0.00311
Se1 0.00030 -0.00170 -0.00009
Se2 0.01214 -0.00731 0.01211
Se3 0.00036 0.00082 0.00146

Cl3 moved by -0.00318 -0.00184 0.01454
Na1 -0.00033 -0.00011 -0.00016
Na2 -0.00039 -0.00024 0.00044
Na3 0.00028 -0.00029 -0.00091
Na4 -0.00008 0.00022 -0.00015
Na5 0.00012 -0.00066 -0.00089
Si1 0.06545 -0.03187 0.07532
Si2 -0.00059 0.00018 -0.00376
Si3 0.00137 0.00022 0.00093
Cl1 -0.00055 -0.00202 0.00524
Cl2 0.01303 0.00164 0.01492
Cl3 -0.07957 0.03563 -0.09572
Cl4 -0.00616 0.00146 -0.00586
Cl5 -0.00149 -0.00114 0.00069
Cl6 0.00049 -0.00069 -0.00058
Cl7 -0.00039 0.00020 0.00019
Cl8 -0.00040 0.00037 0.00053
Cl9 -0.00004 0.00077 0.00128
Cl10 -0.00016 0.00032 -0.00004
Cl11 0.00135 -0.00203 -0.00040
Cl12 -0.00038 -0.00023 -0.00037
Cl13 0.00059 0.00031 0.00090
Cl14 0.00407 0.00229 0.00505
Cl15 -0.00015 -0.00056 -0.00002
Cl16 -0.00087 0.00071 -0.00080
Cl17 -0.00072 0.00024 0.00089
Cl18 -0.00019 -0.00003 0.00101
Cu1 -0.00140 -0.00049 0.00186
Zn1 -0.00005 -0.00083 -0.00177
Zn2 -0.00026 -0.00038 -0.00092
Zn3 -0.00080 0.00065 -0.00062
Se1 0.00078 -0.00004 -0.00035
Se2 0.00693 -0.00428 0.00235
Se3 0.00051 0.00067 0.00172

Cl3 moved by 0.00318 0.00184 -0.01454
Na1 -0.00040 0.00040 0.00087
Na2 0.00166 0.00067 -0.00095
Na3 0.00008 -0.00071 -0.00036
Na4 -0.00011 0.00027 0.00081
Na5 -0.00006 -0.00088 0.00020
Si1 -0.06752 0.03252 -0.07843
Si2 0.00111 -0.00250 0.00063
Si3 0.00042 -0.00110 0.00050
Cl1 0.00059 0.00096 -0.00240
Cl2 -0.01413 -0.00116 -0.01309
Cl3 0.07976 -0.03540 0.09492
Cl4 0.00717 -0.00120 0.00575
Cl5 -0.00040 -0.00061 0.00056
Cl6 0.00041 -0.00039 -0.00059
Cl7 0.00008 -0.00001 0.00053
Cl8 -0.00054 0.00017 -0.00037
Cl9 -0.00099 -0.00016 -0.00094
Cl10 0.00004 0.00025 -0.00080
Cl11 -0.00049 -0.00033 -0.00116
Cl12 -0.00028 0.00008 -0.00067
Cl13 0.00083 0.00063 -0.00034
Cl14 -0.00199 0.00061 -0.00447
Cl15 -0.00022 -0.00087 -0.00098
Cl16 -0.00034 -0.00080 -0.00115
Cl17 -0.00140 0.00012 0.00018
Cl18 0.00081 0.00035 -0.00065
Cu1 -0.00089 0.00020 0.00001
Zn1 0.00077 -0.00066 0.00035
Zn2 0.00076 0.00161 0.00080
Zn3 0.00093 0.00117 0.00230
Se1 0.00123 0.00107 0.00033
Se2 -0.00699 0.00430 -0.00213
Se3 0.00011 0.00141 0.00073

Cl4 moved by 0.01500 0.00000 -0.00003
Na1 -0.00027 0.00040 0.00088
Na2 0.00070 -0.00052 -0.00290
Na3 -0.00060 -0.00046 0.00014
Na4 -0.00001 0.00018 0.00070
Na5 -0.00004 -0.00085 0.00023
Si1 0.15923 0.04445 -0.07609
Si2 0.00013 -0.00193 -0.00010
Si3 0.00214 -0.00339 -0.00003
Cl1 0.00066 -0.00001 0.00118
Cl2 0.00446 -0.00043 -0.00990
Cl3 0.02780 0.00177 -0.00102
Cl4 -0.20172 -0.05026 0.09131
Cl5 -0.00103 -0.00239 0.00091
Cl6 0.00061 0.00026 -0.00099
Cl7 0.00090 0.00198 0.00088
Cl8 -0.00046 0.00020 -0.00020
Cl9 -0.00080 0.00016 -0.00032
Cl10 0.00021 0.00030 -0.00078
Cl11 -0.00018 -0.00076 -0.00095
Cl12 0.00018 -0.00207 0.00179
Cl13 0.00053 0.00051 -0.00069
Cl14 0.00280 0.00080 -0.00104
Cl15 -0.00022 -0.00079 -0.00086
Cl16 -0.00065 -0.00015 -0.00054
Cl17 -0.00122 0.00024 0.00023
Cl18 0.00057 0.00017 -0.00011
Cu1 -0.00086 0.00283 0.00074
Zn1 0.00046 -0.00078 0.00005
Zn2 -0.00039 0.00099 -0.00034
Zn3 0.00280 0.00162 0.00227
Se1 0.00063 -0.00035 0.00060
Se2 0.00337 0.00700 -0.00585
Se3 0.00027 0.00128 0.00080

Cl4 moved by -0.01500 0.00000 0.00003
Na1 -0.00047 -0.00011 -0.00016
Na2 0.00054 0.00097 0.00242
Na3 0.00096 -0.00055 -0.00141
Na4 -0.00017 0.00031 -0.00004
Na5 0.00009 -0.00069 -0.00092
Si1 -0.14880 -0.04071 0.06724
Si2 0.00042 -0.00044 -0.00297
Si3 -0.00045 0.00251 0.00144
Cl1 -0.00056 -0.00098 0.00147
Cl2 -0.00523 0.00102 0.01193
Cl3 -0.02977 -0.00090 -0.00023
Cl4 0.19218 0.04664 -0.08507
Cl5 -0.00084 0.00066 0.00033
Cl6 0.00028 -0.00134 -0.00016
Cl7 -0.00120 -0.00184 -0.00015
Cl8 -0.00048 0.00034 0.00035
Cl9 -0.00023 0.00046 0.00066
Cl10 -0.00033 0.00027 -0.00007
Cl11 0.00103 -0.00158 -0.00061
Cl12 -0.00084 0.00193 -0.00285
Cl13 0.00089 0.00042 0.00124
Cl14 -0.00083 0.00210 0.00153
Cl15 -0.00016 -0.00064 -0.00014
Cl16 -0.00056 0.00003 -0.00143
Cl17 -0.00092 0.00012 0.00083
Cl18 0.00006 0.00016 0.00045
Cu1 -0.00144 -0.00308 0.00112
Zn1 0.00025 -0.00072 -0.00146
Zn2 0.00092 0.00023 0.00023
Zn3 -0.00267 0.00020 -0.00057
Se1 0.00139 0.00137 -0.00064
Se2 -0.00343 -0.00700 0.00596
Se3 0.00035 0.00080 0.00165

Cl4 moved by -0.00201 0.01486 -0.00002
Na1 -0.00019 0.00046 0.00050
Na2 -0.00001 -0.00038 -0.00176
Na3 -0.00059 -0.00059 0.00065
Na4 -0.00006 -0.00004 0.00053
Na5 0.00003 -0.00087 -0.00041
Si1 0.02526 0.03004 -0.01722
Si2 0.00045 -0.00184 -0.00098
Si3 -0.00175 -0.00218 0.00156
Cl1 -0.00012 0.00000 0.00073
Cl2 -0.00614 -0.00316 0.00936
Cl3 -0.00698 -0.00450 -0.00018
Cl4 -0.02090 -0.04572 0.01696
Cl5 -0.00281 0.00695 -0.00047
Cl6 0.00074 0.00009 -0.00067
Cl7 0.00079 0.00208 0.00009
Cl8 -0.00048 0.00044 0.00000
Cl9 -0.00040 0.00055 0.00031
Cl10 -0.00001 0.00065 -0.00045
Cl11 0.00012 -0.00059 -0.00108
Cl12 -0.00116 -0.00109 -0.00152
Cl13 0.00057 0.00027 -0.00081
Cl14 0.00102 0.00074 -0.00013
Cl15 -0.00009 -0.00079 -0.00040
Cl16 -0.00013 -0.00003 -0.00024
Cl17 -0.00118 0.00027 0.00038
Cl18 0.00032 0.00029 0.00004
Cu1 -0.00105 0.00051 0.00139
Zn1 0.00023 -0.00102 -0.00070
Zn2 -0.00041 0.00187 -0.00031
Zn3 0.00235 0.00139 0.00321
Se1 0.00083 0.00419 0.00027
Se2 0.01143 0.01088 -0.00978
Se3 0.00032 0.00115 0.00113

Cl4 moved by 0.00201 -0.01486 0.00002
Na1 -0.00055 -0.00016 0.00022
Na2 0.00126 0.00082 0.00128
Na3 0.00094 -0.00041 -0.00191
Na4 -0.00013 0.00053 0.00014
Na5 0.00002 -0.00067 -0.00028
Si1 -0.02529 -0.03069 0.01493
Si2 0.00010 -0.00050 -0.00213
Si3 0.00354 0.00127 -0.00017
Cl1 0.00021 -0.00101 0.00194
Cl2 0.00531 0.00381 -0.00712
Cl3 0.00420 0.00537 -0.00106
Cl4 0.02229 0.04652 -0.01743
Cl5 0.00104 -0.00903 0.00177
Cl6 0.00014 -0.00117 -0.00048
Cl7 -0.00113 -0.00194 0.00063
Cl8 -0.00046 0.00010 0.00015
Cl9 -0.00062 0.00007 0.00003
Cl10 -0.00011 -0.00008 -0.00039
Cl11 0.00074 -0.00176 -0.00049
Cl12 0.00050 0.00092 0.00050
Cl13 0.00084 0.00067 0.00135
Cl14 0.00096 0.00215 0.00057
Cl15 -0.00028 -0.00064 -0.00060
Cl16 -0.00106 -0.00008 -0.00171
Cl17 -0.00095 0.00009 0.00069
Cl18 0.00030 0.00004 0.00030
Cu1 -0.00122 -0.00078 0.00050
Zn1 0.00047 -0.00048 -0.00072
Zn2 0.00091 -0.00062 0.00020
Zn3 -0.00220 0.00045 -0.00152
Se1 0.00112 -0.00302 -0.00028
Se2 -0.01124 -0.01070 0.00975
Se3 0.00031 0.00093 0.00132

Cl4 moved by -0.00318 -0.00184 0.01454
Na1 -0.00037 -0.00009 -0.00042
Na2 -0.00018 -0.00020 0.00091
Na3 0.00060 -0.00023 -0.00134
Na4 -0.00018 0.00025 -0.00020
Na5 0.00009 -0.00070 -0.00105
Si1 -0.10289 -0.03433 0.07518
Si2 0.00035 0.00015 -0.00399
Si3 0.00127 0.00107 0.00156
Cl1 0.00042 -0.00190 0.00348
Cl2 -0.01602 0.00203 0.01611
Cl3 -0.00337 0.00106 -0.00549
Cl4 0.13025 0.04434 -0.09347
Cl5 -0.00044 -0.00230 0.00023
Cl6 0.00010 -0.00118 0.00001
Cl7 -0.00079 -0.00032 -0.00046
Cl8 -0.00047 0.00035 0.00060
Cl9 -0.00021 0.00055 0.00097
Cl10 -0.00040 0.00048 0.00026
Cl11 0.00075 -0.00166 -0.00080
Cl12 0.00085 -0.00108 0.00116
Cl13 0.00079 0.00025 0.00096
Cl14 -0.00060 0.00182 0.00222
Cl15 -0.00008 -0.00055 0.00014
Cl16 -0.00011 0.00040 -0.00098
Cl17 -0.00064 0.00019 0.00117
Cl18 -0.00022 0.00013 0.00079
Cu1 -0.00218 -0.00275 0.00167
Zn1 0.00022 -0.00076 -0.00202
Zn2 0.00024 0.00006 -0.00045
Zn3 -0.00122 0.00165 -0.00033
Se1 0.00109 0.00101 -0.00068
Se2 -0.00709 -0.00837 0.00242
Se3 0.00041 0.00062 0.00184

Cl4 moved by 0.00318 0.00184 -0.01454
Na1 -0.00037 0.00038 0.00113
Na2 0.00143 0.00060 -0.00147
Na3 -0.00025 -0.00077 0.00006
Na4 0.00000 0.00024 0.00086
Na5 -0.00004 -0.00084 0.00036
Si1 0.10946 0.03606 -0.07950
Si2 0.00019 -0.00248 0.00086
Si3 0.00050 -0.00193 -0.00012
Cl1 -0.00030 0.00085 -0.00074
Cl2 0.01575 -0.00158 -0.01441
Cl3 0.00054 -0.00022 0.00423
Cl4 -0.13569 -0.04577 0.09542
Cl5 -0.00146 0.00058 0.00101
Cl6 0.00077 0.00007 -0.00116
Cl7 0.00048 0.00052 0.00117
Cl8 -0.00047 0.00018 -0.00044
Cl9 -0.00082 0.00006 -0.00062
Cl10 0.00029 0.00009 -0.00110
Cl11 0.00010 -0.00070 -0.00076
Cl12 -0.00155 0.00093 -0.00221
Cl13 0.00063 0.00069 -0.00040
Cl14 0.00252 0.00108 -0.00171
Cl15 -0.00029 -0.00089 -0.00114
Cl16 -0.00108 -0.00051 -0.00097
Cl17 -0.00148 0.00017 -0.00009
Cl18 0.00084 0.00020 -0.00044
Cu1 -0.00012 0.00241 0.00020
Zn1 0.00049 -0.00073 0.00059
Zn2 0.00027 0.00118 0.00034
Zn3 0.00138 0.00021 0.00201
Se1 0.00092 0.00002 0.00065
Se2 0.00711 0.00843 -0.00221
Se3 0.00022 0.00145 0.00062

Cl5 moved by 0.01500 0.00000 -0.00003
Na1 0.00007 -0.00002 0.00057
Na2 0.00151 0.00086 -0.00060
Na3 0.00024 -0.00077 -0.00079
Na4 -0.00021 0.00020 0.00080
Na5 -0.00011 -0.00080 0.00134
Si1 0.00095 -0.00306 -0.00184
Si2 0.00013 -0.00058 -0.00223
Si3 0.17858 0.06167 -0.03013
Cl1 0.00008 -0.00080 0.00181
Cl2 -0.00041 0.00107 0.00090
Cl3 -0.00003 0.00286 -0.00060
Cl4 0.00036 -0.00182 0.00020
Cl5 -0.21915 -0.07441 0.03893
Cl6 0.01400 -0.00011 -0.01303
Cl7 0.01985 0.00199 0.00719
Cl8 -0.00049 0.00023 -0.00009
Cl9 -0.00043 0.00023 -0.00007
Cl10 -0.00003 0.00025 -0.00017
Cl11 -0.00027 -0.00134 -0.00065
Cl12 -0.00042 -0.00006 -0.00051
Cl13 0.00078 0.00059 -0.00004
Cl14 0.00087 0.00241 -0.00048
Cl15 -0.00028 -0.00062 -0.00135
Cl16 0.00029 -0.00033 -0.00072
Cl17 -0.00084 0.00020 0.00064
Cl18 0.00012 0.00001 0.00024
Cu1 -0.00010 0.00420 0.00009
Zn1 0.00053 -0.00053 -0.00064
Zn2 -0.00159 0.00000 0.00282
Zn3 0.00022 0.00113 0.00112
Se1 0.00591 0.00712 -0.00382
Se2 -0.00073 -0.00062 0.00015
Se3 0.00057 0.00085 0.00095

Cl5 moved by -0.01500 0.00000 0.00003
Na1 -0.00081 0.00032 0.00015
Na2 -0.00028 -0.00042 0.00010
Na3 0.00011 -0.00023 -0.00047
Na4 0.00003 0.00030 -0.00014
Na5 0.00016 -0.00074 -0.00204
Si1 -0.00035 0.00302 -0.00082
Si2 0.00042 -0.00178 -0.00086
Si3 -0.19034 -0.06866 0.03452
Cl1 0.00002 -0.00021 0.00084
Cl2 -0.00036 -0.00048 0.00130
Cl3 -0.00262 -0.00195 -0.00065
Cl4 0.00056 0.00207 -0.00032
Cl5 0.23152 0.07881 -0.04083
Cl6 -0.01343 -0.00096 0.01221
Cl7 -0.02067 -0.00187 -0.00668
Cl8 -0.00045 0.00031 0.00024
Cl9 -0.00060 0.00038 0.00041
Cl10 -0.00009 0.00032 -0.00069
Cl11 0.00112 -0.00099 -0.00090
Cl12 -0.00024 -0.00010 -0.00051
Cl13 0.00064 0.00034 0.00059
Cl14 0.00112 0.00046 0.00091
Cl15 -0.00010 -0.00082 0.00035
Cl16 -0.00147 0.00021 -0.00123
Cl17 -0.00129 0.00016 0.00043
Cl18 0.00051 0.00032 0.00010
Cu1 -0.00220 -0.00445 0.00178
Zn1 0.00017 -0.00096 -0.00077
Zn2 0.00209 0.00125 -0.00291
Zn3 -0.00006 0.00069 0.00059
Se1 -0.00385 -0.00614 0.00380
Se2 0.00070 0.00057 -0.00001
Se3 0.00005 0.00123 0.00149

Cl5 moved by -0.00201 0.01486 -0.00002
Na1 -0.00019 -0.00011 0.00086
Na2 0.00078 -0.00023 0.00043
Na3 0.00018 -0.00025 -0.00062
Na4 -0.00007 0.00036 0.00064
Na5 -0.00003 -0.00061 -0.00091
Si1 -0.00244 -0.00181 -0.00153
Si2 0.00005 -0.00139 -0.00201
Si3 0.04557 0.04035 -0.01053
Cl1 -0.00002 -0.00031 0.00169
Cl2 -0.00002 0.00151 0.00116
Cl3 0.00009 0.00172 -0.00035
Cl4 -0.00110 0.00835 -0.00095
Cl5 -0.04650 -0.05718 0.01081
Cl6 -0.00557 -0.00415 0.00509
Cl7 -0.00444 -0.00419 -0.00062
Cl8 -0.00043 0.00007 -0.00011
Cl9 -0.00042 0.00024 0.00008
Cl10 -0.00002 0.00020 -0.00072
Cl11 0.00084 -0.00149 0.00038
Cl12 -0.00030 0.00012 -0.00039
Cl13 0.00072 0.00041 0.00039
Cl14 0.00053 0.00295 -0.00083
Cl15 -0.00027 -0.00128 -0.00147
Cl16 0.00040 0.00008 -0.00178
Cl17 -0.00091 0.00024 0.00062
Cl18 0.00029 0.00023 0.00024
Cu1 -0.00181 0.00004 0.00036
Zn1 0.00014 -0.00037 -0.00058
Zn2 -0.00045 0.00022 0.00491
Zn3 -0.00024 0.00124 0.00025
Se1 0.01517 0.01212 -0.00629
Se2 0.00025 0.00176 0.00041
Se3 0.00022 0.00113 0.00138

Cl5 moved by 0.00201 -0.01486 0.00002
Na1 -0.00054 0.00040 -0.00014
Na2 0.00048 0.00068 -0.00092
Na3 0.00017 -0.00076 -0.00064
Na4 -0.00011 0.00013 0.00003
Na5 0.00009 -0.00093 0.00023
Si1 0.00290 0.00175 -0.00113
Si2 0.00049 -0.00094 -0.00109
Si3 -0.04377 -0.04052 0.01187
Cl1 0.00012 -0.00070 0.00099
Cl2 -0.00073 -0.00089 0.00102
Cl3 -0.00271 -0.00084 -0.00090
Cl4 0.00191 -0.00774 0.00077
Cl5 0.04474 0.05470 -0.00952
Cl6 0.00656 0.00306 -0.00630
Cl7 0.00427 0.00435 0.00140
Cl8 -0.00051 0.00047 0.00026
Cl9 -0.00061 0.00037 0.00025
Cl10 -0.00010 0.00037 -0.00012
Cl11 0.00000 -0.00085 -0.00196
Cl12 -0.00037 -0.00028 -0.00063
Cl13 0.00069 0.00053 0.00016
Cl14 0.00146 -0.00008 0.00127
Cl15 -0.00010 -0.00016 0.00046
Cl16 -0.00161 -0.00020 -0.00016
Cl17 -0.00122 0.00012 0.00045
Cl18 0.00034 0.00010 0.00011
Cu1 -0.00046 -0.00036 0.00152
Zn1 0.00057 -0.00113 -0.00083
Zn2 0.00095 0.00102 -0.00505
Zn3 0.00038 0.00057 0.00147
Se1 -0.01346 -0.01138 0.00637
Se2 -0.00026 -0.00183 -0.00029
Se3 0.00041 0.00095 0.00106

Cl5 moved by -0.00318 -0.00184 0.01454
Na1 -0.00057 0.00026 0.00007
Na2 0.00023 0.00057 -0.00099
Na3 -0.00007 -0.00069 -0.00083
Na4 0.00006 0.00034 -0.00037
Na5 0.00007 -0.00072 -0.00181
Si1 0.00053 0.00160 -0.00087
Si2 0.00037 -0.00196 -0.00172
Si3 -0.07899 -0.03399 0.03567
Cl1 0.00003 -0.00019 0.00151
Cl2 -0.00061 -0.00075 0.00148
Cl3 -0.00194 -0.00061 -0.00067
Cl4 0.00095 -0.00147 -0.00047
Cl5 0.09580 0.03897 -0.04092
Cl6 -0.01710 -0.00006 0.00840
Cl7 0.00586 0.00138 -0.00144
Cl8 -0.00038 0.00023 0.00053
Cl9 -0.00045 0.00030 0.00073
Cl10 -0.00011 0.00024 0.00004
Cl11 0.00121 0.00096 0.00221
Cl12 -0.00030 0.00001 -0.00056
Cl13 0.00049 0.00058 0.00061
Cl14 0.00103 0.00128 0.00031
Cl15 -0.00011 -0.00084 0.00015
Cl16 -0.00093 -0.00006 -0.00099
Cl17 -0.00105 0.00034 0.00061
Cl18 0.00027 0.00034 0.00029
Cu1 -0.00122 -0.00150 0.00137
Zn1 0.00030 -0.00051 -0.00161
Zn2 0.00086 0.00112 -0.00143
Zn3 0.00058 -0.00015 0.00095
Se1 -0.00494 -0.00607 -0.00224
Se2 0.00002 0.00004 -0.00010
Se3 0.00008 0.00103 0.00208

Cl5 moved by 0.00318 0.00184 -0.01454
Na1 -0.00017 0.00004 0.00065
Na2 0.00103 -0.00013 0.00051
Na3 0.00043 -0.00032 -0.00043
Na4 -0.00025 0.00015 0.00105
Na5 -0.00002 -0.00082 0.00112
Si1 -0.00001 -0.00171 -0.00179
Si2 0.00017 -0.00038 -0.00135
Si3 0.07891 0.03244 -0.03503
Cl1 0.00006 -0.00081 0.00115
Cl2 -0.00014 0.00140 0.00068
Cl3 -0.00071 0.00147 -0.00057
Cl4 -0.00002 0.00174 0.00035
Cl5 -0.09555 -0.04009 0.04287
Cl6 0.01756 -0.00093 -0.00938
Cl7 -0.00603 -0.00119 0.00223
Cl8 -0.00057 0.00031 -0.00039
Cl9 -0.00058 0.00032 -0.00040
Cl10 -0.00001 0.00033 -0.00089
Cl11 -0.00039 -0.00337 -0.00387
Cl12 -0.00037 -0.00017 -0.00046
Cl13 0.00093 0.00035 -0.00007
Cl14 0.00095 0.00161 0.00012
Cl15 -0.00026 -0.00059 -0.00116
Cl16 -0.00026 -0.00005 -0.00097
Cl17 -0.00109 0.00002 0.00045
Cl18 0.00036 -0.00002 0.00005
Cu1 -0.00109 0.00120 0.00048
Zn1 0.00042 -0.00099 0.00021
Zn2 -0.00036 0.00012 0.00135
Zn3 -0.00044 0.00199 0.00076
Se1 0.00698 0.00708 0.00210
Se2 -0.00005 -0.00007 0.00025
Se3 0.00055 0.00105 0.00037

Cl6 moved by 0.01500 0.00000 -0.00003
Na1 -0.00022 0.00032 0.00026
Na2 0.00082 0.00041 0.00003
Na3 0.00024 -0.00059 -0.00029
Na4 -0.00014 0.00015 0.00071
Na5 -0.00166 -0.00113 0.00085
Si1 0.00004 -0.00009 -0.00141
Si2 0.00117 -0.00060 -0.00151
Si3 0.04101 -0.03144 -0.04983
Cl1 0.00089 0.00041 0.00198
Cl2 -0.00038 0.00030 0.00101
Cl3 -0.00120 0.00050 -0.00055
Cl4 0.00062 0.00047 -0.00034
Cl5 0.01295 -0.00520 -0.01502
Cl6 -0.04933 0.03723 0.05987
Cl7 -0.00322 0.00022 0.00828
Cl8 -0.00052 0.00034 -0.00012
Cl9 -0.00040 0.00037 -0.00019
Cl10 0.00007 0.00037 -0.00080
Cl11 0.00022 -0.00120 -0.00120
Cl12 -0.00039 -0.00023 -0.00079
Cl13 0.00085 0.00047 -0.00022
Cl14 0.00143 -0.00023 0.00072
Cl15 -0.00034 -0.00008 -0.00010
Cl16 -0.00056 -0.00016 -0.00046
Cl17 -0.00116 0.00015 0.00056
Cl18 0.00000 -0.00016 -0.00012
Cu1 -0.00127 0.00069 0.00066
Zn1 0.00052 -0.00096 -0.00014
Zn2 0.00068 0.00109 -0.00228
Zn3 -0.00004 0.00101 0.00156
Se1 -0.00211 -0.00325 -0.00183
Se2 -0.00018 -0.00012 0.00014
Se3 0.00160 0.00095 0.00056

Cl6 moved by -0.01500 0.00000 0.00003
Na1 -0.00052 -0.00003 0.00046
Na2 0.00044 0.00004 -0.00053
Na3 0.00011 -0.00042 -0.00098
Na4 -0.00005 0.00035 -0.00005
Na5 0.00170 -0.00037 -0.00166
Si1 0.00047 0.00002 -0.00123
Si2 -0.00060 -0.00177 -0.00156
Si3 -0.03964 0.02988 0.05009
Cl1 -0.00076 -0.00139 0.00069
Cl2 -0.00038 0.00030 0.00118
Cl3 -0.00146 0.00035 -0.00070
Cl4 0.00030 -0.00018 0.00020
Cl5 -0.01448 0.00339 0.01586
Cl6 0.05030 -0.03774 -0.05958
Cl7 0.00296 0.00000 -0.00743
Cl8 -0.00042 0.00020 0.00027
Cl9 -0.00063 0.00025 0.00053
Cl10 -0.00019 0.00021 -0.00003
Cl11 0.00063 -0.00115 -0.00037
Cl12 -0.00027 0.00007 -0.00023
Cl13 0.00057 0.00047 0.00077
Cl14 0.00055 0.00314 -0.00029
Cl15 -0.00002 -0.00135 -0.00092
Cl16 -0.00065 0.00004 -0.00150
Cl17 -0.00097 0.00021 0.00050
Cl18 0.00063 0.00050 0.00047
Cu1 -0.00102 -0.00097 0.00122
Zn1 0.00019 -0.00053 -0.00128
Zn2 -0.00019 0.00014 0.00219
Zn3 0.00019 0.00081 0.00014
Se1 0.00408 0.00432 0.00183
Se2 0.00015 0.00009 0.00000
Se3 -0.00100 0.00113 0.00193

Cl6 moved by -0.00201 0.01486 -0.00002
Na1 -0.00025 -0.00038 0.00075
Na2 0.00066 0.00017 -0.00080
Na3 0.00013 -0.00032 -0.00130
Na4 -0.00013 0.00048 0.00007
Na5 0.00071 -0.00055 -0.00646
Si1 -0.00002 -0.00150 -0.00099
Si2 -0.00060 -0.00216 -0.00306
Si3 -0.03667 0.06702 0.07620
Cl1 0.00137 0.00047 0.00220
Cl2 -0.00035 0.00068 0.00132
Cl3 -0.00143 0.00056 -0.00079
Cl4 0.00125 0.00084 -0.00042
Cl5 -0.00239 -0.00382 0.00281
Cl6 0.04332 -0.07565 -0.08279
Cl7 -0.00038 -0.00384 0.00081
Cl8 -0.00039 -0.00004 0.00031
Cl9 -0.00046 0.00017 0.00095
Cl10 -0.00023 0.00011 0.00036
Cl11 0.00046 -0.00143 -0.00029
Cl12 -0.00029 0.00023 0.00005
Cl13 0.00052 0.00050 0.00107
Cl14 0.00020 0.00529 -0.00033
Cl15 -0.00048 -0.00069 -0.00288
Cl16 -0.00047 0.00013 -0.00182
Cl17 -0.00071 0.00040 0.00082
Cl18 0.00047 0.00059 0.00059
Cu1 -0.00018 0.00009 0.00124
Zn1 0.00021 0.00007 -0.00208
Zn2 -0.00096 -0.00136 0.00473
Zn3 0.00018 0.00102 -0.00054
Se1 -0.00239 0.01136 0.00754
Se2 -0.00039 0.00065 0.00030
Se3 -0.00033 0.00091 0.00241

Cl6 moved by 0.00201 -0.01486 0.00002
Na1 -0.00048 0.00066 -0.00004
Na2 0.00060 0.00028 0.00030
Na3 0.00023 -0.00070 0.00004
Na4 -0.00005 0.00001 0.00060
Na5 -0.00067 -0.00088 0.00570
Si1 0.00050 0.00144 -0.00163
Si2 0.00113 -0.00014 -0.00007
Si3 0.03989 -0.06879 -0.07840
Cl1 -0.00123 -0.00147 0.00049
Cl2 -0.00041 -0.00008 0.00087
Cl3 -0.00123 0.00029 -0.00046
Cl4 -0.00029 -0.00054 0.00025
Cl5 0.00041 0.00213 -0.00149
Cl6 -0.04394 0.07547 0.08528
Cl7 0.00009 0.00408 0.00008
Cl8 -0.00054 0.00058 -0.00016
Cl9 -0.00057 0.00045 -0.00061
Cl10 0.00011 0.00047 -0.00120
Cl11 0.00039 -0.00091 -0.00127
Cl12 -0.00037 -0.00039 -0.00108
Cl13 0.00089 0.00044 -0.00053
Cl14 0.00176 -0.00230 0.00079
Cl15 0.00011 -0.00075 0.00190
Cl16 -0.00072 -0.00023 -0.00014
Cl17 -0.00142 -0.00005 0.00025
Cl18 0.00017 -0.00027 -0.00025
Cu1 -0.00216 -0.00040 0.00062
Zn1 0.00050 -0.00157 0.00067
Zn2 0.00147 0.00253 -0.00486
Zn3 -0.00004 0.00079 0.00226
Se1 0.00455 -0.01064 -0.00778
Se2 0.00037 -0.00067 -0.00017
Se3 0.00095 0.00114 0.00003

Cl6 moved by -0.00318 -0.00184 0.01454
Na1 -0.00083 -0.00016 0.00051
Na2 0.00111 0.00141 -0.00258
Na3 0.00008 -0.00097 -0.00219
Na4 -0.00009 0.00044 -0.00121
Na5 -0.00044 -0.00203 0.00674
Si1 0.00119 -0.00071 -0.00096
Si2 -0.00056 -0.00342 -0.00342
Si3 -0.04761 0.05654 0.11957
Cl1 0.00068 0.00010 0.00183
Cl2 -0.00047 0.00044 0.00115
Cl3 -0.00168 0.00048 -0.00067
Cl4 -0.00007 -0.00015 0.00051
Cl5 -0.01596 0.00434 0.01051
Cl6 0.06222 -0.07140 -0.17076
Cl7 0.00385 0.00638 0.02972
Cl8 -0.00043 0.00003 0.00096
Cl9 -0.00050 0.00022 0.00195
Cl10 -0.00036 0.00010 0.00221
Cl11 -0.00008 -0.00039 0.00035
Cl12 -0.00023 0.00012 0.00014
Cl13 0.00027 0.00064 0.00186
Cl14 0.00022 0.00479 -0.00132
Cl15 0.00031 -0.00446 0.00026
Cl16 -0.00088 0.00015 -0.00236
Cl17 -0.00068 0.00063 0.00092
Cl18 0.00035 0.00084 0.00084
Cu1 -0.00057 -0.00056 0.00195
Zn1 0.00060 0.00018 -0.00396
Zn2 0.00024 -0.00028 0.00548
Zn3 0.00050 0.00015 -0.00084
Se1 0.00083 0.00541 -0.00152
Se2 -0.00042 0.00022 0.00011
Se3 -0.00061 0.00091 0.00424

Cl6 moved by 0.00318 0.00184 -0.01454
Na1 0.00009 0.00045 0.00021
Na2 0.00013 -0.00098 0.00207
Na3 0.00028 -0.00003 0.00091
Na4 -0.00009 0.00005 0.00187
Na5 0.00041 0.00044 -0.00669
Si1 -0.00069 0.00065 -0.00173
Si2 0.00109 0.00102 0.00034
Si3 0.05307 -0.06305 -0.12515
Cl1 -0.00059 -0.00110 0.00081
Cl2 -0.00028 0.00017 0.00107
Cl3 -0.00096 0.00036 -0.00056
Cl4 0.00099 0.00046 -0.00066
Cl5 0.01441 -0.00620 -0.00942
Cl6 -0.06498 0.07629 0.17672
Cl7 -0.00436 -0.00639 -0.02987
Cl8 -0.00051 0.00050 -0.00080
Cl9 -0.00053 0.00039 -0.00159
Cl10 0.00023 0.00047 -0.00304
Cl11 0.00094 -0.00197 -0.00191
Cl12 -0.00044 -0.00028 -0.00115
Cl13 0.00115 0.00029 -0.00129
Cl14 0.00176 -0.00189 0.00172
Cl15 -0.00067 0.00293 -0.00124
Cl16 -0.00032 -0.00027 0.00039
Cl17 -0.00145 -0.00026 0.00015
Cl18 0.00029 -0.00050 -0.00049
Cu1 -0.00173 0.00027 -0.00007
Zn1 0.00010 -0.00166 0.00253
Zn2 0.00026 0.00152 -0.00551
Zn3 -0.00035 0.00168 0.00252
Se1 0.00117 -0.00428 0.00156
Se2 0.00039 -0.00026 0.00005
Se3 0.00120 0.00116 -0.00175

Cl7 moved by 0.01500 0.00000 -0.00003
Na1 -0.00054 0.00015 -0.00014
Na2 0.00314 0.00385 -0.00418
Na3 0.00036 -0.00162 -0.00168
Na4 -0.00035 -0.00002 -0.00013
Na5 0.00007 -0.00075 -0.00114
Si1 -0.00044 -0.00027 -0.00054
Si2 0.00032 -0.00109 -0.00239
Si3 0.08356 -0.03146 0.07511
Cl1 0.00009 -0.00073 0.00175
Cl2 -0.00049 0.00031 0.00068
Cl3 -0.00049 -0.00035 -0.00077
Cl4 0.00150 0.00126 -0.00035
Cl5 0.01960 -0.00253 0.01116
Cl6 -0.00269 -0.00119 0.00277
Cl7 -0.10627 0.03730 -0.08501
Cl8 -0.00060 0.00049 0.00054
Cl9 -0.00063 0.00034 0.00084
Cl10 0.00018 0.00039 0.00239
Cl11 0.00315 -0.00384 -0.00474
Cl12 -0.00048 -0.00055 -0.00047
Cl13 0.00086 0.00053 0.00039
Cl14 0.00105 0.00040 0.00096
Cl15 -0.00010 -0.00054 0.00045
Cl16 -0.00076 -0.00014 -0.00081
Cl17 -0.00099 0.00026 0.00073
Cl18 0.00015 0.00020 0.00045
Cu1 -0.00129 0.00014 0.00124
Zn1 0.00112 -0.00077 -0.00239
Zn2 0.00150 0.00081 -0.00202
Zn3 0.00026 0.00103 0.00074
Se1 -0.00060 -0.00280 0.00496
Se2 -0.00039 0.00040 -0.00018
Se3 0.00018 0.00079 0.00178

Cl7 moved by -0.01500 0.00000 0.00003
Na1 -0.00018 0.00014 0.00085
Na2 -0.00195 -0.00336 0.00363
Na3 -0.00002 0.00062 0.00041
Na4 0.00017 0.00052 0.00079
Na5 -0.00003 -0.00080 0.00046
Si1 0.00097 0.00021 -0.00211
Si2 0.00022 -0.00127 -0.00071
Si3 -0.07947 0.02871 -0.06935
Cl1 0.00001 -0.00028 0.00091
Cl2 -0.00028 0.00028 0.00151
Cl3 -0.00219 0.00122 -0.00047
Cl4 -0.00060 -0.00097 0.00022
Cl5 -0.02094 0.00075 -0.00957
Cl6 0.00351 0.00011 -0.00406
Cl7 0.10331 -0.03524 0.08134
Cl8 -0.00034 0.00004 -0.00039
Cl9 -0.00040 0.00028 -0.00050
Cl10 -0.00028 0.00018 -0.00327
Cl11 -0.00227 0.00146 0.00308
Cl12 -0.00019 0.00040 -0.00055
Cl13 0.00056 0.00041 0.00016
Cl14 0.00094 0.00249 -0.00053
Cl15 -0.00028 -0.00090 -0.00146
Cl16 -0.00045 0.00003 -0.00114
Cl17 -0.00114 0.00010 0.00034
Cl18 0.00048 0.00013 -0.00010
Cu1 -0.00100 -0.00041 0.00063
Zn1 -0.00043 -0.00072 0.00099
Zn2 -0.00101 0.00044 0.00191
Zn3 -0.00010 0.00078 0.00098
Se1 0.00254 0.00382 -0.00499
Se2 0.00036 -0.00044 0.00032
Se3 0.00044 0.00129 0.00067

Cl7 moved by -0.00201 0.01486 -0.00002
Na1 -0.00007 -0.00003 0.00117
Na2 0.00100 -0.00026 -0.00001
Na3 0.00009 0.00038 -0.00026
Na4 0.00009 0.00055 0.00092
Na5 -0.00001 -0.00072 -0.00014
Si1 -0.00015 -0.00205 -0.00077
Si2 0.00010 -0.00151 -0.00098
Si3 -0.03749 0.04133 -0.04680
Cl1 -0.00003 -0.00030 0.00098
Cl2 -0.00013 0.00100 0.00180
Cl3 -0.00229 0.00184 -0.00051
Cl4 0.00224 0.00229 0.00024
Cl5 -0.00181 -0.00465 0.00043
Cl6 0.00095 -0.00439 0.00487
Cl7 0.04951 -0.05044 0.05034
Cl8 -0.00036 -0.00006 -0.00046
Cl9 -0.00034 0.00020 -0.00054
Cl10 -0.00016 0.00014 -0.00271
Cl11 -0.00238 -0.00055 0.00253
Cl12 -0.00018 0.00049 -0.00040
Cl13 0.00066 0.00036 0.00023
Cl14 0.00094 0.00362 -0.00118
Cl15 -0.00031 -0.00141 -0.00210
Cl16 -0.00108 0.00000 -0.00148
Cl17 -0.00104 0.00017 0.00040
Cl18 0.00047 0.00019 -0.00003
Cu1 0.00033 0.00086 0.00026
Zn1 -0.00033 -0.00043 0.00084
Zn2 -0.00200 0.00004 0.00347
Zn3 -0.00050 0.00120 0.00036
Se1 -0.00617 0.00920 -0.01124
Se2 0.00009 0.00163 -0.00016
Se3 0.00034 0.00131 0.00091

Cl7 moved by 0.00201 -0.01486 0.00002
Na1 -0.00067 0.00032 -0.00045
Na2 0.00025 0.00071 -0.00053
Na3 0.00027 -0.00140 -0.00103
Na4 -0.00027 -0.00005 -0.00025
Na5 0.00006 -0.00082 -0.00052
Si1 0.00063 0.00195 -0.00185
Si2 0.00044 -0.00084 -0.00211
Si3 0.04029 -0.04199 0.04953
Cl1 0.00012 -0.00071 0.00168
Cl2 -0.00062 -0.00039 0.00041
Cl3 -0.00040 -0.00093 -0.00073
Cl4 -0.00126 -0.00194 -0.00037
Cl5 -0.00019 0.00293 0.00076
Cl6 -0.00010 0.00330 -0.00624
Cl7 -0.05087 0.05059 -0.05083
Cl8 -0.00058 0.00059 0.00061
Cl9 -0.00068 0.00041 0.00087
Cl10 0.00004 0.00042 0.00183
Cl11 0.00327 -0.00178 -0.00414
Cl12 -0.00048 -0.00064 -0.00062
Cl13 0.00076 0.00057 0.00031
Cl14 0.00104 -0.00076 0.00162
Cl15 -0.00006 -0.00002 0.00109
Cl16 -0.00012 -0.00011 -0.00048
Cl17 -0.00109 0.00019 0.00067
Cl18 0.00016 0.00014 0.00037
Cu1 -0.00265 -0.00117 0.00162
Zn1 0.00103 -0.00106 -0.00223
Zn2 0.00252 0.00120 -0.00360
Zn3 0.00064 0.00061 0.00134
Se1 0.00837 -0.00843 0.01148
Se2 -0.00013 -0.00168 0.00028
Se3 0.00029 0.00077 0.00153

Cl7 moved by -0.00318 -0.00184 0.01454
Na1 -0.00066 0.00019 -0.00048
Na2 0.00010 -0.00035 -0.00064
Na3 -0.00010 -0.00149 -0.00163
Na4 -0.00011 0.00025 -0.00111
Na5 0.00059 -0.00051 -0.00307
Si1 0.00004 0.00163 0.00014
Si2 0.00003 -0.00151 -0.00309
Si3 0.05429 -0.03658 0.09064
Cl1 0.00026 -0.00064 0.00197
Cl2 -0.00045 -0.00057 0.00000
Cl3 -0.00137 0.00034 -0.00076
Cl4 0.00050 -0.00057 -0.00077
Cl5 0.00118 -0.00009 -0.00215
Cl6 0.00891 0.00160 0.03005
Cl7 -0.06539 0.03717 -0.12385
Cl8 -0.00044 0.00039 0.00100
Cl9 -0.00058 0.00033 0.00157
Cl10 0.00021 0.00035 0.00286
Cl11 -0.00534 0.00437 0.00334
Cl12 -0.00041 -0.00041 -0.00052
Cl13 0.00008 0.00100 0.00105
Cl14 0.00088 0.00075 0.00072
Cl15 0.00004 -0.00089 0.00086
Cl16 -0.00028 -0.00012 -0.00100
Cl17 -0.00089 0.00040 0.00090
Cl18 0.00017 0.00037 0.00070
Cu1 -0.00228 -0.00090 0.00185
Zn1 0.00082 -0.00057 -0.00326
Zn2 0.00130 0.00120 -0.00162
Zn3 0.00139 -0.00112 0.00165
Se1 0.00736 -0.00443 0.00281
Se2 -0.00013 -0.00032 -0.00035
Se3 0.00026 0.00073 0.00219

Cl7 moved by 0.00318 0.00184 -0.01454
Na1 -0.00007 0.00011 0.00121
Na2 0.00121 0.00096 -0.00003
Na3 0.00045 0.00050 0.00037
Na4 -0.00007 0.00025 0.00179
Na5 -0.00053 -0.00103 0.00238
Si1 0.00045 -0.00171 -0.00285
Si2 0.00051 -0.00084 0.00001
Si3 -0.04866 0.03394 -0.08629
Cl1 -0.00017 -0.00036 0.00068
Cl2 -0.00031 0.00120 0.00223
Cl3 -0.00126 0.00049 -0.00046
Cl4 0.00042 0.00085 0.00064
Cl5 -0.00319 -0.00163 0.00330
Cl6 -0.00773 -0.00251 -0.03030
Cl7 0.06081 -0.03548 0.12123
Cl8 -0.00049 0.00014 -0.00087
Cl9 -0.00045 0.00028 -0.00124
Cl10 -0.00035 0.00022 -0.00380
Cl11 0.00635 -0.00686 -0.00499
Cl12 -0.00026 0.00026 -0.00049
Cl13 0.00134 -0.00008 -0.00051
Cl14 0.00110 0.00214 -0.00030
Cl15 -0.00042 -0.00056 -0.00188
Cl16 -0.00092 0.00001 -0.00097
Cl17 -0.00125 -0.00004 0.00017
Cl18 0.00047 -0.00004 -0.00036
Cu1 -0.00002 0.00059 0.00003
Zn1 -0.00012 -0.00092 0.00188
Zn2 -0.00081 0.00005 0.00155
Zn3 -0.00127 0.00298 0.00003
Se1 -0.00526 0.00543 -0.00290
Se2 0.00011 0.00029 0.00049
Se3 0.00036 0.00135 0.00024

Cl8 moved by 0.01500 0.00000 -0.00003
Na1 0.00811 0.00386 0.00979
Na2 0.00143 0.00036 -0.00036
Na3 0.00281 0.00010 -0.00400
Na4 0.00212 0.00193 0.00188
Na5 -0.00010 -0.00116 0.00011
Si1 0.00033 0.00009 -0.00135
Si2 0.00089 0.00031 0.00001
Si3 0.00108 -0.00067 0.00052
Cl1 0.00017 -0.00093 0.00131
Cl2 -0.00041 0.00030 0.00107
Cl3 -0.00127 0.00037 -0.00054
Cl4 0.00047 0.00013 -0.00007
Cl5 -0.00097 -0.00084 0.00072
Cl6 0.00040 -0.00046 -0.00054
Cl7 -0.00028 0.00019 0.00037
Cl8 -0.03735 0.01173 -0.00469
Cl9 0.00050 0.00508 0.00191
Cl10 0.00345 -0.00591 -0.00676
Cl11 0.00131 -0.00125 0.00223
Cl12 -0.00014 -0.00031 -0.00048
Cl13 0.00472 0.00110 -0.00162
Cl14 0.00136 0.00128 0.00041
Cl15 0.00490 0.00008 -0.00302
Cl16 -0.00110 -0.00010 -0.00093
Cl17 -0.00127 -0.00151 -0.00022
Cl18 0.00033 0.00017 0.00013
Cu1 -0.00116 -0.00013 0.00092
Zn1 0.00953 -0.01550 -0.00005
Zn2 0.00041 0.00102 0.00083
Zn3 -0.00113 0.00216 0.00112
Se1 0.00092 0.00052 -0.00006
Se2 0.00002 -0.00015 0.00002
Se3 -0.00009 -0.00186 0.00132

Cl8 moved by -0.01500 0.00000 0.00003
Na1 -0.00909 -0.00375 -0.00955
Na2 -0.00017 0.00008 -0.00013
Na3 -0.00242 -0.00114 0.00279
Na4 -0.00184 -0.00128 -0.00103
Na5 0.00015 -0.00039 -0.00081
Si1 0.00016 -0.00014 -0.00130
Si2 -0.00033 -0.00262 -0.00308
Si3 0.00071 -0.00024 0.00087
Cl1 -0.00007 -0.00009 0.00135
Cl2 -0.00034 0.00030 0.00112
Cl3 -0.00138 0.00047 -0.00070
Cl4 0.00045 0.00015 -0.00007
Cl5 -0.00092 -0.00091 0.00053
Cl6 0.00049 -0.00060 -0.00062
Cl7 -0.00002 0.00000 0.00036
Cl8 0.03584 -0.01111 0.00502
Cl9 -0.00157 -0.00447 -0.00157
Cl10 -0.00355 0.00654 0.00596
Cl11 -0.00048 -0.00109 -0.00378
Cl12 -0.00053 0.00015 -0.00055
Cl13 -0.00333 -0.00022 0.00223
Cl14 0.00063 0.00159 0.00003
Cl15 -0.00519 -0.00146 0.00191
Cl16 -0.00010 -0.00002 -0.00101
Cl17 -0.00087 0.00183 0.00128
Cl18 0.00030 0.00016 0.00021
Cu1 -0.00114 -0.00016 0.00095
Zn1 -0.00856 0.01399 -0.00137
Zn2 0.00011 0.00024 -0.00092
Zn3 0.00128 -0.00034 0.00057
Se1 0.00109 0.00052 0.00003
Se2 -0.00004 0.00011 0.00013
Se3 0.00073 0.00388 0.00111

Cl8 moved by -0.00201 0.01486 -0.00002
Na1 0.00078 0.00128 0.00099
Na2 0.00038 -0.00082 -0.00167
Na3 -0.00022 0.00157 0.00077
Na4 0.00246 0.00465 0.00160
Na5 -0.00055 -0.00149 0.00038
Si1 0.00037 -0.00133 -0.00216
Si2 0.00042 -0.01146 -0.00712
Si3 0.00066 0.00060 0.00092
Cl1 -0.00088 0.00332 0.00089
Cl2 -0.00044 0.00093 0.00177
Cl3 -0.00130 0.00058 -0.00050
Cl4 0.00039 0.00031 0.00002
Cl5 -0.00098 -0.00109 0.00053
Cl6 0.00052 -0.00085 -0.00085
Cl7 0.00009 -0.00021 0.00050
Cl8 0.01648 -0.10286 -0.01160
Cl9 0.00388 0.00906 0.00315
Cl10 -0.00785 0.00698 0.00859
Cl11 0.00041 -0.00294 -0.00141
Cl12 -0.00057 0.00120 -0.00139
Cl13 0.00208 0.00074 -0.00201
Cl14 0.00120 0.00137 0.00070
Cl15 0.00036 -0.00218 -0.00119
Cl16 -0.00061 -0.00048 -0.00059
Cl17 -0.00128 0.00539 0.00252
Cl18 -0.00020 0.00198 0.00102
Cu1 -0.00134 -0.00006 0.00086
Zn1 -0.01405 0.06859 0.00174
Zn2 0.00073 0.00146 -0.00049
Zn3 -0.00002 0.00136 0.00345
Se1 0.00096 0.00014 0.00002
Se2 -0.00001 0.00038 -0.00024
Se3 -0.00190 0.01390 0.00080

Cl8 moved by 0.00201 -0.01486 0.00002
Na1 -0.00149 -0.00096 -0.00025
Na2 0.00088 0.00128 0.00117
Na3 0.00058 -0.00259 -0.00204
Na4 -0.00264 -0.00418 -0.00093
Na5 0.00060 -0.00003 -0.00106
Si1 0.00012 0.00126 -0.00049
Si2 0.00014 0.00915 0.00403
Si3 0.00113 -0.00149 0.00049
Cl1 0.00097 -0.00432 0.00175
Cl2 -0.00032 -0.00033 0.00042
Cl3 -0.00134 0.00026 -0.00074
Cl4 0.00054 -0.00002 -0.00016
Cl5 -0.00091 -0.00067 0.00072
Cl6 0.00037 -0.00022 -0.00031
Cl7 -0.00039 0.00040 0.00023
Cl8 -0.01604 0.09716 0.01115
Cl9 -0.00481 -0.00826 -0.00273
Cl10 0.00758 -0.00631 -0.00927
Cl11 0.00042 0.00060 -0.00020
Cl12 -0.00009 -0.00136 0.00038
Cl13 -0.00065 0.00021 0.00256
Cl14 0.00078 0.00152 -0.00027
Cl15 -0.00074 0.00074 0.00021
Cl16 -0.00059 0.00037 -0.00134
Cl17 -0.00079 -0.00520 -0.00149
Cl18 0.00082 -0.00168 -0.00069
Cu1 -0.00096 -0.00023 0.00101
Zn1 0.01338 -0.06415 -0.00270
Zn2 -0.00023 -0.00023 0.00036
Zn3 0.00016 0.00044 -0.00174
Se1 0.00105 0.00090 -0.00005
Se2 -0.00001 -0.00041 0.00038
Se3 0.00248 -0.01165 0.00156

Cl8 moved by -0.00318 -0.00184 0.01454
Na1 0.00654 0.00273 0.00879
Na2 0.00022 -0.00009 -0.00061
Na3 -0.00291 -0.00206 0.00924
Na4 0.00044 0.00003 0.00274
Na5 0.00019 -0.00028 0.00029
Si1 0.00017 0.00024 -0.00300
Si2 -0.00029 0.00151 0.00242
Si3 0.00076 0.00022 -0.00147
Cl1 0.00032 -0.00156 0.00118
Cl2 -0.00033 0.00061 0.00184
Cl3 -0.00097 0.00017 -0.00015
Cl4 0.00020 0.00001 0.00037
Cl5 -0.00110 -0.00106 0.00101
Cl6 0.00026 -0.00031 0.00031
Cl7 0.00030 -0.00035 0.00132
Cl8 0.00137 -0.00147 -0.03981
Cl9 0.00016 0.00156 -0.00148
Cl10 -0.00510 0.00699 0.00311
Cl11 0.00303 -0.00080 0.00393
Cl12 -0.00012 -0.00098 0.00003
Cl13 -0.00138 -0.00084 0.00128
Cl14 0.00117 0.00165 0.00065
Cl15 -0.00289 -0.00190 0.00097
Cl16 -0.00066 -0.00058 0.00334
Cl17 -0.00170 -0.00018 -0.00024
Cl18 0.00111 -0.00015 -0.00069
Cu1 -0.00175 -0.00016 -0.00040
Zn1 0.00001 -0.00076 0.00519
Zn2 0.00155 0.00052 -0.00198
Zn3 -0.00114 0.00232 -0.00091
Se1 0.00079 0.00003 0.00074
Se2 0.00021 -0.00032 0.00105
Se3 0.00153 -0.00474 0.00092

Cl8 moved by 0.00318 0.00184 -0.01454
Na1 -0.00756 -0.00258 -0.00824
Na2 0.00104 0.00054 0.00013
Na3 0.00297 0.00083 -0.00964
Na4 -0.00065 0.00043 -0.00208
Na5 -0.00013 -0.00125 -0.00099
Si1 0.00032 -0.00028 0.00036
Si2 0.00083 -0.00381 -0.00551
Si3 0.00103 -0.00113 0.00286
Cl1 -0.00022 0.00054 0.00148
Cl2 -0.00043 -0.00002 0.00035
Cl3 -0.00167 0.00067 -0.00109
Cl4 0.00072 0.00027 -0.00051
Cl5 -0.00079 -0.00069 0.00024
Cl6 0.00063 -0.00076 -0.00147
Cl7 -0.00060 0.00054 -0.00059
Cl8 -0.00180 0.00270 0.03933
Cl9 -0.00121 -0.00100 0.00179
Cl10 0.00494 -0.00634 -0.00397
Cl11 -0.00212 -0.00152 -0.00541
Cl12 -0.00054 0.00081 -0.00105
Cl13 0.00277 0.00176 -0.00073
Cl14 0.00082 0.00123 -0.00021
Cl15 0.00260 0.00050 -0.00199
Cl16 -0.00055 0.00047 -0.00542
Cl17 -0.00043 0.00053 0.00131
Cl18 -0.00048 0.00047 0.00103
Cu1 -0.00054 -0.00014 0.00228
Zn1 0.00077 -0.00111 -0.00660
Zn2 -0.00106 0.00073 0.00186
Zn3 0.00129 -0.00048 0.00262
Se1 0.00122 0.00101 -0.00076
Se2 -0.00024 0.00028 -0.00092
Se3 -0.00090 0.00680 0.00153

Cl9 moved by 0.01500 0.00000 -0.00003
Na1 -0.00107 0.00000 0.00007
Na2 0.00659 -0.00132 -0.00777
Na3 0.00028 -0.00104 -0.00017
Na4 0.00268 -0.00634 -0.00079
Na5 0.00142 -0.00056 -0.00237
Si1 0.00089 -0.00110 -0.00284
Si2 -0.00252 0.00446 0.00189
Si3 0.00083 -0.00096 0.00053
Cl1 0.00042 -0.00152 0.00088
Cl2 -0.00045 0.00202 0.00363
Cl3 -0.00102 0.00052 -0.00005
Cl4 0.00018 0.00021 0.00019
Cl5 -0.00086 -0.00077 0.00072
Cl6 0.00056 -0.00046 -0.00053
Cl7 -0.00027 0.00025 0.00029
Cl8 0.00057 0.00479 0.00158
Cl9 -0.07871 -0.01780 -0.01460
Cl10 0.02007 0.00485 -0.00456
Cl11 -0.00019 -0.00168 -0.00036
Cl12 -0.00047 -0.00047 -0.00066
Cl13 0.00091 0.00060 0.00029
Cl14 0.00100 0.00104 0.00014
Cl15 0.00047 -0.00264 -0.00323
Cl16 -0.00086 -0.00002 -0.00085
Cl17 -0.00083 -0.00282 0.00126
Cl18 0.00409 0.00060 -0.00215
Cu1 -0.00121 -0.00019 0.00079
Zn1 0.03960 0.01832 0.01753
Zn2 0.00114 0.00111 0.00085
Zn3 0.00020 0.00100 0.00088
Se1 0.00099 0.00070 -0.00018
Se2 -0.00009 0.00033 0.00023
Se3 0.00564 -0.00112 0.00935

Cl9 moved by -0.01500 0.00000 0.00003
Na1 0.00033 0.00030 0.00065
Na2 -0.00542 0.00182 0.00757
Na3 0.00007 0.00004 -0.00109
Na4 -0.00282 0.00660 0.00145
Na5 -0.00138 -0.00097 0.00165
Si1 -0.00040 0.00104 0.00019
Si2 0.00300 -0.00677 -0.00498
Si3 0.00095 0.00006 0.00086
Cl1 -0.00031 0.00050 0.00178
Cl2 -0.00032 -0.00142 -0.00142
Cl3 -0.00163 0.00032 -0.00119
Cl4 0.00075 0.00007 -0.00033
Cl5 -0.00103 -0.00098 0.00053
Cl6 0.00033 -0.00061 -0.00063
Cl7 -0.00004 -0.00006 0.00044
Cl8 -0.00150 -0.00425 -0.00144
Cl9 0.08065 0.02053 0.01632
Cl10 -0.02040 -0.00445 0.00389
Cl11 0.00103 -0.00064 -0.00123
Cl12 -0.00020 0.00031 -0.00036
Cl13 0.00050 0.00033 0.00025
Cl14 0.00099 0.00183 0.00029
Cl15 -0.00085 0.00119 0.00221
Cl16 -0.00034 -0.00010 -0.00110
Cl17 -0.00126 0.00318 -0.00019
Cl18 -0.00338 -0.00023 0.00245
Cu1 -0.00109 -0.00010 0.00108
Zn1 -0.04165 -0.02166 -0.02056
Zn2 -0.00063 0.00014 -0.00097
Zn3 -0.00004 0.00083 0.00083
Se1 0.00102 0.00034 0.00016
Se2 0.00006 -0.00036 -0.00009
Se3 -0.00502 0.00317 -0.00703

Cl9 moved by -0.00201 0.01486 -0.00002
Na1 -0.00069 -0.00063 -0.00043
Na2 -0.00084 0.00165 0.00212
Na3 -0.00021 -0.00129 0.00013
Na4 -0.00800 0.01835 0.00172
Na5 0.00066 0.00070 -0.00237
Si1 0.00075 -0.00191 -0.00289
Si2 0.00206 0.00232 0.00224
Si3 0.00085 0.00001 0.00095
Cl1 -0.00023 -0.00081 0.00040
Cl2 0.00019 0.00219 0.00400
Cl3 -0.00114 0.00069 -0.00013
Cl4 0.00035 0.00036 0.00014
Cl5 -0.00103 -0.00097 0.00058
Cl6 0.00049 -0.00067 -0.00068
Cl7 -0.00011 -0.00003 0.00039
Cl8 0.00409 0.00888 0.00336
Cl9 -0.00894 -0.05322 -0.00650
Cl10 0.00091 -0.00148 -0.00166
Cl11 0.00002 0.00368 -0.00469
Cl12 -0.00026 0.00171 -0.00016
Cl13 0.00072 0.00131 -0.00006
Cl14 0.00104 0.00217 0.00028
Cl15 -0.00081 0.00039 0.00216
Cl16 -0.00049 -0.00009 -0.00068
Cl17 -0.00543 0.00573 -0.00479
Cl18 0.00164 0.00020 -0.00103
Cu1 -0.00119 -0.00015 0.00079
Zn1 0.01408 0.01287 0.00701
Zn2 -0.00013 -0.00030 -0.00113
Zn3 0.00028 -0.00142 0.00084
Se1 0.00100 0.00040 0.00018
Se2 -0.00014 0.00072 0.00007
Se3 0.00051 -0.00136 -0.00016

Cl9 moved by 0.00201 -0.01486 0.00002
Na1 -0.00004 0.00092 0.00115
Na2 0.00211 -0.00123 -0.00260
Na3 0.00057 0.00027 -0.00139
Na4 0.00851 -0.01912 -0.00112
Na5 -0.00061 -0.00227 0.00176
Si1 -0.00025 0.00185 0.00022
Si2 -0.00150 -0.00455 -0.00528
Si3 0.00094 -0.00092 0.00044
Cl1 0.00032 -0.00022 0.00224
Cl2 -0.00094 -0.00158 -0.00177
Cl3 -0.00151 0.00015 -0.00110
Cl4 0.00057 -0.00007 -0.00028
Cl5 -0.00086 -0.00079 0.00068
Cl6 0.00040 -0.00039 -0.00048
Cl7 -0.00020 0.00022 0.00034
Cl8 -0.00511 -0.00850 -0.00328
Cl9 0.00758 0.05497 0.00704
Cl10 -0.00096 0.00210 0.00079
Cl11 0.00083 -0.00611 0.00322
Cl12 -0.00041 -0.00186 -0.00086
Cl13 0.00070 -0.00037 0.00061
Cl14 0.00094 0.00071 0.00015
Cl15 0.00045 -0.00183 -0.00318
Cl16 -0.00072 -0.00003 -0.00127
Cl17 0.00317 -0.00515 0.00567
Cl18 -0.00098 0.00012 0.00135
Cu1 -0.00111 -0.00014 0.00108
Zn1 -0.01371 -0.01424 -0.00858
Zn2 0.00064 0.00155 0.00101
Zn3 -0.00014 0.00323 0.00088
Se1 0.00101 0.00064 -0.00021
Se2 0.00012 -0.00075 0.00007
Se3 0.00017 0.00339 0.00268

Cl9 moved by -0.00318 -0.00184 0.01454
Na1 -0.00016 0.00001 0.00043
Na2 -0.00677 0.00274 0.01095
Na3 0.00057 0.00005 0.00018
Na4 0.00007 0.00073 0.00276
Na5 -0.00485 -0.00322 0.01680
Si1 0.00101 -0.00111 -0.00488
Si2 -0.00014 0.00292 -0.00067
Si3 0.00073 -0.00043 -0.00273
Cl1 0.00020 -0.00168 0.00192
Cl2 0.00084 0.00336 0.00600
Cl3 -0.00072 0.00029 0.00045
Cl4 0.00007 0.00017 0.00054
Cl5 -0.00119 -0.00101 0.00111
Cl6 0.00007 0.00019 0.00121
Cl7 0.00052 -0.00052 0.00186
Cl8 0.00043 0.00130 -0.00154
Cl9 0.00369 0.00226 -0.05739
Cl10 -0.00769 -0.00256 -0.00158
Cl11 0.00144 -0.00761 0.00217
Cl12 -0.00047 0.00054 -0.00057
Cl13 0.00116 0.00016 -0.00095
Cl14 0.00108 0.00166 0.00097
Cl15 -0.00107 0.00223 0.00259
Cl16 -0.00050 -0.00001 -0.00016
Cl17 0.00042 -0.00385 0.00157
Cl18 -0.00074 -0.00133 0.00046
Cu1 -0.00132 -0.00017 0.00013
Zn1 0.00679 0.00380 0.00999
Zn2 -0.00027 0.00015 -0.00245
Zn3 -0.00186 0.00231 0.00167
Se1 0.00092 0.00016 0.00094
Se2 0.00019 0.00008 0.00067
Se3 0.00755 -0.00162 0.00755

Cl9 moved by 0.00318 0.00184 -0.01454
Na1 -0.00059 0.00028 0.00027
Na2 0.00747 -0.00202 -0.01063
Na3 -0.00021 -0.00106 -0.00143
Na4 -0.00029 -0.00013 -0.00208
Na5 0.00534 0.00196 -0.01886
Si1 -0.00051 0.00104 0.00221
Si2 0.00066 -0.00525 -0.00244
Si3 0.00105 -0.00047 0.00412
Cl1 -0.00010 0.00066 0.00075
Cl2 -0.00155 -0.00270 -0.00373
Cl3 -0.00193 0.00055 -0.00168
Cl4 0.00086 0.00011 -0.00068
Cl5 -0.00070 -0.00075 0.00014
Cl6 0.00082 -0.00125 -0.00236
Cl7 -0.00083 0.00071 -0.00112
Cl8 -0.00134 -0.00069 0.00172
Cl9 -0.00465 -0.00239 0.05806
Cl10 0.00755 0.00313 0.00066
Cl11 -0.00057 0.00514 -0.00368
Cl12 -0.00020 -0.00070 -0.00046
Cl13 0.00026 0.00078 0.00148
Cl14 0.00090 0.00121 -0.00053
Cl15 0.00072 -0.00371 -0.00363
Cl16 -0.00070 -0.00011 -0.00179
Cl17 -0.00258 0.00425 -0.00050
Cl18 0.00140 0.00168 -0.00012
Cu1 -0.00098 -0.00012 0.00174
Zn1 -0.00600 -0.00524 -0.01119
Zn2 0.00078 0.00110 0.00233
Zn3 0.00199 -0.00048 0.00006
Se1 0.00109 0.00088 -0.00097
Se2 -0.00022 -0.00012 -0.00053
Se3 -0.00701 0.00370 -0.00515

Cl10 moved by 0.01500 0.00000 -0.00003
Na1 0.00035 0.00013 0.00059
Na2 0.00618 0.00359 0.00200
Na3 0.00214 -0.00111 -0.00105
Na4 0.00158 0.00282 0.00143
Na5 -0.00065 -0.00061 0.00014
Si1 0.00053 0.00009 -0.00030
Si2 0.00125 -0.00207 -0.00176
Si3 0.00066 -0.00040 0.00124
Cl1 -0.00012 -0.00028 0.00121
Cl2 -0.00014 -0.00027 0.00011
Cl3 -0.00144 0.00046 -0.00074
Cl4 0.00073 0.00023 -0.00035
Cl5 -0.00092 -0.00083 0.00059
Cl6 0.00057 -0.00069 -0.00088
Cl7 0.00006 0.00003 0.00069
Cl8 0.00303 -0.00710 -0.00530
Cl9 0.01982 0.00407 -0.00286
Cl10 -0.07199 -0.00287 0.04500
Cl11 0.00328 -0.00187 -0.00063
Cl12 -0.00014 0.00034 -0.00039
Cl13 0.00130 0.00248 0.00020
Cl14 0.00096 0.00164 0.00011
Cl15 0.00034 -0.00052 0.00049
Cl16 -0.00047 -0.00002 -0.00126
Cl17 -0.00116 0.00012 0.00047
Cl18 0.00002 0.00000 0.00058
Cu1 -0.00110 -0.00014 0.00116
Zn1 0.03414 0.00054 -0.04256
Zn2 -0.00011 0.00018 -0.00018
Zn3 -0.00090 0.00076 0.00149
Se1 0.00104 0.00054 -0.00006
Se2 0.00006 -0.00025 -0.00003
Se3 0.00111 0.00100 0.00085

Cl10 moved by -0.01500 0.00000 0.00003
Na1 -0.00108 0.00017 0.00013
Na2 -0.00469 -0.00291 -0.00229
Na3 -0.00177 0.00005 -0.00020
Na4 -0.00210 -0.00256 -0.00092
Na5 0.00071 -0.00093 -0.00080
Si1 -0.00004 -0.00015 -0.00238
Si2 -0.00072 -0.00022 -0.00131
Si3 0.00114 -0.00051 0.00015
Cl1 0.00023 -0.00074 0.00144
Cl2 -0.00062 0.00089 0.00211
Cl3 -0.00120 0.00038 -0.00050
Cl4 0.00019 0.00006 0.00022
Cl5 -0.00097 -0.00092 0.00067
Cl6 0.00031 -0.00038 -0.00028
Cl7 -0.00038 0.00016 0.00004
Cl8 -0.00398 0.00757 0.00539
Cl9 -0.02066 -0.00330 0.00307
Cl10 0.07065 0.00345 -0.04342
Cl11 -0.00244 -0.00053 -0.00092
Cl12 -0.00053 -0.00051 -0.00063
Cl13 0.00013 -0.00156 0.00035
Cl14 0.00103 0.00123 0.00033
Cl15 -0.00071 -0.00092 -0.00151
Cl16 -0.00073 -0.00010 -0.00069
Cl17 -0.00097 0.00023 0.00060
Cl18 0.00062 0.00032 -0.00024
Cu1 -0.00120 -0.00016 0.00071
Zn1 -0.03225 -0.00203 0.03878
Zn2 0.00062 0.00107 0.00006
Zn3 0.00105 0.00109 0.00022
Se1 0.00096 0.00050 0.00003
Se2 -0.00008 0.00022 0.00017
Se3 -0.00050 0.00103 0.00162

Cl10 moved by -0.00201 0.01486 -0.00002
Na1 -0.00080 -0.00044 -0.00060
Na2 0.00221 0.00268 0.00030
Na3 0.00102 -0.00227 0.00071
Na4 0.00202 0.00367 0.00149
Na5 0.00015 -0.00057 0.00029
Si1 0.00006 -0.00202 -0.00272
Si2 -0.00124 -0.00250 -0.00023
Si3 0.00071 -0.00001 0.00084
Cl1 0.00016 -0.00019 0.00099
Cl2 -0.00074 0.00184 0.00254
Cl3 -0.00136 0.00070 -0.00054
Cl4 0.00045 0.00050 0.00022
Cl5 -0.00099 -0.00097 0.00057
Cl6 0.00051 -0.00068 -0.00073
Cl7 -0.00008 -0.00002 0.00039
Cl8 -0.00704 0.00703 0.00693
Cl9 0.00134 -0.00138 -0.00148
Cl10 0.00641 -0.02005 -0.01520
Cl11 -0.00058 -0.00050 -0.00172
Cl12 0.00026 0.00175 -0.00063
Cl13 0.00236 0.00386 -0.00021
Cl14 0.00098 0.00169 0.00035
Cl15 -0.00004 -0.00109 0.00022
Cl16 -0.00053 -0.00015 -0.00077
Cl17 -0.00070 0.00058 0.00063
Cl18 0.00067 0.00113 -0.00113
Cu1 -0.00125 -0.00009 0.00095
Zn1 -0.00492 0.00555 0.00803
Zn2 0.00031 0.00032 -0.00060
Zn3 -0.00118 -0.00071 0.00242
Se1 0.00102 0.00033 0.00007
Se2 0.00001 0.00077 -0.00006
Se3 0.00079 0.00122 -0.00130

Cl10 moved by 0.00201 -0.01486 0.00002
Na1 0.00007 0.00073 0.00132
Na2 -0.00086 -0.00219 -0.00072
Na3 -0.00061 0.00110 -0.00194
Na4 -0.00228 -0.00320 -0.00084
Na5 -0.00010 -0.00097 -0.00099
Si1 0.00043 0.00196 0.00006
Si2 0.00176 0.00020 -0.00284
Si3 0.00108 -0.00089 0.00054
Cl1 -0.00006 -0.00083 0.00166
Cl2 -0.00004 -0.00121 -0.00032
Cl3 -0.00129 0.00014 -0.00070
Cl4 0.00048 -0.00021 -0.00035
Cl5 -0.00091 -0.00078 0.00069
Cl6 0.00038 -0.00038 -0.00042
Cl7 -0.00022 0.00021 0.00034
Cl8 0.00620 -0.00655 -0.00690
Cl9 -0.00245 0.00194 0.00182
Cl10 -0.00633 0.02075 0.01403
Cl11 0.00144 -0.00184 0.00015
Cl12 -0.00092 -0.00190 -0.00039
Cl13 -0.00097 -0.00300 0.00075
Cl14 0.00101 0.00119 0.00009
Cl15 -0.00032 -0.00033 -0.00121
Cl16 -0.00067 0.00004 -0.00118
Cl17 -0.00143 -0.00023 0.00044
Cl18 -0.00005 -0.00077 0.00143
Cu1 -0.00104 -0.00021 0.00092
Zn1 0.00540 -0.00694 -0.00912
Zn2 0.00019 0.00092 0.00047
Zn3 0.00133 0.00252 -0.00072
Se1 0.00099 0.00071 -0.00009
Se2 -0.00004 -0.00081 0.00021
Se3 -0.00019 0.00082 0.00377

Cl10 moved by -0.00318 -0.00184 0.01454
Na1 -0.00096 -0.00017 -0.00039
Na2 -0.00020 -0.00029 0.00200
Na3 -0.00111 0.00219 0.00175
Na4 0.00261 0.00092 0.00433
Na5 0.00049 -0.00040 -0.00106
Si1 -0.00022 -0.00029 -0.00379
Si2 -0.00108 0.00464 -0.00056
Si3 -0.00131 0.00098 -0.00434
Cl1 0.00064 -0.00192 0.00198
Cl2 -0.00069 0.00144 0.00298
Cl3 -0.00095 0.00023 -0.00016
Cl4 0.00006 0.00000 0.00056
Cl5 -0.00069 -0.00114 0.00113
Cl6 0.00004 0.00024 0.00216
Cl7 0.00256 -0.00173 0.00402
Cl8 -0.00657 0.00896 0.00362
Cl9 -0.00943 -0.00209 -0.00117
Cl10 0.05621 -0.00496 -0.07681
Cl11 0.00049 -0.00288 -0.00104
Cl12 -0.00022 0.00011 -0.00093
Cl13 0.00066 -0.00076 -0.00165
Cl14 0.00110 0.00129 0.00105
Cl15 0.00021 0.00004 0.00114
Cl16 -0.00055 -0.00001 0.00017
Cl17 -0.00150 -0.00056 0.00017
Cl18 0.00109 -0.00096 0.00012
Cu1 -0.00148 -0.00018 -0.00001
Zn1 -0.03715 -0.00259 0.05753
Zn2 0.00046 0.00044 -0.00251
Zn3 -0.00039 0.00251 0.00158
Se1 0.00103 -0.00026 0.00112
Se2 0.00022 0.00008 0.00032
Se3 -0.00337 -0.00288 0.00670

Cl10 moved by 0.00318 0.00184 -0.01454
Na1 0.00022 0.00046 0.00109
Na2 0.00147 0.00075 -0.00246
Na3 0.00147 -0.00321 -0.00297
Na4 -0.00278 -0.00042 -0.00362
Na5 -0.00043 -0.00114 0.00035
Si1 0.00070 0.00023 0.00114
Si2 0.00164 -0.00700 -0.00258
Si3 0.00308 -0.00185 0.00570
Cl1 -0.00054 0.00091 0.00069
Cl2 -0.00009 -0.00082 -0.00077
Cl3 -0.00170 0.00061 -0.00108
Cl4 0.00087 0.00028 -0.00070
Cl5 -0.00119 -0.00062 0.00012
Cl6 0.00085 -0.00130 -0.00329
Cl7 -0.00282 0.00189 -0.00322
Cl8 0.00571 -0.00852 -0.00349
Cl9 0.00849 0.00270 0.00155
Cl10 -0.06031 0.00574 0.07995
Cl11 0.00033 0.00052 -0.00054
Cl12 -0.00045 -0.00028 -0.00010
Cl13 0.00077 0.00171 0.00217
Cl14 0.00089 0.00158 -0.00061
Cl15 -0.00058 -0.00147 -0.00213
Cl16 -0.00065 -0.00011 -0.00211
Cl17 -0.00063 0.00092 0.00091
Cl18 -0.00047 0.00131 0.00023
Cu1 -0.00082 -0.00011 0.00188
Zn1 0.04159 0.00090 -0.06290
Zn2 0.00004 0.00081 0.00237
Zn3 0.00053 -0.00068 0.00015
Se1 0.00098 0.00129 -0.00114
Se2 -0.00024 -0.00011 -0.00019
Se3 0.00406 0.00500 -0.00441

Cl11 moved by 0.01500 0.00000 -0.00003
Na1 -0.00071 -0.00010 0.00037
Na2 0.00051 0.00173 -0.00027
Na3 0.01124 0.00587 0.00373
Na4 0.00384 -0.00020 -0.00508
Na5 0.00007 -0.00066 -0.00039
Si1 0.00210 0.00429 -0.00113
Si2 -0.00004 -0.00079 -0.00122
Si3 0.00325 -0.00117 0.00325
Cl1 0.00009 -0.00060 0.00130
Cl2 -0.00052 -0.00049 0.00071
Cl3 -0.00041 -0.00134 0.00030
Cl4 -0.00014 -0.00025 0.00008
Cl5 -0.00164 -0.00055 0.00133
Cl6 0.00024 -0.00053 -0.00115
Cl7 0.00252 -0.00237 -0.00532
Cl8 0.00043 0.00039 0.00293
Cl9 -0.00112 -0.00018 0.00101
Cl10 0.00279 -0.00032 0.00018
Cl11 -0.04789 0.02969 0.00227
Cl12 -0.00111 0.00281 -0.00047
Cl13 0.00702 -0.00520 -0.00565
Cl14 0.00101 0.00164 0.00019
Cl15 -0.00022 -0.00059 -0.00067
Cl16 -0.00046 -0.00005 -0.00058
Cl17 -0.00101 0.00013 0.00055
Cl18 0.00054 0.00007 -0.00001
Cu1 -0.00101 -0.00011 0.00045
Zn1 -0.00003 0.00038 -0.00161
Zn2 -0.00012 0.00031 0.00006
Zn3 0.01609 -0.02600 0.00089
Se1 0.00127 0.00101 -0.00062
Se2 0.00295 -0.00744 0.00337
Se3 0.00046 0.00064 0.00119

Cl11 moved by -0.01500 0.00000 0.00003
Na1 -0.00002 0.00039 0.00034
Na2 0.00074 -0.00132 -0.00022
Na3 -0.01172 -0.00742 -0.00536
Na4 -0.00401 0.00072 0.00556
Na5 -0.00002 -0.00088 -0.00030
Si1 -0.00160 -0.00434 -0.00149
Si2 0.00058 -0.00156 -0.00188
Si3 -0.00149 0.00030 -0.00187
Cl1 0.00001 -0.00041 0.00136
Cl2 -0.00024 0.00109 0.00148
Cl3 -0.00223 0.00217 -0.00154
Cl4 0.00107 0.00053 -0.00022
Cl5 -0.00025 -0.00121 -0.00008
Cl6 0.00065 -0.00054 0.00000
Cl7 -0.00289 0.00262 0.00620
Cl8 -0.00136 0.00015 -0.00278
Cl9 0.00010 0.00078 -0.00066
Cl10 -0.00292 0.00094 -0.00108
Cl11 0.04958 -0.03057 -0.00336
Cl12 0.00049 -0.00287 -0.00056
Cl13 -0.00558 0.00605 0.00610
Cl14 0.00098 0.00123 0.00025
Cl15 -0.00015 -0.00084 -0.00033
Cl16 -0.00074 -0.00007 -0.00138
Cl17 -0.00112 0.00023 0.00052
Cl18 0.00009 0.00027 0.00035
Cu1 -0.00128 -0.00019 0.00142
Zn1 0.00072 -0.00187 0.00022
Zn2 0.00062 0.00094 -0.00017
Zn3 -0.01600 0.02687 0.00081
Se1 0.00074 0.00003 0.00060
Se2 -0.00294 0.00734 -0.00317
Se3 0.00016 0.00144 0.00126

Cl11 moved by -0.00201 0.01486 -0.00002
Na1 -0.00016 0.00038 0.00019
Na2 0.00261 -0.00581 -0.00060
Na3 0.00720 0.00686 0.00193
Na4 -0.00108 0.00302 0.00194
Na5 -0.00022 -0.00109 0.00032
Si1 -0.00107 -0.00655 -0.00146
Si2 0.00058 -0.00257 -0.00220
Si3 0.00027 0.00303 -0.00369
Cl1 -0.00001 -0.00024 0.00137
Cl2 -0.00038 0.00170 0.00201
Cl3 -0.00216 0.00232 -0.00156
Cl4 0.00095 0.00084 -0.00041
Cl5 -0.00102 -0.00127 0.00267
Cl6 0.00045 -0.00080 0.00027
Cl7 -0.00315 0.00068 0.00638
Cl8 -0.00066 -0.00153 -0.00017
Cl9 -0.00096 0.00525 -0.00606
Cl10 -0.00113 0.00095 -0.00233
Cl11 0.03547 -0.10286 -0.00594
Cl12 0.00299 0.01634 -0.00020
Cl13 -0.00735 0.00433 0.00692
Cl14 0.00097 0.00127 0.00015
Cl15 -0.00019 -0.00127 -0.00107
Cl16 -0.00075 -0.00010 -0.00154
Cl17 -0.00103 0.00068 0.00058
Cl18 0.00008 0.00046 0.00046
Cu1 -0.00114 0.00022 0.00180
Zn1 0.00135 0.00029 0.00252
Zn2 0.00061 0.00089 0.00043
Zn3 -0.02691 0.06499 0.00031
Se1 0.00088 -0.00046 -0.00013
Se2 -0.00498 0.00827 -0.00371
Se3 -0.00008 0.00178 0.00081

Cl11 moved by 0.00201 -0.01486 0.00002
Na1 -0.00057 -0.00008 0.00052
Na2 -0.00133 0.00620 0.00011
Na3 -0.00697 -0.00783 -0.00323
Na4 0.00087 -0.00249 -0.00122
Na5 0.00027 -0.00045 -0.00100
Si1 0.00157 0.00643 -0.00120
Si2 -0.00004 0.00022 -0.00089
Si3 0.00150 -0.00388 0.00506
Cl1 0.00010 -0.00077 0.00129
Cl2 -0.00037 -0.00107 0.00021
Cl3 -0.00049 -0.00147 0.00032
Cl4 -0.00002 -0.00055 0.00027
Cl5 -0.00087 -0.00049 -0.00140
Cl6 0.00044 -0.00027 -0.00142
Cl7 0.00279 -0.00052 -0.00554
Cl8 -0.00026 0.00206 0.00036
Cl9 -0.00007 -0.00453 0.00622
Cl10 0.00097 -0.00039 0.00146
Cl11 -0.03743 0.10632 0.00437
Cl12 -0.00377 -0.01686 -0.00084
Cl13 0.00887 -0.00344 -0.00647
Cl14 0.00101 0.00161 0.00028
Cl15 -0.00018 -0.00017 0.00007
Cl16 -0.00045 -0.00002 -0.00042
Cl17 -0.00110 -0.00032 0.00049
Cl18 0.00055 -0.00013 -0.00012
Cu1 -0.00115 -0.00051 0.00008
Zn1 -0.00063 -0.00174 -0.00391
Zn2 -0.00010 0.00036 -0.00055
Zn3 0.02995 -0.06866 0.00146
Se1 0.00112 0.00149 0.00010
Se2 0.00505 -0.00834 0.00391
Se3 0.00070 0.00030 0.00163

Cl11 moved by -0.00318 -0.00184 0.01454
Na1 -0.00071 -0.00001 -0.00097
Na2 0.00058 0.00054 0.00122
Na3 0.00172 -0.00010 0.00215
Na4 -0.00564 -0.00014 0.01236
Na5 0.00021 -0.00070 -0.00141
Si1 0.00103 0.00279 -0.00027
Si2 0.00005 -0.00080 -0.00313
Si3 0.00173 -0.00112 -0.00253
Cl1 0.00025 -0.00097 0.00215
Cl2 -0.00037 -0.00043 0.00025
Cl3 -0.00111 -0.00038 -0.00039
Cl4 0.00038 -0.00017 -0.00016
Cl5 -0.00064 0.00029 0.00347
Cl6 0.00009 -0.00007 0.00054
Cl7 -0.00425 0.00339 0.00467
Cl8 0.00224 0.00026 0.00469
Cl9 0.00010 -0.00395 0.00324
Cl10 -0.00044 -0.00055 -0.00066
Cl11 0.00958 -0.00030 -0.03591
Cl12 -0.00050 -0.00238 -0.00278
Cl13 -0.00488 0.00560 0.00258
Cl14 0.00116 0.00103 0.00106
Cl15 0.00003 -0.00044 0.00147
Cl16 -0.00077 -0.00018 -0.00009
Cl17 -0.00080 0.00016 0.00090
Cl18 -0.00001 0.00023 0.00068
Cu1 -0.00162 0.00003 0.00023
Zn1 -0.00090 0.00083 -0.00196
Zn2 0.00072 0.00107 -0.00269
Zn3 -0.00092 -0.00013 0.00604
Se1 0.00032 -0.00037 0.00220
Se2 0.00292 -0.00368 0.00134
Se3 0.00043 0.00063 0.00171

Cl11 moved by 0.00318 0.00184 -0.01454
Na1 -0.00002 0.00031 0.00168
Na2 0.00068 -0.00012 -0.00171
Na3 -0.00129 -0.00085 -0.00337
Na4 0.00599 0.00074 -0.01275
Na5 -0.00015 -0.00084 0.00072
Si1 -0.00054 -0.00287 -0.00237
Si2 0.00049 -0.00155 0.00002
Si3 0.00008 0.00021 0.00393
Cl1 -0.00015 -0.00004 0.00052
Cl2 -0.00039 0.00103 0.00194
Cl3 -0.00154 0.00123 -0.00085
Cl4 0.00055 0.00045 0.00002
Cl5 -0.00123 -0.00199 -0.00213
Cl6 0.00080 -0.00099 -0.00170
Cl7 0.00382 -0.00311 -0.00386
Cl8 -0.00324 0.00026 -0.00463
Cl9 -0.00114 0.00465 -0.00296
Cl10 0.00033 0.00112 -0.00018
Cl11 -0.00906 -0.00287 0.03530
Cl12 -0.00016 0.00230 0.00174
Cl13 0.00633 -0.00472 -0.00202
Cl14 0.00083 0.00184 -0.00062
Cl15 -0.00040 -0.00099 -0.00246
Cl16 -0.00044 0.00006 -0.00186
Cl17 -0.00133 0.00020 0.00017
Cl18 0.00064 0.00010 -0.00033
Cu1 -0.00068 -0.00033 0.00165
Zn1 0.00161 -0.00233 0.00054
Zn2 -0.00020 0.00020 0.00256
Zn3 0.00089 0.00239 -0.00435
Se1 0.00166 0.00138 -0.00216
Se2 -0.00294 0.00367 -0.00121
Se3 0.00020 0.00145 0.00073

Cl12 moved by 0.01500 0.00000 -0.00003
Na1 -0.00054 0.00023 0.00042
Na2 0.00326 -0.00524 0.00008
Na3 0.00132 -0.00178 -0.00012
Na4 0.00013 -0.00032 0.00059
Na5 -0.00005 -0.00094 -0.00045
Si1 -0.00211 0.00289 -0.00146
Si2 0.00104 -0.00134 -0.00257
Si3 0.00122 -0.00064 0.00055
Cl1 -0.00005 -0.00062 0.00155
Cl2 0.00376 -0.00056 0.00118
Cl3 -0.00040 -0.00011 -0.00053
Cl4 0.00096 -0.00063 0.00118
Cl5 -0.00103 -0.00085 0.00064
Cl6 0.00039 -0.00050 -0.00048
Cl7 -0.00030 0.00022 0.00027
Cl8 -0.00027 0.00006 0.00031
Cl9 -0.00065 0.00036 0.00001
Cl10 0.00014 0.00091 -0.00019
Cl11 -0.00037 0.00210 -0.00071
Cl12 -0.07663 -0.04373 -0.00611
Cl13 0.00935 0.00474 -0.00459
Cl14 0.00100 0.00131 0.00026
Cl15 -0.00019 -0.00059 -0.00048
Cl16 -0.00038 -0.00012 -0.00063
Cl17 -0.00112 0.00024 0.00051
Cl18 0.00003 0.00037 0.00070
Cu1 -0.00144 -0.00007 0.00097
Zn1 0.00062 -0.00079 -0.00086
Zn2 0.00010 0.00071 -0.00019
Zn3 0.05373 0.04130 0.00709
Se1 0.00160 0.00059 0.00013
Se2 0.00668 0.00173 0.00160
Se3 0.00020 0.00106 0.00130

Cl12 moved by -0.01500 0.00000 0.00003
Na1 -0.00020 0.00007 0.00029
Na2 -0.00206 0.00568 -0.00057
Na3 -0.00105 0.00093 -0.00120
Na4 -0.00031 0.00081 0.00006
Na5 0.00010 -0.00060 -0.00024
Si1 0.00265 -0.00296 -0.00123
Si2 -0.00053 -0.00102 -0.00053
Si3 0.00057 -0.00026 0.00086
Cl1 0.00015 -0.00039 0.00111
Cl2 -0.00452 0.00109 0.00106
Cl3 -0.00226 0.00095 -0.00070
Cl4 -0.00005 0.00090 -0.00131
Cl5 -0.00086 -0.00090 0.00061
Cl6 0.00050 -0.00057 -0.00068
Cl7 -0.00001 -0.00003 0.00046
Cl8 -0.00066 0.00048 -0.00016
Cl9 -0.00038 0.00025 0.00034
Cl10 -0.00025 -0.00033 -0.00066
Cl11 0.00122 -0.00451 -0.00086
Cl12 0.07325 0.04026 0.00479
Cl13 -0.00784 -0.00371 0.00502
Cl14 0.00099 0.00156 0.00017
Cl15 -0.00019 -0.00085 -0.00052
Cl16 -0.00082 0.00000 -0.00132
Cl17 -0.00100 0.00012 0.00056
Cl18 0.00061 -0.00004 -0.00037
Cu1 -0.00084 -0.00022 0.00089
Zn1 0.00008 -0.00071 -0.00056
Zn2 0.00040 0.00054 0.00007
Zn3 -0.05089 -0.03634 -0.00504
Se1 0.00041 0.00046 -0.00015
Se2 -0.00665 -0.00170 -0.00135
Se3 0.00042 0.00102 0.00114

Cl12 moved by -0.00201 0.01486 -0.00002
Na1 -0.00030 0.00040 0.00076
Na2 -0.00209 0.01029 -0.00067
Na3 -0.00244 0.00680 -0.00201
Na4 -0.00067 -0.00092 0.00165
Na5 0.00006 -0.00092 -0.00065
Si1 0.00138 0.00709 0.00109
Si2 0.00026 -0.00176 -0.00232
Si3 0.00153 -0.00167 0.00049
Cl1 0.00007 -0.00043 0.00146
Cl2 -0.00175 -0.00053 -0.00129
Cl3 -0.00106 -0.00058 -0.00084
Cl4 -0.00158 -0.00102 -0.00185
Cl5 -0.00091 -0.00068 0.00075
Cl6 0.00031 -0.00025 -0.00038
Cl7 -0.00060 0.00057 0.00001
Cl8 -0.00073 0.00154 -0.00077
Cl9 -0.00087 0.00203 0.00095
Cl10 0.00033 0.00208 0.00007
Cl11 0.00338 0.01553 -0.00042
Cl12 -0.03273 -0.07380 -0.00060
Cl13 0.00404 0.00082 -0.00146
Cl14 0.00101 0.00105 0.00013
Cl15 -0.00019 -0.00051 -0.00042
Cl16 -0.00062 -0.00015 -0.00083
Cl17 -0.00099 0.00052 0.00110
Cl18 0.00024 0.00034 0.00039
Cu1 -0.00122 -0.00006 0.00048
Zn1 0.00031 -0.00260 -0.00136
Zn2 0.00030 0.00121 -0.00031
Zn3 0.03316 0.03495 0.00448
Se1 0.00085 0.00095 0.00033
Se2 0.00118 -0.00159 0.00067
Se3 0.00032 0.00129 0.00138

Cl12 moved by 0.00201 -0.01486 0.00002
Na1 -0.00043 -0.00010 -0.00005
Na2 0.00362 -0.01100 0.00021
Na3 0.00244 -0.00725 0.00057
Na4 0.00048 0.00144 -0.00098
Na5 -0.00001 -0.00063 -0.00003
Si1 -0.00089 -0.00726 -0.00377
Si2 0.00027 -0.00060 -0.00077
Si3 0.00025 0.00080 0.00088
Cl1 0.00003 -0.00058 0.00120
Cl2 0.00102 0.00114 0.00353
Cl3 -0.00159 0.00144 -0.00040
Cl4 0.00253 0.00133 0.00173
Cl5 -0.00098 -0.00108 0.00051
Cl6 0.00058 -0.00082 -0.00077
Cl7 0.00030 -0.00039 0.00074
Cl8 -0.00022 -0.00101 0.00091
Cl9 -0.00015 -0.00143 -0.00064
Cl10 -0.00046 -0.00153 -0.00093
Cl11 -0.00246 -0.01754 -0.00114
Cl12 0.03030 0.07316 -0.00045
Cl13 -0.00265 0.00007 0.00204
Cl14 0.00098 0.00183 0.00031
Cl15 -0.00018 -0.00093 -0.00059
Cl16 -0.00059 0.00004 -0.00113
Cl17 -0.00114 -0.00016 -0.00003
Cl18 0.00039 -0.00001 -0.00005
Cu1 -0.00108 -0.00024 0.00140
Zn1 0.00040 0.00112 -0.00003
Zn2 0.00020 0.00003 0.00020
Zn3 -0.03118 -0.03228 -0.00263
Se1 0.00115 0.00008 -0.00036
Se2 -0.00124 0.00156 -0.00056
Se3 0.00031 0.00080 0.00106

Cl12 moved by -0.00318 -0.00184 0.01454
Na1 -0.00044 0.00025 -0.00057
Na2 0.00064 -0.00011 0.00089
Na3 0.00104 -0.00209 0.00181
Na4 -0.00008 0.00106 0.00019
Na5 0.00015 -0.00104 -0.00087
Si1 -0.00069 -0.00014 0.00016
Si2 -0.00117 -0.00198 -0.00397
Si3 0.00098 -0.00129 0.00052
Cl1 0.00041 -0.00093 0.00225
Cl2 -0.00075 -0.00025 0.00038
Cl3 -0.00158 0.00039 -0.00049
Cl4 0.00289 -0.00023 0.00199
Cl5 -0.00093 -0.00079 0.00057
Cl6 0.00021 -0.00006 0.00002
Cl7 -0.00003 0.00012 0.00044
Cl8 -0.00045 -0.00070 0.00057
Cl9 -0.00058 0.00040 0.00007
Cl10 -0.00004 -0.00018 -0.00094
Cl11 0.00028 -0.00368 -0.00305
Cl12 0.01551 0.01788 -0.01300
Cl13 -0.00544 -0.00255 0.00297
Cl14 0.00107 0.00122 0.00089
Cl15 -0.00003 -0.00058 0.00043
Cl16 -0.00062 -0.00005 -0.00041
Cl17 -0.00055 0.00117 0.00293
Cl18 0.00024 0.00032 0.00072
Cu1 -0.00146 -0.00039 0.00022
Zn1 -0.00002 -0.00011 -0.00061
Zn2 0.00027 0.00078 -0.00142
Zn3 -0.01183 -0.00926 0.00444
Se1 0.00082 0.00067 0.00028
Se2 0.00177 0.00095 0.00110
Se3 0.00041 0.00120 0.00149

Cl12 moved by 0.00318 0.00184 -0.01454
Na1 -0.00029 0.00004 0.00129
Na2 0.00058 0.00065 -0.00139
Na3 -0.00069 0.00106 -0.00305
Na4 -0.00011 -0.00057 0.00047
Na5 -0.00009 -0.00050 0.00018
Si1 0.00117 0.00004 -0.00278
Si2 0.00173 -0.00036 0.00087
Si3 0.00081 0.00039 0.00088
Cl1 -0.00032 -0.00009 0.00041
Cl2 -0.00003 0.00086 0.00181
Cl3 -0.00109 0.00045 -0.00074
Cl4 -0.00189 0.00049 -0.00206
Cl5 -0.00096 -0.00096 0.00068
Cl6 0.00068 -0.00101 -0.00118
Cl7 -0.00028 0.00007 0.00029
Cl8 -0.00049 0.00125 -0.00042
Cl9 -0.00044 0.00021 0.00028
Cl10 -0.00008 0.00075 0.00010
Cl11 0.00056 0.00127 0.00149
Cl12 -0.01593 -0.01784 0.01177
Cl13 0.00693 0.00352 -0.00246
Cl14 0.00091 0.00165 -0.00045
Cl15 -0.00034 -0.00085 -0.00143
Cl16 -0.00059 -0.00006 -0.00154
Cl17 -0.00157 -0.00083 -0.00195
Cl18 0.00039 0.00001 -0.00038
Cu1 -0.00084 0.00010 0.00165
Zn1 0.00073 -0.00139 -0.00081
Zn2 0.00024 0.00047 0.00130
Zn3 0.01171 0.01090 -0.00251
Se1 0.00119 0.00038 -0.00031
Se2 -0.00184 -0.00098 -0.00097
Se3 0.00021 0.00087 0.00095

Cl13 moved by 0.01500 0.00000 -0.00003
Na1 -0.00072 -0.00016 0.00210
Na2 0.00045 -0.00012 -0.00072
Na3 0.01450 0.00594 0.00600
Na4 0.00498 -0.00866 0.00119
Na5 0.00027 -0.00072 -0.00019
Si1 0.00007 -0.00060 -0.00140
Si2 -0.00311 -0.00179 -0.00034
Si3 0.00073 -0.00044 0.00182
Cl1 0.00043 -0.00037 0.00119
Cl2 -0.00036 0.00039 0.00142
Cl3 -0.00132 0.00063 -0.00072
Cl4 0.00029 -0.00001 -0.00005
Cl5 -0.00087 -0.00085 0.00042
Cl6 0.00059 -0.00070 -0.00103
Cl7 0.00000 0.00006 -0.00025
Cl8 0.00359 0.00224 -0.00097
Cl9 -0.00031 0.00035 0.00069
Cl10 0.00052 0.00205 -0.00012
Cl11 0.00671 -0.00846 -0.00608
Cl12 0.00821 0.00441 -0.00440
Cl13 -0.06356 0.00473 0.02760
Cl14 0.00083 0.00153 -0.00020
Cl15 -0.00031 -0.00060 -0.00102
Cl16 -0.00070 0.00001 -0.00131
Cl17 0.00307 0.00289 0.00332
Cl18 0.00328 -0.00214 -0.00267
Cu1 -0.00081 -0.00039 0.00078
Zn1 -0.00015 -0.00185 -0.00063
Zn2 0.00023 0.00053 0.00071
Zn3 0.02201 -0.00013 -0.02607
Se1 0.00095 0.00072 -0.00023
Se2 -0.00058 0.00015 0.00006
Se3 0.00107 0.00136 0.00110

Cl13 moved by -0.01500 0.00000 0.00003
Na1 0.00000 0.00045 -0.00137
Na2 0.00080 0.00056 0.00022
Na3 -0.01314 -0.00650 -0.00673
Na4 -0.00515 0.00935 -0.00057
Na5 -0.00022 -0.00082 -0.00050
Si1 0.00042 0.00049 -0.00126
Si2 0.00363 -0.00058 -0.00276
Si3 0.00105 -0.00045 -0.00043
Cl1 -0.00033 -0.00064 0.00147
Cl2 -0.00040 0.00022 0.00078
Cl3 -0.00133 0.00022 -0.00052
Cl4 0.00065 0.00030 -0.00009
Cl5 -0.00102 -0.00090 0.00083
Cl6 0.00030 -0.00037 -0.00013
Cl7 -0.00030 0.00012 0.00099
Cl8 -0.00447 -0.00163 0.00107
Cl9 -0.00072 0.00027 -0.00034
Cl10 -0.00065 -0.00148 -0.00072
Cl11 -0.00589 0.00623 0.00459
Cl12 -0.00898 -0.00467 0.00346
Cl13 0.06467 -0.00438 -0.02912
Cl14 0.00115 0.00135 0.00064
Cl15 -0.00006 -0.00084 0.00002
Cl16 -0.00050 -0.00012 -0.00066
Cl17 -0.00526 -0.00261 -0.00234
Cl18 -0.00262 0.00241 0.00297
Cu1 -0.00149 0.00010 0.00110
Zn1 0.00086 0.00033 -0.00079
Zn2 0.00027 0.00072 -0.00082
Zn3 -0.02242 0.00197 0.02946
Se1 0.00106 0.00032 0.00021
Se2 0.00053 -0.00017 -0.00001
Se3 -0.00044 0.00071 0.00134

Cl13 moved by -0.00201 0.01486 -0.00002
Na1 -0.00048 0.00086 0.00074
Na2 0.00027 -0.00135 -0.00054
Na3 0.00485 0.00316 0.00138
Na4 -0.00927 0.02100 -0.00349
Na5 0.00001 -0.00151 -0.00039
Si1 0.00022 0.00101 0.00076
Si2 0.00116 -0.00230 -0.00311
Si3 0.00059 -0.00015 -0.00037
Cl1 0.00020 -0.00056 0.00213
Cl2 -0.00031 0.00071 -0.00057
Cl3 -0.00137 0.00017 -0.00081
Cl4 0.00054 -0.00002 -0.00031
Cl5 -0.00083 -0.00092 0.00079
Cl6 0.00043 -0.00048 -0.00035
Cl7 -0.00011 0.00000 0.00100
Cl8 -0.00036 0.00037 -0.00093
Cl9 -0.00041 0.00116 -0.00008
Cl10 0.00188 0.00378 -0.00082
Cl11 -0.00602 0.00295 0.00442
Cl12 0.00271 0.00027 -0.00206
Cl13 0.01405 -0.04052 -0.01071
Cl14 0.00102 0.00102 0.00017
Cl15 -0.00042 -0.00052 -0.00191
Cl16 -0.00078 -0.00003 -0.00133
Cl17 0.00130 0.00233 0.00248
Cl18 -0.00266 0.00277 0.00315
Cu1 -0.00129 -0.00010 0.00123
Zn1 -0.00065 -0.00184 0.00117
Zn2 0.00062 0.00131 0.00063
Zn3 -0.00566 0.00666 0.00779
Se1 0.00095 0.00037 -0.00006
Se2 -0.00009 -0.00200 -0.00133
Se3 -0.00011 0.00241 0.00130

Cl13 moved by 0.00201 -0.01486 0.00002
Na1 -0.00026 -0.00057 -0.00002
Na2 0.00099 0.00179 0.00003
Na3 -0.00453 -0.00425 -0.00268
Na4 0.00839 -0.01917 0.00377
Na5 0.00004 -0.00003 -0.00029
Si1 0.00028 -0.00115 -0.00344
Si2 -0.00064 -0.00005 0.00003
Si3 0.00120 -0.00073 0.00177
Cl1 -0.00011 -0.00045 0.00051
Cl2 -0.00045 -0.00013 0.00282
Cl3 -0.00128 0.00069 -0.00043
Cl4 0.00039 0.00032 0.00017
Cl5 -0.00106 -0.00083 0.00046
Cl6 0.00046 -0.00059 -0.00082
Cl7 -0.00019 0.00018 -0.00027
Cl8 -0.00058 0.00017 0.00108
Cl9 -0.00062 -0.00055 0.00042
Cl10 -0.00197 -0.00315 -0.00002
Cl11 0.00679 -0.00528 -0.00592
Cl12 -0.00335 -0.00040 0.00103
Cl13 -0.01213 0.04036 0.01211
Cl14 0.00096 0.00186 0.00026
Cl15 0.00005 -0.00092 0.00090
Cl16 -0.00042 -0.00008 -0.00064
Cl17 -0.00347 -0.00199 -0.00144
Cl18 0.00339 -0.00252 -0.00291
Cu1 -0.00101 -0.00019 0.00065
Zn1 0.00135 0.00036 -0.00258
Zn2 -0.00011 -0.00006 -0.00074
Zn3 0.00600 -0.00497 -0.00636
Se1 0.00106 0.00067 0.00004
Se2 0.00007 0.00199 0.00138
Se3 0.00074 -0.00035 0.00113

Cl13 moved by -0.00318 -0.00184 0.01454
Na1 0.00109 0.00067 -0.00375
Na2 0.00093 0.00101 0.00125
Na3 0.00608 0.00089 0.00494
Na4 0.00067 -0.00223 0.00345
Na5 -0.00010 -0.00095 -0.00103
Si1 0.00019 0.00751 -0.00153
Si2 0.00079 -0.00096 -0.00551
Si3 0.00139 -0.00133 -0.00165
Cl1 0.00038 -0.00115 0.00285
Cl2 -0.00039 -0.00144 0.00106
Cl3 -0.00020 -0.00125 0.00008
Cl4 -0.00044 -0.00098 0.00028
Cl5 -0.00128 -0.00080 0.00093
Cl6 -0.00006 0.00022 0.00105
Cl7 -0.00008 0.00009 0.00123
Cl8 -0.00323 -0.00265 0.00072
Cl9 -0.00056 -0.00013 -0.00116
Cl10 -0.00051 -0.00104 -0.00242
Cl11 -0.00595 0.00581 0.00159
Cl12 -0.00738 -0.00351 0.00199
Cl13 0.04278 -0.00317 -0.08662
Cl14 0.00145 0.00107 0.00186
Cl15 0.00075 -0.00142 0.00288
Cl16 0.00017 -0.00018 0.00212
Cl17 0.00123 0.00186 0.00284
Cl18 -0.00251 0.00282 0.00335
Cu1 -0.00086 -0.00044 -0.00090
Zn1 0.00040 0.00157 0.00040
Zn2 -0.00084 0.00078 -0.00386
Zn3 -0.03502 0.00017 0.05574
Se1 0.00134 0.00030 0.00114
Se2 -0.00016 -0.00273 0.01492
Se3 -0.00009 0.00161 0.00178

Cl13 moved by 0.00318 0.00184 -0.01454
Na1 -0.00185 -0.00038 0.00451
Na2 0.00032 -0.00057 -0.00174
Na3 -0.00575 -0.00191 -0.00630
Na4 -0.00087 0.00271 -0.00278
Na5 0.00015 -0.00059 0.00034
Si1 0.00030 -0.00754 -0.00106
Si2 -0.00027 -0.00140 0.00244
Si3 0.00040 0.00042 0.00307
Cl1 -0.00028 0.00014 -0.00020
Cl2 -0.00037 0.00202 0.00113
Cl3 -0.00244 0.00208 -0.00133
Cl4 0.00137 0.00127 -0.00042
Cl5 -0.00061 -0.00095 0.00031
Cl6 0.00095 -0.00129 -0.00222
Cl7 -0.00023 0.00010 -0.00050
Cl8 0.00236 0.00323 -0.00056
Cl9 -0.00047 0.00075 0.00152
Cl10 0.00038 0.00159 0.00160
Cl11 0.00673 -0.00809 -0.00314
Cl12 0.00660 0.00333 -0.00298
Cl13 -0.03804 0.00403 0.08270
Cl14 0.00053 0.00181 -0.00144
Cl15 -0.00113 0.00001 -0.00391
Cl16 -0.00137 0.00007 -0.00407
Cl17 -0.00338 -0.00151 -0.00178
Cl18 0.00318 -0.00256 -0.00304
Cu1 -0.00142 0.00014 0.00278
Zn1 0.00031 -0.00308 -0.00185
Zn2 0.00135 0.00047 0.00377
Zn3 0.03194 0.00181 -0.04994
Se1 0.00067 0.00075 -0.00118
Se2 0.00018 0.00270 -0.01441
Se3 0.00072 0.00045 0.00066

Cl14 moved by 0.01500 0.00000 -0.00003
Na1 0.01307 0.00824 0.01101
Na2 0.00062 0.00022 -0.00030
Na3 0.00016 -0.00050 -0.00083
Na4 -0.00011 0.00017 0.00038
Na5 0.00007 -0.00004 -0.00048
Si1 -0.00258 0.00007 -0.00164
Si2 -0.00069 -0.00033 -0.00261
Si3 -0.00011 0.00093 0.00157
Cl1 0.00810 -0.00194 0.00216
Cl2 0.00028 0.00044 0.00149
Cl3 0.00184 0.00048 0.00316
Cl4 0.00229 0.00041 -0.00127
Cl5 -0.00107 -0.00137 0.00058
Cl6 0.00088 -0.00126 -0.00137
Cl7 -0.00010 0.00005 0.00026
Cl8 -0.00010 0.00053 0.00037
Cl9 -0.00051 0.00036 0.00027
Cl10 -0.00010 0.00026 -0.00032
Cl11 0.00044 -0.00119 -0.00061
Cl12 -0.00033 -0.00006 -0.00043
Cl13 0.00055 0.00048 0.00071
Cl14 -0.04645 0.02907 -0.01731
Cl15 -0.00250 -0.00245 -0.00171
Cl16 0.00728 -0.00374 0.00011
Cl17 0.00034 0.00151 -0.00122
Cl18 0.00101 -0.00035 0.00004
Cu1 -0.00157 -0.00072 0.00050
Zn1 0.00037 -0.00089 -0.00087
Zn2 0.01669 -0.02888 0.00641
Zn3 0.00007 0.00091 0.00039
Se1 0.00156 -0.00105 -0.00032
Se2 0.00028 0.00006 0.00028
Se3 0.00030 0.00057 0.00161

Cl14 moved by -0.01500 0.00000 0.00003
Na1 -0.01317 -0.00746 -0.00969
Na2 0.00064 0.00022 -0.00019
Na3 0.00020 -0.00050 -0.00043
Na4 -0.00008 0.00032 0.00029
Na5 -0.00002 -0.00149 -0.00021
Si1 0.00308 -0.00014 -0.00101
Si2 0.00119 -0.00199 -0.00055
Si3 0.00189 -0.00177 -0.00015
Cl1 -0.00798 0.00075 0.00058
Cl2 -0.00104 0.00016 0.00070
Cl3 -0.00451 0.00034 -0.00448
Cl4 -0.00134 -0.00013 0.00110
Cl5 -0.00083 -0.00040 0.00067
Cl6 0.00001 0.00019 0.00020
Cl7 -0.00020 0.00013 0.00048
Cl8 -0.00083 0.00001 -0.00022
Cl9 -0.00052 0.00026 0.00007
Cl10 -0.00003 0.00031 -0.00052
Cl11 0.00041 -0.00116 -0.00095
Cl12 -0.00034 -0.00010 -0.00060
Cl13 0.00086 0.00046 -0.00017
Cl14 0.04770 -0.02724 0.01736
Cl15 0.00214 0.00092 0.00066
Cl16 -0.00859 0.00370 -0.00209
Cl17 -0.00246 -0.00116 0.00232
Cl18 -0.00038 0.00067 0.00032
Cu1 -0.00071 0.00042 0.00139
Zn1 0.00034 -0.00061 -0.00055
Zn2 -0.01600 0.03097 -0.00668
Zn3 0.00008 0.00092 0.00132
Se1 0.00045 0.00201 0.00033
Se2 -0.00030 -0.00009 -0.00015
Se3 0.00032 0.00149 0.00084

Cl14 moved by -0.00201 0.01486 -0.00002
Na1 0.00727 0.00763 0.00571
Na2 0.00053 -0.00016 -0.00009
Na3 0.00026 -0.00026 -0.00032
Na4 0.00013 0.00061 -0.00090
Na5 0.00064 -0.00464 0.00035
Si1 0.00021 0.00269 -0.00259
Si2 -0.00012 -0.00721 0.00045
Si3 0.00280 -0.00938 -0.00464
Cl1 -0.00186 0.00272 -0.00097
Cl2 -0.00038 0.00013 0.00187
Cl3 -0.00026 -0.00069 -0.00008
Cl4 -0.00043 -0.00069 0.00023
Cl5 0.00004 0.00084 0.00088
Cl6 -0.00125 0.00307 0.00298
Cl7 -0.00120 0.00215 -0.00031
Cl8 -0.00068 0.00013 0.00020
Cl9 -0.00091 0.00097 0.00039
Cl10 0.00014 0.00056 -0.00051
Cl11 0.00062 -0.00131 -0.00120
Cl12 -0.00046 -0.00049 -0.00082
Cl13 0.00082 0.00006 -0.00020
Cl14 0.03689 -0.12652 0.00934
Cl15 -0.00004 0.01558 0.01002
Cl16 -0.00447 0.00278 -0.00196
Cl17 0.00102 0.00210 -0.00145
Cl18 -0.00007 0.00135 -0.00011
Cu1 -0.00125 0.00036 0.00167
Zn1 0.00032 -0.00144 -0.00026
Zn2 -0.03909 0.09141 -0.01497
Zn3 0.00002 0.00139 0.00164
Se1 0.00053 0.01424 -0.00518
Se2 -0.00002 -0.00102 0.00017
Se3 0.00020 0.00302 0.00065

Cl14 moved by 0.00201 -0.01486 0.00002
Na1 -0.00789 -0.00742 -0.00492
Na2 0.00072 0.00060 -0.00040
Na3 0.00010 -0.00075 -0.00094
Na4 -0.00032 -0.00011 0.00157
Na5 -0.00059 0.00314 -0.00106
Si1 0.00028 -0.00275 -0.00006
Si2 0.00066 0.00487 -0.00355
Si3 -0.00103 0.00853 0.00608
Cl1 0.00201 -0.00373 0.00364
Cl2 -0.00037 0.00047 0.00033
Cl3 -0.00236 0.00154 -0.00113
Cl4 0.00135 0.00097 -0.00036
Cl5 -0.00192 -0.00259 0.00037
Cl6 0.00219 -0.00426 -0.00423
Cl7 0.00089 -0.00196 0.00103
Cl8 -0.00027 0.00040 -0.00006
Cl9 -0.00012 -0.00036 -0.00004
Cl10 -0.00026 0.00001 -0.00034
Cl11 0.00023 -0.00104 -0.00037
Cl12 -0.00021 0.00033 -0.00020
Cl13 0.00060 0.00088 0.00074
Cl14 -0.03177 0.12225 -0.00772
Cl15 -0.00032 -0.01667 -0.01076
Cl16 0.00322 -0.00285 -0.00001
Cl17 -0.00317 -0.00172 0.00255
Cl18 0.00071 -0.00103 0.00046
Cu1 -0.00105 -0.00065 0.00019
Zn1 0.00039 -0.00004 -0.00116
Zn2 0.03626 -0.08347 0.01354
Zn3 0.00012 0.00044 0.00007
Se1 0.00150 -0.01307 0.00498
Se2 0.00000 0.00099 -0.00003
Se3 0.00042 -0.00095 0.00180

Cl14 moved by -0.00318 -0.00184 0.01454
Na1 0.00507 0.00306 0.00519
Na2 0.00054 0.00016 -0.00133
Na3 0.00010 -0.00047 -0.00162
Na4 -0.00004 0.00002 -0.00067
Na5 0.00012 -0.00034 0.00002
Si1 0.00012 0.00192 -0.00310
Si2 0.00174 0.00084 0.00103
Si3 -0.00033 0.00451 0.00421
Cl1 -0.00120 -0.00101 0.00058
Cl2 -0.00031 0.00073 0.00282
Cl3 0.00248 0.00016 0.00412
Cl4 -0.00105 -0.00033 0.00175
Cl5 -0.00171 -0.00209 0.00041
Cl6 0.00104 -0.00130 -0.00231
Cl7 0.00069 -0.00141 0.00098
Cl8 -0.00034 0.00072 0.00052
Cl9 -0.00054 0.00026 0.00086
Cl10 -0.00018 0.00037 0.00038
Cl11 0.00037 -0.00122 0.00005
Cl12 -0.00027 -0.00011 0.00018
Cl13 0.00033 0.00042 0.00178
Cl14 -0.00932 0.01655 -0.02690
Cl15 -0.00016 0.00560 0.00023
Cl16 -0.00106 -0.00029 -0.00269
Cl17 -0.00528 -0.00356 0.00381
Cl18 0.00037 -0.00037 -0.00013
Cu1 -0.00032 0.00003 0.00134
Zn1 0.00055 -0.00106 -0.00145
Zn2 0.00730 -0.01451 0.00669
Zn3 0.00026 0.00092 -0.00107
Se1 0.00070 -0.00840 0.00253
Se2 -0.00004 -0.00046 0.00069
Se3 0.00038 0.00067 0.00110

Cl14 moved by 0.00318 0.00184 -0.01454
Na1 -0.00573 -0.00274 -0.00452
Na2 0.00071 0.00029 0.00084
Na3 0.00026 -0.00054 0.00035
Na4 -0.00015 0.00047 0.00135
Na5 -0.00007 -0.00118 -0.00071
Si1 0.00037 -0.00202 0.00045
Si2 -0.00119 -0.00318 -0.00408
Si3 0.00212 -0.00539 -0.00284
Cl1 0.00129 0.00001 0.00206
Cl2 -0.00045 -0.00013 -0.00064
Cl3 -0.00524 0.00066 -0.00549
Cl4 0.00204 0.00061 -0.00197
Cl5 -0.00017 0.00035 0.00084
Cl6 -0.00015 0.00024 0.00116
Cl7 -0.00100 0.00161 -0.00025
Cl8 -0.00060 -0.00018 -0.00037
Cl9 -0.00049 0.00035 -0.00053
Cl10 0.00006 0.00021 -0.00123
Cl11 0.00048 -0.00112 -0.00162
Cl12 -0.00039 -0.00005 -0.00120
Cl13 0.00109 0.00052 -0.00123
Cl14 0.01131 -0.01327 0.02728
Cl15 -0.00021 -0.00708 -0.00131
Cl16 -0.00011 0.00015 0.00075
Cl17 0.00301 0.00379 -0.00258
Cl18 0.00026 0.00070 0.00047
Cu1 -0.00198 -0.00032 0.00052
Zn1 0.00016 -0.00043 0.00004
Zn2 -0.00673 0.01546 -0.00653
Zn3 -0.00012 0.00091 0.00278
Se1 0.00131 0.00951 -0.00259
Se2 0.00002 0.00043 -0.00055
Se3 0.00024 0.00140 0.00134

Cl15 moved by 0.01500 0.00000 -0.00003
Na1 0.00173 -0.00216 0.00075
Na2 0.00046 0.00016 -0.00041
Na3 0.00007 -0.00043 -0.00077
Na4 0.00121 0.00042 -0.00286
Na5 0.00187 -0.00557 -0.00033
Si1 0.00036 -0.00041 -0.00163
Si2 0.00258 -0.00253 -0.00190
Si3 0.00115 -0.00015 0.00027
Cl1 -0.00032 -0.00026 0.00101
Cl2 -0.00039 0.00044 0.00125
Cl3 -0.00138 0.00048 -0.00059
Cl4 0.00043 0.00024 0.00004
Cl5 -0.00104 -0.00098 0.00067
Cl6 0.00029 -0.00085 -0.00015
Cl7 -0.00006 -0.00002 0.00061
Cl8 0.00454 0.00149 -0.00146
Cl9 0.00016 -0.00024 -0.00068
Cl10 0.00047 0.00050 0.00013
Cl11 0.00039 -0.00118 -0.00057
Cl12 -0.00033 -0.00009 -0.00035
Cl13 0.00058 0.00022 0.00118
Cl14 -0.00134 0.00129 -0.00027
Cl15 -0.02975 -0.00666 -0.01366
Cl16 0.00710 0.00156 0.00333
Cl17 -0.00096 0.00102 0.00114
Cl18 0.00028 -0.00005 -0.00002
Cu1 -0.00169 0.00025 0.00011
Zn1 -0.00186 -0.00074 -0.00103
Zn2 0.00836 0.00689 0.01480
Zn3 0.00015 0.00093 0.00012
Se1 0.00121 0.00075 -0.00039
Se2 0.00016 0.00001 0.00041
Se3 0.00555 0.00566 0.00125

Cl15 moved by -0.01500 0.00000 0.00003
Na1 -0.00224 0.00221 -0.00005
Na2 0.00079 0.00028 -0.00009
Na3 0.00028 -0.00057 -0.00050
Na4 -0.00134 0.00007 0.00350
Na5 -0.00177 0.00410 -0.00035
Si1 0.00013 0.00035 -0.00102
Si2 -0.00200 0.00013 -0.00122
Si3 0.00064 -0.00072 0.00112
Cl1 0.00041 -0.00074 0.00164
Cl2 -0.00037 0.00015 0.00094
Cl3 -0.00127 0.00035 -0.00065
Cl4 0.00049 0.00005 -0.00018
Cl5 -0.00086 -0.00078 0.00058
Cl6 0.00061 -0.00022 -0.00100
Cl7 -0.00024 0.00020 0.00013
Cl8 -0.00554 -0.00099 0.00169
Cl9 -0.00117 0.00086 0.00102
Cl10 -0.00058 0.00008 -0.00096
Cl11 0.00046 -0.00116 -0.00099
Cl12 -0.00033 -0.00008 -0.00067
Cl13 0.00083 0.00072 -0.00063
Cl14 0.00331 0.00167 0.00074
Cl15 0.02887 0.00540 0.01290
Cl16 -0.00841 -0.00170 -0.00538
Cl17 -0.00116 -0.00064 -0.00005
Cl18 0.00034 0.00039 0.00037
Cu1 -0.00059 -0.00055 0.00178
Zn1 0.00255 -0.00078 -0.00040
Zn2 -0.00764 -0.00582 -0.01520
Zn3 -0.00001 0.00089 0.00158
Se1 0.00080 0.00028 0.00041
Se2 -0.00018 -0.00005 -0.00027
Se3 -0.00481 -0.00340 0.00120

Cl15 moved by -0.00201 0.01486 -0.00002
Na1 -0.00200 0.00404 0.00144
Na2 0.00074 -0.00012 -0.00111
Na3 0.00029 -0.00021 -0.00068
Na4 0.00018 0.00260 -0.00207
Na5 -0.00575 0.01324 0.00132
Si1 0.00010 -0.00021 -0.00253
Si2 0.00018 -0.00693 -0.00103
Si3 -0.00034 0.00349 0.00314
Cl1 -0.00028 0.00103 0.00011
Cl2 -0.00036 0.00072 0.00181
Cl3 -0.00104 0.00020 -0.00043
Cl4 0.00039 0.00005 0.00006
Cl5 -0.00083 -0.00141 0.00044
Cl6 0.00109 -0.00037 -0.00431
Cl7 0.00002 -0.00057 0.00011
Cl8 -0.00038 -0.00125 -0.00095
Cl9 -0.00251 0.00124 0.00303
Cl10 0.00007 -0.00010 0.00028
Cl11 0.00056 -0.00170 -0.00057
Cl12 -0.00020 0.00015 -0.00034
Cl13 0.00085 0.00072 -0.00052
Cl14 -0.00034 0.01720 0.00830
Cl15 -0.00207 -0.05758 -0.02897
Cl16 0.00028 -0.00068 0.00028
Cl17 -0.00069 0.00121 0.00107
Cl18 0.00050 0.00115 0.00025
Cu1 -0.00124 0.00003 0.00049
Zn1 0.00129 0.00161 -0.00148
Zn2 0.00683 0.01648 0.01966
Zn3 -0.00058 0.00119 0.00085
Se1 0.00162 -0.00088 0.00067
Se2 0.00015 -0.00002 0.00020
Se3 0.00348 0.00570 0.00146

Cl15 moved by 0.00201 -0.01486 0.00002
Na1 0.00160 -0.00403 -0.00076
Na2 0.00052 0.00056 0.00061
Na3 0.00007 -0.00079 -0.00058
Na4 -0.00036 -0.00204 0.00268
Na5 0.00537 -0.01363 -0.00186
Si1 0.00040 0.00014 -0.00012
Si2 0.00035 0.00455 -0.00206
Si3 0.00211 -0.00430 -0.00171
Cl1 0.00038 -0.00204 0.00255
Cl2 -0.00040 -0.00012 0.00038
Cl3 -0.00160 0.00064 -0.00081
Cl4 0.00054 0.00024 -0.00020
Cl5 -0.00106 -0.00035 0.00081
Cl6 -0.00019 -0.00068 0.00306
Cl7 -0.00032 0.00074 0.00061
Cl8 -0.00055 0.00179 0.00109
Cl9 0.00145 -0.00061 -0.00264
Cl10 -0.00019 0.00066 -0.00112
Cl11 0.00029 -0.00065 -0.00100
Cl12 -0.00046 -0.00030 -0.00068
Cl13 0.00057 0.00022 0.00108
Cl14 0.00235 -0.01465 -0.00808
Cl15 0.00206 0.05546 0.02886
Cl16 -0.00143 0.00058 -0.00220
Cl17 -0.00144 -0.00085 0.00000
Cl18 0.00013 -0.00081 0.00009
Cu1 -0.00105 -0.00032 0.00138
Zn1 -0.00058 -0.00307 0.00006
Zn2 -0.00668 -0.01528 -0.02056
Zn3 0.00072 0.00064 0.00086
Se1 0.00038 0.00189 -0.00064
Se2 -0.00018 -0.00001 -0.00006
Se3 -0.00281 -0.00360 0.00099

Cl15 moved by -0.00318 -0.00184 0.01454
Na1 -0.00130 0.00179 0.00442
Na2 0.00060 -0.00015 -0.00209
Na3 -0.00003 0.00004 -0.00246
Na4 -0.00163 -0.00077 0.00990
Na5 0.00062 -0.00241 0.00211
Si1 0.00037 -0.00083 -0.00383
Si2 0.00013 -0.00283 0.00094
Si3 0.00066 0.00590 -0.00106
Cl1 -0.00034 0.00060 -0.00018
Cl2 -0.00038 0.00111 0.00244
Cl3 -0.00095 0.00028 -0.00010
Cl4 0.00013 0.00019 0.00046
Cl5 -0.00176 -0.00184 0.00098
Cl6 0.00079 -0.00274 0.00032
Cl7 0.00074 -0.00124 0.00174
Cl8 -0.00406 -0.00085 0.00139
Cl9 -0.00308 0.00260 0.00285
Cl10 0.00079 0.00112 0.00133
Cl11 0.00026 -0.00168 0.00100
Cl12 -0.00033 -0.00002 0.00038
Cl13 0.00023 -0.00095 0.00328
Cl14 0.00053 0.00952 0.00112
Cl15 -0.00559 -0.02170 -0.06619
Cl16 0.00307 0.00131 0.00069
Cl17 -0.00132 0.00010 -0.00019
Cl18 0.00079 0.00036 -0.00051
Cu1 -0.00069 -0.00012 -0.00007
Zn1 0.00080 -0.00278 0.00021
Zn2 0.01081 0.01462 0.03329
Zn3 0.00034 0.00128 -0.00243
Se1 0.00079 -0.00139 0.00910
Se2 0.00007 0.00007 0.00119
Se3 -0.00106 0.00137 -0.00008

Cl15 moved by 0.00318 0.00184 -0.01454
Na1 0.00056 -0.00149 -0.00367
Na2 0.00065 0.00059 0.00159
Na3 0.00039 -0.00104 0.00119
Na4 0.00129 0.00116 -0.00824
Na5 -0.00054 0.00078 -0.00278
Si1 0.00012 0.00078 0.00116
Si2 0.00040 0.00051 -0.00400
Si3 0.00113 -0.00684 0.00241
Cl1 0.00044 -0.00162 0.00283
Cl2 -0.00037 -0.00051 -0.00024
Cl3 -0.00170 0.00055 -0.00114
Cl4 0.00079 0.00010 -0.00060
Cl5 -0.00013 0.00009 0.00027
Cl6 0.00008 0.00172 -0.00149
Cl7 -0.00104 0.00142 -0.00100
Cl8 0.00305 0.00136 -0.00124
Cl9 0.00200 -0.00194 -0.00248
Cl10 -0.00089 -0.00054 -0.00216
Cl11 0.00059 -0.00067 -0.00256
Cl12 -0.00033 -0.00014 -0.00140
Cl13 0.00119 0.00187 -0.00271
Cl14 0.00143 -0.00664 -0.00065
Cl15 0.00651 0.02182 0.06592
Cl16 -0.00426 -0.00144 -0.00263
Cl17 -0.00081 0.00024 0.00125
Cl18 -0.00015 -0.00003 0.00084
Cu1 -0.00163 -0.00017 0.00193
Zn1 -0.00010 0.00126 -0.00158
Zn2 -0.01133 -0.01474 -0.03510
Zn3 -0.00020 0.00055 0.00413
Se1 0.00126 0.00244 -0.00934
Se2 -0.00008 -0.00011 -0.00104
Se3 0.00167 0.00068 0.00252

Cl16 moved by 0.01500 0.00000 -0.00003
Na1 0.00283 0.00281 -0.00362
Na2 0.00062 0.00015 -0.00036
Na3 0.00026 -0.00043 -0.00067
Na4 0.00015 0.00042 -0.00044
Na5 0.00028 -0.00140 -0.00062
Si1 0.00159 -0.00055 -0.00149
Si2 -0.00015 -0.00094 -0.00149
Si3 0.00242 -0.00158 0.00105
Cl1 0.00006 -0.00014 0.00088
Cl2 -0.00060 0.00037 0.00103
Cl3 -0.00159 0.00038 -0.00096
Cl4 0.00043 0.00060 0.00047
Cl5 -0.00006 0.00027 0.00061
Cl6 0.00049 -0.00040 -0.00084
Cl7 -0.00031 -0.00040 0.00059
Cl8 -0.00097 0.00019 -0.00012
Cl9 -0.00078 0.00039 0.00023
Cl10 0.00007 0.00037 -0.00033
Cl11 0.00056 -0.00131 -0.00095
Cl12 -0.00011 -0.00006 -0.00048
Cl13 0.00061 0.00027 0.00103
Cl14 0.00898 -0.00141 0.00112
Cl15 0.00765 0.00123 0.00530
Cl16 -0.11031 0.00881 -0.02303
Cl17 -0.00154 -0.00050 0.00017
Cl18 0.00075 0.00005 0.00004
Cu1 0.00682 0.00032 0.01749
Zn1 0.00036 -0.00088 -0.00035
Zn2 0.05892 -0.00811 0.00419
Zn3 -0.00067 0.00126 0.00064
Se1 0.01904 0.00068 -0.00119
Se2 0.00310 -0.00111 0.00116
Se3 0.00108 0.00065 0.00091

Cl16 moved by -0.01500 0.00000 0.00003
Na1 -0.00376 -0.00269 0.00460
Na2 0.00064 0.00029 -0.00014
Na3 0.00010 -0.00057 -0.00060
Na4 -0.00033 0.00008 0.00109
Na5 -0.00022 -0.00015 -0.00007
Si1 -0.00110 0.00043 -0.00113
Si2 0.00072 -0.00141 -0.00160
Si3 -0.00064 0.00060 0.00035
Cl1 0.00003 -0.00084 0.00176
Cl2 -0.00016 0.00024 0.00117
Cl3 -0.00107 0.00047 -0.00029
Cl4 0.00051 -0.00032 -0.00063
Cl5 -0.00182 -0.00200 0.00064
Cl6 0.00040 -0.00067 -0.00032
Cl7 0.00000 0.00060 0.00013
Cl8 0.00003 0.00035 0.00025
Cl9 -0.00025 0.00023 0.00012
Cl10 -0.00019 0.00020 -0.00051
Cl11 0.00029 -0.00104 -0.00062
Cl12 -0.00055 -0.00010 -0.00054
Cl13 0.00081 0.00066 -0.00046
Cl14 -0.00688 0.00419 -0.00067
Cl15 -0.00787 -0.00260 -0.00613
Cl16 0.10377 -0.00819 0.02164
Cl17 -0.00059 0.00086 0.00091
Cl18 -0.00012 0.00028 0.00030
Cu1 -0.00951 -0.00053 -0.01699
Zn1 0.00035 -0.00061 -0.00107
Zn2 -0.05275 0.00862 -0.00381
Zn3 0.00079 0.00058 0.00105
Se1 -0.01703 0.00048 0.00098
Se2 -0.00312 0.00111 -0.00093
Se3 -0.00047 0.00142 0.00153

Cl16 moved by -0.00201 0.01486 -0.00002
Na1 0.00245 0.00265 -0.00252
Na2 0.00061 0.00013 -0.00029
Na3 0.00016 -0.00050 -0.00050
Na4 -0.00001 0.00032 0.00041
Na5 -0.00013 -0.00104 -0.00048
Si1 -0.00031 0.00136 -0.00307
Si2 0.00107 -0.00410 0.00291
Si3 0.00080 -0.00110 0.00108
Cl1 -0.00050 0.00593 -0.00258
Cl2 -0.00029 -0.00004 0.00134
Cl3 -0.00113 0.00055 0.00024
Cl4 0.00038 0.00009 0.00030
Cl5 -0.00133 -0.00093 0.00058
Cl6 0.00034 -0.00038 -0.00033
Cl7 -0.00022 0.00020 0.00025
Cl8 -0.00044 -0.00015 -0.00051
Cl9 -0.00044 0.00027 0.00022
Cl10 -0.00004 0.00018 -0.00039
Cl11 0.00042 -0.00119 -0.00089
Cl12 -0.00042 -0.00018 -0.00054
Cl13 0.00078 0.00053 0.00007
Cl14 -0.00374 0.00411 -0.00064
Cl15 0.00037 -0.00139 0.00042
Cl16 0.02227 -0.02202 0.00923
Cl17 -0.00068 0.00126 0.00061
Cl18 -0.00054 0.00129 0.00024
Cu1 -0.00258 0.00340 -0.00423
Zn1 0.00013 -0.00008 -0.00099
Zn2 -0.01369 0.00570 -0.00172
Zn3 0.00021 0.00081 0.00107
Se1 -0.00168 -0.00063 -0.00205
Se2 -0.00088 -0.00183 0.00010
Se3 -0.00092 0.00678 0.00264

Cl16 moved by 0.00201 -0.01486 0.00002
Na1 -0.00322 -0.00232 0.00328
Na2 0.00064 0.00031 -0.00021
Na3 0.00020 -0.00050 -0.00077
Na4 -0.00017 0.00017 0.00026
Na5 0.00019 -0.00050 -0.00020
Si1 0.00081 -0.00144 0.00043
Si2 -0.00055 0.00174 -0.00600
Si3 0.00099 0.00024 0.00033
Cl1 0.00058 -0.00716 0.00532
Cl2 -0.00046 0.00064 0.00085
Cl3 -0.00151 0.00026 -0.00150
Cl4 0.00055 0.00019 -0.00044
Cl5 -0.00057 -0.00083 0.00067
Cl6 0.00056 -0.00068 -0.00083
Cl7 -0.00009 -0.00002 0.00048
Cl8 -0.00050 0.00069 0.00065
Cl9 -0.00059 0.00034 0.00012
Cl10 -0.00008 0.00039 -0.00045
Cl11 0.00043 -0.00116 -0.00068
Cl12 -0.00024 0.00002 -0.00048
Cl13 0.00063 0.00041 0.00050
Cl14 0.00578 -0.00127 0.00108
Cl15 -0.00077 -0.00005 -0.00145
Cl16 -0.02336 0.02178 -0.01175
Cl17 -0.00144 -0.00088 0.00046
Cl18 0.00114 -0.00094 0.00012
Cu1 0.00042 -0.00377 0.00629
Zn1 0.00058 -0.00141 -0.00044
Zn2 0.01414 -0.00416 0.00163
Zn3 -0.00007 0.00102 0.00063
Se1 0.00363 0.00163 0.00207
Se2 0.00086 0.00179 0.00012
Se3 0.00151 -0.00454 -0.00008

Cl16 moved by -0.00318 -0.00184 0.01454
Na1 -0.00615 -0.00429 0.00803
Na2 0.00052 -0.00003 -0.00110
Na3 0.00072 0.00008 -0.00226
Na4 -0.00040 0.00045 -0.00080
Na5 -0.00003 -0.00112 -0.00006
Si1 0.00026 -0.00367 -0.00022
Si2 0.00027 -0.00137 -0.00290
Si3 -0.00040 0.00313 0.00245
Cl1 -0.00004 -0.00308 0.00222
Cl2 -0.00037 0.00147 0.00156
Cl3 -0.00166 0.00107 -0.00048
Cl4 0.00091 0.00082 -0.00005
Cl5 -0.00086 -0.00189 0.00059
Cl6 0.00095 -0.00135 -0.00192
Cl7 0.00005 -0.00028 0.00029
Cl8 -0.00031 0.00072 0.00470
Cl9 -0.00034 0.00060 0.00103
Cl10 -0.00037 0.00045 0.00066
Cl11 0.00079 -0.00164 0.00018
Cl12 -0.00004 0.00012 0.00015
Cl13 0.00041 0.00013 0.00310
Cl14 0.00080 0.00095 -0.00148
Cl15 0.00219 0.00072 0.00086
Cl16 0.00047 0.00800 -0.07021
Cl17 -0.00060 0.00084 0.00091
Cl18 -0.00045 0.00053 0.00071
Cu1 0.02027 -0.00554 0.03249
Zn1 0.00064 -0.00226 -0.00256
Zn2 -0.01168 0.00105 0.00561
Zn3 -0.00205 0.00165 -0.00166
Se1 -0.00374 -0.00206 0.00492
Se2 0.00023 0.00254 0.01283
Se3 -0.00001 0.00326 0.00239

Cl16 moved by 0.00318 0.00184 -0.01454
Na1 0.00498 0.00429 -0.00691
Na2 0.00073 0.00047 0.00059
Na3 -0.00036 -0.00109 0.00098
Na4 0.00021 0.00004 0.00146
Na5 0.00008 -0.00042 -0.00062
Si1 0.00024 0.00360 -0.00247
Si2 0.00028 -0.00097 -0.00020
Si3 0.00220 -0.00396 -0.00106
Cl1 0.00013 0.00204 0.00041
Cl2 -0.00039 -0.00087 0.00065
Cl3 -0.00099 -0.00024 -0.00077
Cl4 0.00001 -0.00054 -0.00008
Cl5 -0.00105 0.00014 0.00066
Cl6 -0.00005 0.00026 0.00075
Cl7 -0.00035 0.00045 0.00045
Cl8 -0.00063 -0.00017 -0.00440
Cl9 -0.00068 0.00002 -0.00069
Cl10 0.00025 0.00013 -0.00149
Cl11 0.00007 -0.00071 -0.00173
Cl12 -0.00063 -0.00028 -0.00117
Cl13 0.00100 0.00081 -0.00256
Cl14 0.00113 0.00195 0.00189
Cl15 -0.00258 -0.00215 -0.00191
Cl16 0.00076 -0.00800 0.06992
Cl17 -0.00152 -0.00048 0.00016
Cl18 0.00107 -0.00019 -0.00036
Cu1 -0.02438 0.00549 -0.03257
Zn1 0.00008 0.00074 0.00113
Zn2 0.01193 0.00019 -0.00553
Zn3 0.00221 0.00017 0.00335
Se1 0.00581 0.00309 -0.00498
Se2 -0.00021 -0.00263 -0.01296
Se3 0.00063 -0.00116 0.00006

Cl17 moved by 0.01500 0.00000 -0.00003
Na1 -0.00116 0.00097 0.00064
Na2 0.00083 0.00060 -0.00077
Na3 0.00036 -0.00076 -0.00079
Na4 -0.00043 -0.00024 0.00035
Na5 -0.00240 0.00081 0.00010
Si1 0.00035 0.00036 -0.00226
Si2 0.12405 0.06279 0.06854
Si3 0.00060 -0.00109 -0.00002
Cl1 0.00605 0.00101 0.01327
Cl2 -0.00042 0.00035 0.00135
Cl3 -0.00119 0.00030 -0.00026
Cl4 0.00032 0.00001 0.00032
Cl5 -0.00072 -0.00069 0.00072
Cl6 0.00035 -0.00019 -0.00016
Cl7 -0.00008 0.00013 0.00057
Cl8 -0.00066 -0.00002 -0.00066
Cl9 -0.00033 -0.00400 0.00122
Cl10 -0.00015 0.00064 -0.00085
Cl11 0.00048 -0.00113 -0.00050
Cl12 -0.00040 -0.00001 -0.00001
Cl13 0.00492 0.00349 0.00400
Cl14 0.00239 0.00377 -0.00350
Cl15 -0.00008 -0.00032 -0.00069
Cl16 -0.00108 0.00027 -0.00056
Cl17 -0.16302 -0.07877 -0.08705
Cl18 0.03068 0.00926 0.00178
Cu1 -0.00125 -0.00018 0.00064
Zn1 0.00179 -0.00167 0.00147
Zn2 0.00124 -0.00029 0.00023
Zn3 -0.00044 0.00034 -0.00027
Se1 0.00099 0.00086 0.00004
Se2 0.00006 -0.00018 0.00043
Se3 -0.00166 0.00357 0.00270

Cl17 moved by -0.01500 0.00000 0.00003
Na1 0.00040 -0.00069 0.00008
Na2 0.00042 -0.00016 0.00028
Na3 -0.00002 -0.00024 -0.00046
Na4 0.00025 0.00072 0.00032
Na5 0.00249 -0.00232 -0.00077
Si1 0.00014 -0.00042 -0.00038
Si2 -0.12943 -0.07011 -0.07698
Si3 0.00118 0.00020 0.00142
Cl1 -0.00596 -0.00204 -0.01079
Cl2 -0.00034 0.00025 0.00084
Cl3 -0.00146 0.00054 -0.00099
Cl4 0.00061 0.00027 -0.00046
Cl5 -0.00117 -0.00106 0.00053
Cl6 0.00054 -0.00088 -0.00100
Cl7 -0.00022 0.00005 0.00016
Cl8 -0.00027 0.00054 0.00080
Cl9 -0.00076 0.00459 -0.00087
Cl10 0.00004 -0.00007 0.00000
Cl11 0.00037 -0.00121 -0.00107
Cl12 -0.00028 -0.00015 -0.00104
Cl13 -0.00341 -0.00245 -0.00332
Cl14 -0.00041 -0.00085 0.00387
Cl15 -0.00028 -0.00111 -0.00031
Cl16 -0.00013 -0.00038 -0.00139
Cl17 0.16744 0.08425 0.09357
Cl18 -0.03085 -0.00924 -0.00146
Cu1 -0.00105 -0.00011 0.00123
Zn1 -0.00107 0.00019 -0.00284
Zn2 -0.00072 0.00152 -0.00035
Zn3 0.00062 0.00149 0.00196
Se1 0.00102 0.00018 -0.00007
Se2 -0.00009 0.00014 -0.00028
Se3 0.00237 -0.00144 -0.00024

Cl17 moved by -0.00201 0.01486 -0.00002
Na1 -0.00002 -0.00142 0.00071
Na2 0.00062 0.00087 -0.00030
Na3 0.00028 -0.00102 -0.00087
Na4 -0.00011 -0.00026 0.00062
Na5 0.00045 0.00151 0.00088
Si1 0.00017 -0.00039 -0.00142
Si2 0.05263 0.05965 0.03844
Si3 0.00077 -0.00076 -0.00021
Cl1 -0.00376 -0.00474 -0.00538
Cl2 -0.00035 0.00040 0.00116
Cl3 -0.00133 0.00052 -0.00060
Cl4 0.00055 0.00026 -0.00008
Cl5 -0.00096 -0.00084 0.00079
Cl6 0.00043 -0.00036 -0.00015
Cl7 -0.00008 0.00009 0.00058
Cl8 -0.00214 0.00547 0.00010
Cl9 -0.00347 0.00583 -0.00406
Cl10 -0.00011 0.00064 -0.00108
Cl11 0.00037 -0.00068 -0.00079
Cl12 -0.00026 0.00025 0.00050
Cl13 0.00290 0.00262 0.00245
Cl14 0.00213 0.00321 -0.00252
Cl15 0.00062 0.00038 -0.00022
Cl16 -0.00121 0.00088 -0.00038
Cl17 -0.05906 -0.07545 -0.04060
Cl18 0.00012 -0.00479 0.00002
Cu1 -0.00127 -0.00029 0.00056
Zn1 0.00109 -0.00401 0.00324
Zn2 0.00078 -0.00118 -0.00042
Zn3 -0.00027 0.00008 0.00015
Se1 0.00100 0.00071 0.00024
Se2 0.00006 0.00010 0.00025
Se3 0.00942 0.01268 0.00839

Cl17 moved by 0.00201 -0.01486 0.00002
Na1 -0.00072 0.00172 0.00002
Na2 0.00063 -0.00043 -0.00018
Na3 0.00007 0.00000 -0.00040
Na4 -0.00007 0.00073 0.00005
Na5 -0.00032 -0.00318 -0.00164
Si1 0.00032 0.00034 -0.00123
Si2 -0.05340 -0.06162 -0.04236
Si3 0.00102 -0.00016 0.00159
Cl1 0.00394 0.00371 0.00811
Cl2 -0.00040 0.00019 0.00103
Cl3 -0.00131 0.00032 -0.00064
Cl4 0.00038 0.00002 -0.00005
Cl5 -0.00093 -0.00091 0.00046
Cl6 0.00046 -0.00070 -0.00099
Cl7 -0.00022 0.00009 0.00015
Cl8 0.00113 -0.00474 0.00007
Cl9 0.00254 -0.00539 0.00453
Cl10 -0.00001 -0.00005 0.00024
Cl11 0.00048 -0.00166 -0.00078
Cl12 -0.00040 -0.00043 -0.00151
Cl13 -0.00143 -0.00164 -0.00183
Cl14 -0.00013 -0.00035 0.00292
Cl15 -0.00099 -0.00180 -0.00078
Cl16 0.00001 -0.00100 -0.00157
Cl17 0.05799 0.07581 0.04245
Cl18 0.00068 0.00519 0.00035
Cu1 -0.00103 0.00000 0.00131
Zn1 -0.00039 0.00243 -0.00466
Zn2 -0.00028 0.00242 0.00031
Zn3 0.00043 0.00174 0.00153
Se1 0.00101 0.00033 -0.00026
Se2 -0.00009 -0.00014 -0.00010
Se3 -0.00896 -0.01086 -0.00614

Cl17 moved by -0.00318 -0.00184 0.01454
Na1 -0.00092 0.00000 0.00163
Na2 0.00057 0.00044 -0.00100
Na3 0.00028 -0.00074 -0.00096
Na4 -0.00027 0.00024 0.00043
Na5 0.00041 0.00055 0.00140
Si1 0.00042 0.00029 -0.00260
Si2 0.03605 0.02317 0.04764
Si3 0.00071 -0.00069 -0.00008
Cl1 0.01354 0.00097 0.01286
Cl2 -0.00042 0.00052 0.00150
Cl3 -0.00113 0.00026 -0.00032
Cl4 0.00019 -0.00003 0.00039
Cl5 -0.00089 -0.00083 0.00070
Cl6 0.00050 -0.00034 -0.00030
Cl7 0.00001 -0.00003 0.00069
Cl8 -0.00096 0.00157 -0.00047
Cl9 0.00052 -0.00446 0.00101
Cl10 -0.00010 0.00025 -0.00062
Cl11 0.00043 -0.00119 -0.00047
Cl12 -0.00035 0.00042 0.00180
Cl13 0.00225 0.00184 0.00240
Cl14 -0.00112 -0.00145 0.00386
Cl15 0.00027 -0.00034 -0.00101
Cl16 -0.00078 -0.00022 -0.00084
Cl17 -0.04349 -0.02439 -0.06397
Cl18 -0.01106 -0.00289 -0.00515
Cu1 -0.00116 -0.00013 0.00069
Zn1 0.00162 -0.00085 0.00151
Zn2 0.00037 0.00101 0.00019
Zn3 -0.00030 0.00074 0.00030
Se1 0.00099 0.00048 0.00010
Se2 0.00005 -0.00018 0.00046
Se3 0.00372 0.00602 -0.00177

Cl17 moved by 0.00318 0.00184 -0.01454
Na1 0.00019 0.00030 -0.00091
Na2 0.00068 0.00001 0.00050
Na3 0.00007 -0.00027 -0.00031
Na4 0.00008 0.00024 0.00024
Na5 -0.00035 -0.00210 -0.00207
Si1 0.00006 -0.00033 -0.00007
Si2 -0.03579 -0.02572 -0.04996
Si3 0.00108 -0.00021 0.00145
Cl1 -0.01375 -0.00195 -0.01043
Cl2 -0.00034 0.00008 0.00070
Cl3 -0.00151 0.00057 -0.00091
Cl4 0.00073 0.00031 -0.00052
Cl5 -0.00100 -0.00093 0.00055
Cl6 0.00039 -0.00072 -0.00085
Cl7 -0.00032 0.00021 0.00005
Cl8 0.00001 -0.00102 0.00060
Cl9 -0.00152 0.00499 -0.00068
Cl10 -0.00002 0.00033 -0.00023
Cl11 0.00041 -0.00115 -0.00109
Cl12 -0.00033 -0.00057 -0.00272
Cl13 -0.00080 -0.00086 -0.00180
Cl14 0.00321 0.00441 -0.00358
Cl15 -0.00064 -0.00109 0.00000
Cl16 -0.00043 0.00011 -0.00110
Cl17 0.04174 0.02480 0.06448
Cl18 0.01168 0.00326 0.00544
Cu1 -0.00114 -0.00016 0.00118
Zn1 -0.00089 -0.00067 -0.00288
Zn2 0.00013 0.00026 -0.00032
Zn3 0.00045 0.00108 0.00139
Se1 0.00102 0.00056 -0.00012
Se2 -0.00008 0.00014 -0.00031
Se3 -0.00308 -0.00392 0.00427

Cl18 moved by 0.01500 0.00000 -0.00003
Na1 0.00052 0.00175 -0.00114
Na2 0.00073 0.00021 0.00012
Na3 0.00041 -0.00008 -0.00037
Na4 -0.00032 -0.00002 -0.00004
Na5 0.00033 0.00167 0.00100
Si1 0.00035 0.00023 0.00043
Si2 0.12390 -0.01820 -0.07881
Si3 0.00164 -0.00061 0.00112
Cl1 0.00067 0.00088 -0.00680
Cl2 -0.00042 -0.00026 0.00051
Cl3 -0.00158 0.00056 -0.00118
Cl4 0.00072 0.00019 -0.00056
Cl5 -0.00114 -0.00093 0.00053
Cl6 0.00013 -0.00042 -0.00060
Cl7 -0.00032 0.00023 0.00019
Cl8 -0.00045 -0.00025 0.00083
Cl9 0.00318 0.00210 0.00013
Cl10 -0.00037 0.00062 0.00035
Cl11 0.00065 -0.00138 -0.00110
Cl12 -0.00063 -0.00020 -0.00067
Cl13 0.00365 -0.00216 -0.00232
Cl14 0.00168 0.00115 0.00038
Cl15 -0.00021 -0.00053 0.00000
Cl16 -0.00017 -0.00085 -0.00176
Cl17 0.03008 0.00416 -0.00405
Cl18 -0.16714 0.01473 0.09968
Cu1 -0.00097 -0.00013 0.00145
Zn1 -0.00064 0.00002 -0.00518
Zn2 -0.00075 0.00072 -0.00004
Zn3 -0.00012 0.00087 0.00185
Se1 0.00101 0.00057 -0.00015
Se2 -0.00013 0.00003 -0.00043
Se3 0.00571 -0.00468 -0.00339

Cl18 moved by -0.01500 0.00000 0.00003
Na1 -0.00128 -0.00144 0.00185
Na2 0.00054 0.00023 -0.00062
Na3 -0.00006 -0.00092 -0.00088
Na4 0.00013 0.00051 0.00071
Na5 -0.00046 -0.00342 -0.00183
Si1 0.00014 -0.00029 -0.00309
Si2 -0.11619 0.01452 0.06937
Si3 0.00015 -0.00029 0.00027
Cl1 -0.00067 -0.00189 0.00947
Cl2 -0.00034 0.00086 0.00168
Cl3 -0.00106 0.00028 -0.00006
Cl4 0.00021 0.00010 0.00042
Cl5 -0.00075 -0.00083 0.00072
Cl6 0.00076 -0.00064 -0.00056
Cl7 0.00001 -0.00004 0.00054
Cl8 -0.00049 0.00077 -0.00069
Cl9 -0.00429 -0.00156 0.00024
Cl10 0.00024 -0.00003 -0.00121
Cl11 0.00020 -0.00096 -0.00047
Cl12 -0.00005 0.00003 -0.00036
Cl13 -0.00225 0.00317 0.00294
Cl14 0.00029 0.00174 0.00004
Cl15 -0.00016 -0.00090 -0.00101
Cl16 -0.00103 0.00074 -0.00019
Cl17 -0.03143 -0.00359 0.00495
Cl18 0.16026 -0.01302 -0.09269
Cu1 -0.00133 -0.00017 0.00043
Zn1 0.00139 -0.00153 0.00379
Zn2 0.00126 0.00052 -0.00008
Zn3 0.00029 0.00097 -0.00016
Se1 0.00099 0.00048 0.00013
Se2 0.00010 -0.00007 0.00057
Se3 -0.00515 0.00668 0.00576

Cl18 moved by -0.00201 0.01486 -0.00002
Na1 -0.00008 -0.00287 0.00158
Na2 0.00067 0.00058 -0.00022
Na3 0.00027 -0.00100 -0.00086
Na4 -0.00028 -0.00008 0.00060
Na5 0.00560 0.00555 0.00448
Si1 0.00038 -0.00060 -0.00147
Si2 -0.03586 0.02876 0.02415
Si3 0.00104 -0.00097 -0.00025
Cl1 0.00499 -0.00326 -0.00755
Cl2 -0.00039 0.00057 0.00117
Cl3 -0.00137 0.00057 -0.00074
Cl4 0.00043 0.00026 -0.00002
Cl5 -0.00107 -0.00082 0.00080
Cl6 0.00016 -0.00016 0.00009
Cl7 -0.00010 0.00010 0.00061
Cl8 -0.00047 0.00219 -0.00011
Cl9 -0.00060 0.00017 -0.00126
Cl10 -0.00018 0.00116 -0.00160
Cl11 0.00029 -0.00086 -0.00066
Cl12 -0.00009 0.00014 -0.00026
Cl13 -0.00198 0.00321 0.00322
Cl14 0.00039 0.00260 -0.00033
Cl15 -0.00040 0.00021 -0.00029
Cl16 -0.00078 0.00115 -0.00039
Cl17 0.00389 -0.00412 -0.00046
Cl18 0.03602 -0.03621 -0.03264
Cu1 -0.00126 -0.00023 0.00061
Zn1 0.00186 -0.00295 0.00288
Zn2 0.00081 -0.00089 -0.00052
Zn3 -0.00002 0.00062 0.00041
Se1 0.00096 0.00071 0.00017
Se2 0.00003 0.00012 0.00024
Se3 -0.01289 0.00635 0.00861

Cl18 moved by 0.00201 -0.01486 0.00002
Na1 -0.00065 0.00314 -0.00084
Na2 0.00058 -0.00013 -0.00026
Na3 0.00008 -0.00002 -0.00041
Na4 0.00009 0.00056 0.00007
Na5 -0.00574 -0.00716 -0.00529
Si1 0.00011 0.00054 -0.00119
Si2 0.03634 -0.03049 -0.02724
Si3 0.00075 0.00006 0.00164
Cl1 -0.00494 0.00218 0.01026
Cl2 -0.00037 0.00003 0.00103
Cl3 -0.00127 0.00026 -0.00050
Cl4 0.00049 0.00002 -0.00011
Cl5 -0.00082 -0.00093 0.00046
Cl6 0.00073 -0.00091 -0.00124
Cl7 -0.00021 0.00008 0.00012
Cl8 -0.00046 -0.00160 0.00027
Cl9 -0.00043 0.00046 0.00160
Cl10 0.00007 -0.00060 0.00077
Cl11 0.00055 -0.00148 -0.00090
Cl12 -0.00057 -0.00030 -0.00076
Cl13 0.00331 -0.00219 -0.00258
Cl14 0.00158 0.00028 0.00075
Cl15 0.00003 -0.00164 -0.00071
Cl16 -0.00043 -0.00126 -0.00156
Cl17 -0.00618 0.00442 0.00155
Cl18 -0.03506 0.03620 0.03308
Cu1 -0.00103 -0.00006 0.00126
Zn1 -0.00113 0.00141 -0.00430
Zn2 -0.00031 0.00214 0.00040
Zn3 0.00017 0.00120 0.00129
Se1 0.00105 0.00033 -0.00019
Se2 -0.00006 -0.00015 -0.00010
Se3 0.01371 -0.00440 -0.00635

Cl18 moved by -0.00318 -0.00184 0.01454
Na1 -0.00119 -0.00018 0.00246
Na2 0.00030 0.00039 -0.00126
Na3 -0.00002 -0.00095 -0.00124
Na4 0.00014 0.00038 0.00083
Na5 0.00479 0.00409 0.00425
Si1 -0.00014 0.00044 -0.00387
Si2 -0.09389 0.01159 0.09031
Si3 0.00049 -0.00084 -0.00068
Cl1 -0.01359 -0.00502 0.02183
Cl2 -0.00022 0.00079 0.00182
Cl3 -0.00083 0.00002 0.00040
Cl4 0.00013 -0.00005 0.00057
Cl5 -0.00082 -0.00080 0.00077
Cl6 0.00026 -0.00022 0.00001
Cl7 0.00015 -0.00010 0.00095
Cl8 -0.00052 0.00097 -0.00085
Cl9 -0.00362 -0.00158 -0.00003
Cl10 0.00043 -0.00111 -0.00057
Cl11 0.00022 -0.00090 -0.00023
Cl12 0.00023 0.00021 0.00020
Cl13 -0.00240 0.00338 0.00346
Cl14 0.00078 0.00106 -0.00011
Cl15 -0.00034 -0.00082 -0.00135
Cl16 -0.00080 0.00002 -0.00035
Cl17 -0.00721 -0.00015 -0.00323
Cl18 0.12291 -0.01766 -0.11878
Cu1 -0.00128 -0.00013 0.00038
Zn1 0.00072 -0.00085 0.00376
Zn2 0.00111 0.00121 0.00013
Zn3 0.00002 0.00082 -0.00084
Se1 0.00098 0.00054 0.00019
Se2 0.00020 -0.00030 0.00086
Se3 -0.00700 0.00576 0.00020

Cl18 moved by 0.00318 0.00184 -0.01454
Na1 0.00047 0.00053 -0.00176
Na2 0.00095 0.00006 0.00076
Na3 0.00037 -0.00007 -0.00002
Na4 -0.00032 0.00011 -0.00015
Na5 -0.00476 -0.00566 -0.00485
Si1 0.00063 -0.00051 0.00121
Si2 0.10106 -0.01522 -0.09678
Si3 0.00131 -0.00007 0.00203
Cl1 0.01413 0.00425 -0.01994
Cl2 -0.00053 -0.00018 0.00039
Cl3 -0.00182 0.00082 -0.00164
Cl4 0.00079 0.00033 -0.00071
Cl5 -0.00108 -0.00096 0.00048
Cl6 0.00062 -0.00083 -0.00114
Cl7 -0.00045 0.00028 -0.00021
Cl8 -0.00042 -0.00045 0.00098
Cl9 0.00253 0.00215 0.00035
Cl10 -0.00054 0.00165 -0.00027
Cl11 0.00063 -0.00144 -0.00134
Cl12 -0.00088 -0.00036 -0.00121
Cl13 0.00375 -0.00236 -0.00287
Cl14 0.00122 0.00180 0.00057
Cl15 -0.00003 -0.00061 0.00035
Cl16 -0.00040 -0.00013 -0.00160
Cl17 0.00498 0.00048 0.00435
Cl18 -0.12916 0.01907 0.12300
Cu1 -0.00102 -0.00016 0.00149
Zn1 0.00000 -0.00064 -0.00510
Zn2 -0.00061 0.00005 -0.00026
Zn3 0.00013 0.00100 0.00254
Se1 0.00103 0.00050 -0.00021
Se2 -0.00022 0.00027 -0.00072
Se3 0.00763 -0.00373 0.00228

Cu1 moved by 0.01500 0.00000 -0.00003
Na1 -0.00150 -0.00038 0.00085
Na2 0.00055 0.00013 0.00026
Na3 0.00053 -0.00031 -0.00040
Na4 -0.00007 0.00035 0.00053
Na5 0.00013 -0.00066 -0.00062
Si1 -0.00140 -0.00446 0.00163
Si2 0.00029 -0.00096 -0.00134
Si3 -0.00004 -0.01280 0.00163
Cl1 0.00000 -0.00039 0.00117
Cl2 -0.00007 0.00094 0.00069
Cl3 -0.00122 0.00065 -0.00085
Cl4 0.00077 0.00028 -0.00106
Cl5 0.00015 -0.00137 0.00070
Cl6 0.00031 0.00049 0.00014
Cl7 -0.00031 0.00161 -0.00068
Cl8 -0.00048 0.00008 -0.00057
Cl9 -0.00058 0.00026 -0.00003
Cl10 -0.00001 0.00019 -0.00076
Cl11 0.00057 -0.00115 -0.00124
Cl12 -0.00063 -0.00019 -0.00091
Cl13 0.00105 0.00037 0.00065
Cl14 0.00056 0.00127 0.00096
Cl15 -0.00074 -0.00089 -0.00014
Cl16 0.00767 -0.00046 0.02424
Cl17 -0.00117 0.00005 0.00049
Cl18 0.00049 0.00007 0.00007
Cu1 -0.07765 0.01070 -0.00123
Zn1 0.00028 -0.00040 -0.00025
Zn2 0.00713 0.00197 -0.00438
Zn3 -0.00178 0.00121 0.00073
Se1 0.05498 0.00215 0.00399
Se2 0.01199 0.00052 -0.02560
Se3 0.00020 0.00113 0.00134

Cu1 moved by -0.01500 0.00000 0.00003
Na1 0.00075 0.00067 -0.00012
Na2 0.00070 0.00030 -0.00074
Na3 -0.00017 -0.00069 -0.00086
Na4 -0.00011 0.00015 0.00013
Na5 -0.00007 -0.00088 -0.00008
Si1 0.00190 0.00430 -0.00425
Si2 0.00025 -0.00140 -0.00176
Si3 0.00176 0.01178 -0.00019
Cl1 0.00010 -0.00062 0.00149
Cl2 -0.00069 -0.00031 0.00152
Cl3 -0.00143 0.00018 -0.00041
Cl4 0.00019 0.00003 0.00091
Cl5 -0.00197 -0.00029 0.00052
Cl6 0.00056 -0.00149 -0.00125
Cl7 -0.00002 -0.00136 0.00135
Cl8 -0.00046 0.00046 0.00072
Cl9 -0.00045 0.00036 0.00037
Cl10 -0.00011 0.00038 -0.00008
Cl11 0.00029 -0.00120 -0.00034
Cl12 -0.00003 0.00003 -0.00012
Cl13 0.00037 0.00056 -0.00007
Cl14 0.00142 0.00158 -0.00051
Cl15 0.00036 -0.00055 -0.00083
Cl16 -0.00869 0.00028 -0.02514
Cl17 -0.00096 0.00031 0.00058
Cl18 0.00014 0.00026 0.00028
Cu1 0.08022 -0.01153 0.00307
Zn1 0.00043 -0.00109 -0.00116
Zn2 -0.00655 -0.00068 0.00421
Zn3 0.00188 0.00063 0.00097
Se1 -0.05824 -0.00048 -0.00407
Se2 -0.01177 -0.00066 0.02476
Se3 0.00042 0.00095 0.00111

Cu1 moved by -0.00201 0.01486 -0.00002
Na1 -0.00031 0.00020 -0.00005
Na2 0.00059 0.00057 -0.00012
Na3 -0.00027 -0.00080 -0.00024
Na4 -0.00004 0.00013 0.00025
Na5 0.00002 -0.00080 -0.00015
Si1 -0.00600 -0.00043 0.00333
Si2 0.00014 -0.00060 -0.00169
Si3 -0.00861 -0.00063 0.00138
Cl1 0.00006 -0.00057 0.00145
Cl2 0.00017 0.00195 0.00121
Cl3 -0.00083 0.00062 -0.00080
Cl4 0.00329 0.00114 -0.00176
Cl5 0.00329 0.00000 0.00025
Cl6 0.00129 -0.00030 -0.00088
Cl7 0.00014 0.00096 -0.00008
Cl8 -0.00045 0.00038 0.00017
Cl9 -0.00055 0.00031 0.00016
Cl10 -0.00006 0.00036 -0.00040
Cl11 0.00045 -0.00080 -0.00048
Cl12 -0.00022 0.00003 -0.00068
Cl13 0.00041 0.00049 -0.00012
Cl14 0.00049 0.00188 0.00022
Cl15 0.00029 -0.00046 -0.00040
Cl16 -0.00135 0.00367 -0.00951
Cl17 -0.00109 0.00005 0.00053
Cl18 0.00031 0.00009 0.00019
Cu1 0.02056 -0.02143 -0.00194
Zn1 0.00042 -0.00104 -0.00069
Zn2 -0.00141 0.00034 0.00231
Zn3 0.00089 0.00057 0.00125
Se1 -0.00857 0.00678 -0.00246
Se2 -0.00354 0.00643 0.00869
Se3 0.00046 0.00091 0.00107

Cu1 moved by 0.00201 -0.01486 0.00002
Na1 -0.00042 0.00011 0.00077
Na2 0.00065 -0.00013 -0.00039
Na3 0.00062 -0.00021 -0.00101
Na4 -0.00015 0.00036 0.00041
Na5 0.00003 -0.00075 -0.00053
Si1 0.00665 0.00062 -0.00603
Si2 0.00040 -0.00175 -0.00139
Si3 0.01019 -0.00054 0.00009
Cl1 0.00003 -0.00044 0.00120
Cl2 -0.00094 -0.00140 0.00099
Cl3 -0.00181 0.00018 -0.00044
Cl4 -0.00249 -0.00090 0.00171
Cl5 -0.00500 -0.00171 0.00097
Cl6 -0.00038 -0.00075 -0.00029
Cl7 -0.00044 -0.00073 0.00078
Cl8 -0.00049 0.00016 -0.00001
Cl9 -0.00048 0.00031 0.00018
Cl10 -0.00007 0.00022 -0.00044
Cl11 0.00040 -0.00153 -0.00109
Cl12 -0.00045 -0.00020 -0.00035
Cl13 0.00100 0.00045 0.00066
Cl14 0.00150 0.00098 0.00021
Cl15 -0.00065 -0.00096 -0.00059
Cl16 0.00007 -0.00371 0.00739
Cl17 -0.00105 0.00031 0.00054
Cl18 0.00032 0.00024 0.00015
Cu1 -0.02262 0.02105 0.00394
Zn1 0.00029 -0.00047 -0.00072
Zn2 0.00185 0.00094 -0.00244
Zn3 -0.00071 0.00125 0.00049
Se1 0.01044 -0.00577 0.00246
Se2 0.00349 -0.00639 -0.00858
Se3 0.00016 0.00117 0.00137

Cu1 moved by -0.00318 -0.00184 0.01454
Na1 -0.00122 -0.00061 0.00194
Na2 0.00082 0.00062 0.00004
Na3 -0.00048 -0.00132 0.00086
Na4 -0.00001 -0.00005 0.00134
Na5 0.00004 -0.00045 -0.00007
Si1 0.00066 0.01173 -0.00624
Si2 0.00016 -0.00069 -0.00022
Si3 0.00345 0.00431 -0.00145
Cl1 -0.00011 -0.00021 0.00066
Cl2 -0.00082 -0.00156 0.00119
Cl3 -0.00058 -0.00058 0.00046
Cl4 -0.00017 0.00036 0.00113
Cl5 -0.00253 -0.00155 0.00083
Cl6 0.00010 -0.00054 0.00026
Cl7 0.00016 -0.00100 0.00158
Cl8 -0.00049 0.00023 -0.00114
Cl9 -0.00064 0.00015 -0.00065
Cl10 0.00014 0.00034 -0.00125
Cl11 -0.00009 -0.00043 -0.00144
Cl12 -0.00024 -0.00052 -0.00117
Cl13 0.00051 0.00075 -0.00163
Cl14 0.00072 0.00209 0.00044
Cl15 -0.00093 -0.00126 -0.00186
Cl16 0.01522 -0.00337 0.03119
Cl17 -0.00133 -0.00018 0.00019
Cl18 0.00077 -0.00005 -0.00029
Cu1 0.00993 -0.00278 -0.06769
Zn1 0.00034 -0.00052 0.00071
Zn2 0.00660 0.00028 -0.00161
Zn3 0.00248 0.00036 0.00467
Se1 -0.00699 -0.00366 -0.00221
Se2 -0.02565 -0.00095 0.04044
Se3 0.00018 0.00105 0.00094

Cu1 moved by 0.00318 0.00184 -0.01454
Na1 0.00049 0.00091 -0.00121
Na2 0.00044 -0.00016 -0.00054
Na3 0.00082 0.00029 -0.00210
Na4 -0.00018 0.00053 -0.00067
Na5 0.00001 -0.00109 -0.00060
Si1 -0.00015 -0.01172 0.00350
Si2 0.00038 -0.00165 -0.00286
Si3 -0.00164 -0.00504 0.00281
Cl1 0.00020 -0.00080 0.00199
Cl2 0.00006 0.00210 0.00099
Cl3 -0.00203 0.00138 -0.00166
Cl4 0.00104 -0.00015 -0.00123
Cl5 0.00062 -0.00024 0.00043
Cl6 0.00079 -0.00057 -0.00146
Cl7 -0.00043 0.00113 -0.00079
Cl8 -0.00045 0.00032 0.00129
Cl9 -0.00039 0.00046 0.00098
Cl10 -0.00026 0.00023 0.00040
Cl11 0.00092 -0.00188 -0.00014
Cl12 -0.00043 0.00035 0.00013
Cl13 0.00091 0.00019 0.00212
Cl14 0.00126 0.00079 -0.00002
Cl15 0.00055 -0.00018 0.00082
Cl16 -0.01478 0.00305 -0.03125
Cl17 -0.00081 0.00054 0.00088
Cl18 -0.00014 0.00038 0.00063
Cu1 -0.01640 0.00358 0.07139
Zn1 0.00037 -0.00099 -0.00211
Zn2 -0.00614 0.00091 0.00156
Zn3 -0.00228 0.00143 -0.00296
Se1 0.00923 0.00466 0.00201
Se2 0.02796 0.00022 -0.04382
Se3 0.00045 0.00102 0.00149

Zn1 moved by 0.01500 0.00000 -0.00003
Na1 -0.00120 0.00095 -0.00012
Na2 -0.00465 -0.00087 0.00228
Na3 -0.00171 0.00201 0.00008
Na4 0.00982 -0.00285 0.00209
Na5 0.00342 0.00149 -0.00574
Si1 -0.00038 0.00077 -0.00013
Si2 0.00162 -0.00773 -0.00391
Si3 0.00005 0.00062 -0.00001
Cl1 -0.00073 0.00012 0.00186
Cl2 0.00000 -0.00049 0.00038
Cl3 -0.00159 0.00037 -0.00110
Cl4 0.00056 0.00003 -0.00019
Cl5 -0.00077 -0.00107 0.00058
Cl6 0.00061 -0.00065 -0.00029
Cl7 0.00062 -0.00049 0.00095
Cl8 0.00845 -0.01222 0.00005
Cl9 0.04147 0.02072 0.01887
Cl10 0.03256 -0.00048 -0.03291
Cl11 0.00005 -0.00023 -0.00204
Cl12 -0.00006 -0.00009 -0.00084
Cl13 0.00020 -0.00061 0.00007
Cl14 0.00100 0.00141 0.00042
Cl15 -0.00239 -0.00005 -0.00041
Cl16 -0.00059 -0.00028 -0.00071
Cl17 0.00037 0.00111 0.00225
Cl18 -0.00070 0.00153 0.00049
Cu1 -0.00122 -0.00009 0.00091
Zn1 -0.09085 -0.00614 0.01111
Zn2 0.00023 0.00098 -0.00028
Zn3 0.00093 0.00089 0.00100
Se1 0.00106 0.00019 0.00013
Se2 -0.00001 -0.00013 -0.00014
Se3 0.00385 0.00131 0.00530

Zn1 moved by -0.01500 0.00000 0.00003
Na1 0.00050 -0.00066 0.00085
Na2 0.00590 0.00132 -0.00278
Na3 0.00208 -0.00300 -0.00136
Na4 -0.00996 0.00327 -0.00135
Na5 -0.00333 -0.00296 0.00501
Si1 0.00087 -0.00083 -0.00252
Si2 -0.00105 0.00538 0.00082
Si3 0.00174 -0.00151 0.00139
Cl1 0.00082 -0.00111 0.00079
Cl2 -0.00076 0.00108 0.00181
Cl3 -0.00106 0.00047 -0.00014
Cl4 0.00036 0.00025 0.00006
Cl5 -0.00113 -0.00069 0.00067
Cl6 0.00028 -0.00041 -0.00086
Cl7 -0.00093 0.00068 -0.00022
Cl8 -0.00964 0.01294 0.00008
Cl9 -0.03978 -0.01838 -0.01702
Cl10 -0.03386 0.00105 0.03416
Cl11 0.00080 -0.00211 0.00047
Cl12 -0.00060 -0.00008 -0.00018
Cl13 0.00122 0.00155 0.00047
Cl14 0.00098 0.00148 0.00002
Cl15 0.00202 -0.00135 -0.00053
Cl16 -0.00060 0.00017 -0.00124
Cl17 -0.00249 -0.00076 -0.00119
Cl18 0.00132 -0.00120 -0.00015
Cu1 -0.00107 -0.00020 0.00097
Zn1 0.09005 0.00300 -0.01662
Zn2 0.00025 0.00024 0.00012
Zn3 -0.00079 0.00094 0.00071
Se1 0.00095 0.00085 -0.00015
Se2 -0.00001 0.00010 0.00028
Se3 -0.00311 0.00049 -0.00239

Zn1 moved by -0.00201 0.01486 -0.00002
Na1 0.00307 0.00315 0.00564
Na2 0.00069 0.00097 0.00325
Na3 0.00215 0.00068 -0.00680
Na4 -0.00541 -0.00426 -0.00287
Na5 0.00176 -0.00115 -0.00222
Si1 0.00010 0.00169 -0.00067
Si2 -0.00097 0.01427 -0.00651
Si3 0.00092 -0.00262 -0.00067
Cl1 0.00030 -0.00216 0.00207
Cl2 -0.00032 -0.00030 0.00065
Cl3 -0.00126 0.00015 -0.00067
Cl4 0.00042 -0.00012 -0.00010
Cl5 -0.00076 -0.00044 0.00097
Cl6 0.00021 0.00028 0.00039
Cl7 -0.00028 0.00048 0.00050
Cl8 -0.01565 0.06343 0.00491
Cl9 0.01389 0.01387 0.00879
Cl10 -0.00299 0.00680 0.00307
Cl11 0.00159 -0.00014 0.00139
Cl12 -0.00041 -0.00194 -0.00006
Cl13 -0.00029 -0.00063 0.00228
Cl14 0.00085 0.00072 -0.00025
Cl15 0.00012 0.00153 -0.00228
Cl16 -0.00074 0.00062 -0.00248
Cl17 -0.00218 -0.00329 -0.00041
Cl18 0.00122 -0.00209 -0.00007
Cu1 -0.00079 -0.00039 0.00122
Zn1 0.00712 -0.10320 0.01026
Zn2 -0.00029 0.00100 0.00188
Zn3 0.00031 0.00169 -0.00149
Se1 0.00115 0.00123 -0.00024
Se2 -0.00002 -0.00069 0.00034
Se3 -0.00353 0.01087 -0.01985

Zn1 moved by 0.00201 -0.01486 0.00002
Na1 -0.00381 -0.00288 -0.00495
Na2 0.00057 -0.00055 -0.00374
Na3 -0.00180 -0.00170 0.00558
Na4 0.00527 0.00478 0.00355
Na5 -0.00171 -0.00041 0.00153
Si1 0.00040 -0.00176 -0.00199
Si2 0.00151 -0.01660 0.00321
Si3 0.00087 0.00173 0.00206
Cl1 -0.00022 0.00120 0.00059
Cl2 -0.00044 0.00091 0.00155
Cl3 -0.00139 0.00069 -0.00057
Cl4 0.00051 0.00040 -0.00003
Cl5 -0.00114 -0.00131 0.00028
Cl6 0.00067 -0.00134 -0.00154
Cl7 -0.00002 -0.00030 0.00023
Cl8 0.01606 -0.06873 -0.00528
Cl9 -0.01478 -0.01336 -0.00836
Cl10 0.00327 -0.00624 -0.00439
Cl11 -0.00074 -0.00222 -0.00297
Cl12 -0.00026 0.00178 -0.00097
Cl13 0.00172 0.00157 -0.00174
Cl14 0.00113 0.00215 0.00069
Cl15 -0.00050 -0.00298 0.00127
Cl16 -0.00047 -0.00073 0.00054
Cl17 0.00005 0.00366 0.00149
Cl18 -0.00060 0.00244 0.00043
Cu1 -0.00150 0.00010 0.00065
Zn1 -0.00824 0.10760 -0.01015
Zn2 0.00080 0.00025 -0.00200
Zn3 -0.00016 0.00014 0.00321
Se1 0.00086 -0.00019 0.00021
Se2 0.00000 0.00066 -0.00020
Se3 0.00409 -0.00877 0.02180

Zn1 moved by -0.00318 -0.00184 0.01454
Na1 0.00002 0.00086 -0.00063
Na2 0.00399 0.00431 0.00470
Na3 0.00109 -0.00594 -0.00022
Na4 -0.00346 -0.00305 -0.00420
Na5 -0.00352 -0.00210 -0.00239
Si1 0.00048 0.00043 0.00323
Si2 0.00534 -0.02371 -0.01210
Si3 0.00239 -0.00043 0.00733
Cl1 -0.00178 0.00602 0.00016
Cl2 -0.00058 -0.00069 -0.00095
Cl3 -0.00210 0.00077 -0.00171
Cl4 0.00118 0.00030 -0.00117
Cl5 -0.00095 -0.00076 -0.00028
Cl6 0.00098 -0.00188 -0.00405
Cl7 -0.00196 0.00146 -0.00256
Cl8 0.00001 -0.00240 0.00577
Cl9 0.00673 0.00420 0.01075
Cl10 -0.04843 0.00288 0.06070
Cl11 -0.00053 0.00151 -0.00183
Cl12 -0.00053 -0.00052 -0.00051
Cl13 0.00103 0.00270 0.00145
Cl14 0.00085 0.00195 -0.00049
Cl15 -0.00003 -0.00193 0.00043
Cl16 -0.00024 -0.00031 -0.00265
Cl17 0.00084 0.00454 0.00343
Cl18 -0.00391 0.00305 0.00397
Cu1 -0.00073 -0.00005 0.00243
Zn1 0.03570 0.02353 -0.14042
Zn2 -0.00073 0.00046 0.00181
Zn3 0.00142 -0.00135 0.00126
Se1 0.00108 0.00099 -0.00127
Se2 -0.00035 0.00025 -0.00097
Se3 0.00669 -0.01511 0.07097

Zn1 moved by 0.00318 0.00184 -0.01454
Na1 -0.00075 -0.00057 0.00135
Na2 -0.00272 -0.00382 -0.00515
Na3 -0.00073 0.00489 -0.00103
Na4 0.00324 0.00354 0.00485
Na5 0.00362 0.00060 0.00169
Si1 0.00001 -0.00049 -0.00587
Si2 -0.00477 0.02137 0.00899
Si3 -0.00059 -0.00047 -0.00592
Cl1 0.00186 -0.00701 0.00250
Cl2 -0.00017 0.00129 0.00315
Cl3 -0.00055 0.00007 0.00047
Cl4 -0.00025 -0.00002 0.00103
Cl5 -0.00094 -0.00100 0.00153
Cl6 -0.00009 0.00081 0.00289
Cl7 0.00165 -0.00127 0.00328
Cl8 -0.00106 0.00362 -0.00561
Cl9 -0.00807 -0.00378 -0.01073
Cl10 0.04464 -0.00211 -0.05767
Cl11 0.00136 -0.00384 0.00026
Cl12 -0.00014 0.00036 -0.00051
Cl13 0.00039 -0.00176 -0.00090
Cl14 0.00113 0.00093 0.00093
Cl15 -0.00035 0.00051 -0.00144
Cl16 -0.00097 0.00020 0.00070
Cl17 -0.00297 -0.00419 -0.00237
Cl18 0.00454 -0.00274 -0.00364
Cu1 -0.00157 -0.00024 -0.00055
Zn1 -0.03017 -0.02783 0.13955
Zn2 0.00124 0.00079 -0.00192
Zn3 -0.00127 0.00316 0.00046
Se1 0.00093 0.00004 0.00125
Se2 0.00033 -0.00028 0.00110
Se3 -0.00684 0.01923 -0.07264

Zn2 moved by 0.01500 0.00000 -0.00003
Na1 0.00860 0.00032 0.00049
Na2 0.00072 0.00051 -0.00024
Na3 0.00001 -0.00069 -0.00084
Na4 -0.00057 -0.00033 0.00198
Na5 -0.00086 0.00005 -0.00031
Si1 0.00093 0.00241 -0.00030
Si2 -0.00063 -0.00176 -0.00356
Si3 0.00110 0.00798 0.00174
Cl1 0.00072 -0.00086 0.00241
Cl2 -0.00049 -0.00036 0.00083
Cl3 -0.00119 -0.00028 -0.00120
Cl4 -0.00019 -0.00061 -0.00032
Cl5 -0.00278 -0.00183 0.00074
Cl6 0.00089 -0.00170 -0.00065
Cl7 0.00111 -0.00203 0.00146
Cl8 -0.00032 0.00078 0.00152
Cl9 0.00036 0.00004 -0.00021
Cl10 -0.00042 0.00030 -0.00028
Cl11 0.00006 -0.00086 -0.00035
Cl12 -0.00048 -0.00005 -0.00052
Cl13 0.00069 0.00083 -0.00081
Cl14 0.01723 -0.03456 0.00657
Cl15 0.00773 0.00717 0.01364
Cl16 0.05235 -0.00622 -0.00199
Cl17 -0.00009 0.00085 0.00095
Cl18 -0.00068 0.00059 0.00089
Cu1 0.00569 -0.00085 0.00890
Zn1 0.00034 -0.00131 -0.00180
Zn2 -0.09929 0.03025 -0.00865
Zn3 0.00138 0.00031 0.00157
Se1 0.00836 0.00222 -0.02082
Se2 -0.00124 -0.00048 -0.00165
Se3 0.00095 0.00017 0.00080

Zn2 moved by -0.01500 0.00000 0.00003
Na1 -0.00929 -0.00007 0.00032
Na2 0.00053 -0.00007 -0.00026
Na3 0.00035 -0.00031 -0.00042
Na4 0.00040 0.00083 -0.00132
Na5 0.00092 -0.00160 -0.00039
Si1 -0.00043 -0.00248 -0.00235
Si2 0.00118 -0.00059 0.00048
Si3 0.00071 -0.00890 -0.00034
Cl1 -0.00063 -0.00015 0.00024
Cl2 -0.00027 0.00096 0.00136
Cl3 -0.00147 0.00113 -0.00004
Cl4 0.00112 0.00090 0.00019
Cl5 0.00091 0.00010 0.00052
Cl6 0.00000 0.00064 -0.00051
Cl7 -0.00141 0.00221 -0.00073
Cl8 -0.00062 -0.00024 -0.00138
Cl9 -0.00139 0.00057 0.00055
Cl10 0.00031 0.00028 -0.00056
Cl11 0.00079 -0.00148 -0.00123
Cl12 -0.00018 -0.00011 -0.00050
Cl13 0.00073 0.00010 0.00136
Cl14 -0.01546 0.03685 -0.00601
Cl15 -0.00827 -0.00857 -0.01454
Cl16 -0.05929 0.00677 -0.00039
Cl17 -0.00205 -0.00049 0.00011
Cl18 0.00132 -0.00027 -0.00055
Cu1 -0.00804 0.00057 -0.00707
Zn1 0.00037 -0.00019 0.00039
Zn2 0.10597 -0.02920 0.00908
Zn3 -0.00124 0.00151 0.00014
Se1 -0.00648 -0.00105 0.02041
Se2 0.00123 0.00044 0.00180
Se3 -0.00033 0.00191 0.00164

Zn2 moved by -0.00201 0.01486 -0.00002
Na1 -0.00453 -0.00570 -0.00314
Na2 0.00074 0.00070 0.00000
Na3 0.00011 -0.00079 -0.00088
Na4 -0.00081 -0.00037 0.00255
Na5 -0.00042 0.00394 0.00039
Si1 0.00247 -0.00517 0.00267
Si2 0.00044 0.00737 -0.00426
Si3 0.00249 0.00700 -0.00363
Cl1 0.00101 -0.00364 0.00407
Cl2 -0.00065 0.00058 -0.00038
Cl3 -0.00336 0.00251 -0.00174
Cl4 0.00092 0.00154 -0.00036
Cl5 -0.00132 -0.00122 0.00093
Cl6 0.00085 -0.00225 -0.00161
Cl7 -0.00014 -0.00017 0.00078
Cl8 -0.00011 0.00110 -0.00003
Cl9 -0.00016 -0.00051 -0.00026
Cl10 -0.00045 -0.00007 -0.00077
Cl11 0.00016 -0.00099 -0.00044
Cl12 -0.00023 0.00052 -0.00026
Cl13 0.00062 0.00109 0.00065
Cl14 -0.02936 0.08636 -0.01133
Cl15 0.00517 0.01499 0.01634
Cl16 -0.01625 0.00452 -0.00178
Cl17 -0.00209 -0.00183 0.00042
Cl18 0.00055 -0.00140 0.00049
Cu1 -0.00075 -0.00017 -0.00016
Zn1 0.00073 -0.00026 -0.00059
Zn2 0.04174 -0.11035 0.00461
Zn3 0.00026 0.00035 0.00007
Se1 0.00264 0.00245 -0.00431
Se2 -0.00083 0.00181 0.00041
Se3 0.00053 -0.00192 0.00156

Zn2 moved by 0.00201 -0.01486 0.00002
Na1 0.00381 0.00603 0.00386
Na2 0.00051 -0.00026 -0.00050
Na3 0.00025 -0.00021 -0.00038
Na4 0.00063 0.00087 -0.00189
Na5 0.00048 -0.00547 -0.00105
Si1 -0.00200 0.00514 -0.00534
Si2 0.00010 -0.00973 0.00118
Si3 -0.00064 -0.00799 0.00489
Cl1 -0.00092 0.00264 -0.00143
Cl2 -0.00011 0.00002 0.00258
Cl3 0.00073 -0.00169 0.00052
Cl4 0.00000 -0.00126 0.00023
Cl5 -0.00056 -0.00050 0.00033
Cl6 0.00002 0.00122 0.00049
Cl7 -0.00018 0.00038 -0.00005
Cl8 -0.00084 -0.00056 0.00018
Cl9 -0.00088 0.00114 0.00061
Cl10 0.00033 0.00065 -0.00007
Cl11 0.00069 -0.00135 -0.00113
Cl12 -0.00044 -0.00068 -0.00076
Cl13 0.00080 -0.00016 -0.00010
Cl14 0.03452 -0.09008 0.01300
Cl15 -0.00530 -0.01635 -0.01676
Cl16 0.01529 -0.00484 -0.00020
Cl17 -0.00003 0.00220 0.00065
Cl18 0.00008 0.00173 -0.00016
Cu1 -0.00155 -0.00011 0.00207
Zn1 -0.00002 -0.00125 -0.00082
Zn2 -0.04485 0.11833 -0.00662
Zn3 -0.00012 0.00148 0.00164
Se1 -0.00072 -0.00147 0.00443
Se2 0.00080 -0.00185 -0.00026
Se3 0.00010 0.00400 0.00087

Zn2 moved by -0.00318 -0.00184 0.01454
Na1 0.00290 -0.00197 -0.00079
Na2 0.00063 0.00034 0.00215
Na3 0.00036 -0.00098 0.00217
Na4 -0.00063 -0.00022 0.00548
Na5 -0.00091 0.00297 -0.00135
Si1 0.00132 0.00192 0.00094
Si2 -0.00104 0.00053 -0.00163
Si3 0.00576 -0.02348 -0.00356
Cl1 0.00036 -0.00083 0.00180
Cl2 -0.00052 -0.00071 -0.00022
Cl3 -0.00197 0.00045 -0.00138
Cl4 0.00028 -0.00015 -0.00047
Cl5 0.00230 0.00463 0.00045
Cl6 -0.00186 0.00435 0.00514
Cl7 -0.00236 0.00381 -0.00154
Cl8 0.00031 -0.00026 -0.00203
Cl9 0.00012 -0.00046 -0.00200
Cl10 -0.00005 -0.00021 -0.00294
Cl11 0.00065 -0.00078 -0.00348
Cl12 -0.00044 -0.00044 -0.00196
Cl13 0.00146 0.00107 -0.00309
Cl14 0.00743 -0.01405 0.00648
Cl15 0.01241 0.01787 0.03514
Cl16 -0.00728 -0.00029 0.00556
Cl17 -0.00087 -0.00004 0.00073
Cl18 0.00054 -0.00018 0.00011
Cu1 -0.00692 0.00177 -0.00302
Zn1 0.00012 0.00120 0.00159
Zn2 0.00805 0.01055 -0.09463
Zn3 -0.00049 0.00106 0.00543
Se1 -0.02099 -0.00549 0.05120
Se2 0.00140 -0.00116 -0.00124
Se3 -0.00007 -0.00081 0.00095

Zn2 moved by 0.00318 0.00184 -0.01454
Na1 -0.00363 0.00227 0.00146
Na2 0.00063 0.00011 -0.00264
Na3 -0.00001 -0.00002 -0.00343
Na4 0.00045 0.00073 -0.00480
Na5 0.00097 -0.00450 0.00066
Si1 -0.00083 -0.00196 -0.00360
Si2 0.00157 -0.00288 -0.00148
Si3 -0.00397 0.02253 0.00487
Cl1 -0.00026 -0.00019 0.00087
Cl2 -0.00024 0.00130 0.00241
Cl3 -0.00067 0.00039 0.00015
Cl4 0.00065 0.00043 0.00033
Cl5 -0.00419 -0.00639 0.00082
Cl6 0.00275 -0.00542 -0.00629
Cl7 0.00204 -0.00362 0.00227
Cl8 -0.00123 0.00079 0.00216
Cl9 -0.00115 0.00108 0.00235
Cl10 -0.00007 0.00078 0.00210
Cl11 0.00021 -0.00157 0.00189
Cl12 -0.00022 0.00027 0.00094
Cl13 -0.00004 -0.00014 0.00363
Cl14 -0.00568 0.01748 -0.00635
Cl15 -0.01187 -0.01805 -0.03454
Cl16 0.00657 0.00011 -0.00757
Cl17 -0.00125 0.00041 0.00035
Cl18 0.00009 0.00051 0.00024
Cu1 0.00465 -0.00207 0.00490
Zn1 0.00058 -0.00267 -0.00300
Zn2 -0.01066 -0.01244 0.09702
Zn3 0.00063 0.00077 -0.00371
Se1 0.02490 0.00796 -0.05486
Se2 -0.00142 0.00113 0.00137
Se3 0.00069 0.00287 0.00149

Zn3 moved by 0.01500 0.00000 -0.00003
Na1 0.00031 0.00036 -0.00031
Na2 -0.00044 0.00329 -0.00062
Na3 0.01326 -0.00238 0.00170
Na4 -0.00335 0.00314 0.00218
Na5 -0.00016 -0.00078 0.00014
Si1 0.00056 -0.01560 -0.00035
Si2 0.00120 -0.00125 -0.00104
Si3 0.00068 0.00030 -0.00163
Cl1 -0.00009 -0.00028 0.00114
Cl2 -0.00004 0.00324 0.00297
Cl3 -0.00336 0.00345 -0.00157
Cl4 0.00319 0.00280 -0.00047
Cl5 -0.00081 -0.00117 0.00115
Cl6 0.00033 -0.00044 -0.00015
Cl7 0.00003 -0.00045 0.00171
Cl8 -0.00168 0.00000 -0.00147
Cl9 -0.00040 0.00053 -0.00176
Cl10 -0.00104 -0.00112 -0.00129
Cl11 0.01654 -0.02728 -0.00156
Cl12 0.05066 0.03798 0.00362
Cl13 0.02317 -0.00246 -0.03058
Cl14 0.00099 0.00138 0.00041
Cl15 -0.00010 -0.00136 -0.00028
Cl16 -0.00133 -0.00002 -0.00333
Cl17 -0.00159 -0.00025 -0.00002
Cl18 0.00010 0.00004 0.00006
Cu1 -0.00298 0.00042 0.00306
Zn1 0.00122 -0.00039 0.00091
Zn2 0.00156 0.00099 -0.00031
Zn3 -0.13321 -0.01031 -0.00916
Se1 0.00035 -0.00008 0.00000
Se2 0.03647 0.00610 0.03585
Se3 -0.00006 0.00158 0.00102

Zn3 moved by -0.01500 0.00000 0.00003
Na1 -0.00105 -0.00006 0.00103
Na2 0.00169 -0.00286 0.00013
Na3 -0.01296 0.00143 -0.00303
Na4 0.00315 -0.00265 -0.00150
Na5 0.00021 -0.00076 -0.00083
Si1 -0.00005 0.01557 -0.00228
Si2 -0.00066 -0.00110 -0.00206
Si3 0.00111 -0.00119 0.00302
Cl1 0.00019 -0.00074 0.00152
Cl2 -0.00072 -0.00265 -0.00078
Cl3 0.00071 -0.00263 0.00034
Cl4 -0.00226 -0.00251 0.00033
Cl5 -0.00109 -0.00058 0.00010
Cl6 0.00056 -0.00063 -0.00101
Cl7 -0.00034 0.00064 -0.00097
Cl8 0.00074 0.00053 0.00162
Cl9 -0.00063 0.00008 0.00210
Cl10 0.00091 0.00168 0.00044
Cl11 -0.01555 0.02564 -0.00001
Cl12 -0.05395 -0.04115 -0.00494
Cl13 -0.02125 0.00338 0.02965
Cl14 0.00100 0.00149 0.00003
Cl15 -0.00027 -0.00007 -0.00072
Cl16 0.00013 -0.00010 0.00137
Cl17 -0.00053 0.00061 0.00110
Cl18 0.00053 0.00029 0.00029
Cu1 0.00067 -0.00070 -0.00118
Zn1 -0.00051 -0.00111 -0.00232
Zn2 -0.00106 0.00026 0.00020
Zn3 0.13425 0.01439 0.01077
Se1 0.00167 0.00112 -0.00003
Se2 -0.03535 -0.00611 -0.03382
Se3 0.00068 0.00050 0.00143

Zn3 moved by -0.00201 0.01486 -0.00002
Na1 -0.00067 -0.00022 0.00024
Na2 -0.00033 0.00810 0.00009
Na3 -0.00431 -0.00759 -0.00203
Na4 0.00251 0.00132 -0.00697
Na5 0.00011 -0.00033 -0.00057
Si1 -0.00534 -0.00068 -0.01043
Si2 0.00064 0.00079 -0.00032
Si3 0.00063 -0.00232 0.00543
Cl1 0.00000 -0.00078 0.00111
Cl2 -0.00024 0.00058 0.00304
Cl3 -0.00156 0.00205 -0.00061
Cl4 0.00080 0.00034 0.00095
Cl5 -0.00074 -0.00047 -0.00044
Cl6 0.00056 -0.00042 -0.00138
Cl7 -0.00006 0.00047 -0.00185
Cl8 0.00094 0.00094 0.00207
Cl9 -0.00044 -0.00203 0.00159
Cl10 -0.00010 -0.00116 0.00108
Cl11 -0.02936 0.06834 0.00026
Cl12 0.03031 0.03302 0.00185
Cl13 -0.00341 0.00655 0.00412
Cl14 0.00099 0.00192 0.00026
Cl15 -0.00018 -0.00035 -0.00012
Cl16 -0.00017 -0.00012 0.00017
Cl17 -0.00156 -0.00067 0.00019
Cl18 0.00029 -0.00011 0.00004
Cu1 -0.00061 -0.00052 0.00012
Zn1 0.00021 -0.00003 -0.00314
Zn2 -0.00052 -0.00007 -0.00009
Zn3 0.00832 -0.11347 0.00290
Se1 0.00176 0.00159 -0.00063
Se2 0.00109 0.00521 0.00161
Se3 0.00043 0.00011 0.00146

Zn3 moved by 0.00201 -0.01486 0.00002
Na1 -0.00007 0.00051 0.00048
Na2 0.00156 -0.00768 -0.00059
Na3 0.00465 0.00654 0.00075
Na4 -0.00269 -0.00082 0.00757
Na5 -0.00006 -0.00121 -0.00012
Si1 0.00588 0.00072 0.00791
Si2 -0.00010 -0.00313 -0.00276
Si3 0.00114 0.00141 -0.00402
Cl1 0.00010 -0.00024 0.00154
Cl2 -0.00053 -0.00002 -0.00091
Cl3 -0.00109 -0.00124 -0.00063
Cl4 0.00013 -0.00007 -0.00109
Cl5 -0.00114 -0.00128 0.00169
Cl6 0.00033 -0.00065 0.00022
Cl7 -0.00025 -0.00029 0.00258
Cl8 -0.00187 -0.00038 -0.00191
Cl9 -0.00058 0.00265 -0.00124
Cl10 -0.00003 0.00173 -0.00192
Cl11 0.02744 -0.06532 -0.00184
Cl12 -0.03254 -0.03400 -0.00300
Cl13 0.00457 -0.00557 -0.00312
Cl14 0.00100 0.00096 0.00018
Cl15 -0.00019 -0.00108 -0.00089
Cl16 -0.00104 0.00001 -0.00212
Cl17 -0.00057 0.00103 0.00087
Cl18 0.00034 0.00044 0.00029
Cu1 -0.00168 0.00022 0.00174
Zn1 0.00050 -0.00147 0.00172
Zn2 0.00102 0.00132 -0.00002
Zn3 -0.00329 0.11076 -0.00111
Se1 0.00024 -0.00055 0.00060
Se2 -0.00141 -0.00528 -0.00184
Se3 0.00019 0.00196 0.00099

Zn3 moved by -0.00318 -0.00184 0.01454
Na1 -0.00096 -0.00038 0.00418
Na2 0.00058 -0.00138 -0.00209
Na3 -0.00384 -0.00088 -0.00712
Na4 0.00165 -0.00759 0.00308
Na5 -0.00001 -0.00036 0.00093
Si1 0.00280 -0.01548 0.00016
Si2 0.00078 -0.00055 0.00344
Si3 -0.00016 0.00313 0.00110
Cl1 -0.00048 0.00042 -0.00083
Cl2 -0.00072 0.00353 0.00412
Cl3 -0.00261 0.00315 -0.00178
Cl4 0.00116 0.00200 -0.00065
Cl5 -0.00074 -0.00142 0.00072
Cl6 0.00115 -0.00185 -0.00227
Cl7 -0.00032 -0.00033 0.00106
Cl8 -0.00009 0.00282 -0.00120
Cl9 -0.00052 0.00053 0.00124
Cl10 0.00078 0.00240 0.00064
Cl11 0.00042 -0.00421 0.00443
Cl12 -0.01009 -0.00878 0.00346
Cl13 -0.02919 0.00365 0.05208
Cl14 0.00054 0.00210 -0.00177
Cl15 -0.00092 -0.00072 -0.00405
Cl16 -0.00068 0.00013 -0.00309
Cl17 -0.00196 -0.00043 -0.00018
Cl18 0.00134 -0.00007 -0.00130
Cu1 -0.00091 0.00013 0.00439
Zn1 0.00032 -0.00320 -0.00063
Zn2 0.00074 -0.00005 0.00465
Zn3 0.01770 0.01821 -0.08784
Se1 0.00085 -0.00005 -0.00132
Se2 0.02288 0.00478 0.02601
Se3 0.00052 0.00073 0.00041

Zn3 moved by 0.00318 0.00184 -0.01454
Na1 0.00023 0.00067 -0.00346
Na2 0.00068 0.00182 0.00160
Na3 0.00424 -0.00012 0.00588
Na4 -0.00183 0.00816 -0.00245
Na5 0.00007 -0.00119 -0.00161
Si1 -0.00224 0.01544 -0.00282
Si2 -0.00026 -0.00181 -0.00654
Si3 0.00194 -0.00399 0.00027
Cl1 0.00058 -0.00144 0.00349
Cl2 -0.00003 -0.00294 -0.00192
Cl3 -0.00002 -0.00234 0.00056
Cl4 -0.00025 -0.00173 0.00053
Cl5 -0.00115 -0.00034 0.00054
Cl6 -0.00026 0.00078 0.00111
Cl7 0.00002 0.00050 -0.00031
Cl8 -0.00083 -0.00228 0.00134
Cl9 -0.00051 0.00008 -0.00091
Cl10 -0.00091 -0.00184 -0.00150
Cl11 0.00066 0.00126 -0.00593
Cl12 0.00982 0.00902 -0.00459
Cl13 0.03366 -0.00287 -0.05553
Cl14 0.00145 0.00078 0.00220
Cl15 0.00055 -0.00071 0.00305
Cl16 -0.00051 -0.00024 0.00116
Cl17 -0.00015 0.00080 0.00126
Cl18 -0.00071 0.00040 0.00165
Cu1 -0.00139 -0.00042 -0.00251
Zn1 0.00039 0.00170 -0.00078
Zn2 -0.00025 0.00129 -0.00475
Zn3 -0.02244 -0.01614 0.09279
Se1 0.00116 0.00107 0.00130
Se2 -0.02180 -0.00476 -0.02513
Se3 0.00011 0.00135 0.00203

Se1 moved by 0.01500 0.00000 -0.00003
Na1 -0.00070 -0.00008 0.00068
Na2 0.00094 0.00047 -0.00052
Na3 0.00027 -0.00065 -0.00026
Na4 -0.00017 0.00027 0.00056
Na5 -0.00002 -0.00077 -0.00006
Si1 0.00328 -0.00067 -0.00158
Si2 0.00036 -0.00118 -0.00150
Si3 0.02169 -0.00158 -0.00379
Cl1 0.00001 -0.00056 0.00132
Cl2 -0.00085 0.00064 0.00107
Cl3 -0.00197 0.00107 -0.00092
Cl4 0.00010 -0.00004 -0.00009
Cl5 0.00401 0.01438 -0.00257
Cl6 -0.00264 -0.00442 -0.00189
Cl7 -0.00172 -0.00740 0.00553
Cl8 -0.00055 0.00021 -0.00018
Cl9 -0.00053 0.00030 0.00008
Cl10 -0.00002 0.00031 -0.00039
Cl11 0.00069 -0.00126 -0.00144
Cl12 0.00027 -0.00015 -0.00058
Cl13 0.00065 0.00040 0.00061
Cl14 0.00155 0.00101 0.00000
Cl15 0.00002 -0.00006 -0.00062
Cl16 0.01739 -0.00033 -0.00191
Cl17 -0.00108 0.00017 0.00052
Cl18 0.00032 0.00012 0.00014
Cu1 0.05804 -0.00234 0.00480
Zn1 0.00041 -0.00059 -0.00060
Zn2 0.00784 0.00323 -0.02165
Zn3 -0.00061 0.00159 0.00063
Se1 -0.11760 -0.00020 0.02622
Se2 0.01041 -0.00300 -0.00281
Se3 0.00019 0.00111 0.00122

Se1 moved by -0.01500 0.00000 0.00003
Na1 -0.00005 0.00037 0.00003
Na2 0.00031 -0.00003 0.00003
Na3 0.00010 -0.00035 -0.00101
Na4 -0.00002 0.00023 0.00010
Na5 0.00007 -0.00077 -0.00063
Si1 -0.00277 0.00048 -0.00108
Si2 0.00019 -0.00116 -0.00160
Si3 -0.01984 -0.00070 0.00531
Cl1 0.00009 -0.00046 0.00135
Cl2 0.00009 -0.00001 0.00114
Cl3 -0.00069 -0.00020 -0.00034
Cl4 0.00086 0.00036 -0.00005
Cl5 -0.00575 -0.01586 0.00377
Cl6 0.00354 0.00344 0.00080
Cl7 0.00143 0.00763 -0.00489
Cl8 -0.00039 0.00033 0.00032
Cl9 -0.00050 0.00032 0.00027
Cl10 -0.00010 0.00026 -0.00045
Cl11 0.00017 -0.00109 -0.00014
Cl12 -0.00093 -0.00001 -0.00044
Cl13 0.00076 0.00053 -0.00003
Cl14 0.00043 0.00181 0.00049
Cl15 -0.00039 -0.00137 -0.00036
Cl16 -0.01869 0.00014 0.00013
Cl17 -0.00106 0.00018 0.00055
Cl18 0.00030 0.00021 0.00020
Cu1 -0.05518 0.00152 -0.00274
Zn1 0.00030 -0.00090 -0.00082
Zn2 -0.00699 -0.00214 0.02194
Zn3 0.00071 0.00024 0.00106
Se1 0.11392 0.00314 -0.02689
Se2 -0.01036 0.00290 0.00274
Se3 0.00043 0.00097 0.00123

Se1 moved by -0.00201 0.01486 -0.00002
Na1 0.00039 -0.00017 0.00175
Na2 0.00027 -0.00074 0.00111
Na3 0.00036 0.00005 -0.00050
Na4 -0.00014 0.00037 0.00117
Na5 0.00011 -0.00044 -0.00176
Si1 0.00018 -0.00278 -0.00093
Si2 -0.00023 -0.00217 -0.00193
Si3 -0.00004 0.18208 -0.00172
Cl1 0.00006 -0.00026 0.00135
Cl2 -0.00032 0.00075 0.00129
Cl3 -0.00069 0.00262 -0.00073
Cl4 -0.00032 0.00360 0.00068
Cl5 0.00514 0.00992 -0.00267
Cl6 -0.00294 0.01070 0.00521
Cl7 -0.00335 0.00971 -0.00520
Cl8 -0.00046 -0.00011 -0.00045
Cl9 -0.00033 0.00021 -0.00017
Cl10 -0.00005 0.00009 -0.00125
Cl11 0.00088 -0.00209 -0.00161
Cl12 -0.00035 0.00037 -0.00029
Cl13 0.00091 0.00035 0.00003
Cl14 -0.00061 0.01488 -0.00750
Cl15 0.00002 -0.00218 -0.00265
Cl16 -0.00289 -0.00111 -0.00361
Cl17 -0.00073 0.00042 0.00060
Cl18 0.00036 0.00037 0.00023
Cu1 -0.00740 0.00658 -0.00272
Zn1 0.00002 -0.00010 -0.00021
Zn2 0.00085 0.00244 -0.00337
Zn3 -0.00045 0.00183 0.00030
Se1 0.01493 -0.23676 0.02160
Se2 -0.00341 0.00032 0.00244
Se3 0.00021 0.00123 0.00153

Se1 moved by 0.00201 -0.01486 0.00002
Na1 -0.00112 0.00044 -0.00101
Na2 0.00097 0.00115 -0.00156
Na3 0.00000 -0.00104 -0.00076
Na4 -0.00005 0.00012 -0.00047
Na5 -0.00006 -0.00108 0.00104
Si1 0.00031 0.00263 -0.00171
Si2 0.00076 -0.00018 -0.00118
Si3 0.00181 -0.17088 0.00225
Cl1 0.00004 -0.00075 0.00131
Cl2 -0.00043 -0.00013 0.00092
Cl3 -0.00201 -0.00184 -0.00052
Cl4 0.00129 -0.00342 -0.00084
Cl5 -0.00669 -0.01131 0.00385
Cl6 0.00371 -0.01134 -0.00608
Cl7 0.00283 -0.00907 0.00561
Cl8 -0.00048 0.00064 0.00058
Cl9 -0.00069 0.00040 0.00049
Cl10 -0.00007 0.00048 0.00038
Cl11 -0.00001 -0.00029 0.00002
Cl12 -0.00032 -0.00053 -0.00074
Cl13 0.00051 0.00058 0.00052
Cl14 0.00260 -0.01213 0.00803
Cl15 -0.00039 0.00071 0.00149
Cl16 0.00176 0.00106 0.00162
Cl17 -0.00140 -0.00006 0.00047
Cl18 0.00027 -0.00004 0.00011
Cu1 0.00517 -0.00684 0.00459
Zn1 0.00068 -0.00138 -0.00118
Zn2 -0.00043 -0.00120 0.00336
Zn3 0.00057 0.00003 0.00139
Se1 -0.01293 0.22468 -0.02065
Se2 0.00337 -0.00028 -0.00226
Se3 0.00041 0.00084 0.00093

Se1 moved by -0.00318 -0.00184 0.01454
Na1 -0.00077 0.00099 -0.00035
Na2 0.00081 0.00069 -0.00151
Na3 0.00008 -0.00055 -0.00190
Na4 0.00015 0.00047 -0.00154
Na5 0.00028 -0.00150 -0.00078
Si1 -0.00079 -0.00219 0.00043
Si2 0.00058 -0.00171 -0.00195
Si3 -0.00800 -0.02296 0.02379
Cl1 0.00007 -0.00044 0.00141
Cl2 -0.00015 0.00070 0.00109
Cl3 -0.00171 0.00002 -0.00098
Cl4 0.00125 0.00011 -0.00065
Cl5 -0.00646 -0.01232 -0.00202
Cl6 -0.00022 0.00629 -0.00196
Cl7 0.00538 -0.00976 0.00243
Cl8 -0.00049 0.00036 0.00094
Cl9 -0.00070 0.00049 0.00117
Cl10 -0.00011 0.00038 0.00080
Cl11 -0.00027 -0.00122 0.00146
Cl12 -0.00033 0.00023 -0.00016
Cl13 0.00049 0.00042 0.00133
Cl14 0.00074 -0.00514 0.00310
Cl15 -0.00063 -0.00008 0.00910
Cl16 -0.00553 -0.00203 0.00405
Cl17 -0.00105 0.00041 0.00068
Cl18 0.00017 0.00030 0.00036
Cu1 -0.00953 -0.00245 -0.00089
Zn1 0.00052 -0.00107 -0.00204
Zn2 -0.02238 -0.00778 0.05490
Zn3 0.00031 0.00005 -0.00040
Se1 0.05255 0.05441 -0.09605
Se2 -0.00448 0.00371 0.00471
Se3 0.00022 0.00115 0.00144

Se1 moved by 0.00318 0.00184 -0.01454
Na1 0.00005 -0.00068 0.00108
Na2 0.00044 -0.00025 0.00102
Na3 0.00028 -0.00046 0.00064
Na4 -0.00033 0.00003 0.00221
Na5 -0.00023 -0.00004 0.00010
Si1 0.00130 0.00213 -0.00304
Si2 -0.00004 -0.00065 -0.00114
Si3 0.00963 0.02117 -0.02210
Cl1 0.00003 -0.00056 0.00125
Cl2 -0.00061 -0.00012 0.00110
Cl3 -0.00096 0.00081 -0.00028
Cl4 -0.00032 0.00018 0.00050
Cl5 0.00462 0.01060 0.00338
Cl6 0.00110 -0.00728 0.00085
Cl7 -0.00576 0.01002 -0.00171
Cl8 -0.00045 0.00018 -0.00080
Cl9 -0.00034 0.00012 -0.00083
Cl10 -0.00001 0.00019 -0.00165
Cl11 0.00114 -0.00110 -0.00310
Cl12 -0.00034 -0.00040 -0.00087
Cl13 0.00093 0.00051 -0.00079
Cl14 0.00121 0.00801 -0.00266
Cl15 0.00025 -0.00134 -0.00989
Cl16 0.00423 0.00190 -0.00596
Cl17 -0.00108 -0.00004 0.00039
Cl18 0.00046 0.00003 -0.00002
Cu1 0.00697 0.00209 0.00291
Zn1 0.00019 -0.00043 0.00064
Zn2 0.02097 0.00775 -0.05144
Zn3 -0.00015 0.00178 0.00212
Se1 -0.04809 -0.05133 0.09170
Se2 0.00448 -0.00376 -0.00459
Se3 0.00040 0.00093 0.00101

Se2 moved by 0.01500 0.00000 -0.00003
Na1 -0.00027 0.00022 0.00008
Na2 0.00089 -0.00007 -0.00043
Na3 0.00019 -0.00060 -0.00190
Na4 0.00005 0.00021 0.00007
Na5 0.00001 -0.00081 -0.00035
Si1 0.01771 0.01414 -0.00296
Si2 0.00021 -0.00118 -0.00204
Si3 0.00342 0.00069 0.00091
Cl1 0.00019 -0.00058 0.00156
Cl2 -0.00382 -0.00256 0.00024
Cl3 0.00142 -0.01162 0.00569
Cl4 0.00385 0.01198 -0.00510
Cl5 -0.00166 -0.00072 0.00053
Cl6 0.00027 -0.00094 -0.00108
Cl7 -0.00052 0.00015 0.00017
Cl8 -0.00044 0.00027 0.00031
Cl9 -0.00059 0.00017 0.00035
Cl10 0.00002 0.00032 -0.00017
Cl11 0.00336 -0.00580 0.00228
Cl12 0.00631 0.00200 0.00303
Cl13 0.00012 0.00030 -0.00004
Cl14 0.00128 0.00147 0.00025
Cl15 -0.00002 -0.00053 -0.00037
Cl16 0.00249 -0.00051 -0.00020
Cl17 -0.00099 0.00026 0.00063
Cl18 0.00020 0.00019 0.00036
Cu1 0.01063 -0.00204 -0.02391
Zn1 0.00035 -0.00076 -0.00105
Zn2 -0.00097 -0.00036 0.00100
Zn3 0.03544 0.00705 0.03153
Se1 0.01137 -0.00147 -0.00256
Se2 -0.09084 -0.00988 -0.00810
Se3 0.00034 0.00098 0.00127

Se2 moved by -0.01500 0.00000 0.00003
Na1 -0.00046 0.00007 0.00064
Na2 0.00036 0.00051 -0.00007
Na3 0.00013 -0.00041 0.00062
Na4 -0.00023 0.00029 0.00060
Na5 0.00005 -0.00073 -0.00034
Si1 -0.01695 -0.01292 -0.00002
Si2 0.00033 -0.00116 -0.00105
Si3 -0.00165 -0.00157 0.00049
Cl1 -0.00009 -0.00043 0.00110
Cl2 0.00303 0.00315 0.00193
Cl3 -0.00405 0.01233 -0.00682
Cl4 -0.00296 -0.01184 0.00506
Cl5 -0.00024 -0.00104 0.00073
Cl6 0.00061 -0.00012 -0.00007
Cl7 0.00023 0.00002 0.00056
Cl8 -0.00050 0.00026 -0.00016
Cl9 -0.00044 0.00045 -0.00001
Cl10 -0.00013 0.00025 -0.00068
Cl11 -0.00253 0.00350 -0.00388
Cl12 -0.00704 -0.00225 -0.00414
Cl13 0.00124 0.00061 0.00065
Cl14 0.00070 0.00141 0.00019
Cl15 -0.00036 -0.00091 -0.00064
Cl16 -0.00374 0.00040 -0.00184
Cl17 -0.00114 0.00009 0.00044
Cl18 0.00043 0.00014 -0.00002
Cu1 -0.01313 0.00193 0.02681
Zn1 0.00035 -0.00073 -0.00035
Zn2 0.00150 0.00161 -0.00113
Zn3 -0.03636 -0.00526 -0.03173
Se1 -0.00940 0.00257 0.00266
Se2 0.09212 0.00868 0.00930
Se3 0.00029 0.00110 0.00117

Se2 moved by -0.00201 0.01486 -0.00002
Na1 -0.00020 0.00052 0.00068
Na2 -0.00017 -0.00113 -0.00135
Na3 -0.00031 0.00026 0.00069
Na4 -0.00028 -0.00038 0.00117
Na5 0.00003 -0.00090 -0.00027
Si1 0.00851 0.16470 -0.02382
Si2 0.00064 -0.00194 -0.00052
Si3 0.00075 -0.00386 0.00028
Cl1 -0.00010 -0.00009 0.00086
Cl2 -0.00020 0.01333 0.00543
Cl3 -0.00551 0.00876 -0.00573
Cl4 0.00682 0.01016 -0.00490
Cl5 -0.00146 0.00083 0.00078
Cl6 0.00036 0.00016 -0.00021
Cl7 0.00033 0.00181 0.00039
Cl8 -0.00060 0.00064 -0.00025
Cl9 -0.00017 0.00110 0.00041
Cl10 -0.00030 0.00103 -0.00032
Cl11 -0.00735 0.00678 -0.00567
Cl12 0.00051 -0.00168 0.00022
Cl13 0.00093 -0.00150 -0.00262
Cl14 0.00102 0.00044 -0.00035
Cl15 -0.00018 -0.00074 -0.00042
Cl16 -0.00211 -0.00196 0.00101
Cl17 -0.00123 0.00027 0.00034
Cl18 0.00038 0.00030 -0.00012
Cu1 -0.00211 0.00656 0.00463
Zn1 0.00024 -0.00143 -0.00050
Zn2 -0.00003 0.00251 -0.00125
Zn3 0.00135 0.00616 0.00359
Se1 -0.00330 0.00067 0.00347
Se2 0.00336 -0.21258 0.02325
Se3 0.00032 0.00120 0.00106

Se2 moved by 0.00201 -0.01486 0.00002
Na1 -0.00053 -0.00023 0.00002
Na2 0.00144 0.00157 0.00088
Na3 0.00067 -0.00125 -0.00195
Na4 0.00009 0.00089 -0.00050
Na5 0.00002 -0.00064 -0.00042
Si1 -0.00861 -0.17623 0.02342
Si2 -0.00011 -0.00040 -0.00260
Si3 0.00106 0.00303 0.00110
Cl1 0.00020 -0.00093 0.00181
Cl2 -0.00057 -0.01321 -0.00347
Cl3 0.00306 -0.00823 0.00471
Cl4 -0.00613 -0.01012 0.00492
Cl5 -0.00046 -0.00255 0.00048
Cl6 0.00053 -0.00124 -0.00095
Cl7 -0.00061 -0.00160 0.00035
Cl8 -0.00034 -0.00011 0.00040
Cl9 -0.00086 -0.00050 -0.00008
Cl10 0.00018 -0.00047 -0.00053
Cl11 0.00812 -0.00908 0.00405
Cl12 -0.00110 0.00158 -0.00120
Cl13 0.00048 0.00241 0.00332
Cl14 0.00096 0.00245 0.00079
Cl15 -0.00019 -0.00069 -0.00058
Cl16 0.00092 0.00183 -0.00305
Cl17 -0.00090 0.00009 0.00073
Cl18 0.00024 0.00003 0.00047
Cu1 -0.00015 -0.00694 -0.00275
Zn1 0.00047 -0.00005 -0.00091
Zn2 0.00055 -0.00129 0.00113
Zn3 -0.00104 -0.00432 -0.00177
Se1 0.00532 0.00032 -0.00355
Se2 -0.00300 0.22499 -0.02565
Se3 0.00031 0.00088 0.00138

Se2 moved by -0.00318 -0.00184 0.01454
Na1 0.00007 0.00036 -0.00092
Na2 0.00038 0.00019 0.00087
Na3 -0.00059 0.00024 0.00097
Na4 -0.00034 0.00125 -0.00031
Na5 0.00007 -0.00087 -0.00106
Si1 -0.00673 -0.04591 0.02644
Si2 0.00008 -0.00090 -0.00398
Si3 0.00017 -0.00138 0.00215
Cl1 0.00029 -0.00110 0.00231
Cl2 0.00116 0.00947 -0.00012
Cl3 0.00420 -0.00911 0.00064
Cl4 -0.00692 -0.01427 0.00146
Cl5 -0.00065 -0.00079 0.00052
Cl6 0.00056 -0.00029 -0.00043
Cl7 -0.00034 -0.00040 -0.00007
Cl8 -0.00051 -0.00009 0.00099
Cl9 -0.00038 0.00027 0.00073
Cl10 -0.00014 0.00004 -0.00028
Cl11 0.00385 -0.00437 0.00066
Cl12 -0.00051 0.00043 0.00003
Cl13 0.00087 -0.00055 0.01502
Cl14 0.00113 0.00169 0.00096
Cl15 0.00010 -0.00058 0.00065
Cl16 -0.00006 0.00044 0.01184
Cl17 -0.00072 0.00037 0.00103
Cl18 -0.00015 0.00024 0.00086
Cu1 -0.02923 0.00502 0.04542
Zn1 0.00016 -0.00043 -0.00169
Zn2 -0.00109 0.00071 -0.00180
Zn3 0.02494 0.00510 0.02673
Se1 -0.00358 0.00291 0.00446
Se2 0.01353 0.05144 -0.13580
Se3 0.00039 0.00087 0.00173

Se2 moved by 0.00318 0.00184 -0.01454
Na1 -0.00080 -0.00007 0.00167
Na2 0.00088 0.00026 -0.00136
Na3 0.00104 -0.00122 -0.00233
Na4 0.00015 -0.00077 0.00099
Na5 -0.00002 -0.00067 0.00038
Si1 0.00735 0.04598 -0.02956
Si2 0.00046 -0.00144 0.00091
Si3 0.00158 0.00059 -0.00082
Cl1 -0.00019 0.00009 0.00034
Cl2 -0.00192 -0.00892 0.00232
Cl3 -0.00671 0.00979 -0.00188
Cl4 0.00768 0.01432 -0.00160
Cl5 -0.00124 -0.00100 0.00074
Cl6 0.00033 -0.00079 -0.00072
Cl7 0.00008 0.00055 0.00085
Cl8 -0.00043 0.00063 -0.00085
Cl9 -0.00064 0.00035 -0.00040
Cl10 0.00002 0.00053 -0.00057
Cl11 -0.00305 0.00206 -0.00224
Cl12 -0.00013 -0.00059 -0.00105
Cl13 0.00055 0.00150 -0.01488
Cl14 0.00085 0.00121 -0.00053
Cl15 -0.00048 -0.00086 -0.00168
Cl16 -0.00109 -0.00053 -0.01354
Cl17 -0.00141 -0.00001 0.00004
Cl18 0.00078 0.00008 -0.00052
Cu1 0.02466 -0.00462 -0.04013
Zn1 0.00055 -0.00108 0.00030
Zn2 0.00162 0.00053 0.00171
Zn3 -0.02597 -0.00339 -0.02564
Se1 0.00546 -0.00185 -0.00448
Se2 -0.01019 -0.05187 0.13386
Se3 0.00023 0.00121 0.00071

Se3 moved by 0.01500 0.00000 -0.00003
Na1 -0.00053 0.00171 0.00036
Na2 0.00132 0.00017 -0.00074
Na3 0.00046 -0.00049 -0.00069
Na4 -0.00078 0.00073 0.00020
Na5 0.00598 0.00112 0.00236
Si1 0.00030 -0.00011 -0.00184
Si2 0.02538 -0.02645 -0.00870
Si3 0.00124 -0.00005 0.00113
Cl1 -0.00201 -0.00587 0.00291
Cl2 -0.00044 0.00047 0.00139
Cl3 -0.00122 0.00038 -0.00040
Cl4 0.00043 0.00014 0.00002
Cl5 -0.00069 -0.00094 0.00043
Cl6 0.00174 -0.00100 -0.00131
Cl7 -0.00029 0.00010 0.00028
Cl8 -0.00087 -0.00200 0.00096
Cl9 0.00482 0.00121 0.00898
Cl10 0.00074 0.00089 -0.00403
Cl11 0.00058 -0.00154 -0.00068
Cl12 -0.00044 -0.00009 -0.00044
Cl13 0.00146 0.00014 -0.00003
Cl14 0.00098 0.00133 0.00028
Cl15 0.00495 0.00310 -0.00029
Cl16 0.00020 -0.00120 -0.00130
Cl17 -0.00308 0.00918 0.00476
Cl18 0.00573 -0.01247 -0.00772
Cu1 -0.00125 -0.00001 0.00080
Zn1 0.00377 -0.00403 0.00624
Zn2 0.00087 0.00091 -0.00029
Zn3 -0.00029 0.00098 0.00100
Se1 0.00088 0.00040 -0.00015
Se2 0.00001 -0.00001 0.00016
Se3 -0.04995 0.03330 -0.00368

Se3 moved by -0.01500 0.00000 0.00003
Na1 -0.00018 -0.00141 0.00035
Na2 -0.00006 0.00028 0.00025
Na3 -0.00010 -0.00052 -0.00058
Na4 0.00059 -0.00024 0.00047
Na5 -0.00521 -0.00248 -0.00288
Si1 0.00019 0.00006 -0.00080
Si2 -0.02428 0.02344 0.00524
Si3 0.00057 -0.00085 0.00024
Cl1 0.00211 0.00489 -0.00026
Cl2 -0.00032 0.00013 0.00080
Cl3 -0.00142 0.00046 -0.00084
Cl4 0.00050 0.00014 -0.00016
Cl5 -0.00121 -0.00082 0.00082
Cl6 -0.00085 -0.00006 0.00012
Cl7 -0.00002 0.00009 0.00045
Cl8 -0.00006 0.00252 -0.00080
Cl9 -0.00583 -0.00059 -0.00856
Cl10 -0.00086 -0.00031 0.00316
Cl11 0.00027 -0.00080 -0.00089
Cl12 -0.00022 -0.00007 -0.00059
Cl13 -0.00005 0.00080 0.00057
Cl14 0.00101 0.00154 0.00016
Cl15 -0.00541 -0.00466 -0.00071
Cl16 -0.00136 0.00104 -0.00069
Cl17 0.00094 -0.00881 -0.00366
Cl18 -0.00512 0.01295 0.00819
Cu1 -0.00104 -0.00028 0.00109
Zn1 -0.00320 0.00261 -0.00807
Zn2 -0.00041 0.00031 0.00014
Zn3 0.00044 0.00084 0.00072
Se1 0.00113 0.00064 0.00013
Se2 -0.00004 -0.00003 -0.00002
Se3 0.04948 -0.03082 0.00661

Se3 moved by -0.00201 0.01486 -0.00002
Na1 0.00014 -0.00279 -0.00126
Na2 0.00065 0.00108 0.00057
Na3 -0.00024 -0.00158 0.00025
Na4 0.00031 -0.00083 0.00112
Na5 0.00268 0.00385 -0.00006
Si1 0.00022 -0.00023 0.00016
Si2 -0.03049 0.18443 0.04885
Si3 0.00117 -0.00068 0.00087
Cl1 -0.00462 0.01585 -0.00287
Cl2 -0.00035 0.00000 0.00041
Cl3 -0.00163 0.00060 -0.00107
Cl4 0.00071 0.00028 -0.00044
Cl5 -0.00117 -0.00080 0.00061
Cl6 0.00018 -0.00059 -0.00064
Cl7 -0.00038 0.00033 0.00004
Cl8 -0.00325 0.01287 -0.00497
Cl9 -0.00342 -0.00248 -0.00459
Cl10 -0.00018 0.00042 -0.00398
Cl11 0.00001 -0.00042 -0.00122
Cl12 -0.00030 0.00017 -0.00031
Cl13 0.00093 0.00194 0.00117
Cl14 0.00053 0.00339 -0.00003
Cl15 0.00359 0.00403 0.00148
Cl16 -0.00107 0.00564 0.00190
Cl17 0.00177 0.01123 0.00723
Cl18 -0.00615 0.00656 0.00554
Cu1 -0.00104 -0.00028 0.00098
Zn1 0.00030 0.00954 -0.01758
Zn2 -0.00069 -0.00251 -0.00248
Zn3 0.00066 0.00004 0.00052
Se1 0.00109 0.00075 0.00017
Se2 -0.00008 0.00013 -0.00011
Se3 0.04010 -0.24992 -0.03023

Se3 moved by 0.00201 -0.01486 0.00002
Na1 -0.00088 0.00303 0.00198
Na2 0.00060 -0.00062 -0.00105
Na3 0.00059 0.00055 -0.00152
Na4 -0.00050 0.00129 -0.00046
Na5 -0.00265 -0.00538 -0.00063
Si1 0.00027 0.00017 -0.00279
Si2 0.02870 -0.17478 -0.04805
Si3 0.00062 -0.00023 0.00051
Cl1 0.00453 -0.01620 0.00527
Cl2 -0.00040 0.00060 0.00178
Cl3 -0.00103 0.00024 -0.00017
Cl4 0.00022 0.00000 0.00030
Cl5 -0.00073 -0.00095 0.00065
Cl6 0.00070 -0.00046 -0.00049
Cl7 0.00008 -0.00014 0.00070
Cl8 0.00236 -0.01250 0.00519
Cl9 0.00229 0.00310 0.00483
Cl10 0.00008 0.00019 0.00309
Cl11 0.00084 -0.00190 -0.00035
Cl12 -0.00037 -0.00033 -0.00070
Cl13 0.00049 -0.00099 -0.00059
Cl14 0.00144 -0.00049 0.00045
Cl15 -0.00401 -0.00546 -0.00247
Cl16 -0.00010 -0.00588 -0.00395
Cl17 -0.00375 -0.01057 -0.00596
Cl18 0.00654 -0.00607 -0.00500
Cu1 -0.00126 -0.00002 0.00089
Zn1 0.00050 -0.01111 0.01694
Zn2 0.00122 0.00373 0.00238
Zn3 -0.00051 0.00177 0.00117
Se1 0.00091 0.00030 -0.00019
Se2 0.00005 -0.00017 0.00025
Se3 -0.03687 0.23927 0.02802

Se3 moved by -0.00318 -0.00184 0.01454
Na1 -0.00086 0.00031 0.00161
Na2 0.00047 -0.00024 -0.00162
Na3 -0.00004 0.00004 -0.00090
Na4 0.00023 0.00123 0.00112
Na5 0.00100 -0.00091 0.00222
Si1 0.00029 0.00011 -0.00365
Si2 -0.01109 0.03432 0.03584
Si3 0.00058 -0.00230 -0.00282
Cl1 0.00601 -0.01807 0.00273
Cl2 -0.00041 0.00081 0.00211
Cl3 -0.00085 0.00023 -0.00005
Cl4 0.00003 -0.00002 0.00046
Cl5 -0.00124 -0.00075 0.00147
Cl6 -0.00047 0.00066 0.00256
Cl7 0.00044 -0.00017 0.00148
Cl8 0.00007 -0.00111 0.00018
Cl9 0.00663 0.00014 0.00684
Cl10 -0.00061 -0.00242 0.00606
Cl11 0.00041 -0.00158 -0.00033
Cl12 -0.00024 0.00005 -0.00025
Cl13 0.00039 0.00043 0.00077
Cl14 0.00142 0.00070 0.00013
Cl15 -0.00182 -0.00196 -0.00205
Cl16 -0.00101 0.00076 -0.00003
Cl17 0.00049 0.00407 -0.00305
Cl18 -0.00463 0.00906 0.00018
Cu1 -0.00102 -0.00030 0.00070
Zn1 0.00386 -0.02204 0.07193
Zn2 -0.00019 0.00123 -0.00003
Zn3 -0.00012 0.00120 0.00005
Se1 0.00102 0.00081 0.00025
Se2 0.00004 -0.00019 0.00057
Se3 0.00121 -0.00412 -0.12448

Se3 moved by 0.00318 0.00184 -0.01454
Na1 0.00013 0.00002 -0.00091
Na2 0.00078 0.00068 0.00114
Na3 0.00039 -0.00104 -0.00034
Na4 -0.00040 -0.00074 -0.00046
Na5 -0.00101 -0.00068 -0.00294
Si1 0.00021 -0.00016 0.00101
Si2 0.01189 -0.03737 -0.03959
Si3 0.00122 0.00141 0.00425
Cl1 -0.00597 0.01717 -0.00006
Cl2 -0.00035 -0.00022 0.00008
Cl3 -0.00180 0.00060 -0.00120
Cl4 0.00090 0.00031 -0.00060
Cl5 -0.00065 -0.00100 -0.00025
Cl6 0.00138 -0.00173 -0.00376
Cl7 -0.00075 0.00035 -0.00076
Cl8 -0.00102 0.00171 -0.00002
Cl9 -0.00754 0.00048 -0.00641
Cl10 0.00045 0.00294 -0.00675
Cl11 0.00044 -0.00076 -0.00125
Cl12 -0.00043 -0.00022 -0.00078
Cl13 0.00102 0.00050 -0.00023
Cl14 0.00056 0.00216 0.00031
Cl15 0.00144 0.00051 0.00105
Cl16 -0.00017 -0.00091 -0.00197
Cl17 -0.00258 -0.00371 0.00407
Cl18 0.00516 -0.00862 0.00017
Cu1 -0.00127 0.00000 0.00118
Zn1 -0.00234 0.01856 -0.06929
Zn2 0.00068 0.00004 -0.00008
Zn3 0.00027 0.00062 0.00168
Se1 0.00099 0.00023 -0.00028
Se2 -0.00006 0.00015 -0.00044
Se3 -0.00155 0.00870 0.12342
```

### The modes' shifts

Each relaxed mode's eigenvector was applied to the two cells' dynamical matrices, which gives its frequency in each to first order and keeps the modes paired. The bulk modulus from the two cells is 0.3246/0.02400 = 13.5 GPa. For the highest mode the slope is (586.71 − 584.04)/0.3246 = 8.20 cm⁻¹ per GPa, and its Grüneisen parameter, the modulus times the slope over the frequency, is 13.5 × 8.20/585.4 = 0.19. An error bar is half the difference between the slopes from squeezing and from stretching, so it holds both the noise and the curvature.

| cm⁻¹ | Symmetry | Squeezed | Stretched | Slope (cm⁻¹ per GPa) | Grüneisen parameter | Kinetic energy and motion |
| --- | --- | --- | --- | --- | --- | --- |
| 25.18 | A | 25.74 | 24.84 | 2.79 ± 0.58 | 1.50 | Cl 73% |
| 29.95 | A | 30.60 | 29.60 | 3.05 ± 0.88 | 1.38 | Cl 64% |
| 32.56 | A | 33.32 | 31.95 | 4.20 ± 0.33 | 1.74 | Cl 58%, Se 20% |
| 38.42 | A | 39.33 | 37.64 | 5.21 ± 0.28 | 1.83 | Cl 70% |
| 39.73 | A | 40.52 | 39.17 | 4.15 ± 0.57 | 1.41 | Cl 53%, Se 15% |
| 41.93 | A | 42.72 | 41.23 | 4.58 ± 0.15 | 1.48 | Cl 61% |
| 45.05 | A | 46.10 | 44.25 | 5.68 ± 0.63 | 1.70 | Cl 54% |
| 45.31 | A | 46.55 | 44.26 | 7.08 ± 0.42 | 2.11 | Cl 67% |
| 47.97 | A | 49.07 | 47.00 | 6.35 ± 0.19 | 1.79 | Cl 51%, Se 23% |
| 49.66 | A | 50.74 | 48.71 | 6.27 ± 0.25 | 1.71 | Cl 53%, Se 17% |
| 52.07 | A | 53.49 | 50.85 | 8.16 ± 0.37 | 2.12 | Cl 61%, Na 16% |
| 54.53 | A | 55.67 | 53.50 | 6.71 ± 0.15 | 1.66 | Cl 48%, Se 25%, Zn 19% |
| 57.58 | A | 59.24 | 56.11 | 9.65 ± 0.30 | 2.27 | Cl 57%, Zn 16% |
| 59.52 | A | 60.62 | 58.54 | 6.40 ± 0.18 | 1.46 | Cl 52%, Zn 18% |
| 62.00 | A | 62.77 | 61.43 | 4.12 ± 0.52 | 0.90 | Cl 47%, Se 17%, Na 16% |
| 64.69 | A | 65.97 | 63.56 | 7.44 ± 0.23 | 1.56 | Cl 56%, Na 18% |
| 65.67 | A | 67.03 | 64.45 | 7.92 ± 0.18 | 1.63 | Cl 59%, Se 17% |
| 65.86 | A | 67.07 | 64.74 | 7.18 ± 0.10 | 1.48 | Cl 52%, Zn 17% |
| 68.97 | A | 69.44 | 68.57 | 2.69 ± 0.16 | 0.53 | Cu 52%, Cl 33% |
| 73.23 | A | 75.39 | 71.31 | 12.56 ± 0.39 | 2.32 | Cl 66%, Na 22% |
| 74.82 | A | 76.20 | 73.56 | 8.11 ± 0.17 | 1.47 | Cl 55%, Na 16% |
| 76.21 | A | 76.94 | 75.62 | 4.09 ± 0.33 | 0.73 | Cl 42%, Na 26% |
| 79.78 | A | 80.57 | 79.11 | 4.49 ± 0.26 | 0.76 | Cl 50%, Na 22% |
| 82.45 | A | 83.94 | 81.12 | 8.70 ± 0.27 | 1.43 | Cl 48%, Na 27%, Zn 19% |
| 84.20 | A | 85.27 | 83.30 | 6.05 ± 0.32 | 0.97 | Cl 44%, Na 30% |
| 86.58 | A | 87.95 | 85.34 | 8.05 ± 0.16 | 1.26 | Cl 48%, Na 27%, Zn 17% |
| 87.17 | A | 88.42 | 86.09 | 7.19 ± 0.32 | 1.12 | Cl 59%, Na 21% |
| 91.39 | A | 92.87 | 90.02 | 8.77 ± 0.12 | 1.30 | Cl 59% |
| 94.06 | A | 96.06 | 92.18 | 11.94 ± 0.07 | 1.72 | Cl 60%, Na 19% |
| 100.67 | A | 101.98 | 99.49 | 7.67 ± 0.22 | 1.03 | Cl 54%, Na 30% |
| 102.57 | A | 104.32 | 100.98 | 10.30 ± 0.21 | 1.36 | Cl 54%, Na 27% |
| 103.42 | A | 105.34 | 101.65 | 11.37 ± 0.11 | 1.49 | Cl 67%, Na 20% |
| 109.22 | A | 110.87 | 107.69 | 9.77 ± 0.07 | 1.21 | Cl 57%, Na 29% |
| 111.14 | A | 112.52 | 109.88 | 8.11 ± 0.14 | 0.99 | Cl 46%, Na 32%, Zn 19% |
| 112.83 | A | 114.26 | 111.45 | 8.66 ± 0.10 | 1.04 | Cl 51%, Na 39% |
| 114.95 | A | 116.40 | 113.64 | 8.50 ± 0.16 | 1.00 | Cl 50%, Na 29% |
| 119.48 | A | 120.34 | 118.71 | 5.03 ± 0.12 | 0.57 | Cl 65%, Na 18% |
| 121.35 | A | 123.47 | 119.24 | 13.05 ± 0.36 | 1.45 | Cl 71%, Na 26% |
| 122.36 | A | 123.29 | 121.52 | 5.46 ± 0.12 | 0.60 | Cl 58%, Na 24% |
| 126.56 | A | 127.74 | 125.44 | 7.08 ± 0.07 | 0.76 | Cl 60%, Na 22% |
| 130.67 | A | 131.47 | 129.91 | 4.80 ± 0.03 | 0.50 | Cl 68%, Na 18% |
| 131.48 | A | 132.57 | 130.46 | 6.52 ± 0.03 | 0.67 | Cl 58%, Na 27% |
| 133.37 | A | 135.37 | 131.47 | 12.01 ± 0.07 | 1.22 | Cl 66%, Na 20% |
| 134.14 | A | 135.07 | 133.27 | 5.54 ± 0.06 | 0.56 | Cl 58%, Na 27% |
| 137.98 | A | 139.65 | 136.39 | 10.03 ± 0.07 | 0.98 | Cl 68%, Na 20% |
| 139.86 | A | 141.39 | 138.38 | 9.27 ± 0.13 | 0.90 | Cl 52%, Na 37% |
| 141.92 | A | 144.32 | 139.61 | 14.51 ± 0.16 | 1.38 | Cl 54%, Na 39% |
| 146.64 | A | 147.97 | 145.32 | 8.18 ± 0.20 | 0.75 | Cl 67%, Na 16% |
| 150.11 | A | 151.91 | 148.35 | 10.98 ± 0.21 | 0.99 | Cl 48%, Na 41% |
| 154.58 | A | 156.00 | 153.20 | 8.62 ± 0.10 | 0.75 | Cl 59%, Na 25% |
| 157.22 | A | 159.50 | 154.98 | 13.92 ± 0.31 | 1.20 | Cl 63%, Na 28% |
| 159.03 | A | 161.78 | 156.34 | 16.75 ± 0.31 | 1.42 | Cl 63%, Na 30% |
| 161.45 | A | 162.69 | 160.23 | 7.60 ± 0.15 | 0.64 | Cl 49%, Se 22% |
| 164.58 | A | 166.09 | 163.08 | 9.25 ± 0.24 | 0.76 | Cl 67%, Na 23% |
| 169.66 | A | 171.84 | 167.53 | 13.26 ± 0.27 | 1.06 | Cl 49%, Na 45% |
| 174.20 | A | 175.32 | 173.06 | 6.96 ± 0.28 | 0.54 | Cl 65%, Na 16% |
| 180.20 | A | 181.10 | 179.34 | 5.41 ± 0.07 | 0.41 | Cl 46%, Se 29% |
| 185.08 | A | 185.86 | 184.33 | 4.71 ± 0.04 | 0.34 | Cl 58%, Se 26% |
| 190.73 | A | 191.71 | 189.76 | 6.01 ± 0.15 | 0.43 | Cl 45%, Se 23%, Cu 17% |
| 191.24 | A | 193.49 | 189.04 | 13.69 ± 0.24 | 0.97 | Cl 48%, Na 35% |
| 192.69 | A | 193.21 | 192.23 | 3.00 ± 0.07 | 0.21 | Cl 62%, Se 21% |
| 196.07 | A | 197.45 | 194.73 | 8.37 ± 0.15 | 0.58 | Cl 57%, Se 22% |
| 197.42 | A | 198.39 | 196.49 | 5.86 ± 0.05 | 0.40 | Cl 60%, Se 15% |
| 199.43 | A | 200.37 | 198.53 | 5.67 ± 0.03 | 0.38 | Cl 62% |
| 199.89 | A | 201.23 | 198.60 | 8.09 ± 0.10 | 0.55 | Cl 58% |
| 206.68 | A | 208.30 | 205.12 | 9.80 ± 0.14 | 0.64 | Cl 59% |
| 208.31 | A | 209.19 | 207.45 | 5.34 ± 0.07 | 0.35 | Cl 67% |
| 209.17 | A | 210.73 | 207.66 | 9.46 ± 0.14 | 0.61 | Cl 61% |
| 216.85 | A | 218.15 | 215.57 | 7.96 ± 0.20 | 0.50 | Cl 45%, Se 21% |
| 222.67 | A | 223.77 | 221.59 | 6.70 ± 0.11 | 0.41 | Cl 46%, Se 31% |
| 224.90 | A | 226.29 | 223.50 | 8.60 ± 0.26 | 0.52 | Cl 42%, Se 26% |
| 226.58 | A | 227.54 | 225.49 | 6.30 ± 0.63 | 0.38 | Na 62%, Cl 33% |
| 230.42 | A | 231.72 | 229.12 | 8.00 ± 0.22 | 0.47 | Cl 41%, Se 34% |
| 236.58 | A | 239.07 | 234.07 | 15.40 ± 0.50 | 0.88 | Na 52%, Cl 37% |
| 243.01 | A | 245.66 | 240.06 | 17.22 ± 1.43 | 0.96 | Na 60%, Cl 33% |
| 255.80 | A | 257.28 | 254.31 | 9.12 ± 0.32 | 0.48 | Cl 69%, Zn 25% |
| 257.17 | A | 258.60 | 255.73 | 8.84 ± 0.30 | 0.46 | Cl 68%, Zn 23% |
| 261.81 | A | 262.97 | 260.62 | 7.25 ± 0.28 | 0.37 | Cl 67%, Zn 29% |
| 270.94 | A | 272.60 | 269.25 | 10.32 ± 0.36 | 0.52 | Cl 74%, Zn 17% |
| 273.04 | A | 274.84 | 271.19 | 11.25 ± 0.46 | 0.56 | Cl 78% |
| 282.48 | A | 283.25 | 281.63 | 4.99 ± 0.37 | 0.24 | Cl 72%, Zn 24% |
| 292.53 | A | 293.05 | 292.01 | 3.21 ± 0.08 | 0.15 | Cl 64%, Zn 32% |
| 294.50 | A | 296.36 | 292.66 | 11.39 ± 0.25 | 0.52 | Cl 62%, Zn 34% |
| 308.83 | A | 309.59 | 308.06 | 4.73 ± 0.17 | 0.21 | Cl 67%, Zn 31% |
| 341.61 | A | 342.39 | 340.84 | 4.76 ± 0.10 | 0.19 | Cl 72%, Se 18% |
| 347.55 | A | 348.39 | 346.71 | 5.19 ± 0.13 | 0.20 | Cl 69%, Se 18% |
| 352.63 | A | 353.63 | 351.62 | 6.19 ± 0.21 | 0.24 | Cl 73%, Se 18% |
| 510.55 | A | 509.84 | 511.25 | -4.37 ± 0.12 | -0.12 | Si 68%, Cl 30%; stretches Si–Cl |
| 523.93 | A | 524.68 | 523.16 | 4.70 ± 0.20 | 0.12 | Si 69%, Cl 27%; stretches Si–Cl |
| 530.05 | A | 530.36 | 529.68 | 2.09 ± 0.23 | 0.05 | Si 67%, Cl 31%; stretches Si–Cl |
| 536.58 | A | 537.83 | 535.32 | 7.73 ± 0.27 | 0.19 | Si 71%, Cl 24%; stretches Si–Cl |
| 548.14 | A | 549.00 | 547.26 | 5.34 ± 0.26 | 0.13 | Si 66%, Cl 32%; stretches Si–Cl |
| 554.80 | A | 555.53 | 554.02 | 4.64 ± 0.25 | 0.11 | Si 67%, Cl 31%; stretches Si–Cl |
| 562.36 | A | 562.58 | 562.10 | 1.49 ± 0.16 | 0.04 | Si 66%, Cl 34%; stretches Si–Cl |
| 578.68 | A | 579.77 | 577.56 | 6.80 ± 0.33 | 0.16 | Si 66%, Cl 33%; stretches Si–Cl |
| 585.40 | A | 586.71 | 584.04 | 8.20 ± 0.37 | 0.19 | Si 66%, Cl 34%; stretches Si–Cl |

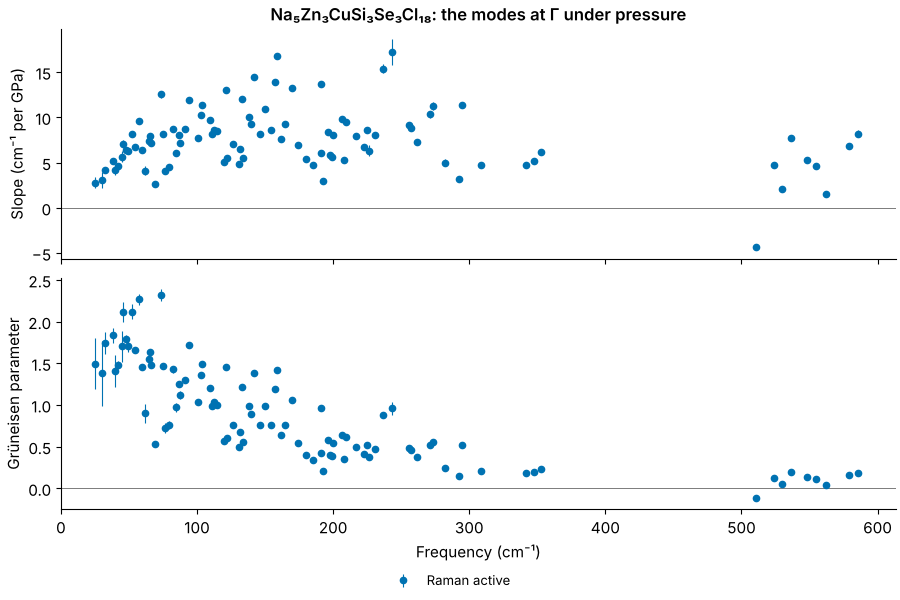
The slope with pressure (top) and the Grüneisen parameter (bottom) of each mode at Γ of polymorph F1 of Na5Zn3CuSi3Se3Cl18. An error bar is half the difference between the slopes from squeezing and from stretching.

The error bars are numerical, and rounded up. They leave out the functional's own error, which is usually the larger, and all effects of temperature.


```
Our DFT code, r²SCAN+rVV10, the forces in the squeezed cell: 33 atoms (P1 at rest), 4×3×2 k-points, 500 eV, 4 s (median of 199 runs) on one NVIDIA H100 GPU
Our DFT code, r²SCAN+rVV10, the forces in the stretched cell: 33 atoms (P1 at rest), 4×3×2 k-points, 500 eV, 4 s (median of 199 runs) on one NVIDIA H100 GPU
```

## Thermal expansion and heat capacity of polymorph F1

The phonons here are calculated in the learned interatomic potential that was used for the structure search.

A harmonic crystal doesn't expand. A real one does because its frequencies change with strain, so that straining it can lower the phonons' free energy at the cost of some elastic energy. Two routes are taken. The first expands to first order about the static structure, which gives every direction. The second finds the least of the free energy over several volumes, which also gives the bulk modulus against temperature, but it keeps the static shape of the cell at each volume. Neither includes the change of frequency that the phonons' own amplitudes bring.

Polymorph F1's values are those of ordering F1-1 (P1, 33 atoms) alone. It stands for 100% of the weight at 300 K, which is its own and that of any other orderings that weren't calculated and are assigned to it. It is periodic, so disorder among the sites isn't included.

### Polymorph F1

The ordering (P1, 33 atoms) was taken from DFT and relaxed again in the learned potential, since phonons need a structure at rest in the forces that are used. Its volume went from 25.263 to 25.654 Å³ per atom, a change of 1.5%, and the furthest that an atom moved within the cell was 0.128 Å. The conventional cell is then a = 6.839, b = 9.625 and c = 13.387 Å, with α = 95.4°, β = 102.1° and γ = 97.9°.

The force constants come from moving each of the 33 atoms of the primitive cell by ±0.02 Å along three axes, in a supercell of 1782 atoms whose shortest repeat is 37.0 Å. On a mesh of 12×8×6 wave vectors, which avoids Γ, the frequencies reach 18.24 THz and average 5.48 THz. The lowest is 0.06 THz, so none is imaginary.

The mesh's modes are spread as follows, per atom of the crystal. Each mode is divided among the elements by their shares of its kinetic energy.

| Frequency (THz) | All | Na | Si | Cl | Cu | Zn | Se |
| --- | --- | --- | --- | --- | --- | --- | --- |
| 0.00 to 0.61 | 0.0402 | 0.0055 | 0.0021 | 0.0201 | 0.0014 | 0.0051 | 0.0059 |
| 0.61 to 1.22 | 0.2236 | 0.0207 | 0.0115 | 0.1283 | 0.0092 | 0.0217 | 0.0321 |
| 1.22 to 1.82 | 0.2953 | 0.0251 | 0.0116 | 0.1688 | 0.0173 | 0.0309 | 0.0417 |
| 1.82 to 2.43 | 0.2477 | 0.0378 | 0.0059 | 0.1339 | 0.0201 | 0.0307 | 0.0193 |
| 2.43 to 3.04 | 0.2225 | 0.0490 | 0.0037 | 0.1229 | 0.0069 | 0.0279 | 0.0121 |
| 3.04 to 3.65 | 0.2161 | 0.0645 | 0.0038 | 0.1190 | 0.0028 | 0.0182 | 0.0079 |
| 3.65 to 4.26 | 0.2420 | 0.0601 | 0.0041 | 0.1479 | 0.0073 | 0.0154 | 0.0073 |
| 4.26 to 4.86 | 0.2042 | 0.0553 | 0.0022 | 0.1163 | 0.0029 | 0.0117 | 0.0159 |
| 4.86 to 5.47 | 0.1265 | 0.0310 | 0.0016 | 0.0677 | 0.0052 | 0.0052 | 0.0157 |
| 5.47 to 6.08 | 0.2220 | 0.0262 | 0.0137 | 0.1262 | 0.0063 | 0.0124 | 0.0372 |
| 6.08 to 6.69 | 0.1448 | 0.0101 | 0.0142 | 0.0877 | 0.0076 | 0.0070 | 0.0182 |
| 6.69 to 7.30 | 0.1755 | 0.0590 | 0.0055 | 0.0613 | 0.0030 | 0.0122 | 0.0345 |
| 7.30 to 7.90 | 0.0414 | 0.0032 | 0.0001 | 0.0275 | 0.0000 | 0.0098 | 0.0007 |
| 7.90 to 8.51 | 0.1133 | 0.0047 | 0.0002 | 0.0818 | 0.0008 | 0.0254 | 0.0005 |
| 8.51 to 9.12 | 0.0894 | 0.0017 | 0.0001 | 0.0580 | 0.0000 | 0.0283 | 0.0013 |
| 9.12 to 9.73 | 0.0318 | 0.0004 | 0.0001 | 0.0206 | 0.0000 | 0.0106 | 0.0001 |
| 10.34 to 10.95 | 0.0909 | 0.0001 | 0.0097 | 0.0643 | 0.0000 | 0.0001 | 0.0167 |
| 15.81 to 16.42 | 0.0705 | 0.0001 | 0.0479 | 0.0201 | 0.0000 | 0.0001 | 0.0023 |
| 16.42 to 17.03 | 0.0738 | 0.0001 | 0.0503 | 0.0210 | 0.0000 | 0.0001 | 0.0023 |
| 17.03 to 17.63 | 0.0652 | 0.0000 | 0.0431 | 0.0215 | 0.0000 | 0.0000 | 0.0006 |
| 17.63 to 18.24 | 0.0632 | 0.0001 | 0.0415 | 0.0214 | 0.0000 | 0.0000 | 0.0003 |

#### Heat capacity and entropy

With x = hν/kT, a mode adds k·x²eˣ/(eˣ − 1)² to the heat capacity, k[x/(eˣ − 1) − ln(1 − e⁻ˣ)] to the entropy, and hν/2 + kT ln(1 − e⁻ˣ) to the free energy. These are averaged over the mesh, and given per atom. The mean square frequency is 49.50 THz², which corresponds to a Debye temperature of (h/k)·√(5⟨ν²⟩/3) = 436 K.

| T (K) | Free energy (meV) | Energy (meV) | Entropy (k) | Cv (k) | Cv (J/(g K)) |
| --- | --- | --- | --- | --- | --- |
| 0 | 34.01 | 34.01 | 0.0000 | 0.0000 | 0.0000 |
| 30 | 33.68 | 34.65 | 0.3739 | 0.6273 | 0.1290 |
| 40 | 33.27 | 35.30 | 0.5894 | 0.8798 | 0.1810 |
| 50 | 32.67 | 36.16 | 0.8109 | 1.1095 | 0.2282 |
| 75 | 30.33 | 39.08 | 1.3539 | 1.5749 | 0.3240 |
| 100 | 26.86 | 42.84 | 1.8546 | 1.9016 | 0.3912 |
| 125 | 22.37 | 47.20 | 2.3050 | 2.1309 | 0.4383 |
| 150 | 16.96 | 51.98 | 2.7090 | 2.2972 | 0.4725 |
| 200 | 3.75 | 62.40 | 3.4028 | 2.5179 | 0.5179 |
| 250 | −12.19 | 73.56 | 3.9803 | 2.6530 | 0.5457 |
| 300 | −30.43 | 85.19 | 4.4723 | 2.7407 | 0.5637 |
| 350 | −50.64 | 97.13 | 4.8995 | 2.8000 | 0.5759 |
| 400 | −72.58 | 109.29 | 5.2763 | 2.8417 | 0.5845 |
| 450 | −96.05 | 121.61 | 5.6128 | 2.8718 | 0.5907 |
| 500 | −120.90 | 134.03 | 5.9166 | 2.8943 | 0.5953 |
| 600 | −174.24 | 159.11 | 6.4473 | 2.9248 | 0.6016 |
| 700 | −231.79 | 184.41 | 6.8997 | 2.9439 | 0.6055 |
| 800 | −292.98 | 209.83 | 7.2936 | 2.9565 | 0.6081 |
| 900 | −357.37 | 235.35 | 7.6424 | 2.9654 | 0.6100 |
| 1000 | −424.59 | 260.93 | 7.9552 | 2.9718 | 0.6113 |

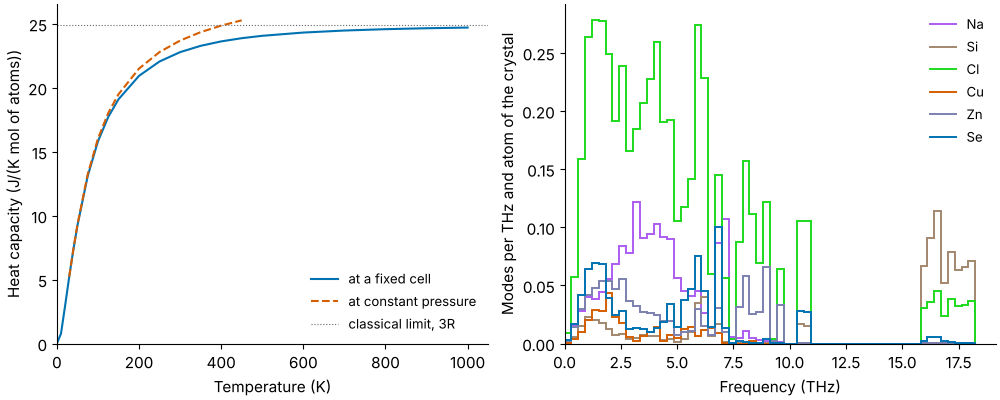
The lattice's heat capacity in F1 (left), and the density of the phonons from which it comes, divided among the elements by their shares of each mode's kinetic energy (right). The curve at constant pressure ends before the strain from warming passes 1.7% in the mean or 3% in one direction.

#### Stiffness

The cell was strained by ±0.6% in each of the six Voigt directions, with shears as engineering strains, and its atoms were relaxed each time. x, y and z are the Cartesian axes in which the conventional cell's unit vectors are a = (1.000, 0.000, 0.000), b = (−0.138, 0.990, 0.000), c = (−0.210, −0.124, 0.970). Stresses are in GPa, and positive in tension.

| Strain | xx | yy | zz | yz | xz | xy | Energy (meV/atom) | Largest shift (Å) |
| --- | --- | --- | --- | --- | --- | --- | --- | --- |
| +xx | 0.131 | 0.048 | 0.047 | 0.003 | 0.009 | 0.009 | 0.063 | 0.033 |
| −xx | −0.137 | −0.050 | −0.050 | −0.002 | −0.009 | −0.009 | 0.065 | 0.032 |
| +yy | 0.048 | 0.095 | 0.061 | −0.004 | −0.002 | −0.003 | 0.049 | 0.022 |
| −yy | −0.051 | −0.103 | −0.066 | 0.004 | 0.003 | 0.004 | 0.049 | 0.023 |
| +zz | 0.047 | 0.061 | 0.110 | −0.001 | 0.012 | 0.001 | 0.053 | 0.026 |
| −zz | −0.050 | −0.065 | −0.117 | 0.001 | −0.012 | −0.001 | 0.056 | 0.027 |
| +yz | 0.002 | −0.004 | −0.002 | 0.027 | −0.002 | 0.003 | 0.013 | 0.020 |
| −yz | −0.003 | 0.003 | 0.000 | −0.027 | 0.002 | −0.003 | 0.016 | 0.019 |
| +xz | 0.008 | −0.003 | 0.012 | −0.002 | 0.036 | 0.004 | 0.020 | 0.025 |
| −xz | −0.009 | 0.002 | −0.013 | 0.002 | −0.035 | −0.004 | 0.019 | 0.024 |
| +xy | 0.009 | −0.004 | 0.000 | 0.003 | 0.004 | 0.038 | 0.021 | 0.012 |
| −xy | −0.010 | 0.003 | −0.002 | −0.003 | −0.004 | −0.038 | 0.021 | 0.012 |

Each column of the stiffness is the difference between two such stresses over 0.012. So C₁₁ = (0.131 − (−0.137))/0.012 = 22.3 GPa. Making the matrix symmetric and giving it the relaxed structure's symmetry changes no entry by more than 0.1 GPa.

| C (GPa) | xx | yy | zz | yz | xz | xy |
| --- | --- | --- | --- | --- | --- | --- |
| xx | 22.3 | 8.3 | 8.0 | 0.4 | 1.4 | 1.6 |
| yy | 8.3 | 16.4 | 10.5 | −0.6 | −0.5 | −0.6 |
| zz | 8.0 | 10.5 | 19.0 | −0.2 | 2.0 | 0.2 |
| yz | 0.4 | −0.6 | −0.2 | 4.5 | −0.3 | 0.5 |
| xz | 1.4 | −0.5 | 2.0 | −0.3 | 5.9 | 0.7 |
| xy | 1.6 | −0.6 | 0.2 | 0.5 | 0.7 | 6.3 |

Its least eigenvalue is 3.9 GPa, so it resists every strain. Its inverse is the compliance S, and one over the sum of S's upper left nine entries is the static bulk modulus under even pressure, 12.2 GPa.

#### Grüneisen parameters

The force constants were calculated again in each of the twelve strained cells. A mode with eigenvector e and angular frequency ω then has γᵢ = −⟨e|∂D/∂εᵢ|e⟩/(2ω²) = −∂ln ω/∂εᵢ, where D is the dynamical matrix, and its volume parameter is the mean of γ along x, y and z. The optical modes at Γ are these. Modes within 0.005 THz share their mean. No separate long-range electric term is added to the phonons, so the splitting of longitudinal from transverse optical modes is missing at Γ and rough near it.

| Mode | THz | Mostly | γ xx | γ yy | γ zz | γ volume |
| --- | --- | --- | --- | --- | --- | --- |
| 4 | 0.70 | Cl 73% | 0.89 | 4.34 | 4.43 | 3.22 |
| 5 | 0.89 | Cl 57% | 1.17 | 2.28 | 2.24 | 1.90 |
| 6 | 0.91 | Cl 64% | −0.88 | 1.25 | 4.64 | 1.67 |
| 7 | 1.08 | Cl 67% | 1.99 | 1.48 | 3.00 | 2.16 |
| 8 | 1.15 | Cl 61% | 2.63 | 2.16 | 1.86 | 2.22 |
| 9 | 1.20 | Cl 63% | 1.69 | 1.79 | 3.82 | 2.43 |
| 10 | 1.25 | Cl 72% | 1.26 | 3.60 | 4.08 | 2.98 |
| 11 | 1.26 | Cl 45% | 1.91 | 2.48 | 2.23 | 2.20 |
| 12 | 1.35 | Cl 67% | 0.19 | 3.67 | 2.89 | 2.25 |
| 13 | 1.40 | Cl 46% | 0.24 | 1.64 | 2.61 | 1.50 |
| 14 | 1.50 | Cl 58% | 1.12 | 2.28 | 3.07 | 2.15 |
| 15 | 1.54 | Cl 46% | 2.32 | 2.24 | 2.11 | 2.22 |
| 16 | 1.62 | Cl 66% | 0.59 | 2.03 | 1.14 | 1.25 |
| 17 | 1.70 | Cl 54% | 1.87 | 1.97 | 1.12 | 1.65 |
| 18 | 1.81 | Cl 57% | 1.36 | 1.39 | 0.67 | 1.14 |
| 19 | 1.85 | Cl 58% | 1.67 | 2.64 | 2.37 | 2.23 |
| 20 | 1.88 | Cl 63% | 1.24 | 1.81 | 2.19 | 1.75 |
| 21 | 1.92 | Cl 53% | 0.65 | 1.83 | 1.45 | 1.31 |
| 22 | 2.04 | Cl 60% | 1.65 | 1.97 | 1.62 | 1.75 |
| 23 | 2.05 | Cl 38% | 0.51 | 0.56 | 1.45 | 0.84 |
| 24 | 2.18 | Cl 51% | 1.28 | 1.23 | 1.53 | 1.35 |
| 25 | 2.25 | Cl 43% | 0.47 | 1.08 | 0.40 | 0.65 |
| 26 | 2.35 | Cl 48% | 1.01 | 1.03 | 0.67 | 0.90 |
| 27 | 2.40 | Cl 50% | 1.01 | 1.72 | 1.31 | 1.35 |
| 28 | 2.49 | Cl 47% | 0.97 | 1.52 | 1.02 | 1.17 |
| 29 | 2.54 | Cl 49% | 0.78 | 1.53 | 1.15 | 1.15 |
| 30 | 2.55 | Cl 49% | 1.04 | 1.53 | 0.53 | 1.03 |
| 31 | 2.66 | Cl 63% | 0.95 | 1.05 | 1.26 | 1.09 |
| 32 | 2.73 | Cl 58% | 1.56 | 1.72 | 1.52 | 1.60 |
| 33 | 2.96 | Cl 65% | 0.74 | 1.75 | 1.61 | 1.37 |
| 34 | 2.99 | Cl 46% | 2.18 | 1.18 | 1.20 | 1.52 |
| 35 | 3.04 | Cl 54% | 0.90 | 1.46 | 1.70 | 1.35 |
| 36 | 3.24 | Cl 57% | 1.00 | 1.03 | 1.23 | 1.08 |
| 37 | 3.33 | Cl 49% | 0.46 | 1.07 | 0.88 | 0.80 |
| 38 | 3.36 | Na 48% | 1.31 | 0.80 | 0.61 | 0.91 |
| 39 | 3.42 | Cl 53% | 0.96 | 1.02 | 1.14 | 1.04 |
| 40 | 3.54 | Cl 71% | 1.72 | 1.79 | 1.14 | 1.55 |
| 41 | 3.62 | Cl 66% | 0.44 | 0.77 | 0.36 | 0.53 |
| 42 | 3.64 | Cl 64% | 0.46 | 0.62 | 0.55 | 0.54 |
| 43 | 3.78 | Cl 56% | 0.89 | 1.00 | 0.88 | 0.92 |
| 44 | 3.91 | Cl 58% | 1.01 | 1.08 | 0.94 | 1.01 |
| 45 | 3.93 | Cl 61% | 0.89 | 0.78 | 0.94 | 0.87 |
| 46 | 3.95 | Cl 72% | 1.09 | 0.42 | 0.63 | 0.71 |
| 47 | 4.03 | Cl 56% | 0.51 | 0.70 | −0.09 | 0.37 |
| 48 | 4.10 | Cl 62% | 0.92 | 0.60 | 0.61 | 0.71 |
| 49 | 4.14 | Cl 62% | 1.01 | 1.02 | 0.81 | 0.94 |
| 50 | 4.21 | Cl 48% | 1.47 | 0.44 | 1.31 | 1.07 |
| 51 | 4.37 | Cl 69% | 0.37 | 1.03 | 0.39 | 0.60 |
| 52 | 4.48 | Cl 51% | 0.49 | 0.74 | 1.40 | 0.87 |
| 53 | 4.61 | Cl 56% | 0.71 | 1.04 | 0.65 | 0.80 |
| 54 | 4.65 | Cl 63% | 1.72 | 0.84 | 1.57 | 1.38 |
| 55 | 4.74 | Cl 63% | 1.07 | 0.45 | 1.08 | 0.87 |
| 56 | 4.82 | Cl 47% | 0.52 | 0.63 | 0.55 | 0.56 |
| 57 | 4.95 | Cl 74% | 0.60 | 0.17 | 1.00 | 0.59 |
| 58 | 5.10 | Na 56% | 0.50 | 0.25 | 2.23 | 0.99 |
| 59 | 5.24 | Cl 58% | 0.85 | 0.04 | 0.30 | 0.40 |
| 60 | 5.35 | Cl 48% | 0.65 | 0.32 | 0.66 | 0.54 |
| 61 | 5.61 | Cl 54% | 0.48 | 0.28 | 0.49 | 0.42 |
| 62 | 5.65 | Cl 45% | 0.59 | 0.42 | 1.54 | 0.85 |
| 63 | 5.76 | Cl 48% | 0.41 | 0.07 | 1.02 | 0.50 |
| 64 | 5.85 | Cl 61% | 0.35 | 0.49 | 0.57 | 0.47 |
| 65 | 5.90 | Cl 60% | 0.30 | 0.24 | 0.11 | 0.22 |
| 66 | 5.97 | Cl 61% | 0.35 | 0.39 | 0.52 | 0.42 |
| 67 | 6.00 | Cl 59% | 0.49 | 0.32 | 0.81 | 0.54 |
| 68 | 6.06 | Cl 58% | 0.35 | 0.09 | 0.41 | 0.28 |
| 69 | 6.15 | Cl 61% | 0.36 | 0.55 | 1.22 | 0.71 |
| 70 | 6.30 | Cl 69% | 0.20 | 0.29 | 0.19 | 0.23 |
| 71 | 6.32 | Cl 65% | 0.36 | 0.21 | 0.22 | 0.26 |
| 72 | 6.49 | Cl 53% | 0.82 | 0.39 | 0.66 | 0.62 |
| 73 | 6.73 | Cl 38% | 0.73 | 0.58 | 0.52 | 0.61 |
| 74 | 6.78 | Cl 42% | 0.31 | 0.20 | 0.35 | 0.29 |
| 75 | 6.82 | Na 61% | 1.85 | 0.00 | −0.37 | 0.49 |
| 76 | 6.94 | Cl 40% | 0.49 | 0.28 | 0.58 | 0.45 |
| 77 | 7.02 | Na 45% | 0.61 | 0.83 | 0.76 | 0.73 |
| 78 | 7.24 | Na 56% | 1.34 | 0.24 | 1.47 | 1.02 |
| 79 | 7.77 | Cl 69% | 0.51 | 0.33 | 0.46 | 0.43 |
| 80 | 7.81 | Cl 69% | 0.50 | 0.34 | 0.33 | 0.39 |
| 81 | 7.98 | Cl 67% | 0.09 | 0.48 | 0.38 | 0.32 |
| 82 | 8.19 | Cl 85% | 0.63 | 0.49 | 0.50 | 0.54 |
| 83 | 8.26 | Cl 68% | 0.40 | 0.50 | 0.30 | 0.40 |
| 84 | 8.63 | Cl 69% | 0.29 | −0.23 | 0.66 | 0.24 |
| 85 | 8.92 | Cl 63% | 0.56 | 0.41 | 0.51 | 0.49 |
| 86 | 9.01 | Cl 63% | 0.09 | −0.07 | −0.11 | −0.03 |
| 87 | 9.42 | Cl 66% | 0.37 | 0.13 | 0.03 | 0.17 |
| 88 | 10.53 | Cl 71% | 0.09 | 0.22 | 0.11 | 0.14 |
| 89 | 10.66 | Cl 69% | 0.23 | 0.08 | 0.18 | 0.17 |
| 90 | 10.77 | Cl 72% | 0.27 | 0.28 | 0.09 | 0.21 |
| 91 | 15.94 | Si 68% | −0.04 | −0.01 | −0.22 | −0.09 |
| 92 | 16.21 | Si 68% | 0.07 | 0.07 | 0.05 | 0.06 |
| 93 | 16.36 | Si 67% | 0.01 | 0.08 | 0.04 | 0.05 |
| 94 | 16.63 | Si 70% | 0.06 | 0.20 | 0.16 | 0.14 |
| 95 | 16.94 | Si 67% | 0.16 | 0.13 | 0.10 | 0.13 |
| 96 | 17.19 | Si 65% | 0.08 | −0.01 | 0.04 | 0.04 |
| 97 | 17.38 | Si 66% | 0.06 | −0.05 | 0.09 | 0.03 |
| 98 | 17.81 | Si 66% | 0.24 | 0.12 | 0.10 | 0.16 |
| 99 | 18.01 | Si 66% | 0.27 | 0.15 | 0.12 | 0.18 |

Over the whole mesh, with the branches numbered by frequency at each wave vector:

| Branch | Range (THz) | Mean γ | Its standard deviation | Heat capacity at 300 K (k) | Mostly |
| --- | --- | --- | --- | --- | --- |
| 1 | 0.06 to 0.69 | 5.46 | 5.91 | 0.989 | Cl 50% |
| 2 | 0.15 to 0.81 | 1.97 | 0.90 | 0.999 | Cl 53% |
| 3 | 0.27 to 0.92 | 2.27 | 0.93 | 0.999 | Cl 56% |
| 4 | 0.63 to 0.97 | 1.75 | 0.68 | 0.998 | Cl 57% |
| 5 | 0.74 to 1.04 | 2.09 | 0.45 | 0.998 | Cl 59% |
| 6 | 0.90 to 1.10 | 2.12 | 0.52 | 0.998 | Cl 57% |
| 7 | 0.98 to 1.15 | 2.28 | 0.49 | 0.998 | Cl 59% |
| 8 | 1.05 to 1.21 | 2.24 | 0.54 | 0.997 | Cl 56% |
| 9 | 1.12 to 1.29 | 2.36 | 0.48 | 0.997 | Cl 60% |
| 10 | 1.20 to 1.35 | 2.21 | 0.40 | 0.997 | Cl 59% |
| 11 | 1.25 to 1.42 | 1.92 | 0.40 | 0.996 | Cl 59% |
| 12 | 1.33 to 1.45 | 1.91 | 0.39 | 0.996 | Cl 58% |
| 13 | 1.39 to 1.52 | 1.80 | 0.31 | 0.996 | Cl 55% |
| 14 | 1.42 to 1.59 | 1.79 | 0.31 | 0.995 | Cl 56% |
| 15 | 1.51 to 1.67 | 1.79 | 0.27 | 0.995 | Cl 56% |
| 16 | 1.57 to 1.70 | 1.71 | 0.26 | 0.994 | Cl 57% |
| 17 | 1.61 to 1.77 | 1.58 | 0.27 | 0.994 | Cl 56% |
| 18 | 1.71 to 1.84 | 1.63 | 0.25 | 0.993 | Cl 57% |
| 19 | 1.77 to 1.90 | 1.52 | 0.22 | 0.993 | Cl 59% |
| 20 | 1.82 to 1.94 | 1.49 | 0.25 | 0.992 | Cl 58% |
| 21 | 1.88 to 2.00 | 1.45 | 0.26 | 0.992 | Cl 57% |
| 22 | 1.93 to 2.07 | 1.35 | 0.23 | 0.991 | Cl 53% |
| 23 | 2.03 to 2.16 | 1.20 | 0.25 | 0.991 | Cl 50% |
| 24 | 2.11 to 2.21 | 1.30 | 0.19 | 0.990 | Cl 52% |
| 25 | 2.17 to 2.30 | 1.17 | 0.28 | 0.989 | Cl 50% |
| 26 | 2.29 to 2.40 | 1.40 | 0.16 | 0.988 | Cl 55% |
| 27 | 2.38 to 2.47 | 1.33 | 0.17 | 0.988 | Cl 56% |
| 28 | 2.44 to 2.58 | 1.17 | 0.21 | 0.987 | Cl 53% |
| 29 | 2.50 to 2.63 | 1.19 | 0.19 | 0.986 | Cl 55% |
| 30 | 2.56 to 2.69 | 1.16 | 0.22 | 0.985 | Cl 57% |
| 31 | 2.65 to 2.77 | 1.15 | 0.32 | 0.985 | Cl 56% |
| 32 | 2.71 to 2.84 | 1.12 | 0.21 | 0.984 | Cl 54% |
| 33 | 2.81 to 2.99 | 1.36 | 0.23 | 0.982 | Cl 58% |
| 34 | 2.96 to 3.05 | 1.30 | 0.18 | 0.981 | Cl 54% |
| 35 | 3.04 to 3.17 | 1.29 | 0.15 | 0.980 | Cl 49% |
| 36 | 3.11 to 3.25 | 1.09 | 0.19 | 0.979 | Cl 50% |
| 37 | 3.18 to 3.32 | 0.99 | 0.20 | 0.978 | Cl 51% |
| 38 | 3.30 to 3.42 | 1.05 | 0.15 | 0.976 | Cl 55% |
| 39 | 3.34 to 3.53 | 0.84 | 0.13 | 0.975 | Cl 58% |
| 40 | 3.51 to 3.59 | 0.79 | 0.27 | 0.974 | Cl 60% |
| 41 | 3.55 to 3.66 | 0.82 | 0.19 | 0.973 | Cl 62% |
| 42 | 3.61 to 3.72 | 0.86 | 0.22 | 0.972 | Cl 57% |
| 43 | 3.73 to 3.81 | 0.90 | 0.16 | 0.970 | Cl 62% |
| 44 | 3.79 to 3.92 | 0.66 | 0.13 | 0.969 | Cl 62% |
| 45 | 3.88 to 3.97 | 0.73 | 0.18 | 0.968 | Cl 62% |
| 46 | 3.95 to 4.07 | 0.78 | 0.14 | 0.967 | Cl 63% |
| 47 | 3.99 to 4.16 | 0.84 | 0.24 | 0.965 | Cl 62% |
| 48 | 4.07 to 4.24 | 0.88 | 0.19 | 0.964 | Cl 61% |
| 49 | 4.13 to 4.32 | 0.83 | 0.16 | 0.963 | Cl 62% |
| 50 | 4.20 to 4.38 | 0.89 | 0.15 | 0.962 | Cl 54% |
| 51 | 4.36 to 4.43 | 0.83 | 0.16 | 0.960 | Cl 67% |
| 52 | 4.42 to 4.53 | 0.92 | 0.09 | 0.958 | Cl 53% |
| 53 | 4.49 to 4.63 | 1.03 | 0.16 | 0.957 | Cl 58% |
| 54 | 4.63 to 4.73 | 1.02 | 0.22 | 0.955 | Cl 55% |
| 55 | 4.68 to 4.82 | 0.83 | 0.11 | 0.953 | Cl 54% |
| 56 | 4.79 to 4.90 | 0.81 | 0.10 | 0.951 | Cl 56% |
| 57 | 4.87 to 4.99 | 0.78 | 0.11 | 0.950 | Cl 63% |
| 58 | 5.07 to 5.27 | 0.66 | 0.08 | 0.945 | Cl 47% |
| 59 | 5.24 to 5.35 | 0.56 | 0.07 | 0.943 | Cl 56% |
| 60 | 5.35 to 5.45 | 0.43 | 0.07 | 0.940 | Cl 48% |
| 61 | 5.52 to 5.62 | 0.58 | 0.08 | 0.936 | Cl 51% |
| 62 | 5.60 to 5.69 | 0.49 | 0.10 | 0.935 | Cl 55% |
| 63 | 5.71 to 5.87 | 0.65 | 0.11 | 0.932 | Cl 54% |
| 64 | 5.85 to 5.91 | 0.34 | 0.06 | 0.929 | Cl 59% |
| 65 | 5.90 to 5.97 | 0.29 | 0.10 | 0.928 | Cl 61% |
| 66 | 5.95 to 6.01 | 0.44 | 0.06 | 0.927 | Cl 60% |
| 67 | 6.00 to 6.07 | 0.52 | 0.12 | 0.926 | Cl 58% |
| 68 | 6.06 to 6.13 | 0.35 | 0.06 | 0.924 | Cl 57% |
| 69 | 6.13 to 6.25 | 0.62 | 0.12 | 0.923 | Cl 58% |
| 70 | 6.30 to 6.36 | 0.37 | 0.19 | 0.919 | Cl 67% |
| 71 | 6.32 to 6.39 | 0.33 | 0.07 | 0.918 | Cl 65% |
| 72 | 6.38 to 6.56 | 0.60 | 0.13 | 0.916 | Cl 57% |
| 73 | 6.68 to 6.77 | 0.43 | 0.06 | 0.909 | Cl 37% |
| 74 | 6.76 to 6.82 | 0.43 | 0.05 | 0.907 | Cl 37% |
| 75 | 6.82 to 6.93 | 0.42 | 0.05 | 0.905 | Cl 37% |
| 76 | 6.89 to 6.96 | 0.52 | 0.09 | 0.903 | Cl 38% |
| 77 | 7.03 to 7.21 | 0.67 | 0.09 | 0.898 | Na 54% |
| 78 | 7.20 to 7.38 | 0.88 | 0.13 | 0.895 | Na 59% |
| 79 | 7.69 to 7.81 | 0.46 | 0.02 | 0.882 | Cl 70% |
| 80 | 7.82 to 7.98 | 0.38 | 0.02 | 0.876 | Cl 66% |
| 81 | 7.95 to 8.06 | 0.35 | 0.02 | 0.874 | Cl 69% |
| 82 | 8.14 to 8.30 | 0.40 | 0.10 | 0.868 | Cl 74% |
| 83 | 8.26 to 8.42 | 0.43 | 0.08 | 0.863 | Cl 78% |
| 84 | 8.59 to 8.79 | 0.23 | 0.01 | 0.855 | Cl 70% |
| 85 | 8.90 to 9.00 | 0.36 | 0.07 | 0.845 | Cl 63% |
| 86 | 9.01 to 9.16 | 0.12 | 0.06 | 0.842 | Cl 62% |
| 87 | 9.42 to 9.56 | 0.19 | 0.01 | 0.829 | Cl 65% |
| 88 | 10.51 to 10.54 | 0.14 | 0.00 | 0.794 | Cl 71% |
| 89 | 10.61 to 10.67 | 0.16 | 0.01 | 0.790 | Cl 69% |
| 90 | 10.74 to 10.78 | 0.20 | 0.01 | 0.786 | Cl 72% |
| 91 | 15.84 to 16.05 | −0.11 | 0.02 | 0.598 | Si 67% |
| 92 | 16.18 to 16.38 | 0.07 | 0.01 | 0.586 | Si 68% |
| 93 | 16.37 to 16.51 | 0.08 | 0.01 | 0.580 | Si 69% |
| 94 | 16.55 to 16.74 | 0.11 | 0.01 | 0.573 | Si 69% |
| 95 | 16.92 to 17.13 | 0.12 | 0.02 | 0.559 | Si 67% |
| 96 | 17.09 to 17.38 | 0.07 | 0.02 | 0.551 | Si 66% |
| 97 | 17.39 to 17.65 | 0.05 | 0.01 | 0.539 | Si 66% |
| 98 | 17.82 to 17.97 | 0.18 | 0.01 | 0.526 | Si 66% |
| 99 | 17.97 to 18.24 | 0.13 | 0.03 | 0.518 | Si 65% |

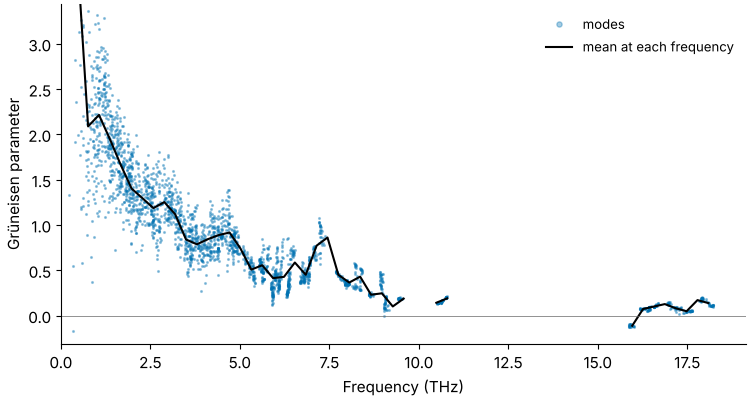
The volume Grüneisen parameters of 2,500 modes of F1 picked at random from the mesh, of which 17 lie outside the plot. A positive one softens as the crystal swells. Modes with a negative one hold 0.8% of the heat capacity at 300 K.

#### Expansion to first order

Warming at a fixed cell builds up a thermal pressure, positive in compression, whose slope with temperature is Σ c·γᵢ/V over the modes, where c is a mode's heat capacity. Letting the cell yield turns that into α = S·Σ c·γ/V. At 300 K, Cv = 2.7407 k per atom and V = 25.654 Å³ per atom, so Cv/V = 1.4750 MPa/K.

| Direction | γ, weighted by heat capacity | Thermal pressure's slope (MPa/K) | α (10⁻⁶/K) |
| --- | --- | --- | --- |
| xx | 0.946 | 1.395 | 31.36 |
| yy | 0.989 | 1.459 | 33.48 |
| zz | 1.118 | 1.649 | 59.10 |
| yz | −0.061 | −0.091 | −19.53 |
| xz | −0.050 | −0.073 | −39.89 |
| xy | 0.031 | 0.046 | 6.62 |

The first three add up to a volume coefficient of 123.9×10⁻⁶/K, and the shears are engineering strains. The tensor's principal values are 20.7, 31.0, 72.2×10⁻⁶/K. Zero-point motion alone swells the static cell by 0.89% in volume. The heat capacity at constant pressure adds T·V·α·C·α, which is 0.1087 k per atom at 300 K.

| T (K) | γ = αBV/Cv | α along a (10⁻⁶/K) | along b | along c | α volume | Volume over the static one (%) | Cp (J/(K mol of atoms)) |
| --- | --- | --- | --- | --- | --- | --- | --- |
| 30 | 1.911 | 10.46 | 14.45 | 33.86 | 53.09 | 0.962 | 5.233 |
| 40 | 1.719 | 13.48 | 19.85 | 40.20 | 66.98 | 1.023 | 7.352 |
| 50 | 1.581 | 16.16 | 23.48 | 45.13 | 77.67 | 1.095 | 9.286 |
| 75 | 1.368 | 21.29 | 28.05 | 53.77 | 95.38 | 1.314 | 13.231 |
| 100 | 1.253 | 24.60 | 29.91 | 58.94 | 105.53 | 1.566 | 16.031 |
| 125 | 1.184 | 26.74 | 30.84 | 62.09 | 111.68 | 1.838 | 18.025 |
| 150 | 1.137 | 28.17 | 31.39 | 64.09 | 115.62 | 2.122 | 19.495 |
| 200 | 1.078 | 29.86 | 32.00 | 66.33 | 120.15 | 2.713 | 21.502 |
| 250 | 1.043 | 30.79 | 32.33 | 67.48 | 122.54 | 3.320 | 22.796 |
| 300 | 1.021 | 31.34 | 32.53 | 68.13 | 123.94 | 3.937 | 23.691 |
| 350 | 1.007 | 31.69 | 32.66 | 68.54 | 124.82 | 4.559 | 24.350 |
| 400 | 0.997 | 31.93 | 32.74 | 68.81 | 125.41 | 5.185 | 24.860 |
| 450 | 0.990 | 32.10 | 32.81 | 68.99 | 125.83 | 5.813 | 25.274 |

Under 30 K the mesh is too coarse for the few modes that count. By 500 K the strain from warming has passed 1.7% in the mean or 3% in one direction, and a theory of first order gives no value.

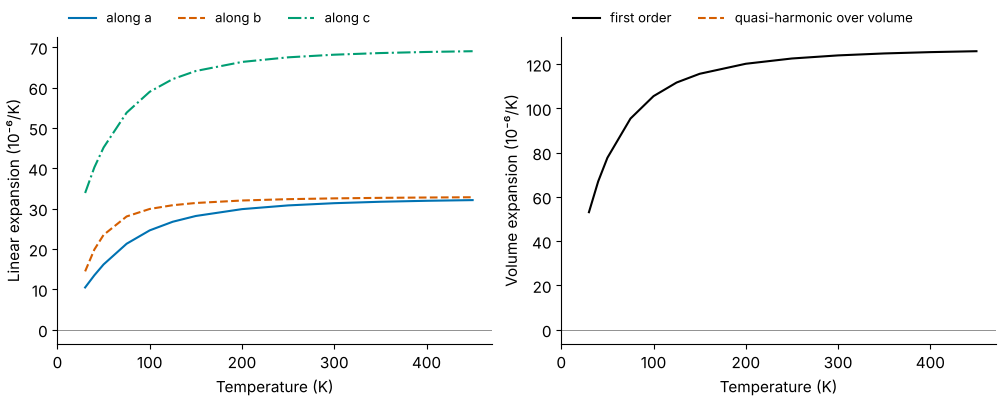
The coefficients of thermal expansion of F1, along the conventional cell's axes to first order (left) and of its volume (right). The first-order curves end before the strain from warming passes 1.7% in the mean or 3% in one direction. The quasi-harmonic curve ends where its least free energy leaves the volumes in the fit, or at 1,000 K.

#### The quasi-harmonic approximation over volume

At each of these volumes the cell's shape and the atoms were relaxed in the static potential, and the phonons were calculated again. Energies are in meV per atom, the static one being measured from the static minimum.

| Change (%) | Volume (Å³/atom) | Static energy | Static pressure (GPa) | Lowest mode (THz) | Mean (THz) | Phonons' free energy at 0 K | 300 K | 600 K | 900 K | In the fit |
| --- | --- | --- | --- | --- | --- | --- | --- | --- | --- | --- |
| −3.5 | 24.756 | 1.32 | 0.496 | 0.05 | 5.589 | 34.67 | −27.78 | −169.08 | −349.68 | yes |
| −2.0 | 25.141 | 0.41 | 0.266 | 0.05 | 5.540 | 34.37 | −29.00 | −171.46 | −353.23 | yes |
| −1.0 | 25.397 | 0.10 | 0.127 | 0.06 | 5.510 | 34.18 | −29.77 | −172.96 | −355.47 | yes |
| 0.0 | 25.654 | 0.00 | 0.000 | 0.09i | 5.483 | 34.01 | −30.42 | −174.22 | −357.33 | yes |
| 1.0 | 25.910 | 0.10 | −0.116 | 0.28i | 5.452 | 33.82 | −31.28 | −175.88 | −359.78 | yes |
| 2.0 | 26.167 | 0.36 | −0.221 | 0.36i | 5.429 | 33.68 | −31.69 | −176.58 | −360.75 | no |
| 3.5 | 26.552 | 1.06 | −0.359 | 0.28i | 5.393 | 33.45 | −32.86 | −178.93 | −364.32 | no |
| 5.0 | 26.936 | 2.07 | −0.477 | 0.23i | 5.359 | 33.25 | −33.93 | −181.05 | −367.51 | no |
| 7.0 | 27.449 | 3.81 | −0.597 | 0.36i | 5.321 | 33.01 | −34.81 | −182.52 | −369.48 | no |
| 9.5 | 28.091 | 6.11 | −0.616 | 0.41i | 5.309 | 32.94 | −35.69 | −184.29 | −372.14 | no |

Modes that are imaginary or under 0.1 THz are left out of the sums, and take their entropy with them. So the fit uses the longest run of volumes round the static one in which a real lowest mode keeps a third of its frequency, the share that is left out changes by under 0.05%, the cell relaxed, and the results lie on smooth curves.

The static energy is fitted by a third-order Birch–Murnaghan curve, which gives the calculated pressures within 0.01 GPa, and the phonons' free energy by a parabola, which misses it at 300 K by at most 0.080 meV per atom. Their sum F is least at the equilibrium volume. There B = V·∂²F/∂V², α = (∂s/∂V)/B with s the entropy, and Cp = Cv + T·V·B·α².

| T (K) | Volume (Å³/atom) | B (GPa) | α volume (10⁻⁶/K) | The same to first order | Cp (J/(K mol of atoms)) |
| --- | --- | --- | --- | --- | --- |
| 0 | 25.8865 | 11.8 | 0.0 | 0.0 | 0.000 |

By 40 K the least free energy has left the volumes in the fit, and no value is given.

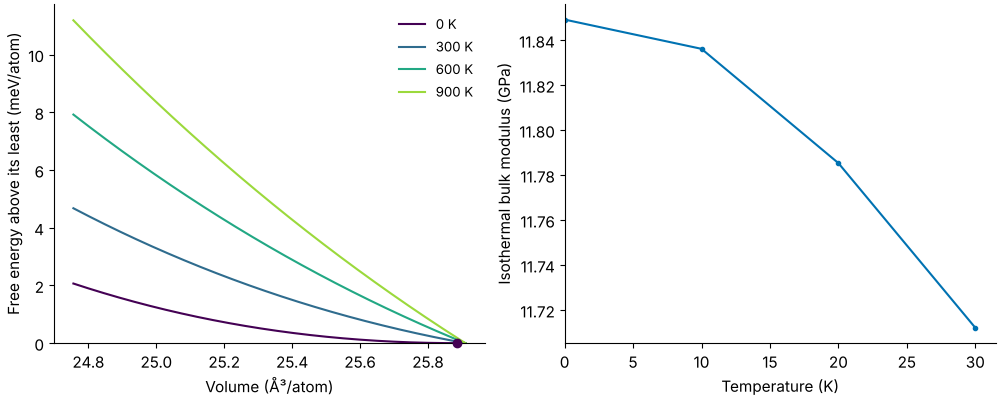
The fitted quasi-harmonic free energy of F1 against volume, each curve measured from its own lowest value, with a dot on each minimum that lies inside the range (left). The bulk modulus is the curvature at the minimum (right).

#### Error bars

The first-order calculation was repeated with a supercell of 693 atoms, a mesh of 8×6×4 and strains of ±1.0%. Its lowest mode is 0.04i THz. At 300 K the two runs give the following.

| Run | α along a (10⁻⁶/K) | along b | along c | α volume | γ = αBV/Cv | Static B (GPa) | Cp (J/(K mol of atoms)) | Entropy (J/(K mol of atoms)) |
| --- | --- | --- | --- | --- | --- | --- | --- | --- |
| Main | 31.34 | 32.53 | 68.13 | 123.94 | 1.02 | 12.16 | 23.69 | 37.19 |
| Repeated | 32.39 | 54.44 | 38.78 | 119.09 | 0.98 | 12.13 | 23.66 | 37.19 |

The potential was tested against r²SCAN+rVV10 in a cell of 33 atoms of F1, at rest and with every atom moved at random by about 0.06 Å along each axis, one way and then the opposite way. The part of the forces that changes sign is harmonic, and the part that keeps its sign is anharmonic.

| Part | DFT's rms force (eV/Å) | The potential's over DFT's, by least squares | Rms miss |
| --- | --- | --- | --- |
| Harmonic | 0.6246 | 1.02 | 3% |
| Anharmonic | 0.1397 | 1.01 | 4% |

Scaling each set of constants to match DFT gives a further row. The expansion goes as the cubic constants over the square of the harmonic ones, γ as their plain ratio, B as the harmonic ones, and the entropy as −1.5R times their logarithm.

| Value | Source | Arithmetic | Change |
| --- | --- | --- | --- |
| Volume expansion, first order (10⁻⁶/K) | supercell, mesh and strain | 119.09 − 123.94 | −4.85 |
| Volume expansion, first order (10⁻⁶/K) | the potential against DFT | 123.94 × (1.02²/1.01 − 1) | 3.73 |
| Grüneisen parameter, αBV/Cv | supercell, mesh and strain | 0.98 − 1.02 | −0.04 |
| Grüneisen parameter, αBV/Cv | the potential against DFT | 1.02 × (1.02/1.01 − 1) | 0.01 |
| Cp (J/(K mol of atoms)) | supercell, mesh and strain | 23.66 − 23.69 | −0.03 |
| Cp (J/(K mol of atoms)) | the expansion's bar | 2 × 6.12/123.94 × 0.90, which is Cp − Cv | 0.09 |
| Vibrational entropy (J/(K mol of atoms)) | supercell, mesh and strain | 37.19 − 37.19 | 0.00 |
| Vibrational entropy (J/(K mol of atoms)) | the potential against DFT | 1.5R × ln 1.02 | 0.25 |
| Static bulk modulus (GPa) | supercell, mesh and strain | 12.13 − 12.16 | −0.03 |
| Static bulk modulus (GPa) | the potential against DFT | 12.16 × (1/1.02 − 1) | −0.24 |

A value's bar is the root of the sum of the squares of its changes, and at least one in the last place that is printed.

### The polymorph's values

| At 300 K | Value | Error bar | The bar covers |
| --- | --- | --- | --- |
| Volume expansion, first order (10⁻⁶/K) | 123.9 | ±6.1 | supercell, mesh and strain; the potential against DFT |
| Grüneisen parameter, αBV/Cv | 1.02 | ±0.04 | supercell, mesh and strain; the potential against DFT |
| Cp (J/(K mol of atoms)) | 23.69 | ±0.09 | supercell, mesh and strain; the expansion's bar |
| Vibrational entropy (J/(K mol of atoms)) | 37.19 | ±0.25 | supercell, mesh and strain; the potential against DFT |
| Static bulk modulus (GPa) | 12.2 | ±0.2 | supercell, mesh and strain; the potential against DFT |
| Cp (J/(g K)) | 0.586 | ±0.002 | supercell, mesh and strain; the expansion's bar |
| Debye temperature of the hot limit, from the mean square frequency (K) | 436 | not calculated | nothing |

The linear expansion of F1 at 300 K, to first order and in 10⁻⁶/K, is:

| Run | Along a | Along b | Along c | Least principal value | Middle | Greatest |
| --- | --- | --- | --- | --- | --- | --- |
| Main | 31.3 | 32.5 | 68.1 | 20.7 | 31.0 | 72.2 |
| Repeated with other settings | 32.4 | 54.4 | 38.8 | 15.1 | 31.9 | 72.1 |

As a test, six supercells were drawn from the harmonic phonons' own distribution of displacements, with zero-point motion. This is the rms force that the harmonic constants miss in them, as a share of the whole, at the first of 100, 300 and 600 K where it passes 40%. The test's supercell is smaller than the phonons', and has harmonic constants of its own. A large share need not shift an element's mean frequency much.

| T (K) | All atoms of F1 | Na | Si | Cl | Cu | Zn | Se |
| --- | --- | --- | --- | --- | --- | --- | --- |
| 300 | 37% | 49% | 28% | 42% | 44% | 31% | 31% |
| 600 | 78% | 96% | 37% | 81% | 49% | 41% | 46% |

No bar covers anharmonicity beyond the quasi-harmonic level or the functional's error. The test against DFT enters only as overall ratios of the forces in a fixed cell, and strains nothing, so the potential's error can be far over these bars, most of all in the bulk modulus. The two runs' linear values differ by over half of their range, so the anisotropy isn't resolved. For F1 the route over volume gave too little to compare with, so the expansion's bar lacks the two theories' difference, which may be its largest part. In F1 78% of the rms force at 600 K isn't harmonic, so its values at that temperature and above are rough. For Na in F1 49% of the rms force isn't harmonic at 300 K, so that element's motion is rough from there. No separate long-range electric term is added to the phonons, so the splitting of longitudinal from transverse optical modes is missing at Γ and rough near it. Values above room temperature assume that the phase survives.

## Optical properties of Na5Zn3CuSi3Se3Cl18 in polymorph F1

Values are for ordering F1-1 (P1) alone. It stands for 100% of this polymorph's weight at 300 K, which includes any orderings that have no DFT of their own.

#### Set-up

The cell has 33 atoms, and these vectors in Å, which fix the axes x, y and z and all fractional coordinates: a₁ = (6.8110, 0.0119, -0.0011); a₂ = (-1.3022, 9.4542, 0.0150); a₃ = (-2.8107, -1.6430, 12.9414). The ground state is that of r²SCAN+rVV10 in VASP, at 600 eV on a 3×2×2 mesh, with 238 valence electrons.

```
       N       E                     dE             d eps       ncg     rms          rms(c)
DAV:   1    -0.272001674320E+03   -0.27200E+03   -0.65427E+00  3528   0.138E+01    0.478E+00
DAV:   2    -0.271911339699E+03    0.90335E-01   -0.11577E+00  4080   0.152E+01    0.332E+00
DAV:   3    -0.271904882837E+03    0.64569E-02   -0.18208E-01  4368   0.343E+00    0.197E+00
DAV:   4    -0.271902682035E+03    0.22008E-02   -0.49317E-02  4304   0.227E+00    0.252E-01
DAV:   5    -0.271902170233E+03    0.51180E-03   -0.14444E-02  4312   0.108E+00    0.175E-01
DAV:   6    -0.271901866821E+03    0.30341E-03   -0.11345E-03  4584   0.250E-01    0.133E-01
DAV:   7    -0.271901480979E+03    0.38584E-03   -0.46191E-04  4016   0.114E-01    0.391E-02
DAV:   8    -0.271901359909E+03    0.12107E-03   -0.94643E-05  3600   0.690E-02    0.246E-02
DAV:   9    -0.271901319588E+03    0.40321E-04   -0.32624E-05  2576   0.537E-02    0.110E-02
DAV:  10    -0.271901298886E+03    0.20702E-04   -0.87649E-05  3304   0.557E-02    0.896E-03
DAV:  11    -0.271901303619E+03   -0.47332E-05   -0.44050E-05  2592   0.322E-02
   1 F= -.27190130E+03 E0= -.27190130E+03  d E =-.166990E-14
```

Its density was then held while many empty bands were found on other meshes. ε₂ is the sum of the squared dipoles of all the vertical transitions at each energy, integrated by tetrahedra, and ε₁ follows from it by the Kramers–Kronig relation. This treats electrons and holes as independent, so it has no excitons, no local fields and no transitions that need a phonon. These are the optical run's main settings.

```
ENCUT = 600
NBANDS = 356
ISMEAR = -5
SIGMA = 0.03
METAGGA = R2SCAN
LUSE_VDW = True
BPARAM = 11.95
CPARAM = 0.0093
ICHARG = 11
LOPTICS = True
OMEGAMAX = 120
NEDOS = 12001
CSHIFT = 1e-06
```

#### Convergence

On the 4×2×1 mesh VASP's real part begins with the static tensor:

```
  frequency dependent      REAL DIELECTRIC FUNCTION (independent particle, no local field effects) density-density
     E(ev)        X           Y           Z          XY          YZ          ZX
    0.000000    3.248728    3.338584    3.277226   -0.050468   -0.005693    0.005660
```

On the 5×3×2 mesh VASP's real part begins with the static tensor:

```
  frequency dependent      REAL DIELECTRIC FUNCTION (independent particle, no local field effects) density-density
     E(ev)        X           Y           Z          XY          YZ          ZX
    0.000000    3.247386    3.335781    3.262397   -0.050652   -0.003770    0.008876
```

| Mesh | Distinct points | Bands | Complete to (eV) | Least direct gap (eV) | ε₁(0) along x | Along y | Along z | Mean |
| --- | --- | --- | --- | --- | --- | --- | --- | --- |
| 4×2×1 | 6 | 368 | 23.64 | 2.994 | 3.249 | 3.339 | 3.277 | 3.288 |
| 5×3×2 | 16 | 368 | 23.68 | 2.994 | 3.247 | 3.336 | 3.262 | 3.282 |

A run is complete up to its top band's lowest level, measured from the valence top. VASP rounds the number of bands up to suit its processors, so two meshes can have unlike numbers. The finer mesh is the one used from here on. As a check, the static limit was also summed directly from the dipoles at the mesh's points, as ε = 1 + (8π e²/V) Σ w r²/ΔE, where r² is the squared dipole as a mean over x, y and z, with e² = 14.400 eV Å, V = 833.67 Å³ and w each point's weight with its spins. That gives 3.280, against 3.282 from VASP. Up to 21 eV, where both runs are complete, this sum is 3.244 on the coarser mesh and 3.237 on the finer. The table shows how this sum and the oscillator strengths build up with the transitions' energy.

| Up to (eV) | ε₁(0) so far | Electrons' worth of strength |
| --- | --- | --- |
| 3 | 1.001 | 0.00 |
| 4 | 1.035 | 0.28 |
| 5 | 1.109 | 1.20 |
| 6 | 1.256 | 4.01 |
| 7 | 1.531 | 11.07 |
| 8 | 1.798 | 20.16 |
| 9 | 2.070 | 32.08 |
| 10 | 2.341 | 46.90 |
| 12 | 2.772 | 78.02 |
| 14 | 2.999 | 100.86 |
| 16 | 3.115 | 116.41 |
| 18 | 3.183 | 128.15 |
| 20 | 3.223 | 136.95 |
| 22 | 3.248 | 143.46 |
| 24 | 3.262 | 148.03 |
| 26 | 3.270 | 150.98 |
| 28 | 3.273 | 152.37 |
| 30 | 3.275 | 153.10 |
| all | 3.280 | 157.55 |

A complete set of bands would give about the cell's 238 electrons, so 80 are missing, all in transitions above 23.68 eV. One electron's strength at the energy ΔE adds (4π e² ħ²/mV)/ΔE² = 1.65 eV²/ΔE² to the static permittivity. So the permittivity here is too low, by at most 80 × 1.65/23.68² = 0.24, and by less as far as those transitions lie higher.

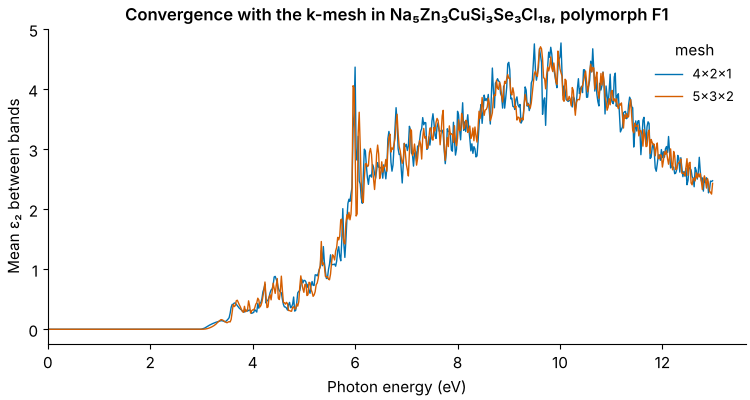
The mean ε₂ of transitions between bands on each k-mesh, as calculated, with no shift and no further smoothing.

#### The gap

The band edges were sought on the finer mesh and in a further run at the held density, at Γ and at the band edges' own points. These are VASP's levels in eV round the gap, where the edges and the least direct gap lie.

```
 k-point     2 :       0.0000    0.3333    0.0000
  band No.  band energies     occupation
    118       1.6267      2.00000
    119       1.6919      2.00000
    120       4.9749      0.00000
    121       5.1936      0.00000
 k-point     1 :       0.0000    0.0000    0.0000
  band No.  band energies     occupation
    118       1.6235      2.00000
    119       1.6894      2.00000
    120       4.6830      0.00000
    121       5.1412      0.00000
```

So r²SCAN+rVV10 has the valence top at (0, 0.333, 0) and the conduction bottom at Γ, and its gap is 4.6830 − 1.6919 = 2.991 eV. The least direct gap is 2.994 eV, at Γ.

A semilocal functional tends to make gaps too narrow, so the levels were calculated again in the hybrid HSE06. A gap needs fewer k-points than a spectrum does. It was run at 500 eV on a 3×2×2 mesh, with the band edges' own points added at no weight where the mesh lacks them. r²SCAN was run first with the same settings and no rVV10, to give the starting orbitals and a gap to compare with.

```
 k-point     3 :       0.0000    0.5000    0.0000
  band No.  band energies     occupation
    118       1.6512      2.00000
    119       1.7179      2.00000
    120       5.1160      0.00000
    121       5.2938      0.00000
 k-point     1 :       0.0000    0.0000    0.0000
  band No.  band energies     occupation
    118       1.6470      2.00000
    119       1.7146      2.00000
    120       4.7526      0.00000
    121       5.1756      0.00000
```

Its gap is 4.7526 − 1.7179 = 3.035 eV, and its least direct gap among these few points 3.038 eV. The hybrid then took these settings and cycles.

```
ENCUT = 500
NBANDS = 144
GGA = PE
LHFCALC = True
HFSCREEN = 0.20787
PRECFOCK = Fast
```

```
       N       E                     dE             d eps       ncg     rms          rms(c)
DAV:   1    -0.137400529831E+03   -0.13740E+03   -0.28613E+00  4176   0.285E+01    0.319E+00
DAV:   2    -0.137454331165E+03   -0.53801E-01   -0.62838E-01  4000   0.444E+00    0.312E+00
DAV:   3    -0.137447913944E+03    0.64172E-02   -0.50602E-02  4560   0.216E+00    0.258E+00
DAV:   4    -0.137446338902E+03    0.15750E-02   -0.13074E-02  3968   0.849E-01    0.197E+00
DAV:   5    -0.137445594777E+03    0.74412E-03   -0.15155E-03  2448   0.327E-01    0.148E+00
DAV:   6    -0.137445357031E+03    0.23775E-03   -0.14586E-03  2224   0.165E-01    0.111E+00
DAV:   7    -0.137445279840E+03    0.77191E-04   -0.38105E-04  1728   0.132E-01
   1 F= -.13744528E+03 E0= -.13744528E+03  d E =-.238294E-11
```

These are its levels at every point that was run.

```
 k-point     1 :       0.0000    0.0000    0.0000
  band No.  band energies     occupation
    118       0.7168      2.00000
    119       0.8010      2.00000
    120       4.9433      0.00000
    121       5.4604      0.00000
 k-point     2 :       0.3333    0.0000    0.0000
  band No.  band energies     occupation
    118       0.5777      2.00000
    119       0.6756      2.00000
    120       5.3913      0.00000
    121       5.7081      0.00000
 k-point     3 :       0.0000    0.5000    0.0000
  band No.  band energies     occupation
    118       0.7226      2.00000
    119       0.8036      2.00000
    120       5.3860      0.00000
    121       5.5900      0.00000
 k-point     4 :       0.3333    0.5000    0.0000
  band No.  band energies     occupation
    118       0.5908      2.00000
    119       0.6838      2.00000
    120       5.4496      0.00000
    121       5.7534      0.00000
 k-point     5 :       0.0000    0.0000    0.5000
  band No.  band energies     occupation
    118       0.6952      2.00000
    119       0.8009      2.00000
    120       5.2191      0.00000
    121       5.4556      0.00000
 k-point     6 :       0.3333    0.0000    0.5000
  band No.  band energies     occupation
    118       0.5789      2.00000
    119       0.6672      2.00000
    120       5.4280      0.00000
    121       5.7466      0.00000
 k-point     7 :       0.0000    0.5000    0.5000
  band No.  band energies     occupation
    118       0.7118      2.00000
    119       0.8036      2.00000
    120       5.4217      0.00000
    121       5.5749      0.00000
 k-point     8 :       0.3333    0.5000    0.5000
  band No.  band energies     occupation
    118       0.5920      2.00000
    119       0.6814      2.00000
    120       5.4739      0.00000
    121       5.7462      0.00000
 k-point     9 :       0.0000    0.3333    0.0000
  band No.  band energies     occupation
    118       0.7213      2.00000
    119       0.8031      2.00000
    120       5.2618      0.00000
    121       5.5135      0.00000
```

The valence top lies at (0, 0.5, 0) and the conduction bottom at Γ, so the gap is 4.9433 − 0.8036 = 4.140 eV. Among these points the least direct gap is 4.142 eV, at Γ. At the same settings the hybrid thus changes the gap by +1.105 eV. Those settings, with no rVV10, a lower cutoff and fewer points, take the gap from r²SCAN+rVV10's 2.991 to 3.035 eV, which no error bar here covers. Against the gap of the spectrum's own bands, HSE06's lies 4.1397 − 2.9911 = 1.1486 eV higher. Moving all their empty levels up by that puts their least direct gap at 2.994 + 1.149 = 4.14 eV.

For an error bar both were run again on a 2×2×1 mesh. First r²SCAN, then HSE06:

```
 k-point     3 :       0.0000    0.5000    0.0000
  band No.  band energies     occupation
    118       1.6532      2.00000
    119       1.7201      2.00000
    120       5.1169      0.00000
    121       5.2950      0.00000
 k-point     1 :       0.0000    0.0000    0.0000
  band No.  band energies     occupation
    118       1.6490      2.00000
    119       1.7168      2.00000
    120       4.7534      0.00000
    121       5.1766      0.00000
```

```
 k-point     3 :       0.0000    0.5000    0.0000
  band No.  band energies     occupation
    118       0.7237      2.00000
    119       0.8044      2.00000
    120       5.3874      0.00000
    121       5.5920      0.00000
 k-point     1 :       0.0000    0.0000    0.0000
  band No.  band energies     occupation
    118       0.7179      2.00000
    119       0.8018      2.00000
    120       4.9454      0.00000
    121       5.4616      0.00000
```

Here the gaps are 4.7534 − 1.7201 = 3.033 eV and 4.9454 − 0.8044 = 4.141 eV, so the hybrid's change is +1.108 eV. HSE06's gaps on the two meshes differ by |4.1397 − 4.1410| = 0.0013 eV.

Heavy atoms' orbitals make up part of the band edges, so r²SCAN was also run with spinors and spin–orbit coupling, self-consistently on a 2×2×1 mesh with the band edges' own points added. Without the coupling it gave edges that are already printed above. These are the edges with it, where each level holds one electron.

```
 k-point     5 :       0.0000    0.3333    0.0000
  band No.  band energies     occupation
    235       1.6350      1.00000
    236       1.6376      1.00000
    237       1.7489      1.00000
    238       1.7512      1.00000
    239       5.0195      0.00000
    240       5.0314      0.00000
    241       5.2306      0.00000
    242       5.2393      0.00000
 k-point     1 :       0.0000    0.0000    0.0000
  band No.  band energies     occupation
    235       1.6333      1.00000
    236       1.6333      1.00000
    237       1.7477      1.00000
    238       1.7477      1.00000
    239       4.7533      0.00000
    240       4.7533      0.00000
    241       5.1762      0.00000
    242       5.1762      0.00000
```

The gap goes from 4.7534 − 1.7201 = 3.033 eV to 4.7533 − 1.7512 = 3.002 eV, a change of -0.031 eV. Added to HSE06's gap, that gives 4.11 eV. The spectrum below leaves the coupling out.

#### Which transitions are allowed

A transition's oscillator strength along an axis is f = ΔE |r|² / (ħ²/2m), with r the dipole between its two states, read from VASP's file WAVEDER. It is added up over degenerate levels, for one spin. ħ²/2m is 3.810 eV Å². Here and below, physical constants are CODATA's. V1 is the highest filled band and C1 the lowest empty one. Here a transition counts as allowed if f reaches 0.05 along some axis, as forbidden if it stays under 0.001, and as weak in between. These are the lowest at the points of the further run, among those from at most the 11 highest filled bands to at most the 7 lowest empty ones, with r²SCAN+rVV10's own energies.

At Γ:

| ΔE (eV) | From | To | r² along x, y, z (Å²) | f along x | f along y | f along z | Kind |
| --- | --- | --- | --- | --- | --- | --- | --- |
| 2.994 | V1 (Cu d 79% and Se p 11%) | C1 (Cl s 21%, Zn s 18%, Si s 17%, Cl p 12% and Se s 11%) | 0.1349, 0.0065, 0.1122 | 0.1060 | 0.0051 | 0.0882 | allowed |
| 3.059 | V2 (Cu d 75% and Se p 13%) | C1 (Cl s 21%, Zn s 18%, Si s 17%, Cl p 12% and Se s 11%) | 0.1838, 0.0029, 0.1482 | 0.1476 | 0.0023 | 0.1190 | allowed |
| 3.452 | V1 (Cu d 79% and Se p 11%) | C2 (Si s 41%, Cl p 22% and Se p 17%) | 0.0083, 0.0004, 0.0116 | 0.0075 | 0.0003 | 0.0105 | weak |
| 3.518 | V2 (Cu d 75% and Se p 13%) | C2 (Si s 41%, Cl p 22% and Se p 17%) | 0.0195, 0.0001, 0.0095 | 0.0180 | 0.0001 | 0.0088 | weak |
| 3.556 | V1 (Cu d 79% and Se p 11%) | C3 (Si s 35%, Cl p 21% and Se p 15%) | 0.0608, 0.0064, 0.0551 | 0.0568 | 0.0060 | 0.0515 | allowed |
| 3.622 | V2 (Cu d 75% and Se p 13%) | C3 (Si s 35%, Cl p 21% and Se p 15%) | 0.0592, 0.0000, 0.0494 | 0.0563 | 0.0000 | 0.0469 | allowed |
| 3.634 | V3 (Cu d 94%) | C1 (Cl s 21%, Zn s 18%, Si s 17%, Cl p 12% and Se s 11%) | 0.0012, 0.0000, 0.0000 | 0.0012 | 0.0000 | 0.0000 | weak |
| 3.651 | V4 (Cu d 95%) | C1 (Cl s 21%, Zn s 18%, Si s 17%, Cl p 12% and Se s 11%) | 0.0020, 0.0010, 0.0023 | 0.0019 | 0.0009 | 0.0022 | weak |
| 3.798 | V5 (Cu d 96%) | C1 (Cl s 21%, Zn s 18%, Si s 17%, Cl p 12% and Se s 11%) | 0.0030, 0.0038, 0.0001 | 0.0029 | 0.0038 | 0.0001 | weak |
| 3.860 | V1 (Cu d 79% and Se p 11%) | C4 (Si s 36%, Cl p 24% and Se p 15%) | 0.0298, 0.0001, 0.0008 | 0.0301 | 0.0001 | 0.0008 | weak |
| 3.926 | V2 (Cu d 75% and Se p 13%) | C4 (Si s 36%, Cl p 24% and Se p 15%) | 0.0319, 0.0005, 0.0106 | 0.0328 | 0.0005 | 0.0109 | weak |
| 4.092 | V3 (Cu d 94%) | C2 (Si s 41%, Cl p 22% and Se p 17%) | 0.0006, 0.0015, 0.0004 | 0.0006 | 0.0016 | 0.0005 | weak |

At (0, 0.333, 0):

| ΔE (eV) | From | To | r² along x, y, z (Å²) | f along x | f along y | f along z | Kind |
| --- | --- | --- | --- | --- | --- | --- | --- |
| 3.283 | V1 (Cu d 79% and Se p 11%) | C1 (Si s 26%, Cl p 20%, Cl s 14%, Zn s 12% and Se p 12%) | 0.0675, 0.0023, 0.0485 | 0.0582 | 0.0019 | 0.0418 | allowed |
| 3.348 | V2 (Cu d 75% and Se p 13%) | C1 (Si s 26%, Cl p 20%, Cl s 14%, Zn s 12% and Se p 12%) | 0.0957, 0.0066, 0.0723 | 0.0841 | 0.0058 | 0.0635 | allowed |
| 3.502 | V1 (Cu d 79% and Se p 11%) | C2 (Si s 31%, Cl p 21% and Se p 14%) | 0.0631, 0.0008, 0.0416 | 0.0580 | 0.0007 | 0.0383 | allowed |
| 3.567 | V2 (Cu d 75% and Se p 13%) | C2 (Si s 31%, Cl p 21% and Se p 14%) | 0.0828, 0.0001, 0.0504 | 0.0775 | 0.0001 | 0.0472 | allowed |
| 3.596 | V1 (Cu d 79% and Se p 11%) | C3 (Si s 32%, Cl p 22% and Se p 14%) | 0.0693, 0.0004, 0.0480 | 0.0654 | 0.0004 | 0.0453 | allowed |
| 3.662 | V2 (Cu d 75% and Se p 13%) | C3 (Si s 32%, Cl p 22% and Se p 14%) | 0.0790, 0.0005, 0.0505 | 0.0760 | 0.0005 | 0.0485 | allowed |
| 3.849 | V1 (Cu d 79% and Se p 11%) | C4 (Si s 36%, Cl p 24% and Se p 15%) | 0.0165, 0.0032, 0.0022 | 0.0167 | 0.0033 | 0.0023 | weak |
| 3.897 | V3 (Cu d 93%) | C1 (Si s 26%, Cl p 20%, Cl s 14%, Zn s 12% and Se p 12%) | 0.0020, 0.0014, 0.0005 | 0.0020 | 0.0014 | 0.0006 | weak |
| 3.914 | V2 (Cu d 75% and Se p 13%) | C4 (Si s 36%, Cl p 24% and Se p 15%) | 0.0223, 0.0024, 0.0185 | 0.0229 | 0.0024 | 0.0190 | weak |
| 3.949 | V4 (Cu d 95%) | C1 (Si s 26%, Cl p 20%, Cl s 14%, Zn s 12% and Se p 12%) | 0.0062, 0.0088, 0.0067 | 0.0065 | 0.0091 | 0.0069 | weak |
| 4.000 | V1 (Cu d 79% and Se p 11%) | C5 (Zn s 30%, Cl p 21% and Si p 18%) | 0.0031, 0.0412, 0.0018 | 0.0033 | 0.0433 | 0.0019 | weak |
| 4.066 | V2 (Cu d 75% and Se p 13%) | C5 (Zn s 30%, Cl p 21% and Si p 18%) | 0.0079, 0.0081, 0.0075 | 0.0085 | 0.0086 | 0.0080 | weak |

The lowest transition, at Γ, goes from Cu d 79% and Se p 11% to Cl s 21%, Zn s 18%, Si s 17%, Cl p 12% and Se s 11%. It is allowed, with f = 0.106 along x.

#### The spectrum

These are rows of VASP's imaginary part, every 0.1 eV and then every 0.5, on the 5×3×2 mesh, from just under the gap, before any shift.

```
  frequency dependent IMAGINARY DIELECTRIC FUNCTION (independent particle, no local field effects) density-density
     E(ev)      X         Y         Z        XY        YZ        ZX
    2.700000    0.000000    0.000000    0.000000    0.000000    0.000000    0.000000
    2.800000    0.000000    0.000000    0.000000    0.000000    0.000000    0.000000
    2.900000    0.000000    0.000000    0.000000    0.000000    0.000000    0.000000
    3.000000    0.000040    0.000002    0.000031   -0.000007    0.000006   -0.000034
    3.100000    0.012921    0.000725    0.009991   -0.002401    0.001413   -0.007648
    3.200000    0.064020    0.003582    0.049090   -0.012028    0.002844   -0.015555
    3.300000    0.167837    0.010767    0.125990   -0.028978    0.002788   -0.026157
    3.400000    0.246925    0.036457    0.193894   -0.056576   -0.022031    0.033799
    3.500000    0.145270    0.053035    0.122076   -0.042330   -0.026050    0.017224
    3.600000    0.491641    0.055303    0.276357   -0.070658   -0.022543   -0.089582
    3.700000    0.903219    0.037564    0.504908   -0.040313   -0.037050    0.120902
    3.800000    0.547661    0.046118    0.301941   -0.026606   -0.058228    0.122496
    3.900000    0.527590    0.120971    0.321302    0.005944   -0.071096    0.064541
    4.000000    0.453833    0.252891    0.282357   -0.044737   -0.000254    0.131983
    4.100000    0.725185    0.354711    0.502196   -0.223873   -0.024230    0.235170
    4.200000    0.834815    0.600456    0.312922   -0.356884    0.061247    0.057190
    4.300000    0.427733    0.430890    0.232839   -0.143328    0.011207    0.063795
    4.400000    0.705984    0.991270    0.585560   -0.246289    0.219833   -0.088980
    4.500000    0.420911    0.635853    0.375167   -0.297351    0.266157   -0.166918
    4.600000    0.444148    0.606356    0.270642   -0.242954    0.196792   -0.128996
    4.700000    0.360902    0.282921    0.255943   -0.040497    0.056887   -0.107035
    4.800000    0.259769    0.617942    0.220951   -0.020147    0.051784   -0.048893
    4.900000    0.326463    0.661722    0.363079    0.047424    0.020825    0.033980
    5.000000    0.384206    0.702874    0.744952    0.084376    0.010929    0.101453
    5.100000    0.599327    0.861550    0.977956   -0.007406   -0.043443   -0.265838
    5.200000    0.475779    0.445029    0.819701    0.080266   -0.067208   -0.158999
    5.300000    0.961448    0.666197    1.700127    0.075854   -0.246849   -0.670309
    5.400000    0.572983    1.179227    1.362511    0.229388   -0.487688   -0.222478
    5.500000    0.575062    1.209406    0.676330    0.048228   -0.114067   -0.006433
    5.600000    0.837450    1.396156    1.156578    0.113544   -0.299872   -0.038379
    5.700000    1.127119    2.086117    1.289371   -0.066686   -0.394388    0.125616
    5.800000    0.993460    1.691566    1.521276   -0.120424   -0.483601    0.060658
    5.900000    1.128942    2.469836    1.819608   -0.148605   -0.799135    0.122846
    6.000000    1.920227    4.530697    2.448552   -0.983751    0.038450    0.224811
    6.100000    1.847660    4.755587    2.825320   -1.200389   -0.836446    0.400032
    6.200000    2.011123    4.236732    2.219042   -0.703877    0.069722    0.076203
    6.300000    2.031337    3.947908    3.185562   -0.126311    0.603540    0.246170
    6.400000    1.698007    3.371587    2.650949   -0.400891    0.477554   -0.193433
    6.500000    1.944814    3.445884    2.085186   -0.139316    0.189551   -0.451267
    6.600000    2.107004    4.368976    2.291614   -0.492134    0.317359   -0.233892
    6.700000    1.937825    5.005852    1.713896    0.217729   -0.307087   -0.041837
    6.800000    2.154322    5.537050    2.436592   -0.291393   -0.157465   -0.046450
    6.900000    1.862609    4.094322    2.406831   -0.101015   -0.075002    0.020829
    7.000000    2.461736    3.760616    2.070589   -0.107054   -0.112315    0.098202
    7.100000    3.208121    4.016579    3.161678   -0.114683   -0.104083    0.213999
    7.200000    2.839070    2.820954    2.367523    0.117649    0.037029    0.155996
    7.300000    3.021783    2.550925    2.795489    0.210246   -0.000560   -0.108657
    7.400000    3.140918    2.821609    2.988315    0.225652   -0.170843   -0.013202
    7.500000    3.163529    2.684709    3.354143    0.235099   -0.139486    0.066903
    7.600000    3.843519    2.900436    3.736523    0.377015    0.073095   -0.124942
    7.700000    3.971506    2.854346    3.916731    0.388594   -0.061907   -0.109256
    7.800000    3.979358    2.392494    3.569163    0.067402    0.296406    0.149646
    7.900000    3.530545    2.599171    3.476154   -0.056241    0.132465    0.321255
    8.000000    3.504950    2.986489    3.123071    0.190766    0.097257    0.204043
    8.100000    3.650999    3.186012    3.525087    0.500633    0.372713    0.179804
    8.200000    3.013533    3.244171    3.341489    0.420005   -0.061632   -0.028991
    8.300000    3.187205    3.155518    3.717712    0.045736    0.078068    0.187574
    8.400000    3.508639    3.246817    3.346864   -0.095106   -0.054815    0.198231
    8.500000    3.754239    3.400288    3.836694   -0.151951    0.175564    0.370518
    8.600000    3.899328    3.869920    3.782662   -0.386692    0.082831    0.377045
    8.700000    4.000027    3.861969    3.793394    0.112321    0.357338    0.039794
    8.800000    4.356178    3.678048    4.039767   -0.039577    0.355812   -0.349586
    8.900000    3.906851    4.084821    3.994361   -0.053980   -0.009146   -0.079323
    9.000000    4.138116    3.879967    4.386310    0.105552    0.040618   -0.337571
    9.100000    4.064155    3.892023    3.901378    0.163982    0.018256    0.040043
    9.200000    3.918983    3.157313    3.475844    0.090286    0.160391   -0.024218
    9.300000    4.113519    3.489848    3.591755   -0.054846   -0.081244    0.100959
    9.400000    4.270875    3.137035    3.770169   -0.150891    0.247622    0.361729
    9.500000    5.081009    3.599198    4.082308   -0.369210    0.273568    0.257136
    9.600000    5.280574    3.510045    5.044361   -0.310261    0.409959   -0.023258
    9.700000    4.715468    3.356550    4.546448    0.111211    0.461972   -0.034831
    9.800000    5.362049    3.590205    4.011641   -0.163303    0.320768   -0.333800
    9.900000    4.888998    3.488745    4.171922   -0.045498    0.181661    0.069163
   10.000000    4.627104    3.513953    4.745578   -0.009155   -0.028564   -0.076187
   10.100000    4.234114    3.844809    4.710630    0.300985    0.029661   -0.331310
   10.200000    4.285338    3.489710    3.805218    0.022442   -0.115036   -0.069964
   10.300000    3.842160    3.386271    3.426877   -0.092008   -0.045557    0.149475
   10.400000    3.985546    3.785824    4.043874   -0.039920    0.074900    0.263353
   10.500000    4.326083    4.090613    4.620901    0.180164   -0.161914   -0.251025
   10.600000    4.240338    4.163615    4.748876   -0.021776    0.403403   -0.012700
   10.700000    4.292384    3.758342    4.401337    0.112107    0.416436    0.317327
   10.800000    4.496387    3.828948    4.829191    0.143607    0.368421   -0.130745
   10.900000    4.134003    3.365803    4.007826    0.007401    0.151350   -0.285717
   11.000000    4.233647    3.701296    4.111490    0.094087   -0.035983   -0.026551
   11.100000    4.328226    3.492950    3.763520   -0.039380    0.136385   -0.045965
   11.200000    4.200961    3.250450    3.905133    0.077013    0.166786   -0.276798
   11.300000    3.779281    3.438983    3.623980    0.037414    0.065971    0.010216
   11.400000    4.075236    3.111182    3.590117    0.023786   -0.121438   -0.163713
   11.500000    3.610482    3.101888    3.140302    0.116962   -0.007945    0.013756
   11.600000    3.710161    3.029431    3.219845    0.114225   -0.149982   -0.181341
   11.700000    3.094060    2.878490    3.013992    0.009407    0.017412   -0.112294
   11.800000    3.238200    2.834458    3.063645    0.025586   -0.158214    0.049671
   11.900000    3.299609    3.033254    3.231753   -0.017807    0.161016   -0.078349
   12.000000    2.733919    2.483192    2.753076    0.041196   -0.160937   -0.152853
   12.100000    2.943997    2.751046    2.983685   -0.022293   -0.149081   -0.039510
   12.200000    2.585019    2.480139    2.759872   -0.066329   -0.087433   -0.163965
   12.300000    2.893689    2.620021    2.669243    0.162693   -0.047500   -0.007776
   12.400000    2.705497    2.403218    2.782889   -0.023505    0.008213   -0.020175
   12.500000    2.527823    2.235468    2.632303    0.067821    0.028679   -0.003561
   12.600000    2.688153    2.313826    2.591896   -0.003857    0.030921   -0.021759
   12.700000    2.881344    2.365026    2.588079    0.078517    0.061782   -0.002229
   12.800000    2.530039    2.331010    2.533296    0.036303    0.004701   -0.031946
   12.900000    2.590140    2.256945    2.427897    0.033308   -0.079608    0.042715
   13.000000    2.376701    2.233186    2.631364    0.032879   -0.081617    0.008528
   13.500000    1.846838    1.935201    1.909480    0.012999   -0.118363   -0.044017
   14.000000    1.660726    1.739365    1.688516    0.062741   -0.084956   -0.029957
   14.500000    1.539859    1.670472    1.469795    0.021277   -0.050119    0.016537
   15.000000    1.271140    1.410369    1.283843    0.058864   -0.033237    0.003983
   15.500000    1.243564    1.404037    1.233083   -0.035171    0.048103   -0.001379
   16.000000    1.098330    1.279162    1.110105   -0.004177   -0.025476    0.020387
   16.500000    0.826042    0.977292    0.932057   -0.003927   -0.007999   -0.009461
   17.000000    0.844582    0.926453    0.831581   -0.013641    0.017285    0.005480
   17.500000    0.809615    0.846553    0.807127    0.025262    0.019154    0.012666
   18.000000    0.743702    0.747628    0.748626    0.004486   -0.012270   -0.002335
   18.500000    0.686539    0.719054    0.674429    0.041529    0.008646    0.007760
   19.000000    0.587799    0.587707    0.596057    0.004217   -0.010312   -0.002955
   19.500000    0.518526    0.548082    0.554712   -0.006634   -0.017527    0.008674
   20.000000    0.502465    0.474473    0.511995   -0.014058   -0.012258   -0.005071
   20.500000    0.421884    0.436857    0.444995   -0.017164   -0.008420    0.005349
   21.000000    0.396740    0.413860    0.398130    0.000972   -0.013116    0.004399
   21.500000    0.365091    0.349081    0.341801   -0.007044   -0.006046    0.012062
   22.000000    0.305453    0.338427    0.316129   -0.002284   -0.002680    0.002750
   22.500000    0.281674    0.293850    0.276942    0.011558   -0.000413    0.000826
   23.000000    0.253666    0.268316    0.249685    0.006141   -0.007779   -0.007583
   23.500000    0.235678    0.233453    0.222751   -0.004756   -0.002253   -0.009627
```

Every transition under 30 eV was moved up by the 1.149 eV that brings the gap to HSE06's, with its dipole kept, and ε₁ was found again. That takes the mean static permittivity from 3.28 to 3.02, with principal values from 2.97 to 3.08.

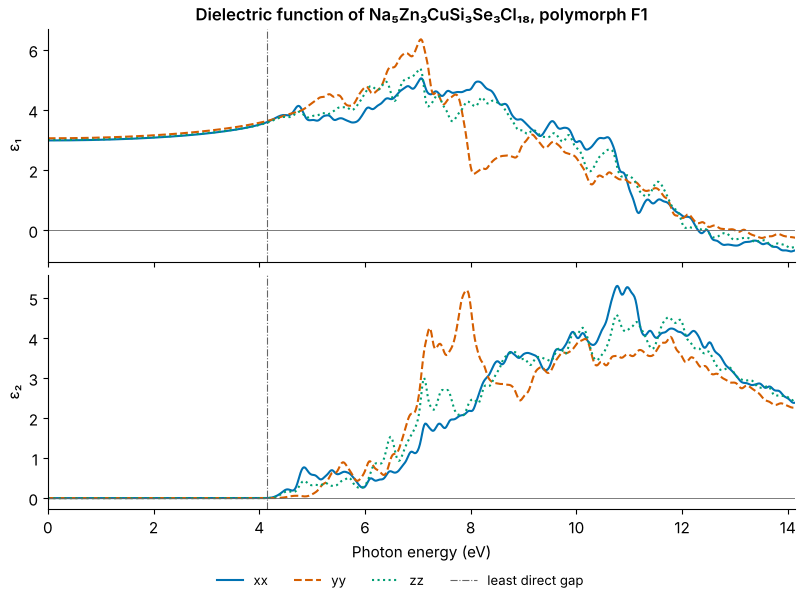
The real (top) and imaginary (bottom) diagonal parts of the dielectric tensor from independent transitions in r²SCAN+rVV10, moved up by 1.15 eV to HSE06's gap, smoothed by 0.05 eV.

The table gives the tensor that results, in the axes above, each value as a mean over 0.02 eV. The complex index is n + ik = √ε, the absorption coefficient is α = 4πk/λ, and the reflectance face on is |(√ε − 1)/(√ε + 1)|². In the table n, k and α are those of the mean of the tensor's diagonal, and R is the mean over its three principal polarisations.

| Energy (eV) | ε₁ xx | ε₁ yy | ε₁ zz | ε₁ xy | ε₁ xz | ε₁ yz | ε₂ xx | ε₂ yy | ε₂ zz | ε₂ xy | ε₂ xz | ε₂ yz | n | k | α (1/µm) | R (%) |
| --- | --- | --- | --- | --- | --- | --- | --- | --- | --- | --- | --- | --- | --- | --- | --- | --- |
| 0.0 | 2.99 | 3.06 | 3.00 | -0.04 | 0.01 | 0.00 | 0.00 | 0.00 | 0.00 | 0.00 | 0.00 | 0.00 | 1.737 | 0.000 | 0.00 | 7.3 |
| 0.5 | 3.00 | 3.07 | 3.01 | -0.04 | 0.01 | 0.00 | 0.00 | 0.00 | 0.00 | 0.00 | 0.00 | 0.00 | 1.739 | 0.000 | 0.00 | 7.3 |
| 1.0 | 3.01 | 3.08 | 3.02 | -0.04 | 0.01 | 0.00 | 0.00 | 0.00 | 0.00 | 0.00 | 0.00 | 0.00 | 1.744 | 0.000 | 0.00 | 7.3 |
| 1.5 | 3.04 | 3.12 | 3.05 | -0.04 | 0.01 | 0.00 | 0.00 | 0.00 | 0.00 | 0.00 | 0.00 | 0.00 | 1.752 | 0.000 | 0.00 | 7.5 |
| 2.0 | 3.08 | 3.16 | 3.09 | -0.05 | 0.01 | 0.00 | 0.00 | 0.00 | 0.00 | 0.00 | 0.00 | 0.00 | 1.764 | 0.000 | 0.00 | 7.6 |
| 2.5 | 3.14 | 3.22 | 3.15 | -0.05 | 0.01 | 0.00 | 0.00 | 0.00 | 0.00 | 0.00 | 0.00 | 0.00 | 1.781 | 0.000 | 0.00 | 7.9 |
| 3.0 | 3.22 | 3.31 | 3.23 | -0.06 | 0.01 | -0.01 | 0.00 | 0.00 | 0.00 | 0.00 | 0.00 | 0.00 | 1.803 | 0.000 | 0.00 | 8.2 |
| 3.2 | 3.26 | 3.35 | 3.27 | -0.06 | 0.01 | -0.01 | 0.00 | 0.00 | 0.00 | 0.00 | 0.00 | 0.00 | 1.815 | 0.000 | 0.00 | 8.4 |
| 3.3 | 3.28 | 3.37 | 3.29 | -0.06 | 0.01 | -0.01 | 0.00 | 0.00 | 0.00 | 0.00 | 0.00 | 0.00 | 1.821 | 0.000 | 0.00 | 8.5 |
| 3.4 | 3.31 | 3.39 | 3.32 | -0.06 | 0.01 | -0.01 | 0.00 | 0.00 | 0.00 | 0.00 | 0.00 | 0.00 | 1.827 | 0.000 | 0.00 | 8.6 |
| 3.5 | 3.33 | 3.42 | 3.34 | -0.07 | 0.01 | -0.01 | 0.00 | 0.00 | 0.00 | 0.00 | 0.00 | 0.00 | 1.834 | 0.000 | 0.00 | 8.7 |
| 3.6 | 3.36 | 3.45 | 3.37 | -0.07 | 0.01 | -0.01 | 0.00 | 0.00 | 0.00 | 0.00 | 0.00 | 0.00 | 1.841 | 0.000 | 0.00 | 8.8 |
| 3.7 | 3.39 | 3.47 | 3.40 | -0.07 | 0.01 | -0.01 | 0.00 | 0.00 | 0.00 | 0.00 | 0.00 | 0.00 | 1.850 | 0.000 | 0.00 | 8.9 |
| 3.8 | 3.43 | 3.51 | 3.43 | -0.08 | 0.01 | -0.01 | 0.00 | 0.00 | 0.00 | 0.00 | 0.00 | 0.00 | 1.858 | 0.000 | 0.00 | 9.0 |
| 3.9 | 3.47 | 3.54 | 3.46 | -0.08 | 0.01 | -0.01 | 0.00 | 0.00 | 0.00 | 0.00 | 0.00 | 0.00 | 1.868 | 0.000 | 0.00 | 9.2 |
| 4.0 | 3.51 | 3.58 | 3.50 | -0.09 | 0.01 | -0.01 | 0.00 | 0.00 | 0.00 | 0.00 | 0.00 | 0.00 | 1.879 | 0.000 | 0.00 | 9.3 |
| 4.1 | 3.56 | 3.62 | 3.55 | -0.09 | 0.01 | -0.01 | 0.00 | 0.00 | 0.00 | 0.00 | 0.00 | 0.00 | 1.891 | 0.000 | 0.00 | 9.5 |
| 4.2 | 3.64 | 3.66 | 3.61 | -0.10 | 0.01 | -0.01 | 0.00 | 0.00 | 0.00 | 0.00 | 0.00 | 0.00 | 1.907 | 0.001 | 0.02 | 9.7 |
| 4.3 | 3.73 | 3.71 | 3.69 | -0.12 | 0.01 | -0.01 | 0.03 | 0.00 | 0.03 | -0.01 | -0.01 | 0.00 | 1.926 | 0.005 | 0.24 | 10.0 |
| 4.4 | 3.82 | 3.77 | 3.76 | -0.13 | 0.02 | -0.02 | 0.11 | 0.01 | 0.08 | -0.02 | -0.02 | 0.00 | 1.944 | 0.017 | 0.75 | 10.3 |
| 4.5 | 3.84 | 3.83 | 3.78 | -0.13 | 0.07 | -0.04 | 0.23 | 0.02 | 0.17 | -0.04 | -0.02 | 0.00 | 1.955 | 0.036 | 1.65 | 10.5 |
| 4.6 | 3.82 | 3.88 | 3.75 | -0.11 | 0.01 | -0.02 | 0.19 | 0.05 | 0.15 | -0.06 | 0.08 | -0.04 | 1.954 | 0.033 | 1.55 | 10.4 |
| 4.7 | 4.10 | 3.91 | 3.90 | -0.13 | -0.01 | -0.02 | 0.18 | 0.05 | 0.13 | -0.03 | -0.01 | -0.02 | 1.993 | 0.031 | 1.48 | 11.0 |
| 4.8 | 4.07 | 3.97 | 3.94 | -0.08 | 0.19 | -0.01 | 0.72 | 0.04 | 0.40 | -0.04 | -0.17 | 0.00 | 2.000 | 0.097 | 4.70 | 11.3 |
| 4.9 | 3.62 | 4.10 | 3.71 | -0.11 | 0.08 | -0.02 | 0.72 | 0.04 | 0.40 | -0.04 | 0.19 | -0.06 | 1.954 | 0.099 | 4.92 | 10.6 |
| 5.0 | 3.64 | 4.23 | 3.80 | -0.15 | 0.05 | 0.02 | 0.59 | 0.10 | 0.30 | 0.01 | -0.01 | -0.06 | 1.974 | 0.084 | 4.25 | 10.8 |
| 5.1 | 3.52 | 4.36 | 3.74 | -0.19 | -0.06 | 0.10 | 0.51 | 0.15 | 0.31 | -0.05 | 0.21 | -0.03 | 1.970 | 0.082 | 4.23 | 10.8 |
| 5.2 | 3.84 | 4.45 | 3.95 | -0.28 | -0.03 | 0.06 | 0.42 | 0.42 | 0.33 | -0.01 | 0.09 | 0.01 | 2.022 | 0.096 | 5.08 | 11.5 |
| 5.3 | 3.83 | 4.56 | 3.78 | -0.32 | -0.16 | 0.08 | 0.50 | 0.37 | 0.28 | -0.20 | 0.06 | 0.05 | 2.016 | 0.095 | 5.11 | 11.4 |
| 5.4 | 3.50 | 4.22 | 3.94 | 0.08 | -0.05 | -0.02 | 0.82 | 0.78 | 0.35 | -0.48 | 0.00 | 0.08 | 1.977 | 0.164 | 8.98 | 11.2 |
| 5.5 | 3.69 | 4.53 | 4.13 | -0.03 | -0.20 | 0.14 | 0.59 | 0.67 | 0.32 | -0.25 | -0.01 | 0.00 | 2.033 | 0.129 | 7.22 | 11.7 |
| 5.6 | 3.80 | 4.31 | 4.11 | -0.21 | -0.15 | 0.01 | 0.69 | 0.94 | 0.38 | -0.53 | -0.02 | 0.18 | 2.025 | 0.166 | 9.43 | 11.9 |
| 5.7 | 3.73 | 4.22 | 4.13 | 0.11 | -0.13 | -0.05 | 0.78 | 0.76 | 0.78 | -0.50 | -0.40 | 0.46 | 2.016 | 0.192 | 11.09 | 12.0 |
| 5.8 | 3.66 | 4.18 | 4.07 | 0.26 | 0.04 | -0.27 | 0.52 | 0.46 | 0.32 | -0.19 | -0.11 | 0.11 | 1.995 | 0.109 | 6.42 | 11.2 |
| 5.9 | 3.71 | 4.61 | 4.25 | 0.24 | 0.08 | -0.21 | 0.25 | 0.42 | 0.23 | 0.00 | -0.08 | 0.04 | 2.048 | 0.074 | 4.40 | 11.8 |
| 6.0 | 3.98 | 4.78 | 4.55 | 0.19 | 0.09 | -0.18 | 0.21 | 0.64 | 0.31 | 0.08 | 0.08 | 0.14 | 2.108 | 0.092 | 5.60 | 12.8 |
| 6.1 | 4.03 | 4.36 | 4.91 | 0.06 | 0.05 | -0.29 | 0.74 | 1.11 | 0.61 | 0.01 | 0.05 | 0.02 | 2.114 | 0.194 | 12.01 | 13.1 |
| 6.2 | 4.05 | 4.55 | 4.57 | 0.02 | -0.22 | -0.32 | 0.36 | 0.67 | 0.89 | 0.03 | 0.04 | -0.11 | 2.101 | 0.153 | 9.59 | 12.8 |
| 6.3 | 4.15 | 4.68 | 4.62 | 0.09 | 0.03 | -0.36 | 0.43 | 0.69 | 0.79 | 0.03 | -0.16 | -0.18 | 2.122 | 0.150 | 9.58 | 13.1 |
| 6.4 | 4.46 | 5.19 | 5.00 | 0.00 | -0.09 | -0.35 | 0.52 | 0.58 | 1.17 | 0.06 | -0.24 | -0.18 | 2.216 | 0.171 | 11.10 | 14.5 |
| 6.5 | 4.28 | 5.46 | 4.27 | -0.07 | 0.32 | -0.12 | 0.69 | 1.21 | 1.84 | 0.25 | -0.26 | -0.61 | 2.180 | 0.286 | 18.81 | 14.6 |
| 6.6 | 4.51 | 5.48 | 4.32 | -0.26 | 0.30 | 0.04 | 0.67 | 1.01 | 0.94 | 0.04 | -0.06 | -0.10 | 2.193 | 0.199 | 13.34 | 14.2 |
| 6.7 | 4.72 | 5.80 | 5.04 | -0.32 | 0.25 | -0.30 | 0.85 | 1.57 | 1.13 | 0.07 | 0.01 | -0.28 | 2.292 | 0.258 | 17.54 | 15.9 |
| 6.8 | 4.92 | 5.87 | 5.07 | -0.32 | 0.29 | -0.15 | 0.95 | 1.95 | 1.48 | -0.19 | -0.04 | -0.44 | 2.321 | 0.314 | 21.67 | 16.5 |
| 6.9 | 4.51 | 5.46 | 5.01 | -0.43 | 0.20 | -0.14 | 1.23 | 2.14 | 1.68 | 0.05 | 0.19 | -0.53 | 2.266 | 0.372 | 25.98 | 16.1 |
| 7.0 | 5.00 | 6.10 | 5.11 | -0.44 | 0.31 | 0.08 | 1.21 | 2.44 | 1.95 | -0.07 | 0.13 | -0.85 | 2.358 | 0.396 | 28.09 | 17.5 |
| 7.1 | 5.65 | 6.93 | 6.07 | -0.78 | 0.79 | 0.54 | 1.97 | 3.82 | 4.09 | -0.61 | 1.11 | -1.20 | 2.573 | 0.640 | 46.03 | 21.9 |
| 7.2 | 4.84 | 6.85 | 4.44 | -0.81 | -0.16 | 0.42 | 1.68 | 4.39 | 1.99 | -1.26 | 0.14 | -0.32 | 2.386 | 0.563 | 41.09 | 18.6 |
| 7.3 | 4.64 | 4.48 | 4.33 | 0.36 | -0.30 | 0.94 | 1.43 | 3.02 | 1.96 | -0.56 | 0.16 | -0.24 | 2.174 | 0.491 | 36.34 | 16.2 |
| 7.4 | 4.54 | 4.56 | 4.56 | 0.44 | -0.36 | 0.98 | 1.90 | 3.77 | 2.49 | -0.59 | 0.23 | 0.19 | 2.220 | 0.613 | 45.94 | 17.7 |
| 7.5 | 4.44 | 3.89 | 3.88 | 0.28 | -0.44 | 0.34 | 1.61 | 3.58 | 2.52 | -0.26 | -0.31 | 0.57 | 2.107 | 0.610 | 46.34 | 16.1 |
| 7.6 | 4.62 | 4.32 | 3.38 | 0.39 | -0.18 | 0.04 | 2.13 | 3.94 | 2.88 | -0.39 | -0.40 | 0.58 | 2.143 | 0.697 | 53.65 | 17.5 |
| 7.7 | 4.62 | 4.56 | 3.58 | 0.24 | 0.12 | -0.13 | 1.92 | 4.02 | 2.07 | -0.35 | -0.19 | 0.34 | 2.153 | 0.620 | 48.40 | 16.7 |
| 7.8 | 4.62 | 4.54 | 4.08 | 0.54 | 0.18 | -0.35 | 2.11 | 4.95 | 2.27 | -0.16 | -0.31 | -0.05 | 2.215 | 0.703 | 55.54 | 18.4 |
| 7.9 | 4.66 | 3.44 | 4.31 | 0.21 | 0.14 | 0.06 | 2.05 | 5.01 | 2.08 | -0.28 | -0.02 | -0.02 | 2.153 | 0.707 | 56.65 | 18.3 |
| 8.0 | 4.48 | 1.82 | 4.11 | 0.41 | 0.15 | 0.12 | 2.18 | 4.79 | 2.45 | -0.22 | 0.02 | -0.08 | 2.019 | 0.778 | 63.04 | 18.7 |
| 8.1 | 5.06 | 2.22 | 4.01 | 0.39 | 0.18 | 0.04 | 2.59 | 3.73 | 2.61 | -0.07 | 0.02 | -0.14 | 2.069 | 0.719 | 59.04 | 17.8 |
| 8.2 | 5.07 | 2.30 | 4.84 | 0.41 | 0.21 | 0.14 | 2.73 | 3.14 | 2.44 | -0.08 | -0.01 | -0.08 | 2.120 | 0.654 | 54.32 | 17.4 |
| 8.3 | 4.75 | 1.92 | 4.28 | 0.36 | 0.05 | 0.18 | 3.15 | 2.92 | 3.00 | 0.00 | 0.33 | -0.01 | 2.048 | 0.738 | 62.10 | 17.4 |
| 8.4 | 4.76 | 2.25 | 4.36 | 0.43 | -0.19 | 0.23 | 3.36 | 2.95 | 2.98 | 0.11 | -0.23 | 0.00 | 2.085 | 0.743 | 63.26 | 17.6 |
| 8.5 | 4.35 | 2.38 | 4.12 | 0.31 | 0.12 | 0.02 | 3.59 | 2.90 | 3.27 | 0.23 | 0.06 | 0.07 | 2.060 | 0.790 | 68.07 | 17.6 |
| 8.6 | 4.20 | 2.58 | 4.33 | 0.37 | 0.12 | 0.28 | 3.25 | 2.93 | 3.66 | 0.39 | 0.05 | -0.08 | 2.079 | 0.788 | 68.70 | 17.7 |
| 8.7 | 4.25 | 2.52 | 3.93 | 0.09 | -0.03 | 0.35 | 3.64 | 2.82 | 3.53 | 0.48 | -0.12 | 0.15 | 2.055 | 0.810 | 71.45 | 17.7 |
| 8.8 | 3.68 | 2.43 | 3.51 | -0.12 | 0.14 | 0.16 | 3.41 | 2.69 | 3.46 | 0.14 | -0.01 | 0.13 | 1.965 | 0.811 | 72.34 | 16.8 |
| 8.9 | 3.53 | 2.34 | 3.12 | -0.18 | 0.33 | 0.35 | 3.15 | 2.28 | 3.28 | 0.02 | 0.01 | 0.11 | 1.893 | 0.767 | 69.22 | 15.5 |
| 9.0 | 3.59 | 2.91 | 3.37 | 0.05 | 0.26 | 0.10 | 3.68 | 2.64 | 3.60 | -0.12 | 0.16 | 0.28 | 1.994 | 0.829 | 75.63 | 17.3 |
| 9.1 | 3.33 | 3.13 | 3.04 | 0.24 | -0.02 | 0.12 | 3.74 | 2.61 | 3.38 | 0.07 | 0.50 | 0.17 | 1.962 | 0.826 | 76.21 | 17.0 |
| 9.2 | 3.23 | 3.25 | 3.42 | 0.15 | -0.06 | 0.12 | 3.43 | 3.08 | 3.43 | 0.40 | 0.15 | 0.16 | 1.997 | 0.829 | 77.32 | 17.4 |
| 9.3 | 3.06 | 2.99 | 3.31 | -0.10 | -0.05 | -0.15 | 3.54 | 3.24 | 3.53 | 0.30 | 0.12 | 0.16 | 1.970 | 0.872 | 82.20 | 17.8 |
| 9.4 | 3.29 | 2.57 | 3.10 | -0.44 | 0.06 | 0.09 | 3.18 | 3.19 | 3.44 | 0.30 | 0.10 | -0.06 | 1.926 | 0.849 | 80.86 | 17.2 |
| 9.5 | 3.55 | 2.82 | 3.00 | -0.34 | 0.04 | 0.08 | 3.27 | 3.14 | 3.45 | 0.00 | 0.23 | 0.08 | 1.957 | 0.840 | 80.87 | 17.2 |
| 9.6 | 3.59 | 2.97 | 3.34 | -0.23 | 0.05 | 0.19 | 3.70 | 3.43 | 3.59 | -0.22 | 0.25 | 0.03 | 2.020 | 0.884 | 86.06 | 18.4 |
| 9.7 | 3.28 | 2.88 | 3.08 | -0.11 | -0.22 | 0.14 | 3.59 | 3.61 | 3.77 | -0.28 | 0.43 | 0.12 | 1.982 | 0.923 | 90.73 | 18.7 |
| 9.8 | 3.40 | 2.54 | 2.97 | 0.20 | -0.41 | 0.27 | 3.78 | 3.44 | 3.31 | -0.14 | 0.07 | 0.27 | 1.945 | 0.902 | 89.57 | 18.1 |
| 9.9 | 3.41 | 2.49 | 3.12 | 0.07 | -0.33 | 0.04 | 4.20 | 3.64 | 4.28 | 0.16 | -0.08 | 0.45 | 2.005 | 1.007 | 101.08 | 20.1 |
| 10.0 | 2.68 | 2.39 | 2.62 | 0.10 | -0.06 | -0.35 | 3.90 | 3.91 | 4.08 | -0.01 | -0.18 | 0.21 | 1.909 | 1.039 | 105.31 | 20.0 |
| 10.1 | 3.07 | 2.11 | 2.59 | 0.10 | -0.06 | -0.05 | 4.22 | 3.88 | 4.33 | 0.17 | -0.13 | -0.01 | 1.933 | 1.072 | 109.69 | 20.8 |
| 10.2 | 2.67 | 1.77 | 2.03 | 0.00 | 0.24 | 0.00 | 3.79 | 3.97 | 3.99 | 0.00 | 0.04 | -0.01 | 1.820 | 1.076 | 111.22 | 20.2 |
| 10.3 | 2.74 | 1.43 | 1.96 | -0.02 | 0.05 | 0.17 | 3.75 | 3.49 | 3.52 | 0.08 | 0.08 | -0.01 | 1.756 | 1.021 | 106.58 | 18.9 |
| 10.4 | 3.01 | 1.83 | 2.34 | -0.22 | 0.05 | 0.03 | 3.92 | 3.25 | 3.37 | 0.12 | 0.10 | 0.05 | 1.823 | 0.964 | 101.61 | 18.2 |
| 10.5 | 2.98 | 1.66 | 2.47 | -0.21 | 0.11 | 0.26 | 4.27 | 3.55 | 3.49 | -0.25 | 0.22 | 0.10 | 1.846 | 1.020 | 108.59 | 19.4 |
| 10.6 | 3.26 | 2.05 | 2.73 | -0.18 | -0.19 | 0.13 | 4.45 | 3.30 | 3.86 | -0.22 | 0.35 | 0.18 | 1.922 | 1.007 | 108.13 | 19.5 |
| 10.7 | 2.76 | 1.65 | 2.86 | 0.07 | -0.34 | 0.26 | 5.00 | 3.52 | 4.15 | -0.35 | -0.01 | 0.34 | 1.909 | 1.106 | 119.99 | 21.2 |
| 10.8 | 1.78 | 1.65 | 1.71 | 0.40 | -0.10 | -0.07 | 5.72 | 3.64 | 4.39 | -0.52 | -0.28 | 0.51 | 1.817 | 1.260 | 137.95 | 23.3 |
| 10.9 | 2.14 | 1.79 | 1.83 | 0.16 | -0.27 | -0.08 | 5.10 | 3.62 | 4.22 | 0.03 | -0.20 | 0.37 | 1.823 | 1.184 | 130.78 | 22.0 |
| 11.0 | 1.24 | 1.57 | 1.86 | 0.20 | 0.25 | -0.33 | 5.13 | 3.57 | 4.26 | -0.14 | -0.27 | 0.27 | 1.754 | 1.232 | 137.31 | 22.8 |
| 11.1 | 1.24 | 1.69 | 1.91 | 0.23 | 0.03 | -0.27 | 5.32 | 3.53 | 4.34 | 0.11 | 0.15 | 0.06 | 1.775 | 1.239 | 139.40 | 23.0 |
| 11.2 | 0.44 | 1.38 | 1.06 | 0.17 | -0.22 | -0.02 | 4.14 | 3.77 | 4.08 | -0.03 | 0.02 | -0.03 | 1.592 | 1.255 | 142.46 | 23.4 |
| 11.3 | 0.88 | 1.31 | 1.07 | 0.04 | 0.04 | -0.10 | 3.85 | 3.61 | 4.00 | -0.03 | 0.00 | 0.21 | 1.590 | 1.201 | 137.52 | 22.0 |
| 11.4 | 0.93 | 1.37 | 1.15 | 0.08 | 0.08 | -0.15 | 4.48 | 3.67 | 3.85 | 0.01 | 0.01 | 0.10 | 1.630 | 1.227 | 141.77 | 22.6 |
| 11.5 | 0.89 | 1.46 | 1.61 | 0.09 | 0.08 | -0.11 | 3.94 | 3.68 | 3.86 | -0.04 | 0.11 | 0.14 | 1.638 | 1.168 | 136.15 | 21.4 |
| 11.6 | 1.06 | 1.31 | 1.62 | 0.21 | -0.33 | -0.06 | 4.14 | 3.89 | 4.27 | -0.09 | 0.21 | -0.16 | 1.679 | 1.221 | 143.55 | 22.6 |
| 11.7 | 1.07 | 1.05 | 1.31 | 0.04 | -0.07 | 0.24 | 4.09 | 3.62 | 4.34 | -0.04 | -0.16 | 0.17 | 1.632 | 1.231 | 145.99 | 22.7 |
| 11.8 | 0.69 | 0.62 | 0.76 | 0.24 | 0.09 | 0.10 | 4.29 | 4.23 | 4.56 | 0.02 | 0.14 | 0.22 | 1.597 | 1.364 | 163.18 | 25.8 |
| 11.9 | 0.44 | 0.55 | 0.63 | 0.19 | -0.42 | -0.16 | 4.05 | 3.45 | 4.21 | 0.28 | 0.10 | 0.14 | 1.497 | 1.304 | 157.25 | 24.6 |
| 12.0 | 0.41 | 0.32 | 0.13 | 0.08 | -0.26 | -0.14 | 4.27 | 3.64 | 4.67 | 0.21 | -0.17 | 0.19 | 1.499 | 1.399 | 170.20 | 26.9 |
| 12.1 | 0.48 | 0.63 | 0.22 | 0.11 | -0.07 | -0.25 | 4.11 | 3.32 | 3.92 | 0.13 | -0.06 | 0.07 | 1.458 | 1.297 | 159.09 | 24.5 |
| 12.2 | 0.45 | 0.30 | -0.06 | 0.02 | -0.04 | -0.14 | 4.24 | 3.49 | 3.75 | 0.20 | -0.18 | 0.13 | 1.426 | 1.343 | 166.02 | 25.9 |
| 12.3 | 0.09 | 0.17 | 0.22 | 0.06 | -0.08 | -0.25 | 4.05 | 3.35 | 3.77 | 0.18 | -0.12 | 0.07 | 1.394 | 1.335 | 166.42 | 25.8 |
| 12.4 | -0.13 | 0.49 | -0.01 | 0.04 | 0.13 | -0.27 | 3.62 | 3.31 | 3.50 | 0.00 | -0.13 | -0.10 | 1.341 | 1.297 | 163.01 | 25.2 |
| 12.5 | 0.26 | 0.11 | 0.03 | 0.06 | -0.07 | -0.24 | 3.94 | 3.16 | 3.84 | 0.12 | -0.10 | -0.11 | 1.374 | 1.326 | 168.02 | 25.7 |
| 12.6 | -0.30 | 0.25 | -0.15 | 0.08 | 0.09 | -0.20 | 3.61 | 3.04 | 3.44 | 0.03 | 0.00 | 0.09 | 1.285 | 1.310 | 167.28 | 25.9 |
| 12.7 | -0.36 | 0.05 | -0.15 | 0.04 | -0.10 | -0.18 | 3.54 | 3.10 | 3.18 | 0.18 | -0.25 | -0.16 | 1.250 | 1.309 | 168.50 | 26.2 |
| 12.8 | -0.56 | 0.05 | -0.08 | -0.07 | 0.12 | -0.06 | 3.45 | 3.04 | 3.32 | 0.13 | -0.11 | 0.03 | 1.240 | 1.318 | 171.03 | 26.5 |
| 12.9 | -0.60 | -0.05 | -0.22 | -0.03 | 0.10 | -0.18 | 3.19 | 2.75 | 3.35 | 0.04 | -0.12 | -0.03 | 1.188 | 1.304 | 170.46 | 26.7 |
| 13.0 | -0.53 | 0.02 | -0.36 | 0.03 | -0.03 | 0.01 | 3.00 | 2.88 | 3.04 | 0.03 | 0.03 | 0.02 | 1.161 | 1.281 | 168.77 | 26.5 |
| 13.1 | -0.43 | -0.09 | -0.21 | 0.05 | -0.04 | -0.28 | 2.91 | 2.72 | 3.02 | 0.01 | -0.13 | -0.04 | 1.151 | 1.252 | 166.21 | 25.8 |
| 13.2 | -0.33 | 0.05 | -0.23 | 0.01 | 0.08 | -0.11 | 2.89 | 2.95 | 2.96 | 0.09 | -0.05 | -0.09 | 1.177 | 1.246 | 166.76 | 25.3 |
| 13.3 | -0.33 | -0.15 | -0.26 | 0.01 | -0.02 | -0.05 | 2.90 | 2.87 | 3.08 | -0.01 | -0.01 | -0.06 | 1.165 | 1.266 | 170.66 | 25.9 |
| 13.4 | -0.41 | -0.26 | -0.53 | 0.10 | 0.15 | -0.05 | 2.82 | 2.68 | 2.78 | 0.02 | -0.12 | -0.15 | 1.092 | 1.263 | 171.55 | 26.8 |
| 13.5 | -0.46 | -0.31 | -0.36 | 0.00 | 0.08 | -0.02 | 2.96 | 2.63 | 2.86 | -0.02 | 0.03 | 0.02 | 1.110 | 1.269 | 173.57 | 26.7 |
| 13.6 | -0.30 | -0.17 | -0.21 | 0.05 | 0.06 | -0.07 | 2.72 | 2.42 | 2.78 | 0.03 | 0.03 | -0.01 | 1.101 | 1.200 | 165.36 | 24.8 |
| 13.7 | -0.70 | -0.30 | -0.71 | -0.04 | 0.03 | -0.01 | 2.77 | 2.39 | 2.59 | 0.03 | -0.03 | -0.03 | 1.020 | 1.268 | 176.06 | 28.2 |
| 13.8 | -0.50 | -0.12 | -0.37 | 0.06 | 0.03 | -0.06 | 2.71 | 2.35 | 2.59 | 0.01 | -0.01 | 0.05 | 1.059 | 1.204 | 168.42 | 25.5 |
| 13.9 | -0.74 | -0.28 | -0.50 | 0.02 | 0.05 | -0.19 | 2.57 | 2.43 | 2.57 | 0.05 | 0.02 | 0.07 | 1.016 | 1.242 | 174.92 | 27.5 |
| 14.0 | -0.66 | -0.25 | -0.58 | 0.05 | 0.08 | -0.13 | 2.42 | 2.27 | 2.55 | 0.08 | 0.00 | -0.18 | 0.991 | 1.217 | 172.63 | 27.2 |
| 14.1 | -0.64 | -0.23 | -0.49 | 0.03 | 0.03 | -0.09 | 2.23 | 2.25 | 2.31 | -0.02 | -0.01 | -0.12 | 0.963 | 1.175 | 167.98 | 26.5 |
| 14.5 | -0.74 | -0.16 | -0.62 | -0.05 | -0.03 | -0.01 | 2.01 | 1.99 | 1.90 | 0.09 | 0.11 | -0.12 | 0.872 | 1.126 | 165.44 | 27.0 |
| 15.0 | -0.54 | -0.33 | -0.57 | -0.02 | -0.03 | -0.02 | 1.72 | 2.06 | 1.82 | -0.02 | -0.08 | -0.10 | 0.850 | 1.096 | 166.63 | 26.7 |
| 15.5 | -0.44 | -0.26 | -0.55 | -0.11 | 0.02 | 0.04 | 1.53 | 1.66 | 1.57 | 0.00 | -0.01 | -0.04 | 0.781 | 1.013 | 159.21 | 25.7 |
| 16.0 | -0.37 | -0.27 | -0.36 | -0.04 | 0.03 | 0.07 | 1.38 | 1.51 | 1.36 | 0.01 | 0.01 | -0.01 | 0.748 | 0.946 | 153.38 | 24.3 |
| 16.5 | -0.35 | -0.26 | -0.26 | -0.07 | 0.06 | 0.00 | 1.16 | 1.24 | 1.23 | 0.00 | -0.01 | 0.06 | 0.691 | 0.876 | 146.51 | 23.9 |
| 17.0 | -0.32 | -0.16 | -0.31 | -0.07 | 0.03 | -0.03 | 1.07 | 1.15 | 1.10 | -0.03 | 0.03 | 0.02 | 0.662 | 0.837 | 144.19 | 23.7 |
| 17.5 | -0.23 | -0.19 | -0.19 | -0.02 | -0.03 | 0.01 | 0.95 | 1.08 | 0.95 | -0.04 | 0.01 | 0.01 | 0.638 | 0.780 | 138.30 | 22.6 |
| 18.0 | -0.19 | -0.23 | -0.25 | -0.01 | 0.00 | -0.02 | 0.91 | 1.00 | 0.91 | -0.01 | 0.02 | -0.01 | 0.610 | 0.772 | 140.77 | 23.5 |
| 18.5 | -0.11 | -0.14 | -0.17 | 0.03 | -0.02 | 0.01 | 0.79 | 0.95 | 0.87 | -0.03 | 0.01 | -0.04 | 0.609 | 0.714 | 133.83 | 21.4 |
| 19.0 | -0.08 | -0.12 | -0.08 | 0.01 | 0.01 | 0.01 | 0.76 | 0.80 | 0.72 | 0.02 | 0.00 | 0.00 | 0.580 | 0.656 | 126.36 | 20.7 |
| 19.5 | -0.07 | -0.06 | -0.08 | 0.01 | -0.01 | -0.02 | 0.69 | 0.73 | 0.69 | 0.03 | -0.01 | -0.02 | 0.565 | 0.622 | 122.95 | 20.4 |
| 20.0 | -0.01 | -0.05 | -0.01 | -0.01 | 0.00 | -0.02 | 0.60 | 0.63 | 0.63 | -0.01 | 0.01 | 0.00 | 0.547 | 0.569 | 115.38 | 19.5 |
| 20.5 | 0.03 | -0.04 | 0.02 | 0.00 | 0.00 | 0.00 | 0.54 | 0.53 | 0.53 | 0.00 | 0.00 | -0.01 | 0.517 | 0.515 | 107.03 | 19.4 |
| 21.0 | 0.05 | 0.04 | 0.05 | 0.00 | 0.00 | 0.01 | 0.48 | 0.51 | 0.50 | 0.02 | -0.01 | -0.03 | 0.522 | 0.476 | 101.42 | 17.9 |
| 21.5 | 0.08 | 0.08 | 0.07 | -0.02 | -0.01 | 0.00 | 0.47 | 0.46 | 0.48 | 0.00 | 0.00 | -0.02 | 0.526 | 0.446 | 97.20 | 16.8 |
| 22.0 | 0.11 | 0.13 | 0.10 | 0.01 | 0.01 | 0.00 | 0.39 | 0.40 | 0.41 | 0.01 | 0.01 | -0.01 | 0.515 | 0.389 | 86.76 | 15.8 |
| 22.5 | 0.16 | 0.14 | 0.13 | 0.01 | -0.01 | 0.00 | 0.38 | 0.40 | 0.38 | 0.00 | 0.00 | -0.02 | 0.526 | 0.363 | 82.87 | 14.5 |
| 23.0 | 0.16 | 0.18 | 0.17 | 0.01 | -0.01 | 0.01 | 0.31 | 0.35 | 0.34 | 0.00 | -0.01 | -0.02 | 0.521 | 0.319 | 74.38 | 13.8 |
| 23.5 | 0.20 | 0.21 | 0.20 | 0.00 | 0.01 | 0.00 | 0.28 | 0.31 | 0.29 | -0.01 | 0.00 | 0.00 | 0.532 | 0.277 | 65.92 | 12.2 |
| 24.0 | 0.24 | 0.23 | 0.23 | -0.01 | 0.00 | 0.00 | 0.26 | 0.29 | 0.27 | 0.00 | -0.01 | 0.01 | 0.542 | 0.249 | 60.69 | 11.1 |
| 24.5 | 0.27 | 0.26 | 0.26 | 0.00 | 0.00 | 0.00 | 0.24 | 0.25 | 0.24 | 0.00 | 0.00 | 0.00 | 0.560 | 0.217 | 53.79 | 9.7 |

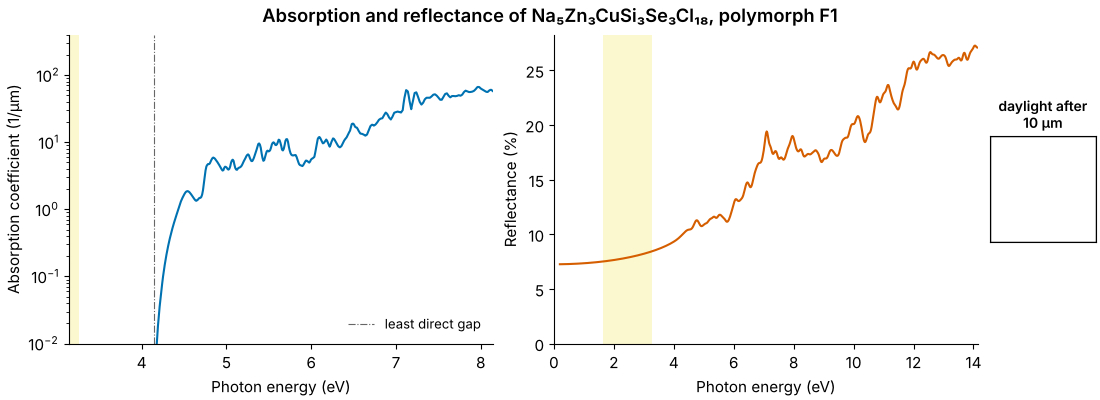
The absorption coefficient of the mean permittivity (left), and the reflectance face on as a mean over polarisations, smoothed by 0.05 eV (middle), moved up by 1.15 eV to HSE06's gap. Yellow marks the visible range. The square is the colour of daylight after 10 µm of the crystal, with no loss to reflection.

Daylight that has passed 10 µm of the crystal has the CIELAB coordinates L* 100, a* 0, b* 0, which is colourless. With no shift it has L* 100, a* 0, b* 0, which is colourless. Daylight and the eye are the CIE's standards, D65 and the observer of 1931. Excitons, which are left out, absorb below the gap, and so could colour it.

These are the most prominent peaks of the mean ε₂ between bands below 14 eV, after smoothing by 0.1 eV. The shares are those of the transitions within 0.25 eV of each, by the shells on which they start and end.

| Energy (eV) | ε₂ | Largest shares |
| --- | --- | --- |
| 5.60 | 0.62 | Cu d → Cl p 17%, Cu d → Zn s 12% and Cu d → Si p 12% |
| 10.08 | 4.03 | Cl p → Cl p 15% and Cl p → Si p 11% |
| 10.82 | 4.36 | Cl p → Cl p 15% |

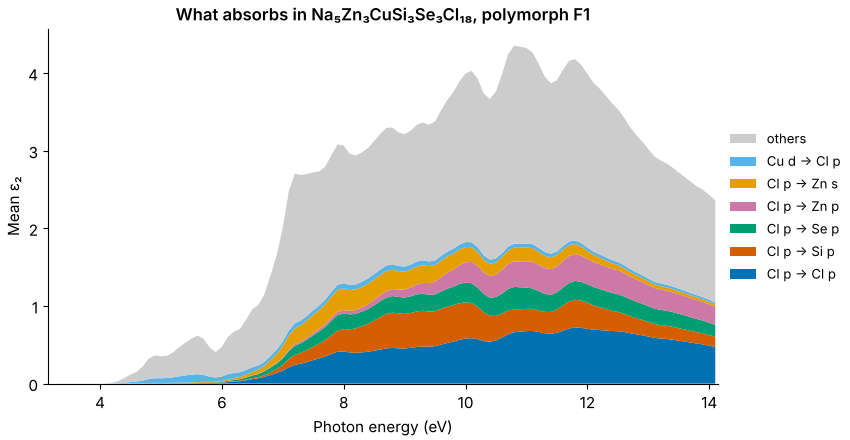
The mean ε₂, moved up by 1.15 eV to HSE06's gap, smoothed by 0.1 eV and split by the shells on which its transitions start and end. The shares are those at the coarser mesh's points, by the states' weights in the atoms' spheres.

#### Energy loss and films

A fast electron loses energy in proportion to −Im(1/ε), which peaks at a plasmon, where ε₁ passes through zero. A peak at which ε₁ stays far from zero comes from transitions between bands, and the main plasmon can lie above the range shown. Local fields, which are left out, move such peaks, and transitions above 30 eV count here only by their static part. The curve is highest near the end of its range, and isn't reliable there, since local fields can damp such a rise strongly and the calculated bands are running out.

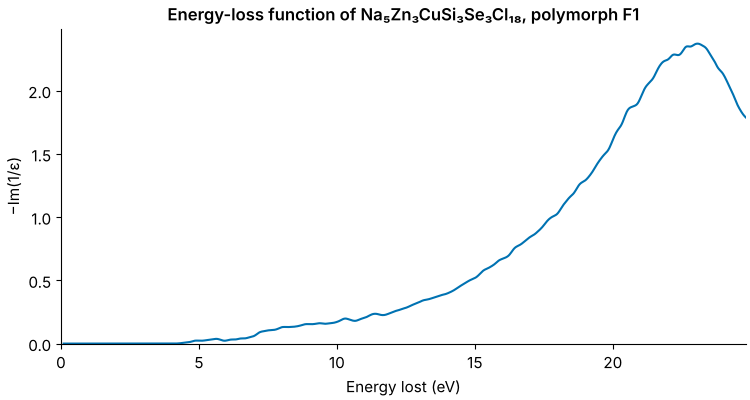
The loss function of the mean permittivity, as fast electrons would see it at small angles, moved up by 1.15 eV to HSE06's gap, smoothed by 0.1 eV.

| Peak (eV) | −Im(1/ε) | ε₁ there | ε₂ there |
| --- | --- | --- | --- |
| 23.06 | 2.37 | 0.18 | 0.33 |

A free-standing film of thickness d passes the share |(1 − r²) e^(iδ) / (1 − r² e^(2iδ))|² of the light, with r = (√ε − 1)/(√ε + 1) and δ = 2π √ε d/λ. The table gives it in %, for the mean permittivity.

| Wavelength (nm) | 50 nm | 200 nm | 1000 nm |
| --- | --- | --- | --- |
| 193 | 42.0 | 6.2 | 0.0 |
| 248 | 68.6 | 34.9 | 1.1 |
| 355 | 70.7 | 98.3 | 76.5 |
| 405 | 72.4 | 86.6 | 97.7 |
| 486 | 76.2 | 73.0 | 77.9 |
| 589 | 80.9 | 88.9 | 100.0 |
| 656 | 83.4 | 98.2 | 77.0 |
| 1064 | 92.3 | 78.9 | 82.9 |
| 1550 | 96.1 | 75.1 | 85.7 |
| 2500 | 98.4 | 83.4 | 76.9 |

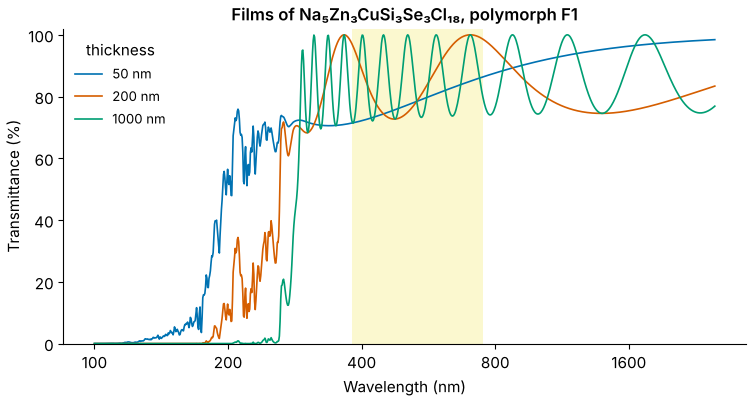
The transmittance of free-standing films of fine grains, with their interference fringes, moved up by 1.15 eV to HSE06's gap. Yellow marks the visible range.

#### Refractive index

Under the gap the principal indices are the roots of the tensor's eigenvalues, and the birefringence is the greatest less the least. The lattice's part, which lowers the index in the infrared, is left out.

| Wavelength (nm) | Least | Middle | Greatest | Mean | Birefringence |
| --- | --- | --- | --- | --- | --- |
| 355 | 1.815 | 1.827 | 1.858 | 1.833 | 0.043 |
| 405 | 1.789 | 1.801 | 1.830 | 1.807 | 0.040 |
| 486 | 1.767 | 1.778 | 1.804 | 1.783 | 0.037 |
| 589 | 1.752 | 1.762 | 1.787 | 1.767 | 0.035 |
| 656 | 1.746 | 1.756 | 1.780 | 1.761 | 0.034 |
| 1064 | 1.732 | 1.742 | 1.764 | 1.746 | 0.032 |
| 1550 | 1.727 | 1.737 | 1.759 | 1.741 | 0.032 |
| 2500 | 1.725 | 1.734 | 1.757 | 1.739 | 0.031 |
| 5000 | 1.724 | 1.733 | 1.755 | 1.738 | 0.031 |

The Abbe number is (n₅₈₉ − 1)/(n₄₈₆ − n₆₅₆) = 0.7672/0.02183 = 35. Infrared phonons and excitons, which are missing, would both lower it.

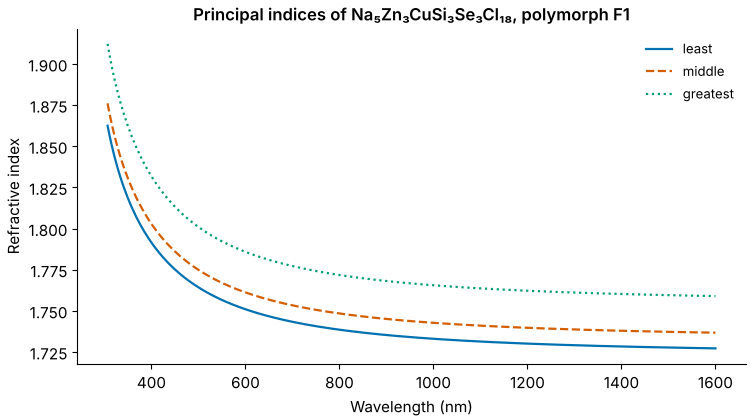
The three principal refractive indices where the crystal doesn't absorb by direct transitions, moved up by 1.15 eV to HSE06's gap. The lattice's part is left out.

Up to 3.11 eV the mean permittivity fits Sellmeier's form n² = 1.7896 + 1.2282 λ²/(λ² − 0.02738), with λ in µm, and misses by 9.2e-05 as a root mean square. From it come the group index, n − λ dn/dλ, and the dispersion of the group velocity, λ³/(2πc²) d²n/dλ². The lattice's part, which turns the dispersion negative in the infrared, is left out.

| Wavelength (nm) | Index | Group index | Dispersion (fs²/mm) |
| --- | --- | --- | --- |
| 405 | 1.807 | 1.970 | 435 |
| 486 | 1.783 | 1.885 | 305 |
| 589 | 1.767 | 1.832 | 223 |
| 656 | 1.761 | 1.812 | 191 |
| 1064 | 1.746 | 1.764 | 104 |
| 1550 | 1.741 | 1.749 | 69 |
| 2500 | 1.739 | 1.742 | 42 |

#### Excitons

The gap is indirect, so this is the exciton between the two band edges, and not the one that light makes directly. The band structure's run gave the edges' curvatures along x, y and z, as inverse masses in units of the free electron's: 0.294, 0.016, 0.026 for holes and 2.068, 1.984, 2.026 for electrons. Their means are 0.112 and 2.026, so the reduced mass is μ = 1/(0.112 + 2.026) = 0.468. With the electronic permittivity ε = 3.02, the hydrogen model binds an exciton by 13.606 eV × μ/ε² = 699 meV, at a radius of 0.529 Å × ε/μ = 3.4 Å. That radius is under 8 Å, the least at which the model is trusted here, so the number only says that the exciton is tightly bound.

#### Error bars

Each value was found again from the coarser mesh's spectrum, and with the gap raised by its own error bar. Its error bar is the root of the sum of the two changes' squares. That covers the sampling of the Brillouin zone alone. The last column has each value with r²SCAN+rVV10's own gap, and so shows how much it hangs on the functional. Neither covers excitons, local fields or the lattice's motion.

|  | Finer mesh | Coarser mesh | Gap raised by its error bar | ± | With no shift |
| --- | --- | --- | --- | --- | --- |
| Mean electronic permittivity after the shift | 3.018 | 3.023 | 3.017 | 0.005 | 3.282 |
| Least principal permittivity | 2.971 | 2.973 | 2.970 | 0.002 | 3.223 |
| Greatest principal permittivity | 3.079 | 3.081 | 3.079 | 0.002 | 3.359 |
| Mean index at 589 nm | 1.7672 | 1.7688 | 1.7671 | 0.0017 | 1.8598 |
| Birefringence at 589 nm without local fields | 0.0350 | 0.0349 | 0.0350 | 0.0002 | 0.0438 |
| Abbe number | 35.2 | 34.9 | 35.2 | 0.3 | 22.3 |
| Energy at which absorption first reaches 1 per µm (eV) | 4.431 | 4.350 | 4.433 | 0.081 | 3.320 |
| Absorption 0.5 eV above the least direct gap (1/µm) | 1.34 | 1.74 | 1.34 | 0.40 | 0.98 |
| Absorption 1 eV above the least direct gap (1/µm) | 4.15 | 3.53 | 4.14 | 0.61 | 3.19 |
| Reflectance at 589 nm (%) | 7.69 | 7.71 | 7.69 | 0.02 | 9.04 |

The error bar of HSE06's gaps is the 0.0013 eV between its two meshes, and covers the mesh alone.

#### Limits

The shift rests on HSE06. Another hybrid can give another gap, which the error bars don't cover.

The exciton's radius is too small for the hydrogen model, so its binding is only a rough size.

Local fields differ between the axes, so they can change the birefringence by far more than its error bar here. A self-consistent response to a field includes them, and this spectrum doesn't.



Further known sources of error: the limited number of empty bands; a numerical error that none of the above covers.

## The gap against temperature of Na5Zn3CuSi3Se3Cl18 in polymorph F1

Structure: F1-1 (P1), 33 atoms; these results are for that ordering alone

Atoms move even at 0 K, and that moves the band edges. The shift is found here by freezing the motion. In a supercell every phonon is given its root mean square amplitude at a temperature, with a random sign, and DFT gives the levels of that one arrangement. Each pattern of signs is calculated forward and reversed, which cancels every term that is odd in the displacements, and several patterns show how much is left of the cross terms between modes. The same signs serve at every temperature. Freezing the atoms is sound between levels that lie far more than a phonon's energy apart, and is rough for closer ones.

The levels are from VASP with r²SCAN+rVV10 at a cutoff of 500 eV. The density is summed at the one wave vector (¼, ¼, ¼) of the supercell, which can split degenerate levels a little, and the wave vectors of the band edges are added with no weight. The weighted point alone sets the Fermi level, so the occupations that VASP prints at the others mean nothing, and the edges are found by counting bands. Only differences from the same supercell at rest are used. A single edge's shift is measured from the cell's mean electrostatic potential, and only the gap's is free of that reference.

### The supercells and their phonons

A displaced supercell samples only the phonons whose waves fit it, so it should be wide in every direction. Among the multiples of the cell of its size, the roundest was taken, and a smaller one to show how much the size matters.

| Supercell | Atoms | Rows, in the cell's vectors | Lengths (Å) | Volume (Å³) |
| --- | --- | --- | --- | --- |
| Main | 66 | −1 −1 0; −1 1 0; 0 0 −1 | 10.95, 12.45, 13.34 | 1667 |
| Small | 33 | 1 0 0; 0 1 0; 0 0 1 | 6.81, 9.54, 13.34 | 834 |

The phonons come from PET-MAD, a potential learned from r²SCAN, which is the one meant here unless another is named, by displacements of 0.02 Å at DFT's lattice. Its atoms were first relaxed, and moved by at most 0.064 Å. The modes are then laid on DFT's own positions. The main supercell has 195 modes besides the translations, all real. Their frequencies in THz are:

```
0.64 0.76 0.85 0.93 0.95 0.96 1.05 1.07 1.15 1.16 1.19 1.20 1.24 1.29 1.31 1.32
1.38 1.44 1.45 1.45 1.48 1.48 1.57 1.60 1.60 1.63 1.64 1.71 1.72 1.75 1.79 1.85
1.87 1.92 1.98 1.99 2.00 2.02 2.06 2.08 2.09 2.19 2.23 2.24 2.31 2.33 2.34 2.41
2.45 2.50 2.50 2.55 2.59 2.61 2.62 2.63 2.75 2.76 2.80 2.85 2.90 2.90 3.01 3.05
3.08 3.14 3.14 3.25 3.31 3.35 3.36 3.40 3.43 3.48 3.50 3.51 3.59 3.62 3.66 3.70
3.71 3.80 3.84 3.91 3.96 3.98 3.99 4.01 4.06 4.10 4.17 4.18 4.24 4.26 4.28 4.31
4.44 4.45 4.48 4.51 4.56 4.59 4.67 4.69 4.72 4.78 4.81 4.89 4.92 5.02 5.02 5.16
5.17 5.25 5.38 5.43 5.45 5.53 5.54 5.65 5.71 5.72 5.73 5.80 5.83 5.91 5.92 5.93
5.94 5.98 6.01 6.05 6.13 6.21 6.21 6.26 6.32 6.35 6.35 6.44 6.46 6.59 6.71 6.76
6.78 6.82 6.93 6.97 6.99 7.11 7.21 7.29 7.32 7.62 7.68 7.70 7.85 7.88 7.90 8.07
8.14 8.17 8.29 8.48 8.50 8.81 8.82 8.83 8.88 9.35 9.35 10.24 10.24 10.38 10.43 10.61
10.63 15.24 15.34 15.80 15.80 15.95 15.95 16.14 16.16 16.42 16.43 16.67 16.67 16.88 17.12 17.32
17.42 17.49 17.70
```

A mode of angular frequency ω has the mean square amplitude σ² = (ħ/2ω) coth(ħω/2kT), in coordinates weighted by the square root of the mass. Summed over the modes, that gives each element's root mean square displacement along one axis, in pm:

| T (K) | Na | Si | Cl | Cu | Zn | Se |
| --- | --- | --- | --- | --- | --- | --- |
| 0 | 8.3 | 5.3 | 6.8 | 5.8 | 5.1 | 4.8 |
| 75 | 10.9 | 7.2 | 9.4 | 8.3 | 7.3 | 7.0 |
| 150 | 14.5 | 9.5 | 12.6 | 11.2 | 9.8 | 9.5 |
| 300 | 20.0 | 13.0 | 17.5 | 15.7 | 13.6 | 13.2 |
| 600 | 28.2 | 18.2 | 24.6 | 22.1 | 19.2 | 18.6 |

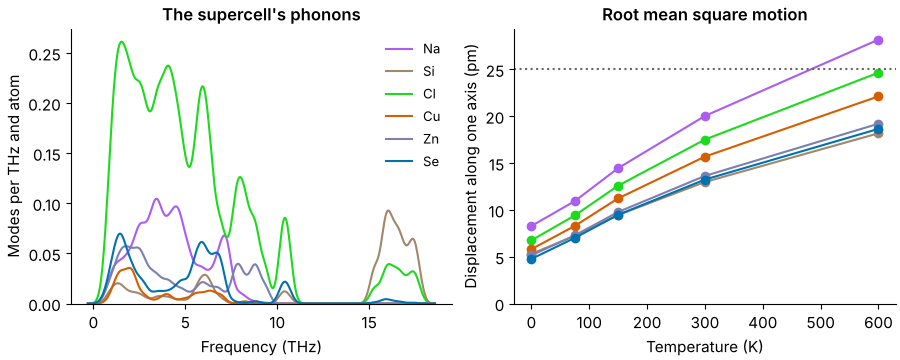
The phonons from which the supercell of 66 atoms is displaced, divided among the elements by their shares of each mode's kinetic energy (left), and each element's harmonic motion (right). Temperatures at which any element passes the dotted line aren't used.

Harmonic motion is taken as a guide only up to 25 pm, and the supercells are displaced as at 0, 150 and 300 K.

### The main supercell, of 66 atoms

At rest its 476 electrons fill 238 bands. VASP's settings, its cycles and its levels round the gap were:

```
ENCUT = 500
EDIFF = 1.98e-05
NBANDS = 298
ISMEAR = 0
SIGMA = 0.02
METAGGA = R2SCAN
LUSE_VDW = True
BPARAM = 11.95
CPARAM = 0.0093
ISYM = -1
```

```
       N       E                     dE             d eps       ncg     rms          rms(c)
DAV:   1    -0.543983630935E+03   -0.54398E+03   -0.12083E+01  2565   0.127E+01    0.689E+00
DAV:   2    -0.543790507133E+03    0.19312E+00   -0.23837E+00  2865   0.137E+01    0.475E+00
DAV:   3    -0.543776979333E+03    0.13528E-01   -0.30753E-01  2985   0.314E+00    0.291E+00
DAV:   4    -0.543773742281E+03    0.32371E-02   -0.10822E-01  3150   0.230E+00    0.322E-01
DAV:   5    -0.543772856323E+03    0.88596E-03   -0.31531E-02  3090   0.110E+00    0.242E-01
DAV:   6    -0.543772262083E+03    0.59424E-03   -0.25282E-03  3345   0.235E-01    0.181E-01
DAV:   7    -0.543771610947E+03    0.65114E-03   -0.87750E-04  2805   0.873E-02    0.612E-02
DAV:   8    -0.543771340998E+03    0.26995E-03   -0.23937E-04  2760   0.625E-02    0.369E-02
DAV:   9    -0.543771280522E+03    0.60476E-04   -0.68405E-05  2100   0.442E-02    0.226E-02
DAV:  10    -0.543771232328E+03    0.48193E-04   -0.83891E-05  2010   0.490E-02    0.105E-02
DAV:  11    -0.543771228782E+03    0.35460E-05   -0.11362E-04  2145   0.351E-02    0.183E-02
DAV:  12    -0.543771224161E+03    0.46211E-05   -0.11469E-05  1185   0.188E-02
   1 F= -.54377122E+03 E0= -.54377122E+03  d E =-.836763E-13
```

```
 k-point     2 :      -0.3333    0.3333    0.0000
  band No.  band energies     occupation
    233       1.0642      2.00000
    234       1.0852      2.00000
    235       1.5087      2.00000
    236       1.5990      2.00000
    237       1.6330      2.00000
    238       1.6985      1.99988
    239       4.9754      0.00000
    240       5.1209      0.00000
    241       5.1940      0.00000
    242       5.2887      0.00000
    243       5.4715      0.00000
    244       5.5416      0.00000
 k-point     3 :       0.0000    0.0000    0.0000
  band No.  band energies     occupation
    233       1.0566      2.00000
    234       1.0925      2.00000
    235       1.5138      2.00000
    236       1.6034      2.00000
    237       1.6298      2.00000
    238       1.6960      1.99994
    239       4.6829      0.00000
    240       5.1222      0.00000
    241       5.1421      0.00000
    242       5.2460      0.00000
    243       5.4705      0.00000
    244       5.4982      0.00000
```

In the supercell's zone the valence edge lies at (−0.333, 0.333, 0), and the conduction edge at Γ. The gap at rest is 4.6829 − 1.6985 = 2.9844 eV, the energy is −543.7712 eV, and the root mean square force 0.008 eV/Å.

Vibrations mix levels that are closer than a phonon's energy, which here reaches 73 meV. So each edge is followed as the mean of a group of levels, cut off at the widest spacing that starts within 73 meV of the edge and ends beyond 35 meV. That is one level for the valence edge, at 1.6985 eV, and one level for the conduction edge, at 4.6829 eV. Their separation at rest is 2.9844 eV, and its change is taken as the gap's shift.

#### Main supercell at 0 K

Pattern 1, forward: 12 cycles, energy −542.6896 eV, root mean square force 0.407 eV/Å.

```
 k-point     2 :      -0.3333    0.3333    0.0000
  band No.  band energies     occupation
    233       1.1478      2.00000
    234       1.2126      2.00000
    235       1.4726      2.00000
    236       1.5707      2.00000
    237       1.7128      2.00000
    238       1.7801      2.00000
    239       4.6518      0.00000
    240       5.0261      0.00000
    241       5.0780      0.00000
    242       5.1974      0.00000
    243       5.3239      0.00000
    244       5.3668      0.00000
 k-point     3 :       0.0000    0.0000    0.0000
  band No.  band energies     occupation
    233       1.1477      2.00000
    234       1.2138      2.00000
    235       1.4762      2.00000
    236       1.5737      2.00000
    237       1.7114      2.00000
    238       1.7795      2.00000
    239       4.5149      0.00000
    240       4.8677      0.00000
    241       5.0699      0.00000
    242       5.1504      0.00000
    243       5.3120      0.00000
    244       5.4082      0.00000
```

Pattern 1, reversed: 12 cycles, energy −542.6118 eV, root mean square force 0.427 eV/Å.

```
 k-point     2 :      -0.3333    0.3333    0.0000
  band No.  band energies     occupation
    233       1.0799      2.00000
    234       1.1245      2.00000
    235       1.4199      2.00000
    236       1.4658      2.00000
    237       1.6203      2.00000
    238       1.7038      2.00000
    239       4.8907      0.00000
    240       5.0965      0.00000
    241       5.1738      0.00000
    242       5.3203      0.00000
    243       5.4586      0.00000
    244       5.5080      0.00000
 k-point     3 :       0.0000    0.0000    0.0000
  band No.  band energies     occupation
    233       1.0799      2.00000
    234       1.1254      2.00000
    235       1.4230      2.00000
    236       1.4681      2.00000
    237       1.6191      2.00000
    238       1.7023      2.00000
    239       4.6303      0.00000
    240       5.0164      0.00000
    241       5.1554      0.00000
    242       5.2785      0.00000
    243       5.4247      0.00000
    244       5.4851      0.00000
```

Pattern 2, forward: 12 cycles, energy −542.6430 eV, root mean square force 0.401 eV/Å.

```
 k-point     2 :      -0.3333    0.3333    0.0000
  band No.  band energies     occupation
    233       1.0723      2.00000
    234       1.1078      2.00000
    235       1.4474      2.00000
    236       1.5123      2.00000
    237       1.5746      2.00000
    238       1.6203      2.00000
    239       4.9317      0.00000
    240       5.0745      0.00000
    241       5.1396      0.00000
    242       5.2365      0.00000
    243       5.2728      0.00000
    244       5.4414      0.00000
 k-point     3 :       0.0000    0.0000    0.0000
  band No.  band energies     occupation
    233       1.0678      2.00000
    234       1.1112      2.00000
    235       1.4517      2.00000
    236       1.5130      2.00000
    237       1.5724      2.00000
    238       1.6191      2.00000
    239       4.6350      0.00000
    240       5.0376      0.00000
    241       5.1200      0.00000
    242       5.2039      0.00000
    243       5.2779      0.00000
    244       5.4692      0.00000
```

Pattern 2, reversed: 12 cycles, energy −542.6468 eV, root mean square force 0.428 eV/Å.

```
 k-point     2 :      -0.3333    0.3333    0.0000
  band No.  band energies     occupation
    233       1.0541      2.00000
    234       1.0676      2.00000
    235       1.5608      2.00000
    236       1.6282      2.00000
    237       1.7347      2.00000
    238       1.7765      2.00000
    239       4.8266      0.00000
    240       4.9537      0.00000
    241       5.0276      0.00000
    242       5.2114      0.00000
    243       5.3352      0.00000
    244       5.4843      0.00000
 k-point     3 :       0.0000    0.0000    0.0000
  band No.  band energies     occupation
    233       1.0519      2.00000
    234       1.0751      2.00000
    235       1.5663      2.00000
    236       1.6324      2.00000
    237       1.7338      2.00000
    238       1.7742      2.00000
    239       4.5987      0.00000
    240       4.9212      0.00000
    241       4.9773      0.00000
    242       5.1498      0.00000
    243       5.3203      0.00000
    244       5.4731      0.00000
```

Pattern 3, forward: 12 cycles, energy −542.6675 eV, root mean square force 0.392 eV/Å.

```
 k-point     2 :      -0.3333    0.3333    0.0000
  band No.  band energies     occupation
    233       1.0502      2.00000
    234       1.1008      2.00000
    235       1.4717      2.00000
    236       1.6143      2.00000
    237       1.6566      2.00000
    238       1.7683      2.00000
    239       4.7896      0.00000
    240       5.0083      0.00000
    241       5.0877      0.00000
    242       5.2130      0.00000
    243       5.3686      0.00000
    244       5.4274      0.00000
 k-point     3 :       0.0000    0.0000    0.0000
  band No.  band energies     occupation
    233       1.0496      2.00000
    234       1.1048      2.00000
    235       1.4744      2.00000
    236       1.6160      2.00000
    237       1.6554      2.00000
    238       1.7669      2.00000
    239       4.5852      0.00000
    240       4.9534      0.00000
    241       5.0410      0.00000
    242       5.1596      0.00000
    243       5.3618      0.00000
    244       5.4321      0.00000
```

Pattern 3, reversed: 12 cycles, energy −542.6356 eV, root mean square force 0.412 eV/Å.

```
 k-point     2 :      -0.3333    0.3333    0.0000
  band No.  band energies     occupation
    233       1.0557      2.00000
    234       1.1065      2.00000
    235       1.4725      2.00000
    236       1.5421      2.00000
    237       1.6091      2.00000
    238       1.6652      2.00000
    239       4.8292      0.00000
    240       5.0459      0.00000
    241       5.1882      0.00000
    242       5.2548      0.00000
    243       5.4213      0.00000
    244       5.4689      0.00000
 k-point     3 :       0.0000    0.0000    0.0000
  band No.  band energies     occupation
    233       1.0647      2.00000
    234       1.1062      2.00000
    235       1.4783      2.00000
    236       1.5451      2.00000
    237       1.6082      2.00000
    238       1.6622      2.00000
    239       4.5822      0.00000
    240       4.9740      0.00000
    241       5.1501      0.00000
    242       5.2500      0.00000
    243       5.4402      0.00000
    244       5.4665      0.00000
```

| Pattern | Separation, forward (eV) | Reversed (eV) | Their mean (eV) | Less that at rest (meV) | Valence edge's shift (meV) | Conduction edge's shift (meV) |
| --- | --- | --- | --- | --- | --- | --- |
| 1 | 2.7348 | 2.9265 | 2.8306 | −153.8 | +43.5 | −110.3 |
| 2 | 3.0147 | 2.8222 | 2.9184 | −65.9 | −0.1 | −66.1 |
| 3 | 2.8169 | 2.9170 | 2.8670 | −117.4 | +18.3 | −99.2 |

The mean shift of the gap is −112.4 meV, with a standard error of 25.5 meV over the 3 patterns.

#### Main supercell at 150 K

Pattern 1, forward: 12 cycles, energy −542.1119 eV, root mean square force 0.429 eV/Å.

```
 k-point     2 :      -0.3333    0.3333    0.0000
  band No.  band energies     occupation
    233       1.1575      2.00000
    234       1.2351      2.00000
    235       1.4597      2.00000
    236       1.5888      2.00000
    237       1.7177      2.00000
    238       1.7807      2.00000
    239       4.5592      0.00000
    240       4.9585      0.00000
    241       5.0095      0.00000
    242       5.1394      0.00000
    243       5.2633      0.00000
    244       5.2943      0.00000
 k-point     3 :       0.0000    0.0000    0.0000
  band No.  band energies     occupation
    233       1.1566      2.00000
    234       1.2370      2.00000
    235       1.4636      2.00000
    236       1.5906      2.00000
    237       1.7171      2.00000
    238       1.7805      2.00000
    239       4.4422      0.00000
    240       4.7920      0.00000
    241       5.0038      0.00000
    242       5.0906      0.00000
    243       5.2562      0.00000
    244       5.3415      0.00000
```

Pattern 1, reversed: 12 cycles, energy −541.7646 eV, root mean square force 0.466 eV/Å.

```
 k-point     2 :      -0.3333    0.3333    0.0000
  band No.  band energies     occupation
    233       1.0207      2.00000
    234       1.0841      2.00000
    235       1.4293      2.00000
    236       1.4368      2.00000
    237       1.5648      2.00000
    238       1.6819      2.00000
    239       4.7998      0.00000
    240       5.0070      0.00000
    241       5.1122      0.00000
    242       5.2930      0.00000
    243       5.3974      0.00000
    244       5.4634      0.00000
 k-point     3 :       0.0000    0.0000    0.0000
  band No.  band energies     occupation
    233       1.0212      2.00000
    234       1.0852      2.00000
    235       1.4320      2.00000
    236       1.4398      2.00000
    237       1.5622      2.00000
    238       1.6806      2.00000
    239       4.5660      0.00000
    240       4.9227      0.00000
    241       5.0885      0.00000
    242       5.2551      0.00000
    243       5.3681      0.00000
    244       5.4412      0.00000
```

Pattern 2, forward: 12 cycles, energy −541.9500 eV, root mean square force 0.431 eV/Å.

```
 k-point     2 :      -0.3333    0.3333    0.0000
  band No.  band energies     occupation
    233       1.0972      2.00000
    234       1.1189      2.00000
    235       1.4490      2.00000
    236       1.5138      2.00000
    237       1.5971      2.00000
    238       1.6260      2.00000
    239       4.8006      0.00000
    240       4.9193      0.00000
    241       5.0335      0.00000
    242       5.1412      0.00000
    243       5.2093      0.00000
    244       5.3509      0.00000
 k-point     3 :       0.0000    0.0000    0.0000
  band No.  band energies     occupation
    233       1.0938      2.00000
    234       1.1217      2.00000
    235       1.4527      2.00000
    236       1.5136      2.00000
    237       1.5945      2.00000
    238       1.6264      2.00000
    239       4.5424      0.00000
    240       4.8732      0.00000
    241       4.9881      0.00000
    242       5.1518      0.00000
    243       5.1961      0.00000
    244       5.3919      0.00000
```

Pattern 2, reversed: 12 cycles, energy −542.0155 eV, root mean square force 0.450 eV/Å.

```
 k-point     2 :      -0.3333    0.3333    0.0000
  band No.  band energies     occupation
    233       1.0427      2.00000
    234       1.0983      2.00000
    235       1.5805      2.00000
    236       1.6191      2.00000
    237       1.7513      2.00000
    238       1.7949      2.00000
    239       4.7678      0.00000
    240       4.8602      0.00000
    241       4.9530      0.00000
    242       5.1464      0.00000
    243       5.3082      0.00000
    244       5.3830      0.00000
 k-point     3 :       0.0000    0.0000    0.0000
  band No.  band energies     occupation
    233       1.0383      2.00000
    234       1.1005      2.00000
    235       1.5853      2.00000
    236       1.6232      2.00000
    237       1.7499      2.00000
    238       1.7950      2.00000
    239       4.5537      0.00000
    240       4.8395      0.00000
    241       4.9005      0.00000
    242       5.0760      0.00000
    243       5.2961      0.00000
    244       5.4007      0.00000
```

Pattern 3, forward: 12 cycles, energy −542.0323 eV, root mean square force 0.411 eV/Å.

```
 k-point     2 :      -0.3333    0.3333    0.0000
  band No.  band energies     occupation
    233       1.0512      2.00000
    234       1.1289      2.00000
    235       1.4134      2.00000
    236       1.5959      2.00000
    237       1.6699      2.00000
    238       1.8208      2.00000
    239       4.6506      0.00000
    240       4.9325      0.00000
    241       5.0312      0.00000
    242       5.1360      0.00000
    243       5.2802      0.00000
    244       5.3571      0.00000
 k-point     3 :       0.0000    0.0000    0.0000
  band No.  band energies     occupation
    233       1.0520      2.00000
    234       1.1321      2.00000
    235       1.4147      2.00000
    236       1.5945      2.00000
    237       1.6715      2.00000
    238       1.8191      2.00000
    239       4.4895      0.00000
    240       4.8493      0.00000
    241       5.0169      0.00000
    242       5.0623      0.00000
    243       5.2928      0.00000
    244       5.3489      0.00000
```

Pattern 3, reversed: 12 cycles, energy −541.9979 eV, root mean square force 0.434 eV/Å.

```
 k-point     2 :      -0.3333    0.3333    0.0000
  band No.  band energies     occupation
    233       1.0581      2.00000
    234       1.1196      2.00000
    235       1.4353      2.00000
    236       1.5305      2.00000
    237       1.5715      2.00000
    238       1.6822      2.00000
    239       4.6647      0.00000
    240       4.9500      0.00000
    241       5.0730      0.00000
    242       5.1840      0.00000
    243       5.3322      0.00000
    244       5.4056      0.00000
 k-point     3 :       0.0000    0.0000    0.0000
  band No.  band energies     occupation
    233       1.0669      2.00000
    234       1.1177      2.00000
    235       1.4410      2.00000
    236       1.5331      2.00000
    237       1.5709      2.00000
    238       1.6802      2.00000
    239       4.4660      0.00000
    240       4.8497      0.00000
    241       5.0671      0.00000
    242       5.1748      0.00000
    243       5.3355      0.00000
    244       5.4159      0.00000
```

| Pattern | Separation, forward (eV) | Reversed (eV) | Their mean (eV) | Less that at rest (meV) | Valence edge's shift (meV) | Conduction edge's shift (meV) |
| --- | --- | --- | --- | --- | --- | --- |
| 1 | 2.6615 | 2.8841 | 2.7728 | −211.6 | +32.8 | −178.8 |
| 2 | 2.9164 | 2.7588 | 2.8376 | −146.8 | +11.9 | −134.9 |
| 3 | 2.6687 | 2.7838 | 2.7262 | −258.2 | +53.0 | −205.1 |

The mean shift of the gap is −205.5 meV, with a standard error of 32.3 meV over the 3 patterns.

#### Main supercell at 300 K

Pattern 1, forward: 12 cycles, energy −540.9280 eV, root mean square force 0.502 eV/Å.

```
 k-point     2 :      -0.3333    0.3333    0.0000
  band No.  band energies     occupation
    233       1.1762      2.00000
    234       1.2671      2.00000
    235       1.4361      2.00000
    236       1.5977      2.00000
    237       1.7421      2.00000
    238       1.7913      2.00000
    239       4.3798      0.00000
    240       4.8443      0.00000
    241       4.8988      0.00000
    242       4.9989      0.00000
    243       5.1414      0.00000
    244       5.2126      0.00000
 k-point     3 :       0.0000    0.0000    0.0000
  band No.  band energies     occupation
    233       1.1746      2.00000
    234       1.2693      2.00000
    235       1.4402      2.00000
    236       1.5984      2.00000
    237       1.7424      2.00000
    238       1.7917      2.00000
    239       4.2934      0.00000
    240       4.6696      0.00000
    241       4.8981      0.00000
    242       4.9659      0.00000
    243       5.1789      0.00000
    244       5.2159      0.00000
```

Pattern 1, reversed: 12 cycles, energy −539.7451 eV, root mean square force 0.707 eV/Å.

```
 k-point     2 :      -0.3333    0.3333    0.0000
  band No.  band energies     occupation
    233       0.9549      2.00000
    234       1.0258      2.00000
    235       1.3774      2.00000
    236       1.3973      2.00000
    237       1.5064      2.00000
    238       1.6469      2.00000
    239       4.6672      0.00000
    240       4.8390      0.00000
    241       5.0258      0.00000
    242       5.2252      0.00000
    243       5.3132      0.00000
    244       5.3763      0.00000
 k-point     3 :       0.0000    0.0000    0.0000
  band No.  band energies     occupation
    233       0.9560      2.00000
    234       1.0275      2.00000
    235       1.3794      2.00000
    236       1.4002      2.00000
    237       1.5037      2.00000
    238       1.6459      2.00000
    239       4.4637      0.00000
    240       4.7593      0.00000
    241       4.9772      0.00000
    242       5.2015      0.00000
    243       5.2906      0.00000
    244       5.3657      0.00000
```

Pattern 2, forward: 12 cycles, energy −540.5029 eV, root mean square force 0.535 eV/Å.

```
 k-point     2 :      -0.3333    0.3333    0.0000
  band No.  band energies     occupation
    233       1.1175      2.00000
    234       1.1416      2.00000
    235       1.4485      2.00000
    236       1.5092      2.00000
    237       1.6046      2.00000
    238       1.6210      2.00000
    239       4.5856      0.00000
    240       4.6512      0.00000
    241       4.9223      0.00000
    242       5.0421      0.00000
    243       5.1043      0.00000
    244       5.1892      0.00000
 k-point     3 :       0.0000    0.0000    0.0000
  band No.  band energies     occupation
    233       1.1163      2.00000
    234       1.1417      2.00000
    235       1.4517      2.00000
    236       1.5085      2.00000
    237       1.6014      2.00000
    238       1.6229      2.00000
    239       4.3885      0.00000
    240       4.6240      0.00000
    241       4.8263      0.00000
    242       5.0540      0.00000
    243       5.0889      0.00000
    244       5.2258      0.00000
```

Pattern 2, reversed: 12 cycles, energy −540.7296 eV, root mean square force 0.534 eV/Å.

```
 k-point     2 :      -0.3333    0.3333    0.0000
  band No.  band energies     occupation
    233       1.0345      2.00000
    234       1.1078      2.00000
    235       1.5861      2.00000
    236       1.6122      2.00000
    237       1.7733      2.00000
    238       1.8283      2.00000
    239       4.6571      0.00000
    240       4.7133      0.00000
    241       4.7972      0.00000
    242       5.0313      0.00000
    243       5.2065      0.00000
    244       5.2616      0.00000
 k-point     3 :       0.0000    0.0000    0.0000
  band No.  band energies     occupation
    233       1.0277      2.00000
    234       1.1089      2.00000
    235       1.5908      2.00000
    236       1.6155      2.00000
    237       1.7720      2.00000
    238       1.8304      2.00000
    239       4.4604      0.00000
    240       4.7052      0.00000
    241       4.7525      0.00000
    242       4.9487      0.00000
    243       5.2022      0.00000
    244       5.2691      0.00000
```

Pattern 3, forward: 12 cycles, energy −540.7573 eV, root mean square force 0.487 eV/Å.

```
 k-point     2 :      -0.3333    0.3333    0.0000
  band No.  band energies     occupation
    233       1.0405      2.00000
    234       1.1383      2.00000
    235       1.3516      2.00000
    236       1.5691      2.00000
    237       1.6740      2.00000
    238       1.8554      2.00000
    239       4.4386      0.00000
    240       4.7727      0.00000
    241       4.9207      0.00000
    242       4.9990      0.00000
    243       5.1400      0.00000
    244       5.2565      0.00000
 k-point     3 :       0.0000    0.0000    0.0000
  band No.  band energies     occupation
    233       1.0421      2.00000
    234       1.1413      2.00000
    235       1.3521      2.00000
    236       1.5671      2.00000
    237       1.6759      2.00000
    238       1.8533      2.00000
    239       4.3233      0.00000
    240       4.6845      0.00000
    241       4.9013      0.00000
    242       4.9389      0.00000
    243       5.1324      0.00000
    244       5.2444      0.00000
```

Pattern 3, reversed: 12 cycles, energy −540.7160 eV, root mean square force 0.519 eV/Å.

```
 k-point     2 :      -0.3333    0.3333    0.0000
  band No.  band energies     occupation
    233       1.0509      2.00000
    234       1.1136      2.00000
    235       1.3949      2.00000
    236       1.4986      2.00000
    237       1.5515      2.00000
    238       1.6834      2.00000
    239       4.4316      0.00000
    240       4.8151      0.00000
    241       4.9378      0.00000
    242       5.0892      0.00000
    243       5.1923      0.00000
    244       5.2484      0.00000
 k-point     3 :       0.0000    0.0000    0.0000
  band No.  band energies     occupation
    233       1.0614      2.00000
    234       1.1110      2.00000
    235       1.4002      2.00000
    236       1.4988      2.00000
    237       1.5537      2.00000
    238       1.6819      2.00000
    239       4.2860      0.00000
    240       4.6859      0.00000
    241       4.9570      0.00000
    242       5.0841      0.00000
    243       5.1995      0.00000
    244       5.2727      0.00000
```

| Pattern | Separation, forward (eV) | Reversed (eV) | Their mean (eV) | Less that at rest (meV) | Valence edge's shift (meV) | Conduction edge's shift (meV) |
| --- | --- | --- | --- | --- | --- | --- |
| 1 | 2.5021 | 2.8168 | 2.6595 | −324.9 | +20.6 | −304.3 |
| 2 | 2.7675 | 2.6321 | 2.6998 | −284.6 | +26.2 | −258.4 |
| 3 | 2.4679 | 2.6026 | 2.5352 | −449.2 | +70.9 | −378.3 |

The mean shift of the gap is −352.9 meV, with a standard error of 49.5 meV over the 3 patterns.

### The small supercell, of 33 atoms

At rest its 238 electrons fill 119 bands. VASP's settings, its cycles and its levels round the gap were:

```
ENCUT = 500
EDIFF = 9.9e-06
NBANDS = 149
ISMEAR = 0
SIGMA = 0.02
METAGGA = R2SCAN
LUSE_VDW = True
BPARAM = 11.95
CPARAM = 0.0093
ISYM = -1
```

```
       N       E                     dE             d eps       ncg     rms          rms(c)
DAV:   1    -0.272016317917E+03   -0.27202E+03   -0.57325E+00  1240   0.118E+01    0.454E+00
DAV:   2    -0.271940331461E+03    0.75986E-01   -0.93792E-01  1544   0.123E+01    0.324E+00
DAV:   3    -0.271936425702E+03    0.39058E-02   -0.11959E-01  1640   0.287E+00    0.196E+00
DAV:   4    -0.271934641015E+03    0.17847E-02   -0.42338E-02  1632   0.202E+00    0.227E-01
DAV:   5    -0.271934190355E+03    0.45066E-03   -0.13695E-02  1584   0.983E-01    0.173E-01
DAV:   6    -0.271933960258E+03    0.23010E-03   -0.11518E-03  1696   0.211E-01    0.130E-01
DAV:   7    -0.271933649440E+03    0.31082E-03   -0.36511E-04  1416   0.789E-02    0.456E-02
DAV:   8    -0.271933523110E+03    0.12633E-03   -0.11224E-04  1328   0.578E-02    0.279E-02
DAV:   9    -0.271933503718E+03    0.19392E-04   -0.32716E-05   992   0.401E-02    0.147E-02
DAV:  10    -0.271933477502E+03    0.26217E-04   -0.47531E-05  1016   0.561E-02    0.788E-03
DAV:  11    -0.271933481123E+03   -0.36215E-05   -0.57977E-05  1072   0.308E-02    0.125E-02
DAV:  12    -0.271933478897E+03    0.22261E-05   -0.44220E-06   600   0.179E-02
   1 F= -.27193348E+03 E0= -.27193348E+03  d E =-.383381E-38
```

```
 k-point     2 :       0.0000    0.3333    0.0000
  band No.  band energies     occupation
    114       0.3845      2.00000
    115       0.8931      2.00000
    116       1.0350      2.00000
    117       1.0863      2.00000
    118       1.6322      2.00000
    119       1.6975      2.00000
    120       4.9738      0.00000
    121       5.1921      0.00000
    122       5.2865      0.00000
    123       5.5407      0.00000
    124       5.6921      0.00000
    125       5.8592      0.00000
 k-point     3 :       0.0000    0.0000    0.0000
  band No.  band energies     occupation
    114       0.3908      2.00000
    115       0.8940      2.00000
    116       1.0407      2.00000
    117       1.0577      2.00000
    118       1.6290      2.00000
    119       1.6950      2.00000
    120       4.6816      0.00000
    121       5.1398      0.00000
    122       5.2439      0.00000
    123       5.5495      0.00000
    124       5.7963      0.00000
    125       5.9427      0.00000
```

In the supercell's zone the valence edge lies at (0, 0.333, 0), and the conduction edge at Γ. The gap at rest is 4.6816 − 1.6975 = 2.9841 eV, the energy is −271.9335 eV, and the root mean square force 0.012 eV/Å.

Vibrations mix levels that are closer than a phonon's energy, which here reaches 72 meV. So each edge is followed as the mean of a group of levels, cut off at the widest spacing that starts within 72 meV of the edge and ends beyond 35 meV. That is the mean of 2 levels within 0.065 eV for the valence edge, at 1.6648 eV, and one level for the conduction edge, at 4.6816 eV. Their separation at rest is 3.0168 eV, and its change is taken as the gap's shift.

#### Small supercell at 300 K

Pattern 1, forward: 12 cycles, energy −270.4024 eV, root mean square force 0.523 eV/Å.

```
 k-point     2 :       0.0000    0.3333    0.0000
  band No.  band energies     occupation
    114       0.4936      2.00000
    115       0.9589      2.00000
    116       1.0434      2.00000
    117       1.1290      2.00000
    118       1.6056      2.00000
    119       1.7465      2.00000
    120       4.9205      0.00000
    121       5.1661      0.00000
    122       5.2494      0.00000
    123       5.4166      0.00000
    124       5.5540      0.00000
    125       5.7335      0.00000
 k-point     3 :       0.0000    0.0000    0.0000
  band No.  band energies     occupation
    114       0.5014      2.00000
    115       0.9598      2.00000
    116       1.0414      2.00000
    117       1.1118      2.00000
    118       1.6041      2.00000
    119       1.7406      2.00000
    120       4.6156      0.00000
    121       5.1259      0.00000
    122       5.2372      0.00000
    123       5.4131      0.00000
    124       5.6358      0.00000
    125       5.7854      0.00000
```

Pattern 1, reversed: 12 cycles, energy −270.6233 eV, root mean square force 0.487 eV/Å.

```
 k-point     2 :       0.0000    0.3333    0.0000
  band No.  band energies     occupation
    114       0.3997      2.00000
    115       0.8341      2.00000
    116       1.0247      2.00000
    117       1.1227      2.00000
    118       1.6598      2.00000
    119       1.7243      2.00000
    120       4.6363      0.00000
    121       4.7098      0.00000
    122       4.9754      0.00000
    123       5.3521      0.00000
    124       5.4826      0.00000
    125       5.7313      0.00000
 k-point     3 :       0.0000    0.0000    0.0000
  band No.  band energies     occupation
    114       0.3997      2.00000
    115       0.8343      2.00000
    116       1.0198      2.00000
    117       1.1051      2.00000
    118       1.6568      2.00000
    119       1.7225      2.00000
    120       4.3984      0.00000
    121       4.6878      0.00000
    122       4.9732      0.00000
    123       5.3648      0.00000
    124       5.4701      0.00000
    125       5.8375      0.00000
```

Pattern 2, forward: 12 cycles, energy −270.4664 eV, root mean square force 0.526 eV/Å.

```
 k-point     2 :       0.0000    0.3333    0.0000
  band No.  band energies     occupation
    114       0.0330      2.00000
    115       0.8476      2.00000
    116       0.9712      2.00000
    117       1.0318      2.00000
    118       1.4525      2.00000
    119       1.8196      2.00000
    120       4.7582      0.00000
    121       4.9425      0.00000
    122       4.9908      0.00000
    123       5.1667      0.00000
    124       5.4993      0.00000
    125       5.6478      0.00000
 k-point     3 :       0.0000    0.0000    0.0000
  band No.  band energies     occupation
    114       0.0486      2.00000
    115       0.8496      2.00000
    116       0.9639      2.00000
    117       1.0256      2.00000
    118       1.4444      2.00000
    119       1.8210      2.00000
    120       4.4933      0.00000
    121       4.9096      0.00000
    122       4.9884      0.00000
    123       5.2346      0.00000
    124       5.5031      0.00000
    125       5.6911      0.00000
```

Pattern 2, reversed: 12 cycles, energy −270.5563 eV, root mean square force 0.489 eV/Å.

```
 k-point     2 :       0.0000    0.3333    0.0000
  band No.  band energies     occupation
    114       0.7642      2.00000
    115       0.9057      2.00000
    116       1.0459      2.00000
    117       1.1464      2.00000
    118       1.5052      2.00000
    119       1.7616      1.98251
    120       4.7064      0.00000
    121       5.0816      0.00000
    122       5.2397      0.00000
    123       5.3502      0.00000
    124       5.7205      0.00000
    125       5.9157      0.00000
 k-point     3 :       0.0000    0.0000    0.0000
  band No.  band energies     occupation
    114       0.7659      2.00000
    115       0.9059      2.00000
    116       1.0463      2.00000
    117       1.1173      2.00000
    118       1.5028      2.00000
    119       1.7575      1.99237
    120       4.5222      0.00000
    121       4.9654      0.00000
    122       5.1944      0.00000
    123       5.3492      0.00000
    124       5.8358      0.00000
    125       5.9378      0.00000
```

| Pattern | Separation, forward (eV) | Reversed (eV) | Their mean (eV) | Less that at rest (meV) | Valence edge's shift (meV) | Conduction edge's shift (meV) |
| --- | --- | --- | --- | --- | --- | --- |
| 1 | 2.9395 | 2.7063 | 2.8229 | −193.8 | +19.2 | −174.6 |
| 2 | 2.8572 | 2.8888 | 2.8730 | −143.7 | −30.1 | −173.9 |

The mean shift of the gap is −168.8 meV, with a standard error of 25.0 meV over the 2 patterns.

### Wider groups of levels

Displacements also make the edge's levels repel those a little further out. That narrows the gap in the real crystal too, but a supercell holds only a few of those levels, and one that happens to lie close can push far too hard. In a flat band the outermost level is also just that of the site which the displacements favour most. The mean of a wider group, cut off at the widest spacing between 0.15 and 0.35 eV from the edge, has none of these effects among its own levels, real or not, though it keeps those with deeper ones, and may take in other bands that move differently. Its difference from the edge's own shift is counted as an error. In the main supercell the wide groups have 4 and 1 of the valence and conduction levels, whose means lie 3.0731 eV apart at rest. In the small supercell the wide groups have 2 and 1 of the valence and conduction levels, whose means lie 3.0168 eV apart at rest.

| Supercell | T (K) | Pattern | Separation, forward (eV) | Reversed (eV) | Their mean less that at rest (meV) |
| --- | --- | --- | --- | --- | --- |
| Main | 0 | 1 | 2.8808 | 3.0778 | −93.8 |
| Main | 0 | 2 | 3.0963 | 2.9236 | −63.1 |
| Main | 0 | 3 | 2.9575 | 3.0100 | −89.4 |
| Main | 150 | 1 | 2.8055 | 3.0378 | −151.5 |
| Main | 150 | 2 | 2.9959 | 2.8673 | −141.5 |
| Main | 150 | 3 | 2.8645 | 2.9111 | −185.3 |
| Main | 300 | 1 | 2.6516 | 2.9817 | −256.5 |
| Main | 300 | 2 | 2.8427 | 2.7604 | −271.6 |
| Main | 300 | 3 | 2.7108 | 2.7539 | −340.8 |
| Small | 300 | 1 | 2.9395 | 2.7063 | −193.8 |
| Small | 300 | 2 | 2.8572 | 2.8888 | −143.7 |

### The amplitudes against DFT's forces

The displaced supercells also test the amplitudes. DFT's forces F do the work W = −F·u against the displacements u, which for harmonic motion is twice the energy E above rest. So 2E − W/2 is the quadratic part of DFT's energy, which should equal the potential's harmonic energy, and W/2 − E is the quartic part.

| T (K) | Pattern | Potential's harmonic energy (eV) | E, mean of the pair (eV) | W, mean of the pair (eV) | Quadratic part (eV) | Quartic part (eV) |
| --- | --- | --- | --- | --- | --- | --- |
| 0 | 1 | 1.115 | 1.121 | 2.266 | 1.108 | 0.012 |
| 0 | 2 | 1.115 | 1.126 | 2.281 | 1.112 | 0.014 |
| 0 | 3 | 1.115 | 1.120 | 2.250 | 1.114 | 0.005 |
| 150 | 1 | 1.686 | 1.833 | 4.013 | 1.659 | 0.173 |
| 150 | 2 | 1.686 | 1.788 | 3.778 | 1.688 | 0.101 |
| 150 | 3 | 1.686 | 1.756 | 3.626 | 1.699 | 0.057 |
| 300 | 1 | 2.765 | 3.435 | 8.602 | 2.568 | 0.866 |
| 300 | 2 | 2.765 | 3.155 | 7.072 | 2.774 | 0.381 |
| 300 | 3 | 2.765 | 3.035 | 6.558 | 2.790 | 0.245 |

The mean work over twice the potential's mean harmonic energy is r = 1.016 at 0 K, r = 1.129 at 150 K and r = 1.340 at 300 K. A ratio above 1, from either part, means that DFT's own amplitudes would be smaller. Their squares, and with them the shift, go as 1/√r at 0 K and nearer to 1/r when warm.

### Along molecular dynamics at 300 K

Harmonic displacements can strain bonds that real motion would keep, both because they run in straight lines and because the potential's modes are laid on DFT's positions, which aren't quite its own. As a check, the main supercell was also run by classical Langevin dynamics in PET-MAD at the static lattice, in steps of 3 fs. Every atom was given a mass of 30 u, which leaves classical averages over positions unchanged. This has the potential's full anharmonicity, and no zero-point motion. The shifts are measured from the potential's own structure at rest, which cancels part of its error in the structure. In DFT that structure lies +0.009 eV from the one used above, with a root mean square force of 0.023 eV/Å, and its levels were:

```
 k-point     2 :      -0.3333    0.3333    0.0000
  band No.  band energies     occupation
    233       1.0954      2.00000
    234       1.1168      2.00000
    235       1.5032      2.00000
    236       1.6322      2.00000
    237       1.6579      2.00000
    238       1.7137      2.00000
    239       4.9808      0.00000
    240       5.1156      0.00000
    241       5.1830      0.00000
    242       5.2842      0.00000
    243       5.4669      0.00000
    244       5.5244      0.00000
 k-point     3 :       0.0000    0.0000    0.0000
  band No.  band energies     occupation
    233       1.0846      2.00000
    234       1.1270      2.00000
    235       1.5091      2.00000
    236       1.6370      2.00000
    237       1.6545      2.00000
    238       1.7104      2.00000
    239       4.6914      0.00000
    240       5.1158      0.00000
    241       5.1236      0.00000
    242       5.2398      0.00000
    243       5.4595      0.00000
    244       5.5156      0.00000
```

Its gap is 2.9777 eV, −6.7 meV from that of DFT's structure. As above, the valence edge is the mean of 1 and the conduction edge of 1 of its levels, and their separation is 4.6914 − 1.7137 = 2.9777 eV.

Snapshot 1, at 3 ps:

```
 k-point     2 :      -0.3333    0.3333    0.0000
  band No.  band energies     occupation
    233       1.0622      2.00000
    234       1.1780      2.00000
    235       1.4572      2.00000
    236       1.5511      2.00000
    237       1.7021      2.00000
    238       1.7484      2.00000
    239       4.5185      0.00000
    240       5.0135      0.00000
    241       5.1006      0.00000
    242       5.1900      0.00000
    243       5.2971      0.00000
    244       5.3688      0.00000
 k-point     3 :       0.0000    0.0000    0.0000
  band No.  band energies     occupation
    233       1.0615      2.00000
    234       1.1809      2.00000
    235       1.4614      2.00000
    236       1.5506      2.00000
    237       1.7015      2.00000
    238       1.7463      2.00000
    239       4.4532      0.00000
    240       4.8107      0.00000
    241       5.0747      0.00000
    242       5.1673      0.00000
    243       5.2614      0.00000
    244       5.3380      0.00000
```

Snapshot 2, at 4.2 ps:

```
 k-point     2 :      -0.3333    0.3333    0.0000
  band No.  band energies     occupation
    233       1.1354      2.00000
    234       1.2413      2.00000
    235       1.4516      2.00000
    236       1.5986      2.00000
    237       1.6621      2.00000
    238       1.8243      2.00000
    239       4.7893      0.00000
    240       4.8799      0.00000
    241       5.0964      0.00000
    242       5.2740      0.00000
    243       5.3335      0.00000
    244       5.4096      0.00000
 k-point     3 :       0.0000    0.0000    0.0000
  band No.  band energies     occupation
    233       1.1348      2.00000
    234       1.2447      2.00000
    235       1.4590      2.00000
    236       1.5983      2.00000
    237       1.6604      2.00000
    238       1.8257      2.00000
    239       4.5521      0.00000
    240       4.8689      0.00000
    241       5.0311      0.00000
    242       5.2331      0.00000
    243       5.3565      0.00000
    244       5.4404      0.00000
```

Snapshot 3, at 5.4 ps:

```
 k-point     2 :      -0.3333    0.3333    0.0000
  band No.  band energies     occupation
    233       1.2175      2.00000
    234       1.3220      2.00000
    235       1.3959      2.00000
    236       1.6027      2.00000
    237       1.7768      2.00000
    238       1.8308      2.00000
    239       4.6741      0.00000
    240       4.8996      0.00000
    241       5.0496      0.00000
    242       5.1845      0.00000
    243       5.2999      0.00000
    244       5.3514      0.00000
 k-point     3 :       0.0000    0.0000    0.0000
  band No.  band energies     occupation
    233       1.2200      2.00000
    234       1.3235      2.00000
    235       1.3988      2.00000
    236       1.6051      2.00000
    237       1.7770      2.00000
    238       1.8288      2.00000
    239       4.5019      0.00000
    240       4.7572      0.00000
    241       5.0279      0.00000
    242       5.1375      0.00000
    243       5.2787      0.00000
    244       5.3809      0.00000
```

Snapshot 4, at 6.6 ps:

```
 k-point     2 :      -0.3333    0.3333    0.0000
  band No.  band energies     occupation
    233       1.0575      2.00000
    234       1.0798      2.00000
    235       1.4518      2.00000
    236       1.5276      2.00000
    237       1.5666      2.00000
    238       1.6854      2.00000
    239       4.5980      0.00000
    240       4.7042      0.00000
    241       4.9197      0.00000
    242       5.2471      0.00000
    243       5.3429      0.00000
    244       5.4034      0.00000
 k-point     3 :       0.0000    0.0000    0.0000
  band No.  band energies     occupation
    233       1.0610      2.00000
    234       1.0765      2.00000
    235       1.4575      2.00000
    236       1.5306      2.00000
    237       1.5655      2.00000
    238       1.6871      2.00000
    239       4.3710      0.00000
    240       4.7221      0.00000
    241       4.8893      0.00000
    242       5.2055      0.00000
    243       5.3420      0.00000
    244       5.3973      0.00000
```

Snapshot 5, at 7.8 ps:

```
 k-point     2 :      -0.3333    0.3333    0.0000
  band No.  band energies     occupation
    233       1.1281      2.00000
    234       1.2451      2.00000
    235       1.4077      2.00000
    236       1.5870      2.00000
    237       1.6500      2.00000
    238       1.7147      2.00000
    239       4.8424      0.00000
    240       4.9193      0.00000
    241       5.1517      0.00000
    242       5.3406      0.00000
    243       5.4160      0.00000
    244       5.5233      0.00000
 k-point     3 :       0.0000    0.0000    0.0000
  band No.  band energies     occupation
    233       1.1263      2.00000
    234       1.2455      2.00000
    235       1.4128      2.00000
    236       1.5841      2.00000
    237       1.6590      2.00000
    238       1.7092      2.00000
    239       4.5819      0.00000
    240       4.9226      0.00000
    241       5.0534      0.00000
    242       5.3208      0.00000
    243       5.4387      0.00000
    244       5.4945      0.00000
```

Snapshot 6, at 9 ps:

```
 k-point     2 :      -0.3333    0.3333    0.0000
  band No.  band energies     occupation
    233       1.0766      2.00000
    234       1.2072      2.00000
    235       1.5023      2.00000
    236       1.5576      2.00000
    237       1.6628      2.00000
    238       1.7374      2.00000
    239       4.9658      0.00000
    240       5.0944      0.00000
    241       5.1660      0.00000
    242       5.2378      0.00000
    243       5.3410      0.00000
    244       5.3648      0.00000
 k-point     3 :       0.0000    0.0000    0.0000
  band No.  band energies     occupation
    233       1.0760      2.00000
    234       1.2092      2.00000
    235       1.5071      2.00000
    236       1.5578      2.00000
    237       1.6606      2.00000
    238       1.7377      2.00000
    239       4.6635      0.00000
    240       5.0680      0.00000
    241       5.1862      0.00000
    242       5.2299      0.00000
    243       5.3293      0.00000
    244       5.4104      0.00000
```

Snapshot 7, at 10.2 ps:

```
 k-point     2 :      -0.3333    0.3333    0.0000
  band No.  band energies     occupation
    233       1.1187      2.00000
    234       1.1869      2.00000
    235       1.5070      2.00000
    236       1.5924      2.00000
    237       1.6800      2.00000
    238       1.7394      2.00000
    239       4.6905      0.00000
    240       4.9970      0.00000
    241       5.1517      0.00000
    242       5.2794      0.00000
    243       5.3386      0.00000
    244       5.4330      0.00000
 k-point     3 :       0.0000    0.0000    0.0000
  band No.  band energies     occupation
    233       1.1180      2.00000
    234       1.1888      2.00000
    235       1.5123      2.00000
    236       1.5923      2.00000
    237       1.6786      2.00000
    238       1.7394      2.00000
    239       4.5448      0.00000
    240       4.8222      0.00000
    241       5.1338      0.00000
    242       5.2379      0.00000
    243       5.3464      0.00000
    244       5.4362      0.00000
```

Snapshot 8, at 11.4 ps:

```
 k-point     2 :      -0.3333    0.3333    0.0000
  band No.  band energies     occupation
    233       1.1585      2.00000
    234       1.2526      2.00000
    235       1.5456      2.00000
    236       1.5794      2.00000
    237       1.7183      2.00000
    238       1.9274      2.00000
    239       4.7603      0.00000
    240       4.8976      0.00000
    241       5.0323      0.00000
    242       5.0938      0.00000
    243       5.2107      0.00000
    244       5.3349      0.00000
 k-point     3 :       0.0000    0.0000    0.0000
  band No.  band energies     occupation
    233       1.1585      2.00000
    234       1.2556      2.00000
    235       1.5467      2.00000
    236       1.5836      2.00000
    237       1.7181      2.00000
    238       1.9279      2.00000
    239       4.5720      0.00000
    240       4.8206      0.00000
    241       5.0078      0.00000
    242       5.0190      0.00000
    243       5.2329      0.00000
    244       5.3375      0.00000
```

| Snapshot | Potential's energy above rest (eV) | DFT's (eV) | Valence edge (eV) | Conduction edge (eV) | Shift of their separation (meV) | The same by the wide groups (meV) |
| --- | --- | --- | --- | --- | --- | --- |
| 1 | 2.588 | 2.591 | 1.7484 | 4.4532 | −272.9 | −226.2 |
| 2 | 2.350 | 2.395 | 1.8243 | 4.5521 | −249.9 | −146.7 |
| 3 | 2.631 | 2.609 | 1.8308 | 4.5019 | −306.6 | −214.3 |
| 4 | 2.700 | 2.651 | 1.6854 | 4.3710 | −292.1 | −251.5 |
| 5 | 2.232 | 2.255 | 1.7147 | 4.5819 | −110.5 | −72.6 |
| 6 | 2.593 | 2.566 | 1.7374 | 4.6635 | −51.6 | −16.2 |
| 7 | 2.213 | 2.203 | 1.7394 | 4.5448 | −172.3 | −149.5 |
| 8 | 2.497 | 2.508 | 1.9274 | 4.5720 | −333.1 | −185.3 |

The mean shift is −223.6 meV, with a standard error of 35.8 meV over the 8 snapshots. The wide groups, of 4 and 1 levels, give −157.8 meV, and that difference, the standard error and the difference between the two gaps at rest make an error bar of 75.2 meV in quadrature. DFT's mean energy above rest is 1.00 times the potential's. In the snapshots the root mean square displacements along one axis are 22.7 pm for Na, 12.9 pm for Si, 17.4 pm for Cl, 14.9 pm for Cu, 13.2 pm for Zn and 12.9 pm for Se, and the farthest that any atom lies from its site is 1.12 Å.

### Polar waves longer than the supercell

A periodic supercell holds no wave longer than itself, and so misses the long-range field of those longitudinal optical phonons, which binds a free electron and a free hole. That part is added by Fröhlich's model, to lowest order, over a sphere of wave vectors with the volume of the supercell's zone. Its radius is q = (6π²/1667)^(1/3) = 0.3287 Å⁻¹. A phonon of energy ħω and strength s moves an edge of mass m into the gap by s (e²k/π) [(n + 1) arctan(q/k) + (n/2) ln|(q − k)/(q + k)|], where k = √(2mω/ħ), n is its Bose occupation and e² = 14.400 eV Å. The second term, for absorption, works against the first, so this part need not grow on warming. Its singularity at q = k is rounded off over a tenth of k.

The phonons and strengths are the poles of the inverse of the direction-averaged permittivity, from this structure's Born charges, modes at Γ and electronic permittivity, ε∞ = 2.893. Those three are taken from the calculation of the permittivity and Born charges, by perturbation theory and finite displacements. The strengths add up to 0.1631, which is 1/ε∞ less the inverse of the static permittivity. The bands' curvatures are second differences of VASP's r²SCAN levels in the relaxed structure, at each edge and 0.05 Å⁻¹ to either side of it:

| Inverse mass (1/mₑ) | Along x | Along y | Along z |
| --- | --- | --- | --- |
| Holes | 0.294 | 0.016 | 0.026 |
| Electrons | 2.068 | 1.984 | 2.026 |

The masses are the inverses of these, and are capped at 50 electron masses. An inverse mass under 0.1 means that the level moves by under 1 meV over that step, or the wrong way, so it shows little more than that the band is flat there. The formula is averaged over 400 directions d, along each of which the inverse mass is the sum of d²/m over x, y and z.

| Phonon (meV) | Strength s | Hole at 0 K (meV) | Electron at 0 K (meV) | Hole at 150 K (meV) | Electron at 150 K (meV) | Hole at 300 K (meV) | Electron at 300 K (meV) |
| --- | --- | --- | --- | --- | --- | --- | --- |
| 3.17 | 0.0055 | 3.3 | 0.8 | 11.0 | 3.4 | 19.8 | 6.4 |
| 3.72 | 0.0008 | 0.5 | 0.1 | 1.5 | 0.5 | 2.6 | 0.9 |
| 4.04 | 0.0005 | 0.3 | 0.1 | 0.9 | 0.3 | 1.6 | 0.6 |
| 4.78 | 0.0011 | 0.8 | 0.2 | 1.7 | 0.6 | 2.7 | 1.1 |
| 4.94 | 0.0013 | 0.9 | 0.2 | 2.0 | 0.7 | 3.3 | 1.3 |
| 5.22 | 0.0011 | 0.8 | 0.2 | 1.6 | 0.6 | 2.6 | 1.1 |
| 5.60 | 0.0003 | 0.2 | 0.0 | 0.3 | 0.1 | 0.5 | 0.2 |
| 5.66 | 0.0033 | 2.4 | 0.6 | 4.4 | 1.6 | 6.9 | 2.9 |
| 5.95 | 0.0003 | 0.2 | 0.1 | 0.4 | 0.2 | 0.7 | 0.3 |
| 6.18 | 0.0012 | 0.9 | 0.2 | 1.6 | 0.6 | 2.4 | 1.1 |
| 6.49 | 0.0021 | 1.6 | 0.4 | 2.5 | 1.0 | 3.8 | 1.8 |
| 7.18 | 0.0018 | 1.4 | 0.4 | 2.1 | 0.8 | 2.9 | 1.5 |
| 7.40 | 0.0010 | 0.8 | 0.2 | 1.1 | 0.4 | 1.5 | 0.8 |
| 7.73 | 0.0024 | 1.9 | 0.5 | 2.6 | 1.1 | 3.5 | 1.9 |
| 8.03 | 0.0006 | 0.5 | 0.1 | 0.6 | 0.3 | 0.8 | 0.5 |
| 8.15 | 0.0001 | 0.1 | 0.0 | 0.1 | 0.1 | 0.2 | 0.1 |
| 8.20 | 0.0025 | 2.0 | 0.5 | 2.6 | 1.1 | 3.3 | 1.9 |
| 8.56 | 0.0004 | 0.3 | 0.1 | 0.4 | 0.2 | 0.5 | 0.3 |
| 9.08 | 0.0001 | 0.1 | 0.0 | 0.1 | 0.1 | 0.2 | 0.1 |
| 9.28 | 0.0002 | 0.1 | 0.0 | 0.2 | 0.1 | 0.2 | 0.1 |
| 9.46 | 0.0006 | 0.5 | 0.1 | 0.6 | 0.3 | 0.7 | 0.5 |
| 9.91 | 0.0006 | 0.5 | 0.1 | 0.6 | 0.3 | 0.6 | 0.4 |
| 10.32 | 0.0032 | 2.8 | 0.8 | 3.0 | 1.4 | 3.3 | 2.2 |
| 10.46 | 0.0011 | 0.9 | 0.3 | 1.0 | 0.5 | 1.1 | 0.8 |
| 10.74 | 0.0003 | 0.3 | 0.1 | 0.3 | 0.1 | 0.3 | 0.2 |
| 10.81 | 0.0002 | 0.2 | 0.1 | 0.2 | 0.1 | 0.2 | 0.1 |
| 11.35 | 0.0005 | 0.5 | 0.1 | 0.5 | 0.2 | 0.5 | 0.4 |
| 11.67 | 0.0003 | 0.3 | 0.1 | 0.3 | 0.1 | 0.3 | 0.2 |
| 12.51 | 0.0004 | 0.4 | 0.1 | 0.4 | 0.2 | 0.4 | 0.3 |
| 12.78 | 0.0005 | 0.5 | 0.1 | 0.5 | 0.2 | 0.5 | 0.3 |
| 12.94 | 0.0045 | 4.2 | 1.2 | 4.2 | 1.9 | 4.2 | 3.0 |
| 13.59 | 0.0014 | 1.3 | 0.4 | 1.3 | 0.6 | 1.2 | 0.9 |
| 13.79 | 0.0005 | 0.4 | 0.1 | 0.4 | 0.2 | 0.4 | 0.3 |
| 14.36 | 0.0029 | 2.8 | 0.8 | 2.8 | 1.2 | 2.7 | 1.9 |
| 14.84 | 0.0005 | 0.5 | 0.2 | 0.5 | 0.2 | 0.5 | 0.3 |
| 15.14 | 0.0009 | 0.9 | 0.3 | 0.9 | 0.4 | 0.8 | 0.6 |
| 15.24 | 0.0046 | 4.4 | 1.3 | 4.3 | 1.9 | 4.1 | 2.8 |
| 15.70 | 0.0003 | 0.3 | 0.1 | 0.3 | 0.1 | 0.2 | 0.2 |
| 16.22 | 0.0005 | 0.5 | 0.2 | 0.5 | 0.2 | 0.5 | 0.3 |
| 16.32 | 0.0007 | 0.7 | 0.2 | 0.6 | 0.3 | 0.6 | 0.4 |
| 16.55 | 0.0003 | 0.3 | 0.1 | 0.3 | 0.1 | 0.2 | 0.2 |
| 16.65 | 0.0005 | 0.5 | 0.1 | 0.4 | 0.2 | 0.4 | 0.3 |
| 17.42 | 0.0015 | 1.5 | 0.5 | 1.5 | 0.6 | 1.4 | 0.9 |
| 17.65 | 0.0016 | 1.6 | 0.5 | 1.6 | 0.6 | 1.4 | 1.0 |
| 18.22 | 0.0010 | 1.0 | 0.3 | 0.9 | 0.4 | 0.9 | 0.6 |
| 18.64 | 0.0006 | 0.7 | 0.2 | 0.6 | 0.3 | 0.6 | 0.4 |
| 19.19 | 0.0003 | 0.3 | 0.1 | 0.3 | 0.1 | 0.3 | 0.2 |
| 19.61 | 0.0008 | 0.8 | 0.3 | 0.8 | 0.3 | 0.7 | 0.5 |
| 19.96 | 0.0042 | 4.4 | 1.4 | 4.2 | 1.7 | 3.9 | 2.5 |
| 20.04 | 0.0021 | 2.2 | 0.7 | 2.1 | 0.9 | 2.0 | 1.2 |
| 20.49 | 0.0025 | 2.6 | 0.8 | 2.5 | 1.0 | 2.3 | 1.4 |
| 21.22 | 0.0051 | 5.4 | 1.7 | 5.2 | 2.1 | 4.8 | 3.0 |
| 21.63 | 0.0010 | 1.1 | 0.3 | 1.0 | 0.4 | 0.9 | 0.6 |
| 22.39 | 0.0010 | 1.1 | 0.4 | 1.0 | 0.4 | 1.0 | 0.6 |
| 23.00 | 0.0010 | 1.0 | 0.3 | 1.0 | 0.4 | 0.9 | 0.5 |
| 23.86 | 0.0015 | 1.6 | 0.5 | 1.5 | 0.6 | 1.4 | 0.8 |
| 23.91 | 0.0012 | 1.3 | 0.4 | 1.2 | 0.5 | 1.1 | 0.7 |
| 24.43 | 0.0010 | 1.1 | 0.4 | 1.1 | 0.4 | 1.0 | 0.6 |
| 24.55 | 0.0025 | 2.7 | 0.9 | 2.6 | 1.1 | 2.4 | 1.4 |
| 24.73 | 0.0001 | 0.1 | 0.0 | 0.1 | 0.1 | 0.1 | 0.1 |
| 24.87 | 0.0030 | 3.3 | 1.1 | 3.2 | 1.3 | 2.9 | 1.7 |
| 25.66 | 0.0005 | 0.5 | 0.2 | 0.5 | 0.2 | 0.5 | 0.3 |
| 26.13 | 0.0045 | 4.9 | 1.7 | 4.8 | 1.9 | 4.4 | 2.5 |
| 26.98 | 0.0021 | 2.3 | 0.8 | 2.3 | 0.9 | 2.1 | 1.2 |
| 27.64 | 0.0004 | 0.5 | 0.2 | 0.5 | 0.2 | 0.4 | 0.2 |
| 27.90 | 0.0002 | 0.2 | 0.1 | 0.2 | 0.1 | 0.2 | 0.1 |
| 28.36 | 0.0053 | 5.9 | 2.0 | 5.8 | 2.3 | 5.3 | 2.9 |
| 28.59 | 0.0008 | 0.9 | 0.3 | 0.8 | 0.3 | 0.8 | 0.4 |
| 29.49 | 0.0033 | 3.7 | 1.3 | 3.6 | 1.4 | 3.4 | 1.8 |
| 30.30 | 0.0040 | 4.5 | 1.6 | 4.4 | 1.7 | 4.0 | 2.2 |
| 31.80 | 0.0005 | 0.6 | 0.2 | 0.6 | 0.2 | 0.5 | 0.3 |
| 32.06 | 0.0035 | 3.9 | 1.4 | 3.9 | 1.5 | 3.6 | 1.9 |
| 32.62 | 0.0041 | 4.7 | 1.7 | 4.6 | 1.8 | 4.2 | 2.2 |
| 33.67 | 0.0009 | 1.0 | 0.4 | 1.0 | 0.4 | 0.9 | 0.5 |
| 34.07 | 0.0053 | 6.1 | 2.2 | 6.0 | 2.3 | 5.5 | 2.9 |
| 35.22 | 0.0043 | 5.0 | 1.8 | 4.9 | 1.9 | 4.6 | 2.4 |
| 36.39 | 0.0011 | 1.3 | 0.5 | 1.3 | 0.5 | 1.2 | 0.6 |
| 36.74 | 0.0072 | 8.4 | 3.1 | 8.3 | 3.3 | 7.7 | 3.9 |
| 38.56 | 0.0073 | 8.6 | 3.2 | 8.4 | 3.3 | 7.9 | 4.0 |
| 42.36 | 0.0002 | 0.2 | 0.1 | 0.2 | 0.1 | 0.2 | 0.1 |
| 43.11 | 0.0003 | 0.4 | 0.2 | 0.4 | 0.2 | 0.4 | 0.2 |
| 43.73 | 0.0002 | 0.2 | 0.1 | 0.2 | 0.1 | 0.2 | 0.1 |
| 63.49 | 0.0013 | 1.6 | 0.7 | 1.6 | 0.7 | 1.6 | 0.7 |
| 65.29 | 0.0017 | 2.2 | 0.9 | 2.2 | 0.9 | 2.1 | 1.0 |
| 66.00 | 0.0030 | 3.8 | 1.6 | 3.8 | 1.6 | 3.7 | 1.7 |
| 66.62 | 0.0012 | 1.5 | 0.7 | 1.5 | 0.7 | 1.5 | 0.7 |
| 68.18 | 0.0017 | 2.1 | 0.9 | 2.1 | 0.9 | 2.1 | 1.0 |
| 69.06 | 0.0027 | 3.4 | 1.5 | 3.4 | 1.5 | 3.3 | 1.6 |
| 69.99 | 0.0037 | 4.7 | 2.1 | 4.7 | 2.1 | 4.6 | 2.2 |
| 72.23 | 0.0056 | 7.3 | 3.2 | 7.2 | 3.2 | 7.1 | 3.4 |
| 72.67 | 0.0026 | 3.4 | 1.5 | 3.4 | 1.5 | 3.3 | 1.6 |
| Sum | 0.1631 | 170.6 | 58.7 | 186.7 | 75.3 | 201.1 | 104.1 |

Both edges move into the gap, so its shift is minus their sum. A band isn't parabolic over the whole sphere, so the sum is repeated with every mass halved and doubled, and the larger change is its error bar.

| T (K) | Shift of the gap (meV) | With the masses halved | Doubled | Error bar |
| --- | --- | --- | --- | --- |
| 0 | −229.3 | −188.4 | −271.5 | 42.2 |
| 150 | −262.0 | −226.0 | −292.8 | 36.0 |
| 300 | −305.2 | −279.5 | −319.0 | 25.7 |

Fröhlich's coupling constant, the sum of s e²k/2ħω averaged over directions, is 16.63 for holes and 3.12 for electrons with these masses. The carriers' calculation uses its own bands' thermally averaged masses and one effective phonon, so its constants differ.

### Thermal expansion

The supercells keep the static lattice. In the calculation of compression and biaxial strain, VASP's relaxations under pressure changed this polymorph's gap by dE/d ln V = −1.27 eV. The calculation of thermal expansion and heat capacity works to first order in the phonons' Grüneisen tensors, in the structure search's learned potential, which isn't PET-MAD. It gave the volume's expansion coefficient, in 10⁻⁶/K, as 105.5 at 100 K, 120.2 at 200 K and 123.9 at 300 K. That is joined by straight lines from zero at 0 K and integrated. This leaves out the expansion by zero-point motion, and takes the cell to swell in the shape in which it shrinks under pressure.

| T (K) | ΔV/V | Shift of the gap (meV) |
| --- | --- | --- |
| 150 | 0.01073 | −1.27 eV × 0.01073 = −13.6 |
| 300 | 0.02876 | −1.27 eV × 0.02876 = −36.6 |

### Error bars and the sum

The sampling error is the standard error over the patterns. The error from the choice of levels is the difference from the wide groups' mean shifts, of −82.1 meV at 0 K, −159.4 meV at 150 K and −289.6 meV at 300 K. The error from the size is the difference between the two supercells' wide groups at 300 K, |−289.6 − (−168.8)| = 120.8 meV, or that difference's standard error of 36.1 meV if it is more. It includes the smaller supercell's sampling noise and its coarser sum over the electrons' wave vectors, and tests no direction in which the two are equally long. At another temperature it is multiplied by the ratio of the wide groups' shifts, capped at 2. The error from the amplitudes is the shift times |1/√r − 1| at 0 K, and times |1/r − 1| above.

| T (K) | Sampling (meV) | Choice of levels (meV) | Supercell's size, by the wider groups (meV) | Amplitudes (meV) | In quadrature (meV) | DFT's restoring work over the harmonic one |
| --- | --- | --- | --- | --- | --- | --- |
| 0 | 25.5 | 30.3 | 34.2 | 0.9 | 52.4 | 1.02 |
| 150 | 32.3 | 46.1 | 66.5 | 23.4 | 90.2 | 1.13 |
| 300 | 49.5 | 63.3 | 120.8 | 89.6 | 170.5 | 1.34 |

The parts add up as follows, and their bars in quadrature.

| T (K) | In the supercell (meV) | By longer polar waves (meV) | By expansion (meV) | In all (meV) |
| --- | --- | --- | --- | --- |
| 0 | −112 ± 52 | −229 ± 42 | 0 | −341 ± 67 |
| 150 | −206 ± 90 | −262 ± 36 | −14 | −482 ± 97 |
| 300 | −353 ± 171 | −305 ± 26 | −37 | −695 ± 172 |
| 300, by classical dynamics | −224 ± 75 | −305 ± 26 | −37 | −566 ± 80 |

Between 150 and 300 K the slope is (−695 − (−482))/150 = −1.420 meV/K. The patterns' own slopes in the supercell are −0.756, −0.919 and −1.273 meV/K, with a standard error of 0.153. The errors from the levels, the size and the amplitudes change between those temperatures by 0.115, 0.362 and 0.441 meV/K, and all four in quadrature give ±0.602 meV/K.

If one phonon of energy E did it all, the supercell's shift would be A coth(E/2kT). A least-squares fit to the three temperatures gives A = −115.1 meV and E = 17.3 meV, and misses by at most 8.6 meV. Fitted one at a time, the patterns give 27.1, 12.1 and 14.1 meV, a standard error of 4.7. Fitted in the same way, the wider groups of levels give 15.1. The supercell's mean phonon has 22.9 meV.

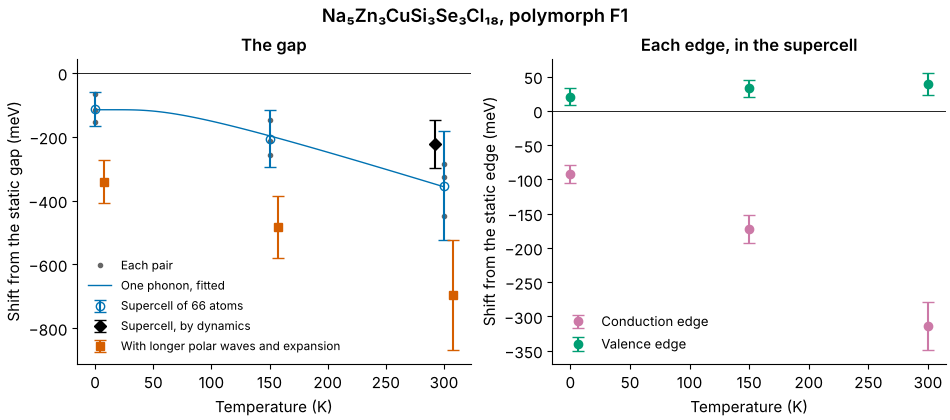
The gap's shift from its value with the atoms at rest, with its error bars (left), and each edge's shift in the main supercell, with its standard error (right). Points of one temperature are set a little apart. The diamond is measured from the potential's own structure at rest.

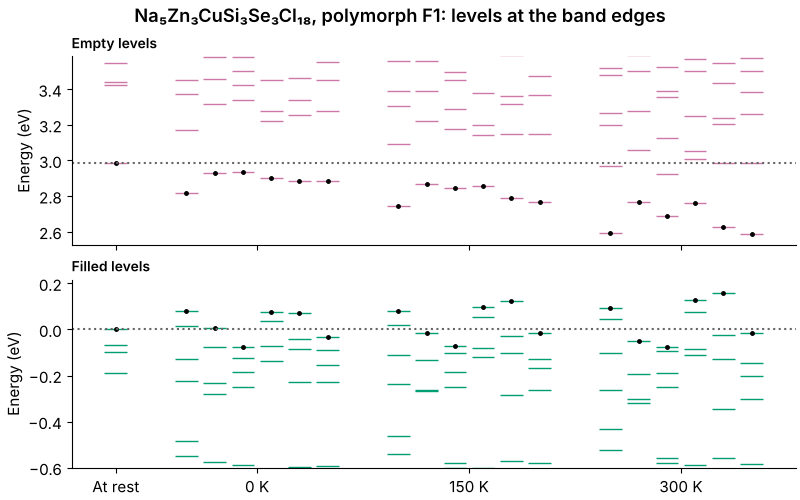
The levels at each band edge's wave vector in the main supercell, at rest and in each displaced arrangement that is used, measured from the highest filled level at rest. Black dots are the means that stand for the edges, and the dotted lines are those at rest.

### Limits

No bar covers the functional's error in the coupling, or the error of the expansion's part. Self-trapping and spin–orbit coupling are left out. Each edge is followed at one wave vector, and another may pass it.

At 300 K DFT's restoring work is over 1.25 times the harmonic one. The amplitudes' error is then one-sided, towards a smaller shift.

The row by dynamics has 8 snapshots of the potential's anharmonic motion, in which DFT's energy above rest is 1.00 times the potential's and atoms lie up to 1.12 Å from their sites. It is measured from the potential's own structure, whose gap is 2.978 eV and on which DFT's root mean square force is 0.02 eV/Å. Its bar covers that gap's difference from DFT's structure's, sampling and the choice of levels. It lacks the supercell's zero-point motion, so it can't be set against the row at 0 K.

Fröhlich's coupling constant is 16.6 for holes and 3.1 for electrons, from the masses at the very edges and summed over all polar phonons (thermally averaged masses and one effective phonon, as used for mobility, give other values). The longer polar waves are taken only to lowest order, which no bar covers.

The longer polar waves' part is for a free electron and a free hole, and would be smaller for a bound pair. Its bar is from halving and doubling the masses.

The expansion by zero-point motion is left out.

Harmonic motion would pass 25 pm at 600 K, so no harmonic displacements were made above 300 K.

Of the two rows at 300 K the harmonic one is the main result, as it has the zero-point motion, and the one by dynamics is a check on it.

### Wall time and hardware

Phonons by finite displacements in PET-MAD, supercells of 66 and 33 atoms: 72 s of wall time on 16 virtual x86-64 CPUs (AMD EPYC), loading included
Molecular dynamics in PET-MAD, 66 atoms, 3800 steps: 747 s of wall time on 16 virtual x86-64 CPUs (Intel(R) Xeon(R) Processor), loading included

## Molecular dynamics of Na5Zn3CuSi3Se3Cl18, polymorph F1

Classical molecular dynamics in a learned interatomic potential, by velocity Verlet with stochastic rescaling of the velocities and of the cell, which sample the constant-temperature, constant-pressure ensemble. It asks whether the structure survives heat, where it melts, and how its atoms move. The nuclei are classical, which overstates the heat capacity and the expansion of light or stiffly bound atoms near room temperature, and understates their motion. The potential has no explicit electrons. The runs last tens of picoseconds in small boxes, so surviving them shows that nothing happens quickly, and says nothing of slow decomposition.

Polymorph F1 has several orderings. Only F1-1 was run, and it stands for orderings that have 100% of the weight at 300 K. No run is long enough for the orderings to come to equilibrium, so each keeps the one that it began with unless atoms are seen to move.

### The box

Relaxed again in the learned potential, the cell has 33 atoms, with a = 6.838, b = 9.626 and c = 13.389 Å, α = 95.4°, β = 102.1° and γ = 97.9°. Its volume is 25.651 Å³ per atom, 1.5% more than in r²SCAN+rVV10. This is the smallest cell with its shortest edges, and all directions below refer to it.

| Atom | Element | x | y | z |
| --- | --- | --- | --- | --- |
| 1 | Na | 0.4472 | 0.8752 | 0.2653 |
| 2 | Na | 0.9653 | 0.4333 | 0.6710 |
| 3 | Na | 0.7305 | 0.9408 | 0.6129 |
| 4 | Na | 0.2091 | 0.0906 | 0.4899 |
| 5 | Na | 0.1204 | 0.3616 | 0.2992 |
| 6 | Si | 0.4846 | 0.6758 | 0.8441 |
| 7 | Si | 0.6651 | 0.5242 | 0.3017 |
| 8 | Si | 0.1131 | 0.2259 | 0.9583 |
| 9 | Cl | 0.5721 | 0.6163 | 0.1729 |
| 10 | Cl | 0.4164 | 0.5382 | 0.7104 |
| 11 | Cl | 0.7380 | 0.6287 | 0.9330 |
| 12 | Cl | 0.2518 | 0.6327 | 0.9157 |
| 13 | Cl | 0.3862 | 0.2955 | 0.9283 |
| 14 | Cl | 0.0859 | 0.3555 | 0.0837 |
| 15 | Cl | 0.8864 | 0.2733 | 0.8451 |
| 16 | Cl | 0.7759 | 0.9891 | 0.4139 |
| 17 | Cl | 0.0822 | 0.3434 | 0.4956 |
| 18 | Cl | 0.6044 | 0.2558 | 0.5617 |
| 19 | Cl | 0.1107 | 0.0869 | 0.6791 |
| 20 | Cl | 0.9344 | 0.7139 | 0.6696 |
| 21 | Cl | 0.3371 | 0.8475 | 0.5314 |
| 22 | Cl | 0.0921 | 0.7408 | 0.1557 |
| 23 | Cl | 0.1919 | 0.0900 | 0.2789 |
| 24 | Cl | 0.6589 | 0.9730 | 0.1226 |
| 25 | Cl | 0.9354 | 0.6363 | 0.3803 |
| 26 | Cl | 0.4654 | 0.5647 | 0.3931 |
| 27 | Cu | 0.4219 | 0.9691 | 0.9721 |
| 28 | Zn | 0.7534 | 0.2265 | 0.4265 |
| 29 | Zn | 0.9928 | 0.9500 | 0.1324 |
| 30 | Zn | 0.2176 | 0.8722 | 0.6800 |
| 31 | Se | 0.0781 | 0.9963 | 0.9675 |
| 32 | Se | 0.5247 | 0.9001 | 0.8160 |
| 33 | Se | 0.6619 | 0.2992 | 0.2568 |

It was repeated 2×2×2 times, which gives 264 atoms and a box 13.2 Å wide at its narrowest. The time step was 3 fs, set by the lightest atom.

### Heating until it flows

Three independent runs began at 100 K and were heated at 20 K/ps at zero pressure, with the cell free to change size and shape. The first run's table has every element. Each row is a mean over 2 ps. An element's order is the projection of its 20 strongest Bragg amplitudes on those of the crystal at rest, Re Σ F(hkl) F₀(hkl)* / Σ |F₀(hkl)|². Vibration lowers it gently, and melting takes it to 0. Its move is the mean squared shift, in Å², of its atoms' mean positions since two rows before. The order counts as lost from where its mean over the atoms stays under 0.25, which sliding layers or turning groups can bring about too. The box flows from where every element's move stays over 1.5 Å².

| T (K) | Enthalpy (meV/atom) | V (Å³/atom) | Na order | Si order | Cl order | Cu order | Zn order | Se order | Mean order | Na move | Si move | Cl move | Cu move | Zn move | Se move |
| --- | --- | --- | --- | --- | --- | --- | --- | --- | --- | --- | --- | --- | --- | --- | --- |
| 120 | 0.0 | 25.880 | 0.97 | 0.98 | 0.96 | 0.99 | 0.98 | 0.98 | 0.97 | 0.00 | 0.00 | 0.00 | 0.00 | 0.00 | 0.00 |
| 160 | 10.5 | 25.945 | 0.95 | 0.98 | 0.94 | 0.99 | 0.97 | 0.97 | 0.95 | 0.01 | 0.00 | 0.01 | 0.00 | 0.00 | 0.01 |
| 199 | 21.4 | 26.142 | 0.93 | 0.97 | 0.92 | 0.99 | 0.97 | 0.97 | 0.94 | 0.01 | 0.00 | 0.01 | 0.00 | 0.00 | 0.00 |
| 239 | 29.6 | 26.297 | 0.92 | 0.96 | 0.91 | 0.98 | 0.96 | 0.96 | 0.93 | 0.01 | 0.00 | 0.01 | 0.00 | 0.00 | 0.00 |
| 279 | 43.3 | 26.630 | 0.91 | 0.96 | 0.90 | 0.98 | 0.96 | 0.96 | 0.92 | 0.01 | 0.00 | 0.01 | 0.00 | 0.00 | 0.00 |
| 319 | 54.5 | 26.721 | 0.88 | 0.96 | 0.89 | 0.97 | 0.95 | 0.94 | 0.91 | 0.03 | 0.01 | 0.02 | 0.01 | 0.01 | 0.01 |
| 358 | 64.7 | 26.967 | 0.88 | 0.95 | 0.86 | 0.98 | 0.95 | 0.94 | 0.89 | 0.03 | 0.02 | 0.03 | 0.01 | 0.01 | 0.01 |
| 398 | 73.6 | 26.792 | 0.82 | 0.92 | 0.81 | 0.97 | 0.92 | 0.92 | 0.84 | 0.04 | 0.02 | 0.03 | 0.01 | 0.01 | 0.02 |
| 438 | 86.7 | 27.206 | 0.78 | 0.91 | 0.77 | 0.96 | 0.91 | 0.90 | 0.81 | 0.12 | 0.06 | 0.09 | 0.04 | 0.04 | 0.04 |
| 478 | 94.1 | 27.244 | 0.79 | 0.92 | 0.79 | 0.96 | 0.93 | 0.91 | 0.83 | 0.14 | 0.04 | 0.08 | 0.04 | 0.04 | 0.05 |
| 518 | 111.4 | 27.888 | 0.71 | 0.88 | 0.72 | 0.96 | 0.89 | 0.88 | 0.77 | 0.14 | 0.05 | 0.12 | 0.02 | 0.05 | 0.04 |
| 557 | 125.0 | 28.734 | 0.57 | 0.83 | 0.61 | 0.95 | 0.85 | 0.84 | 0.68 | 0.89 | 0.12 | 0.29 | 0.09 | 0.11 | 0.11 |
| 597 | 137.1 | 29.062 | 0.62 | 0.81 | 0.59 | 0.90 | 0.83 | 0.78 | 0.66 | 0.72 | 0.13 | 0.36 | 0.21 | 0.09 | 0.12 |
| 637 | 148.3 | 28.722 | 0.59 | 0.83 | 0.58 | 0.91 | 0.83 | 0.79 | 0.66 | 0.99 | 0.20 | 0.66 | 0.23 | 0.27 | 0.28 |
| 677 | 158.1 | 29.019 | 0.54 | 0.78 | 0.52 | 0.90 | 0.81 | 0.76 | 0.60 | 1.22 | 0.20 | 0.60 | 0.33 | 0.14 | 0.28 |
| 716 | 179.7 | 29.420 | 0.46 | 0.74 | 0.44 | 0.84 | 0.75 | 0.69 | 0.53 | 1.18 | 0.19 | 0.64 | 0.23 | 0.23 | 0.39 |
| 756 | 191.6 | 29.481 | 0.30 | 0.65 | 0.31 | 0.79 | 0.66 | 0.54 | 0.41 | 3.60 | 0.57 | 1.65 | 0.43 | 0.74 | 0.67 |
| 796 | 210.8 | 30.498 | 0.16 | 0.54 | 0.19 | 0.67 | 0.58 | 0.42 | 0.29 | 5.57 | 0.90 | 2.25 | 2.92 | 0.80 | 1.63 |
| 836 | 219.7 | 31.504 | 0.10 | 0.52 | 0.09 | 0.59 | 0.46 | 0.41 | 0.21 | 3.62 | 0.72 | 2.57 | 3.26 | 1.27 | 1.88 |
| 876 | 237.0 | 31.985 | 0.02 | 0.50 | 0.06 | 0.40 | 0.36 | 0.22 | 0.14 | 5.17 | 1.21 | 4.09 | 3.73 | 1.63 | 2.87 |
| 915 | 258.9 | 33.566 | 0.02 | 0.25 | 0.00 | 0.26 | 0.21 | 0.12 | 0.07 | 10.15 | 3.18 | 5.92 | 6.31 | 2.74 | 4.13 |
| 955 | 275.0 | 34.122 | 0.00 | 0.11 | 0.01 | 0.34 | 0.17 | 0.09 | 0.05 | 11.43 | 3.38 | 8.21 | 2.61 | 5.05 | 4.90 |
| 995 | 282.4 | 34.962 | -0.01 | 0.13 | -0.01 | 0.23 | 0.10 | 0.02 | 0.02 | 14.05 | 4.91 | 9.49 | 4.25 | 5.62 | 6.67 |
| 1035 | 304.6 | 35.652 | 0.01 | 0.13 | 0.00 | 0.08 | 0.03 | 0.09 | 0.03 | 12.79 | 4.61 | 9.43 | 4.97 | 5.85 | 6.17 |
| 1074 | 315.8 | 35.610 | 0.00 | 0.07 | -0.01 | 0.10 | 0.01 | 0.04 | 0.01 | 18.64 | 7.35 | 11.97 | 5.53 | 7.14 | 10.34 |
| 1114 | 340.7 | 36.648 | 0.01 | 0.04 | -0.02 | 0.07 | 0.02 | -0.02 | 0.00 | 23.59 | 6.68 | 12.41 | 7.21 | 8.61 | 7.56 |
| 1154 | 341.2 | 36.480 | 0.00 | -0.04 | 0.02 | -0.01 | 0.02 | 0.00 | 0.01 | 19.65 | 7.55 | 11.83 | 17.61 | 9.30 | 8.55 |

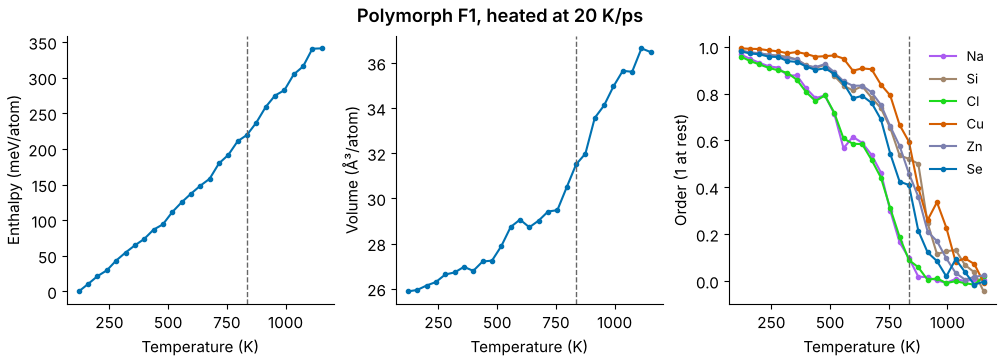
The enthalpy (from the first point), volume and each element's order as polymorph F1 is heated at 20 K/ps in the learned potential. The dashed line, at 836 K, is where the order's mean over the atoms falls under 0.25 for good.

Heated at 20 K/ps, the crystal lost its order at about 836 K, and all its atoms flowed from about 915 K. A perfect crystal with no surface superheats at this rate, so it would melt below where it flowed.

Another run, with the order's mean over the atoms, and the least move among the elements:

| T (K) | Enthalpy (meV/atom) | V (Å³/atom) | Mean order | Move |
| --- | --- | --- | --- | --- |
| 120 | 0.0 | 25.892 | 0.96 | 0.00 |
| 160 | 8.9 | 25.994 | 0.95 | 0.00 |
| 199 | 17.4 | 26.060 | 0.94 | 0.00 |
| 239 | 30.0 | 26.375 | 0.93 | 0.00 |
| 279 | 41.6 | 26.528 | 0.89 | 0.01 |
| 319 | 49.5 | 26.488 | 0.90 | 0.01 |
| 358 | 64.6 | 27.076 | 0.85 | 0.00 |
| 398 | 76.4 | 27.311 | 0.83 | 0.06 |
| 438 | 84.5 | 27.656 | 0.83 | 0.02 |
| 478 | 91.7 | 27.780 | 0.84 | 0.06 |
| 518 | 103.7 | 27.726 | 0.81 | 0.02 |
| 557 | 114.2 | 28.048 | 0.75 | 0.05 |
| 597 | 132.7 | 27.964 | 0.72 | 0.07 |
| 637 | 143.1 | 28.653 | 0.68 | 0.12 |
| 677 | 157.6 | 28.580 | 0.67 | 0.13 |
| 716 | 165.1 | 28.761 | 0.65 | 0.15 |
| 756 | 190.7 | 29.770 | 0.52 | 0.28 |
| 796 | 202.7 | 30.415 | 0.34 | 0.64 |
| 836 | 212.3 | 31.353 | 0.20 | 1.50 |
| 876 | 227.6 | 31.156 | 0.12 | 1.53 |
| 915 | 243.8 | 31.855 | 0.11 | 0.73 |
| 955 | 267.4 | 32.254 | 0.07 | 1.42 |
| 995 | 268.8 | 32.327 | 0.07 | 1.94 |
| 1035 | 291.8 | 32.731 | 0.05 | 4.48 |
| 1074 | 302.6 | 34.263 | 0.00 | 4.88 |
| 1114 | 314.3 | 34.757 | 0.01 | 7.25 |
| 1154 | 332.5 | 34.846 | 0.00 | 7.59 |

Another run, with the order's mean over the atoms, and the least move among the elements:

| T (K) | Enthalpy (meV/atom) | V (Å³/atom) | Mean order | Move |
| --- | --- | --- | --- | --- |
| 120 | 0.0 | 25.822 | 0.97 | 0.00 |
| 160 | 11.2 | 25.901 | 0.95 | 0.01 |
| 199 | 21.4 | 25.867 | 0.94 | 0.00 |
| 239 | 31.9 | 26.217 | 0.92 | 0.01 |
| 279 | 40.5 | 26.404 | 0.88 | 0.01 |
| 319 | 53.8 | 26.683 | 0.88 | 0.01 |
| 358 | 61.5 | 26.497 | 0.86 | 0.02 |
| 398 | 75.1 | 27.013 | 0.84 | 0.02 |
| 438 | 85.7 | 27.381 | 0.82 | 0.02 |
| 478 | 92.9 | 27.345 | 0.78 | 0.04 |
| 518 | 112.2 | 28.108 | 0.75 | 0.05 |
| 557 | 124.4 | 28.125 | 0.73 | 0.09 |
| 597 | 136.1 | 28.120 | 0.70 | 0.10 |
| 637 | 143.1 | 28.671 | 0.70 | 0.10 |
| 677 | 154.9 | 28.750 | 0.67 | 0.13 |
| 716 | 170.1 | 28.658 | 0.65 | 0.12 |
| 756 | 183.6 | 29.160 | 0.52 | 0.19 |
| 796 | 195.5 | 29.520 | 0.50 | 0.22 |
| 836 | 213.8 | 30.506 | 0.40 | 0.47 |
| 876 | 224.4 | 31.197 | 0.20 | 1.16 |
| 915 | 248.4 | 31.317 | 0.13 | 1.42 |
| 955 | 258.8 | 31.853 | 0.09 | 1.74 |
| 995 | 275.6 | 32.245 | 0.08 | 1.96 |
| 1035 | 287.2 | 32.677 | 0.05 | 3.62 |
| 1074 | 299.7 | 33.832 | 0.03 | 4.19 |
| 1114 | 323.0 | 34.105 | 0.00 | 6.23 |
| 1154 | 333.8 | 34.292 | 0.02 | 6.54 |
| 1194 | 341.1 | 35.588 | 0.01 | 4.63 |

Read in the same way, the runs give:

| Run | Order lost (K) | Flows (K) |
| --- | --- | --- |
| 1 | 836 | 915 |
| 2 | 836 | 995 |
| 3 | 876 | 955 |

Over 3 independent heating runs the order was lost at 849 ± 20 K. That error is the runs' scatter, and leaves out the potential's own. It is the standard error of the mean, or half the step between rows if that is larger.

The crystal was to be compared with its melt at 680 K, but by itself it had lost most of its order at 650 K, so those runs are set aside. So there is no melting point, and the heating gives only an upper bound on where this structure survives.

### Runs at fixed temperatures

Independent runs began from the crystal at rest. Each settled for 10 ps and was measured for 20 ps at zero pressure, and then ran for 20 ps in its mean cell with a weak thermostat, so that the vibrations are undisturbed. The temperatures were chosen from the runs above. The enthalpy is measured from the crystal at rest, and errors are from five blocks.

| T set (K) | T found (K) | Enthalpy (meV/atom) | V (Å³/atom) | a (Å) | b (Å) | c (Å) | α (°) | β (°) | γ (°) |
| --- | --- | --- | --- | --- | --- | --- | --- | --- | --- |
| 300 | 299 | 79.2 ± 0.6 | 26.603 ± 0.036 | 6.861 ± 0.007 | 9.868 ± 0.016 | 13.481 ± 0.028 | 95.81 ± 0.27 | 101.69 ± 0.08 | 97.67 ± 0.28 |
| 400 | 398 | 108.1 ± 1.4 | 27.454 ± 0.055 | 6.872 ± 0.014 | 10.047 ± 0.023 | 13.625 ± 0.023 | 95.84 ± 0.36 | 102.00 ± 0.18 | 96.64 ± 0.32 |
| 475 | 476 | 131.2 ± 1.4 | 27.683 ± 0.057 | 6.918 ± 0.026 | 10.009 ± 0.020 | 13.777 ± 0.047 | 95.60 ± 0.16 | 102.92 ± 0.10 | 97.59 ± 0.13 |
| 550 | 559 | 160.6 ± 0.5 | 28.686 ± 0.129 | 7.083 ± 0.021 | 9.943 ± 0.010 | 13.939 ± 0.079 | 95.71 ± 0.27 | 102.67 ± 0.67 | 94.98 ± 0.25 |
| 650 | 644 | 196.9 ± 2.4 | 31.260 ± 0.353 | 7.018 ± 0.016 | 10.068 ± 0.070 | 14.928 ± 0.101 | 93.62 ± 0.33 | 100.79 ± 0.43 | 92.74 ± 0.65 |

A run that is still changing shows a drift. These are successive tenths of each measured stretch, as the enthalpy in meV per atom and V in Å³ per atom.

| Tenth | 300 K | 400 K | 475 K | 550 K | 650 K |
| --- | --- | --- | --- | --- | --- |
| 1 | 77.9, 26.602 | 110.0, 27.398 | 128.5, 27.900 | 161.4, 28.501 | 197.5, 29.928 |
| 2 | 80.5, 26.649 | 102.8, 27.442 | 132.1, 27.731 | 162.2, 28.363 | 198.7, 30.786 |
| 3 | 79.1, 26.500 | 100.7, 27.571 | 129.7, 27.451 | 160.8, 28.409 | 184.5, 30.482 |
| 4 | 79.1, 26.494 | 106.5, 27.585 | 130.7, 27.547 | 158.0, 28.304 | 192.9, 30.915 |
| 5 | 76.8, 26.698 | 111.6, 27.408 | 131.4, 27.655 | 159.9, 28.582 | 195.6, 30.912 |
| 6 | 77.8, 26.629 | 107.8, 27.504 | 126.6, 27.592 | 160.7, 28.827 | 197.7, 31.277 |
| 7 | 80.8, 26.477 | 112.8, 27.640 | 127.5, 27.673 | 162.0, 28.944 | 205.8, 31.928 |
| 8 | 81.4, 26.604 | 109.4, 27.460 | 131.5, 27.723 | 160.9, 29.052 | 202.1, 32.062 |
| 9 | 79.0, 26.684 | 109.8, 27.046 | 134.7, 27.685 | 158.5, 29.058 | 198.6, 32.259 |
| 10 | 79.3, 26.689 | 109.7, 27.489 | 139.0, 27.873 | 161.4, 28.817 | 195.2, 32.049 |

Straight lines were put through the runs at 300, 400 and 475 K. They take the two coldest runs, and further ones for as long as the framework stands, no element diffuses and the relaxed frame stays within 3 meV per atom of the coldest's (below). A line's slope is Σ (T − T̄) y / Σ (T − T̄)², where T is the temperature found and Σ (T − T̄)² = 15738 K². With y = ln V, the volume's expansion is 3.604/15738 = 229 ± 60 × 10⁻⁶/K. The same for a, b and c gives 45 ± 21, 85 ± 65 and 122 ± 22 × 10⁻⁶/K. With y the enthalpy in meV, the heat capacity is 4622/15738 = 0.2937 meV/K per atom, or 3.41 ± 0.10 k. The errors are from the blocks' errors, or from the points' scatter about the line where that is larger. These are means over that range with classical nuclei, and a classical harmonic crystal has exactly 3 k.

### Whether it survives

The last frame of each run was relaxed at 0 K, cell and all. A crystal that only vibrated returns to its starting energy, one that gathered defects ends above it, and an end below it is a lower structure or distortion that this box can hold. The framework counts as standing if the order's mean over the atoms is over 0.2 and some element's is over 0.3.

| T (K) | Na order | Si order | Cl order | Cu order | Zn order | Se order | Mean order | Relaxed energy (meV/atom) | Relaxed V (Å³/atom) | Atoms off their sites |
| --- | --- | --- | --- | --- | --- | --- | --- | --- | --- | --- |
| 300 | 0.88 | 0.94 | 0.86 | 0.98 | 0.95 | 0.94 | 0.89 | 0.0 | 25.676 | 0 |
| 400 | 0.80 | 0.92 | 0.79 | 0.96 | 0.92 | 0.91 | 0.83 | 0.6 | 25.671 | 1 Na, 2 Cl |
| 475 | 0.72 | 0.89 | 0.72 | 0.96 | 0.88 | 0.85 | 0.77 | 2.0 | 25.853 | 2 Na, 4 Cl, 1 Zn, 2 Se |
| 550 | 0.32 | 0.60 | 0.29 | 0.74 | 0.61 | 0.53 | 0.39 | 6.9 | 26.446 | 33 Na, 12 Si, 101 Cl, 15 Zn, 8 Se |
| 650 | 0.06 | 0.29 | 0.04 | 0.34 | 0.15 | 0.10 | 0.09 | 15.1 | 27.563 | 40 Na, 22 Si, 133 Cl, 8 Cu, 21 Zn, 24 Se |

The framework stood for 50 ps at 300, 400, 475 and 550 K. It lost most or all of its order at 650 K, whether by melting, by groups that turn or slide, or by a change of structure. Relaxed at 0 K, the last frame from 300 K returned to the starting structure. That from 650 K ended 15.1 meV per atom above the starting structure, with 248 atoms more than 0.7 Å from any starting site of their element, and 400, 475 and 550 K gave a higher state too. Most Na atoms were at some time over 1 Å from their first site at 475 and 550 K, though no D was resolved. Wide swings, groups that turn or tilt, and a few hops can each do that. Most Si atoms were at some time over 1 Å from their first site at 550 K, though no D was resolved. Wide swings, groups that turn or tilt, and a few hops can each do that. Cl changed place at 550 K without travelling far, whether by hops, by groups that turn or by a part that slid. Most Cu atoms were at some time over 1 Å from their first site at 550 K, though no D was resolved. Wide swings, groups that turn or tilt, and a few hops can each do that. Most Zn atoms were at some time over 1 Å from their first site at 550 K, though no D was resolved. Wide swings, groups that turn or tilt, and a few hops can each do that. Most Se atoms were at some time over 1 Å from their first site at 550 K, though no D was resolved. Wide swings, groups that turn or tilt, and a few hops can each do that.

Lost order needn't be melting: an element whose atoms stay, or that keeps a reflection well above chance (2/√atoms), is still ordered, as when groups turn or layers or chains slide. Its size is the Bragg amplitude per atom, at most 1, over three frames from the last fifth of the run, and only reflections over chance or 0.5 at rest are searched.

| T (K) | element | atoms | beyond 2 Å | beyond 6 Å | its strongest reflection | at rest | at the end | chance can give |
| --- | --- | --- | --- | --- | --- | --- | --- | --- |
| 650 | Na | 40 | 36 | 11 | 0 0 1 | 0.54 | 0.41 | 0.32 |
| 650 | Si | 24 | 7 | 0 | 0 2 -2 | 0.85 | 0.50 | 0.41 |
| 650 | Cl | 144 | 103 | 7 | 1 2 2 | 0.34 | 0.17 | 0.17 |
| 650 | Cu | 8 | 3 | 0 | 0 0 1 | 1.00 | 0.87 | 0.71 |
| 650 | Zn | 24 | 12 | 1 | 1 0 -2 | 0.90 | 0.43 | 0.41 |
| 650 | Se | 24 | 8 | 0 | 0 1 -1 | 0.99 | 0.68 | 0.41 |

### Thermal motion

The atoms' paths were followed over the last 40 ps of each run.

The mean squared displacement of Na, in Å²:

| Time (ps) | 300 K | 400 K | 475 K | 550 K | 650 K |
| --- | --- | --- | --- | --- | --- |
| 0.05 | 0.071 | 0.099 | 0.117 | 0.141 | 0.165 |
| 0.10 | 0.192 | 0.273 | 0.324 | 0.397 | 0.468 |
| 0.15 | 0.277 | 0.409 | 0.488 | 0.612 | 0.736 |
| 0.26 | 0.366 | 0.576 | 0.713 | 0.919 | 1.161 |
| 0.46 | 0.443 | 0.704 | 0.924 | 1.258 | 1.732 |
| 0.77 | 0.480 | 0.764 | 1.037 | 1.593 | 2.380 |
| 1.33 | 0.481 | 0.757 | 1.100 | 1.974 | 3.223 |
| 2.29 | 0.467 | 0.770 | 1.202 | 2.411 | 4.393 |
| 3.98 | 0.464 | 0.768 | 1.244 | 3.035 | 6.217 |
| 6.02 | 0.439 | 0.793 | 1.309 | 3.735 | 8.319 |
| 8.01 | 0.445 | 0.842 | 1.368 | 4.074 | 10.005 |
| 10.00 | 0.439 | 0.878 | 1.391 | 4.279 | 11.480 |
| 11.98 | 0.473 | 0.962 | 1.402 | 4.726 | 13.256 |
| 13.97 | 0.460 | 0.927 | 1.494 | 4.820 | 15.441 |
| 16.01 | 0.452 | 0.982 | 1.642 | 5.345 | 16.287 |

The mean squared displacement of Si, in Å²:

| Time (ps) | 300 K | 400 K | 475 K | 550 K | 650 K |
| --- | --- | --- | --- | --- | --- |
| 0.05 | 0.020 | 0.026 | 0.032 | 0.039 | 0.048 |
| 0.10 | 0.050 | 0.067 | 0.080 | 0.098 | 0.120 |
| 0.15 | 0.079 | 0.107 | 0.125 | 0.155 | 0.193 |
| 0.26 | 0.150 | 0.207 | 0.235 | 0.296 | 0.387 |
| 0.46 | 0.230 | 0.338 | 0.376 | 0.518 | 0.754 |
| 0.77 | 0.216 | 0.347 | 0.394 | 0.652 | 1.151 |
| 1.33 | 0.203 | 0.322 | 0.382 | 0.726 | 1.519 |
| 2.29 | 0.186 | 0.303 | 0.386 | 0.790 | 1.806 |
| 3.98 | 0.191 | 0.311 | 0.394 | 0.874 | 2.003 |
| 6.02 | 0.187 | 0.319 | 0.418 | 0.879 | 2.349 |
| 8.01 | 0.193 | 0.328 | 0.401 | 0.955 | 2.599 |
| 10.00 | 0.184 | 0.350 | 0.393 | 0.928 | 2.777 |
| 11.98 | 0.195 | 0.323 | 0.404 | 1.049 | 3.104 |
| 13.97 | 0.207 | 0.293 | 0.409 | 1.028 | 3.205 |
| 16.01 | 0.175 | 0.339 | 0.444 | 0.920 | 3.590 |

The mean squared displacement of Cl, in Å²:

| Time (ps) | 300 K | 400 K | 475 K | 550 K | 650 K |
| --- | --- | --- | --- | --- | --- |
| 0.05 | 0.042 | 0.057 | 0.069 | 0.082 | 0.099 |
| 0.10 | 0.110 | 0.152 | 0.182 | 0.218 | 0.268 |
| 0.15 | 0.170 | 0.239 | 0.286 | 0.348 | 0.441 |
| 0.26 | 0.267 | 0.388 | 0.460 | 0.583 | 0.784 |
| 0.46 | 0.366 | 0.561 | 0.669 | 0.926 | 1.403 |
| 0.77 | 0.347 | 0.571 | 0.700 | 1.153 | 2.028 |
| 1.33 | 0.338 | 0.552 | 0.708 | 1.357 | 2.708 |
| 2.29 | 0.317 | 0.538 | 0.741 | 1.578 | 3.503 |
| 3.98 | 0.321 | 0.551 | 0.780 | 1.896 | 4.384 |
| 6.02 | 0.312 | 0.588 | 0.827 | 2.166 | 5.356 |
| 8.01 | 0.318 | 0.615 | 0.831 | 2.474 | 6.145 |
| 10.00 | 0.314 | 0.640 | 0.867 | 2.639 | 6.835 |
| 11.98 | 0.327 | 0.648 | 0.880 | 2.911 | 7.545 |
| 13.97 | 0.330 | 0.601 | 0.920 | 3.094 | 8.112 |
| 16.01 | 0.305 | 0.654 | 0.958 | 3.183 | 8.770 |

The mean squared displacement of Cu, in Å²:

| Time (ps) | 300 K | 400 K | 475 K | 550 K | 650 K |
| --- | --- | --- | --- | --- | --- |
| 0.05 | 0.028 | 0.037 | 0.045 | 0.054 | 0.062 |
| 0.10 | 0.085 | 0.116 | 0.142 | 0.167 | 0.191 |
| 0.15 | 0.144 | 0.202 | 0.251 | 0.299 | 0.355 |
| 0.26 | 0.243 | 0.350 | 0.442 | 0.545 | 0.676 |
| 0.46 | 0.261 | 0.403 | 0.529 | 0.758 | 1.044 |
| 0.77 | 0.244 | 0.388 | 0.483 | 0.870 | 1.455 |
| 1.33 | 0.241 | 0.407 | 0.506 | 0.945 | 1.753 |
| 2.29 | 0.231 | 0.362 | 0.471 | 0.989 | 2.096 |
| 3.98 | 0.236 | 0.377 | 0.510 | 1.111 | 2.662 |
| 6.02 | 0.223 | 0.359 | 0.543 | 1.189 | 3.265 |
| 8.01 | 0.233 | 0.361 | 0.471 | 1.185 | 3.688 |
| 10.00 | 0.226 | 0.373 | 0.477 | 1.177 | 3.943 |
| 11.98 | 0.238 | 0.347 | 0.549 | 1.310 | 4.552 |
| 13.97 | 0.204 | 0.351 | 0.462 | 1.363 | 4.719 |
| 16.01 | 0.204 | 0.348 | 0.531 | 1.085 | 4.944 |

The mean squared displacement of Zn, in Å²:

| Time (ps) | 300 K | 400 K | 475 K | 550 K | 650 K |
| --- | --- | --- | --- | --- | --- |
| 0.05 | 0.023 | 0.033 | 0.039 | 0.047 | 0.057 |
| 0.10 | 0.060 | 0.084 | 0.100 | 0.124 | 0.148 |
| 0.15 | 0.098 | 0.139 | 0.164 | 0.203 | 0.247 |
| 0.26 | 0.152 | 0.221 | 0.256 | 0.325 | 0.409 |
| 0.46 | 0.194 | 0.295 | 0.343 | 0.476 | 0.665 |
| 0.77 | 0.200 | 0.309 | 0.366 | 0.575 | 0.910 |
| 1.33 | 0.194 | 0.297 | 0.366 | 0.635 | 1.169 |
| 2.29 | 0.180 | 0.282 | 0.360 | 0.677 | 1.484 |
| 3.98 | 0.183 | 0.290 | 0.382 | 0.758 | 1.754 |
| 6.02 | 0.179 | 0.287 | 0.394 | 0.811 | 2.095 |
| 8.01 | 0.178 | 0.304 | 0.370 | 0.903 | 2.553 |
| 10.00 | 0.177 | 0.295 | 0.372 | 0.871 | 2.886 |
| 11.98 | 0.182 | 0.306 | 0.370 | 0.929 | 3.246 |
| 13.97 | 0.182 | 0.268 | 0.350 | 0.930 | 3.749 |
| 16.01 | 0.166 | 0.323 | 0.381 | 0.928 | 3.788 |

The mean squared displacement of Se, in Å²:

| Time (ps) | 300 K | 400 K | 475 K | 550 K | 650 K |
| --- | --- | --- | --- | --- | --- |
| 0.05 | 0.020 | 0.027 | 0.032 | 0.039 | 0.049 |
| 0.10 | 0.051 | 0.072 | 0.084 | 0.104 | 0.128 |
| 0.15 | 0.080 | 0.115 | 0.134 | 0.168 | 0.211 |
| 0.26 | 0.156 | 0.226 | 0.260 | 0.330 | 0.426 |
| 0.46 | 0.220 | 0.337 | 0.387 | 0.547 | 0.793 |
| 0.77 | 0.201 | 0.320 | 0.383 | 0.666 | 1.155 |
| 1.33 | 0.191 | 0.309 | 0.392 | 0.760 | 1.519 |
| 2.29 | 0.180 | 0.293 | 0.382 | 0.829 | 1.884 |
| 3.98 | 0.186 | 0.304 | 0.400 | 0.934 | 2.254 |
| 6.02 | 0.181 | 0.289 | 0.423 | 1.034 | 2.727 |
| 8.01 | 0.183 | 0.310 | 0.429 | 1.144 | 3.249 |
| 10.00 | 0.178 | 0.323 | 0.439 | 1.213 | 3.585 |
| 11.98 | 0.177 | 0.310 | 0.429 | 1.308 | 4.019 |
| 13.97 | 0.193 | 0.293 | 0.402 | 1.241 | 4.244 |
| 16.01 | 0.173 | 0.290 | 0.425 | 1.295 | 4.635 |

U is the variance of an atom's position along one direction, for the atoms that kept to one site, with their mean position over each picosecond within 1 Å of it, and B = 8π²U is the thermal factor that diffraction would measure. Their errors are from the scatter among copies of one site, and from how far the run was off its temperature, and are doubled, since the copies don't move independently. The counts and the furthest move compare an atom's mean position in the last picosecond with that in the first, so they leave out vibration and fast turning. D is a sixth of the slope of the mean squared displacement, between a tenth and four tenths of the run. It is resolved if it's over three times its error, from resampling the atoms, and ten atoms went beyond 2 Å, or if it's over twice its error and five went beyond 6 Å. The element then diffuses if two went beyond 6 Å, and otherwise D is an upper limit. Short of that, it changes place if any atom went beyond 2 Å, and strays if over a quarter of its atoms didn't keep to one site. Otherwise it vibrates, off its site if half its atoms ended over 0.5 Å from any. The box counts as shifted if a fifth of every element went beyond 2 Å, or lay off its sites once relaxed (half, if that changed the energy by over 1.5 meV per atom). U and B are then upper limits, and only an element that went half as far again as any other gets a D. A run that lost its order gets no D, which would not be this crystal's.

| T (K) | Element | Atoms | Kept one site | Median from a site (Å) | U (Å²) | B (Å²) | Over 2 Å | Over 6 Å | Furthest (Å) | D (cm²/s) | Verdict |
| --- | --- | --- | --- | --- | --- | --- | --- | --- | --- | --- | --- |
| 300 | Na | 40 | 39 | 0.13 | 0.0765 ± 0.0028 | 6.04 ± 0.22 | 0 | 0 | 0.7 | not resolved | vibrates |
| 300 | Si | 24 | 24 | 0.12 | 0.0321 ± 0.0010 | 2.54 ± 0.08 | 0 | 0 | 0.4 | not resolved | vibrates |
| 300 | Cl | 144 | 144 | 0.14 | 0.0536 ± 0.0008 | 4.23 ± 0.07 | 0 | 0 | 0.7 | not resolved | vibrates |
| 300 | Cu | 8 | 8 | 0.13 | 0.0382 ± 0.0020 | 3.01 ± 0.16 | 0 | 0 | 0.4 | not resolved | vibrates |
| 300 | Zn | 24 | 24 | 0.11 | 0.0302 ± 0.0008 | 2.39 ± 0.06 | 0 | 0 | 0.5 | not resolved | vibrates |
| 300 | Se | 24 | 24 | 0.11 | 0.0309 ± 0.0011 | 2.44 ± 0.08 | 0 | 0 | 0.4 | not resolved | vibrates |
| 400 | Na | 40 | 27 | 0.31 | 0.1108 ± 0.0050 | 8.75 ± 0.40 | 1 | 0 | 3.4 | not resolved | changes place |
| 400 | Si | 24 | 24 | 0.19 | 0.0535 ± 0.0026 | 4.22 ± 0.21 | 0 | 0 | 0.7 | not resolved | vibrates |
| 400 | Cl | 144 | 123 | 0.23 | 0.0835 ± 0.0017 | 6.59 ± 0.14 | 3 | 0 | 3.5 | not resolved | changes place |
| 400 | Cu | 8 | 8 | 0.28 | 0.0615 ± 0.0040 | 4.86 ± 0.31 | 0 | 0 | 0.7 | not resolved | vibrates |
| 400 | Zn | 24 | 24 | 0.21 | 0.0494 ± 0.0017 | 3.90 ± 0.13 | 0 | 0 | 0.8 | not resolved | vibrates |
| 400 | Se | 24 | 23 | 0.22 | 0.0505 ± 0.0020 | 3.98 ± 0.16 | 0 | 0 | 0.7 | not resolved | vibrates |
| 475 | Na | 40 | 16 | 0.44 | 0.1397 ± 0.0080 | 11.03 ± 0.63 | 1 | 0 | 3.8 | not resolved | changes place |
| 475 | Si | 24 | 23 | 0.30 | 0.0668 ± 0.0038 | 5.27 ± 0.30 | 0 | 0 | 0.7 | not resolved | vibrates |
| 475 | Cl | 144 | 93 | 0.35 | 0.1003 ± 0.0024 | 7.92 ± 0.19 | 8 | 0 | 3.8 | not resolved | changes place |
| 475 | Cu | 8 | 7 | 0.24 | 0.0799 ± 0.0097 | 6.31 ± 0.76 | 0 | 0 | 0.5 | not resolved | vibrates |
| 475 | Zn | 24 | 23 | 0.29 | 0.0625 ± 0.0033 | 4.94 ± 0.26 | 0 | 0 | 0.6 | not resolved | vibrates |
| 475 | Se | 24 | 22 | 0.29 | 0.0620 ± 0.0041 | 4.89 ± 0.32 | 1 | 0 | 2.6 | not resolved | changes place |
| 550 | Na | 40 | 0 | 1.55 | none | none | 18 | 1 | 8.9 | not resolved | changes place |
| 550 | Si | 24 | 5 | 0.72 | 0.1182 ± 0.0112 | 9.33 ± 0.89 | 1 | 0 | 2.4 | not resolved | changes place |
| 550 | Cl | 144 | 9 | 1.06 | 0.1407 ± 0.0101 | 11.11 ± 0.80 | 39 | 0 | 4.8 | at most 1.83e-6 ± 2.45e-7 | changes place |
| 550 | Cu | 8 | 0 | 0.62 | none | none | 1 | 0 | 2.8 | not resolved | changes place |
| 550 | Zn | 24 | 5 | 0.83 | 0.1131 ± 0.0157 | 8.93 ± 1.24 | 1 | 0 | 2.3 | not resolved | changes place |
| 550 | Se | 24 | 5 | 0.63 | 0.1094 ± 0.0105 | 8.64 ± 0.83 | 4 | 0 | 3.4 | not resolved | changes place |
| 650 | Na | 40 | 0 | 2.03 | none | none | 36 | 11 | 10.0 | not given | order lost |
| 650 | Si | 24 | 0 | 1.15 | none | none | 7 | 0 | 4.0 | not given | order lost |
| 650 | Cl | 144 | 0 | 1.53 | none | none | 103 | 7 | 8.2 | not given | order lost |
| 650 | Cu | 8 | 0 | 2.01 | none | none | 3 | 0 | 3.5 | not given | order lost |
| 650 | Zn | 24 | 0 | 1.98 | none | none | 12 | 1 | 6.4 | not given | order lost |
| 650 | Se | 24 | 0 | 1.88 | none | none | 8 | 0 | 4.3 | not given | order lost |

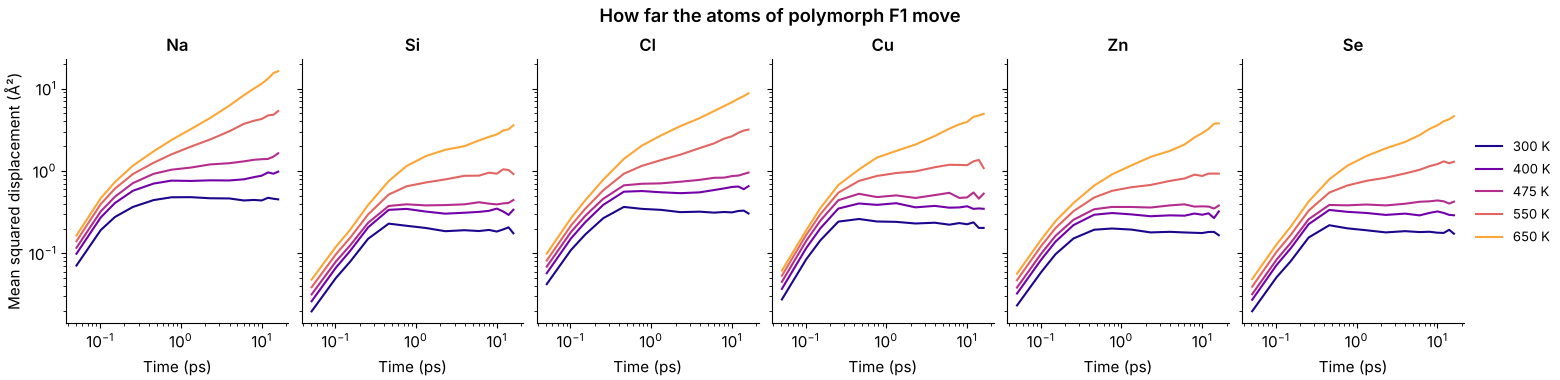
Each element's mean squared displacement against time in polymorph F1, with no defects put in. A level line is bounded motion, such as vibration or a group's turning, and one that keeps rising is hopping, diffusion or the sliding of layers or chains, or, in a run that lost its order, flow.

### Radial distributions

g(r) is the density of one element's atoms at a distance r from another's, over their mean density. It was gathered in the mean cell in steps of 0.05 Å, and is printed in steps of 0.1 Å from the first that isn't empty.

At 300 K:

| r (Å) | Na–Na | Na–Si | Na–Cl | Na–Cu | Na–Zn | Na–Se | Si–Si | Si–Cl | Si–Cu | Si–Zn | Si–Se | Cl–Cl | Cl–Cu | Cl–Zn | Cl–Se | Cu–Cu | Cu–Zn | Cu–Se | Zn–Zn | Zn–Se | Se–Se |
| --- | --- | --- | --- | --- | --- | --- | --- | --- | --- | --- | --- | --- | --- | --- | --- | --- | --- | --- | --- | --- | --- |
| 1.95 | 0 | 0 | 0 | 0 | 0 | 0 | 0 | 3.87 | 0 | 0 | 0 | 0 | 0 | 0 | 0 | 0 | 0 | 0 | 0 | 0 | 0 |
| 2.05 | 0 | 0 | 0 | 0 | 0 | 0 | 0 | 21.14 | 0 | 0 | 0.14 | 0 | 0.02 | 0.01 | 0 | 0 | 0 | 0 | 0 | 0 | 0 |
| 2.15 | 0 | 0 | 0 | 0 | 0 | 0 | 0 | 2.77 | 0 | 0 | 20.51 | 0 | 0.63 | 1.87 | 0 | 0 | 0 | 0.38 | 0 | 0 | 0 |
| 2.25 | 0 | 0 | 0 | 0 | 0 | 0 | 0 | 0.03 | 0 | 0 | 26.27 | 0 | 2.56 | 10.10 | 0 | 0 | 0 | 6.80 | 0 | 0.46 | 0 |
| 2.35 | 0 | 0 | 0.01 | 0 | 0 | 0 | 0 | 0 | 0 | 0 | 0.84 | 0 | 2.41 | 8.06 | 0 | 0 | 0 | 31.61 | 0 | 9.13 | 0 |
| 2.45 | 0 | 0 | 0.32 | 0 | 0 | 0 | 0 | 0 | 0 | 0 | 0 | 0 | 1.12 | 1.83 | 0 | 0 | 0 | 28.43 | 0 | 20.09 | 0 |
| 2.55 | 0 | 0 | 2.00 | 0 | 0 | 0 | 0 | 0 | 0 | 0 | 0 | 0 | 0.31 | 0.15 | 0 | 0 | 0 | 10.00 | 0 | 8.17 | 0 |
| 2.65 | 0 | 0 | 4.47 | 0 | 0 | 0 | 0 | 0 | 0 | 0 | 0 | 0 | 0.09 | 0.02 | 0 | 0 | 0 | 2.20 | 0 | 0.74 | 0 |
| 2.75 | 0 | 0 | 5.15 | 0 | 0 | 0.16 | 0 | 0 | 0.08 | 0 | 0 | 0 | 0.04 | 0 | 0 | 0 | 0 | 0.39 | 0 | 0.16 | 0 |
| 2.85 | 0 | 0 | 4.28 | 0 | 0 | 0.41 | 0 | 0 | 0 | 0 | 0 | 0 | 0.17 | 0 | 0 | 0 | 0 | 0.07 | 0 | 0.02 | 0 |
| 2.95 | 0 | 0 | 2.84 | 0 | 0.01 | 0.97 | 0 | 0 | 0.34 | 0 | 0 | 0.01 | 0.33 | 0 | 0 | 0 | 0 | 0 | 0 | 0 | 0 |
| 3.05 | 0 | 0 | 2.01 | 0 | 0.05 | 1.21 | 0 | 0 | 0.76 | 0 | 0 | 0.16 | 0.68 | 0 | 0.01 | 0 | 0 | 0 | 0 | 0 | 0 |
| 3.15 | 0 | 0 | 1.38 | 0 | 0.44 | 1.50 | 0 | 0 | 2.63 | 0.10 | 0 | 0.84 | 1.03 | 0 | 0.03 | 0 | 0 | 0 | 0 | 0 | 0 |
| 3.25 | 0.03 | 0.07 | 0.93 | 0 | 1.45 | 1.32 | 0 | 0 | 5.56 | 0.63 | 0 | 1.88 | 0.94 | 0.03 | 0.18 | 0 | 0.06 | 0 | 0 | 0 | 0 |
| 3.35 | 0.10 | 0.17 | 0.72 | 0.06 | 3.13 | 1.27 | 0 | 0 | 9.15 | 1.90 | 0 | 1.88 | 1.08 | 0.06 | 1.01 | 0 | 0.21 | 0 | 0 | 0 | 0.04 |
| 3.45 | 0.12 | 0.44 | 0.58 | 0.09 | 4.78 | 1.14 | 0 | 0.01 | 8.34 | 3.59 | 0 | 1.83 | 0.88 | 0.14 | 3.17 | 0 | 0.74 | 0 | 0 | 0 | 0.13 |
| 3.55 | 0.29 | 1.09 | 0.51 | 0.11 | 5.32 | 0.96 | 0 | 0.03 | 6.75 | 4.04 | 0 | 2.06 | 0.98 | 0.29 | 4.30 | 0 | 1.26 | 0 | 0 | 0 | 0.47 |
| 3.65 | 0.59 | 1.23 | 0.45 | 0.13 | 4.75 | 0.83 | 0 | 0.09 | 3.98 | 3.04 | 0 | 2.50 | 0.52 | 0.40 | 3.44 | 0 | 2.36 | 0 | 0 | 0 | 1.16 |
| 3.75 | 0.98 | 1.31 | 0.48 | 0.68 | 3.92 | 0.62 | 0 | 0.28 | 1.53 | 1.85 | 0 | 2.39 | 0.40 | 0.69 | 2.45 | 0 | 4.68 | 0 | 0 | 0.01 | 1.69 |
| 3.85 | 1.48 | 1.51 | 0.46 | 0.82 | 2.80 | 0.45 | 0 | 0.42 | 0.57 | 1.51 | 0 | 2.04 | 0.43 | 0.71 | 2.44 | 0 | 6.37 | 0 | 0 | 0.11 | 2.22 |
| 3.95 | 1.97 | 1.70 | 0.49 | 0.96 | 2.64 | 0.60 | 0 | 0.75 | 0.04 | 0.98 | 0 | 1.80 | 0.55 | 1.06 | 2.32 | 0 | 8.18 | 0.04 | 0 | 0.23 | 2.74 |
| 4.05 | 1.84 | 1.60 | 0.59 | 0.97 | 2.58 | 0.61 | 0 | 0.97 | 0 | 0.32 | 0.01 | 1.53 | 0.66 | 1.17 | 2.17 | 0 | 8.00 | 0.18 | 0 | 0.52 | 3.35 |
| 4.15 | 2.12 | 1.37 | 0.60 | 1.08 | 2.18 | 0.55 | 0 | 1.03 | 0 | 0.05 | 0.02 | 1.35 | 0.96 | 1.37 | 1.99 | 0 | 6.54 | 0.48 | 0 | 0.65 | 2.78 |
| 4.25 | 1.90 | 1.29 | 0.68 | 1.15 | 2.18 | 0.69 | 0 | 1.11 | 0.03 | 0 | 0.20 | 1.20 | 1.14 | 1.18 | 1.60 | 0 | 3.19 | 1.55 | 0 | 0.92 | 2.31 |
| 4.35 | 1.71 | 1.26 | 0.74 | 0.64 | 2.14 | 0.79 | 0 | 1.14 | 0 | 0.02 | 0.45 | 1.03 | 1.31 | 1.16 | 1.08 | 0 | 1.70 | 2.38 | 0 | 0.91 | 1.57 |
| 4.45 | 1.54 | 1.20 | 0.83 | 0.57 | 1.91 | 0.77 | 0 | 1.18 | 0.06 | 0.07 | 0.90 | 0.93 | 1.07 | 0.93 | 0.76 | 0 | 0.60 | 2.93 | 0 | 1.08 | 0.44 |
| 4.55 | 1.46 | 1.21 | 0.93 | 0.36 | 1.44 | 0.78 | 0 | 1.21 | 0.14 | 0.06 | 1.27 | 0.81 | 1.36 | 0.87 | 0.57 | 0 | 0.23 | 3.67 | 0.02 | 1.29 | 0.19 |
| 4.65 | 1.00 | 1.27 | 0.98 | 0.23 | 1.11 | 0.80 | 0 | 1.21 | 0.36 | 0.32 | 1.99 | 0.71 | 1.38 | 0.82 | 0.42 | 0 | 0 | 3.22 | 0.04 | 1.25 | 0.09 |
| 4.75 | 0.94 | 1.38 | 1.03 | 0.17 | 0.91 | 0.76 | 0 | 1.11 | 0.74 | 0.56 | 2.43 | 0.62 | 1.30 | 0.79 | 0.35 | 0 | 0.05 | 3.29 | 0.09 | 1.34 | 0.04 |
| 4.85 | 1.02 | 1.13 | 0.96 | 0.08 | 0.74 | 0.94 | 0.02 | 1.17 | 0.91 | 0.85 | 2.87 | 0.57 | 1.62 | 0.81 | 0.27 | 0 | 0 | 2.07 | 0.13 | 1.22 | 0.07 |
| 4.95 | 0.81 | 1.08 | 1.01 | 0.04 | 0.50 | 1.23 | 0.10 | 1.25 | 1.45 | 1.11 | 2.20 | 0.52 | 1.65 | 0.76 | 0.23 | 0 | 0 | 0.95 | 0.39 | 1.05 | 0.31 |
| 5.05 | 1.16 | 0.92 | 0.89 | 0.06 | 0.32 | 1.40 | 0.31 | 1.40 | 1.44 | 1.16 | 1.91 | 0.51 | 1.79 | 0.87 | 0.25 | 0 | 0 | 0.47 | 0.51 | 0.99 | 0.43 |
| 5.15 | 1.21 | 0.86 | 0.89 | 0.13 | 0.18 | 1.58 | 0.58 | 1.55 | 1.36 | 1.19 | 1.16 | 0.54 | 1.65 | 0.94 | 0.23 | 0 | 0 | 0.38 | 0.82 | 0.94 | 0.75 |
| 5.25 | 1.35 | 0.88 | 0.88 | 0.28 | 0.14 | 1.65 | 0.96 | 1.71 | 0.80 | 1.02 | 0.83 | 0.59 | 1.43 | 1.20 | 0.25 | 0 | 0 | 0.15 | 0.99 | 0.93 | 1.12 |
| 5.35 | 1.70 | 0.72 | 0.88 | 0.32 | 0.15 | 1.54 | 1.20 | 1.71 | 0.75 | 0.59 | 0.51 | 0.63 | 1.03 | 1.47 | 0.25 | 0 | 0 | 0.12 | 0.93 | 1.10 | 0.76 |
| 5.45 | 1.75 | 0.72 | 0.94 | 0.66 | 0.16 | 1.44 | 1.41 | 1.77 | 0.56 | 0.67 | 0.39 | 0.64 | 0.86 | 1.41 | 0.34 | 0 | 0 | 0.06 | 0.92 | 0.75 | 0.88 |
| 5.55 | 1.49 | 0.67 | 0.92 | 0.86 | 0.13 | 1.27 | 1.63 | 1.67 | 0.23 | 0.57 | 0.48 | 0.68 | 0.71 | 1.43 | 0.42 | 0 | 0.02 | 0.12 | 0.64 | 0.51 | 0.68 |
| 5.65 | 1.18 | 0.73 | 1.04 | 0.95 | 0.15 | 1.18 | 1.24 | 1.45 | 0.17 | 0.39 | 0.35 | 0.71 | 0.81 | 1.38 | 0.56 | 0 | 0.07 | 0.45 | 0.79 | 0.43 | 0.32 |
| 5.75 | 0.98 | 0.86 | 1.11 | 1.23 | 0.16 | 1.02 | 1.30 | 1.26 | 0.02 | 0.53 | 0.36 | 0.82 | 1.09 | 1.45 | 0.73 | 0 | 0.13 | 0.47 | 0.99 | 0.24 | 0.33 |
| 5.85 | 0.73 | 0.97 | 1.18 | 1.16 | 0.22 | 0.93 | 0.92 | 1.09 | 0.05 | 0.67 | 0.20 | 0.91 | 1.07 | 1.38 | 0.89 | 0 | 0.24 | 1.07 | 1.43 | 0.25 | 0.36 |
| 5.95 | 0.67 | 0.99 | 1.24 | 1.19 | 0.27 | 1.05 | 0.74 | 0.96 | 0.20 | 0.89 | 0.19 | 1.03 | 0.87 | 1.32 | 1.12 | 0 | 0.50 | 1.17 | 1.71 | 0.50 | 0.48 |

At 400 K:

| r (Å) | Na–Na | Na–Si | Na–Cl | Na–Cu | Na–Zn | Na–Se | Si–Si | Si–Cl | Si–Cu | Si–Zn | Si–Se | Cl–Cl | Cl–Cu | Cl–Zn | Cl–Se | Cu–Cu | Cu–Zn | Cu–Se | Zn–Zn | Zn–Se | Se–Se |
| --- | --- | --- | --- | --- | --- | --- | --- | --- | --- | --- | --- | --- | --- | --- | --- | --- | --- | --- | --- | --- | --- |
| 1.85 | 0 | 0 | 0 | 0 | 0 | 0 | 0 | 0.01 | 0 | 0 | 0 | 0 | 0 | 0 | 0 | 0 | 0 | 0 | 0 | 0 | 0 |
| 1.95 | 0 | 0 | 0 | 0 | 0 | 0 | 0 | 4.69 | 0 | 0 | 0 | 0 | 0 | 0 | 0 | 0 | 0 | 0 | 0 | 0 | 0 |
| 2.05 | 0 | 0 | 0 | 0 | 0 | 0 | 0 | 19.85 | 0 | 0 | 0.38 | 0 | 0.02 | 0.04 | 0 | 0 | 0 | 0 | 0 | 0 | 0 |
| 2.15 | 0 | 0 | 0 | 0 | 0 | 0 | 0 | 3.97 | 0 | 0 | 21.41 | 0 | 0.81 | 2.46 | 0 | 0 | 0 | 0.26 | 0 | 0 | 0 |
| 2.25 | 0 | 0 | 0 | 0 | 0 | 0 | 0 | 0.12 | 0 | 0 | 25.44 | 0 | 2.09 | 9.60 | 0 | 0 | 0 | 9.36 | 0 | 1.07 | 0 |
| 2.35 | 0 | 0 | 0.08 | 0 | 0 | 0 | 0 | 0 | 0 | 0 | 1.99 | 0 | 2.44 | 7.62 | 0 | 0 | 0 | 29.85 | 0 | 9.96 | 0 |
| 2.45 | 0 | 0 | 0.62 | 0 | 0 | 0 | 0 | 0 | 0 | 0 | 0 | 0 | 1.13 | 2.37 | 0 | 0 | 0 | 27.98 | 0 | 18.21 | 0 |
| 2.55 | 0 | 0 | 2.33 | 0 | 0 | 0 | 0 | 0 | 0 | 0 | 0 | 0 | 0.44 | 0.48 | 0 | 0 | 0 | 10.37 | 0 | 8.32 | 0 |
| 2.65 | 0 | 0 | 4.15 | 0 | 0 | 0 | 0 | 0 | 0 | 0 | 0 | 0 | 0.22 | 0.07 | 0 | 0 | 0 | 3.15 | 0 | 1.97 | 0 |
| 2.75 | 0 | 0 | 4.71 | 0 | 0 | 0.19 | 0 | 0 | 0 | 0 | 0 | 0 | 0.24 | 0.01 | 0 | 0 | 0 | 0.73 | 0 | 0.30 | 0 |
| 2.85 | 0 | 0 | 3.79 | 0 | 0.02 | 0.51 | 0 | 0 | 0.07 | 0 | 0 | 0 | 0.31 | 0 | 0 | 0 | 0 | 0.30 | 0 | 0.05 | 0 |
| 2.95 | 0 | 0 | 2.83 | 0 | 0.06 | 0.77 | 0 | 0 | 0.42 | 0 | 0 | 0.03 | 0.36 | 0 | 0 | 0 | 0 | 0.14 | 0 | 0 | 0 |
| 3.05 | 0 | 0.03 | 1.97 | 0 | 0.10 | 1.11 | 0 | 0 | 1.44 | 0.06 | 0 | 0.26 | 0.59 | 0.01 | 0 | 0 | 0.06 | 0.07 | 0 | 0 | 0 |
| 3.15 | 0.01 | 0 | 1.51 | 0.04 | 0.53 | 1.29 | 0 | 0 | 3.08 | 0.10 | 0 | 0.92 | 0.75 | 0.01 | 0.04 | 0 | 0.06 | 0 | 0 | 0 | 0.04 |
| 3.25 | 0.04 | 0.15 | 1.10 | 0 | 1.62 | 1.20 | 0 | 0 | 5.22 | 0.73 | 0 | 1.82 | 0.99 | 0.04 | 0.27 | 0 | 0.17 | 0.06 | 0 | 0 | 0 |
| 3.35 | 0.10 | 0.17 | 0.85 | 0.07 | 2.98 | 1.22 | 0 | 0 | 7.69 | 1.78 | 0 | 1.93 | 0.76 | 0.10 | 1.20 | 0 | 0.16 | 0.05 | 0 | 0 | 0.11 |
| 3.45 | 0.22 | 0.58 | 0.74 | 0.12 | 3.79 | 1.06 | 0 | 0.02 | 7.71 | 3.56 | 0 | 1.82 | 0.88 | 0.20 | 3.14 | 0 | 1.13 | 0 | 0 | 0 | 0.24 |
| 3.55 | 0.39 | 0.71 | 0.57 | 0.26 | 4.92 | 0.88 | 0 | 0.02 | 5.75 | 3.84 | 0 | 1.98 | 0.74 | 0.38 | 4.06 | 0 | 1.56 | 0 | 0 | 0.02 | 0.71 |
| 3.65 | 0.67 | 1.14 | 0.53 | 0.44 | 4.34 | 0.88 | 0 | 0.09 | 4.56 | 3.13 | 0 | 2.13 | 0.73 | 0.41 | 3.38 | 0 | 3.11 | 0 | 0 | 0 | 0.80 |
| 3.75 | 0.96 | 1.15 | 0.53 | 0.60 | 3.84 | 0.67 | 0 | 0.21 | 2.62 | 2.40 | 0 | 2.11 | 0.70 | 0.59 | 2.53 | 0 | 4.44 | 0.09 | 0 | 0.03 | 1.31 |
| 3.85 | 1.30 | 1.38 | 0.53 | 0.62 | 3.31 | 0.64 | 0 | 0.39 | 0.96 | 1.35 | 0 | 1.97 | 0.66 | 0.72 | 2.43 | 0 | 5.04 | 0.16 | 0 | 0.07 | 2.26 |
| 3.95 | 1.63 | 1.25 | 0.58 | 1.30 | 2.74 | 0.54 | 0 | 0.63 | 0.51 | 0.93 | 0.01 | 1.73 | 0.58 | 0.86 | 2.28 | 0 | 7.50 | 0.35 | 0 | 0.18 | 2.77 |
| 4.05 | 2.00 | 1.37 | 0.59 | 1.15 | 2.51 | 0.49 | 0 | 0.82 | 0.26 | 0.41 | 0.04 | 1.53 | 0.88 | 1.02 | 2.17 | 0 | 7.03 | 0.30 | 0 | 0.40 | 2.57 |
| 4.15 | 1.90 | 1.30 | 0.59 | 1.22 | 2.69 | 0.78 | 0 | 0.92 | 0.04 | 0.10 | 0.05 | 1.32 | 0.86 | 1.14 | 1.91 | 0 | 5.95 | 0.81 | 0 | 0.51 | 2.82 |
| 4.25 | 1.82 | 1.37 | 0.63 | 0.90 | 2.47 | 0.68 | 0 | 0.99 | 0.14 | 0.10 | 0.29 | 1.23 | 1.12 | 1.03 | 1.50 | 0 | 4.24 | 1.19 | 0 | 0.67 | 2.17 |
| 4.35 | 1.88 | 1.37 | 0.72 | 0.54 | 2.02 | 0.71 | 0 | 1.09 | 0.16 | 0.01 | 0.34 | 1.10 | 1.06 | 1.07 | 1.19 | 0 | 2.40 | 1.55 | 0 | 1.00 | 2.27 |
| 4.45 | 1.55 | 1.29 | 0.71 | 0.39 | 1.91 | 0.80 | 0 | 1.16 | 0.22 | 0.01 | 0.74 | 0.99 | 1.19 | 0.98 | 0.80 | 0 | 1.37 | 2.01 | 0 | 1.02 | 0.83 |
| 4.55 | 1.17 | 1.44 | 0.82 | 0.39 | 1.74 | 0.65 | 0 | 1.27 | 0.24 | 0.10 | 1.25 | 0.84 | 1.16 | 0.92 | 0.64 | 0 | 0.54 | 3.02 | 0.04 | 1.21 | 0.35 |
| 4.65 | 1.15 | 1.38 | 0.85 | 0.22 | 1.49 | 0.70 | 0.02 | 1.24 | 0.40 | 0.31 | 1.46 | 0.80 | 1.32 | 0.83 | 0.47 | 0 | 0.28 | 2.30 | 0 | 1.30 | 0.17 |
| 4.75 | 1.31 | 1.23 | 0.93 | 0.11 | 1.02 | 1.00 | 0 | 1.27 | 0.54 | 0.42 | 1.96 | 0.70 | 1.44 | 0.86 | 0.45 | 0 | 0.08 | 2.28 | 0.11 | 1.34 | 0.18 |
| 4.85 | 1.11 | 1.18 | 0.96 | 0.11 | 0.66 | 1.10 | 0.09 | 1.27 | 1.01 | 0.60 | 2.12 | 0.64 | 1.55 | 0.82 | 0.37 | 0 | 0.03 | 2.09 | 0.23 | 1.20 | 0.16 |
| 4.95 | 1.18 | 1.14 | 1.00 | 0.11 | 0.49 | 1.11 | 0.15 | 1.28 | 0.97 | 0.82 | 2.47 | 0.63 | 1.60 | 0.83 | 0.30 | 0 | 0 | 1.52 | 0.27 | 1.13 | 0.27 |
| 5.05 | 1.31 | 1.00 | 0.96 | 0.14 | 0.43 | 1.26 | 0.27 | 1.36 | 1.20 | 0.95 | 1.80 | 0.57 | 1.63 | 0.90 | 0.31 | 0 | 0 | 1.47 | 0.43 | 1.03 | 0.29 |
| 5.15 | 1.40 | 0.87 | 0.94 | 0.26 | 0.27 | 1.41 | 0.34 | 1.42 | 0.95 | 0.93 | 1.63 | 0.59 | 1.54 | 1.10 | 0.27 | 0 | 0 | 1.04 | 0.55 | 1.02 | 0.49 |
| 5.25 | 1.34 | 0.87 | 0.91 | 0.27 | 0.23 | 1.60 | 0.55 | 1.54 | 0.96 | 0.91 | 1.23 | 0.62 | 1.54 | 1.25 | 0.27 | 0 | 0.02 | 0.89 | 0.77 | 0.82 | 0.59 |
| 5.35 | 1.46 | 0.72 | 0.93 | 0.32 | 0.19 | 1.50 | 0.76 | 1.61 | 0.94 | 0.90 | 1.06 | 0.64 | 1.19 | 1.46 | 0.30 | 0 | 0 | 0.47 | 0.76 | 0.93 | 0.70 |
| 5.45 | 1.39 | 0.78 | 0.94 | 0.61 | 0.13 | 1.48 | 1.20 | 1.73 | 0.56 | 0.65 | 0.65 | 0.67 | 0.97 | 1.38 | 0.35 | 0 | 0.02 | 0.31 | 0.83 | 0.78 | 0.76 |
| 5.55 | 1.33 | 0.75 | 0.96 | 0.85 | 0.12 | 1.41 | 1.14 | 1.62 | 0.48 | 0.62 | 0.42 | 0.73 | 0.88 | 1.35 | 0.41 | 0 | 0.02 | 0.34 | 0.84 | 0.70 | 0.78 |
| 5.65 | 1.27 | 0.75 | 1.02 | 0.86 | 0.12 | 1.28 | 1.56 | 1.52 | 0.29 | 0.57 | 0.33 | 0.74 | 0.96 | 1.33 | 0.60 | 0 | 0.04 | 0.40 | 1.08 | 0.65 | 0.73 |
| 5.75 | 0.97 | 0.88 | 1.11 | 0.99 | 0.17 | 1.26 | 1.00 | 1.31 | 0.26 | 0.72 | 0.28 | 0.82 | 0.99 | 1.32 | 0.66 | 0.11 | 0.09 | 0.65 | 1.01 | 0.43 | 0.57 |
| 5.85 | 0.90 | 0.85 | 1.17 | 1.09 | 0.13 | 0.97 | 1.17 | 1.19 | 0.12 | 0.82 | 0.27 | 0.92 | 1.02 | 1.34 | 0.86 | 0 | 0.21 | 0.77 | 1.37 | 0.41 | 0.49 |
| 5.95 | 0.66 | 0.85 | 1.25 | 1.27 | 0.18 | 1.08 | 1.11 | 1.02 | 0.30 | 0.77 | 0.18 | 0.96 | 1.03 | 1.32 | 0.98 | 0.10 | 0.28 | 1.07 | 1.37 | 0.63 | 0.59 |

At 475 K:

| r (Å) | Na–Na | Na–Si | Na–Cl | Na–Cu | Na–Zn | Na–Se | Si–Si | Si–Cl | Si–Cu | Si–Zn | Si–Se | Cl–Cl | Cl–Cu | Cl–Zn | Cl–Se | Cu–Cu | Cu–Zn | Cu–Se | Zn–Zn | Zn–Se | Se–Se |
| --- | --- | --- | --- | --- | --- | --- | --- | --- | --- | --- | --- | --- | --- | --- | --- | --- | --- | --- | --- | --- | --- |
| 1.85 | 0 | 0 | 0 | 0 | 0 | 0 | 0 | 0.03 | 0 | 0 | 0 | 0 | 0 | 0 | 0 | 0 | 0 | 0 | 0 | 0 | 0 |
| 1.95 | 0 | 0 | 0 | 0 | 0 | 0 | 0 | 5.31 | 0 | 0 | 0 | 0 | 0 | 0 | 0 | 0 | 0 | 0 | 0 | 0 | 0 |
| 2.05 | 0 | 0 | 0 | 0 | 0 | 0 | 0 | 18.41 | 0 | 0 | 1.44 | 0 | 0.07 | 0.08 | 0 | 0 | 0 | 0 | 0 | 0 | 0 |
| 2.15 | 0 | 0 | 0 | 0 | 0 | 0 | 0 | 4.84 | 0 | 0 | 21.62 | 0 | 0.88 | 2.86 | 0 | 0 | 0 | 0.91 | 0 | 0 | 0 |
| 2.25 | 0 | 0 | 0 | 0 | 0 | 0 | 0 | 0.25 | 0 | 0 | 23.59 | 0 | 2.17 | 9.43 | 0 | 0 | 0 | 11.36 | 0 | 1.17 | 0 |
| 2.35 | 0 | 0 | 0.07 | 0 | 0 | 0 | 0 | 0.01 | 0 | 0 | 3.03 | 0 | 2.11 | 7.43 | 0 | 0 | 0 | 29.57 | 0 | 10.41 | 0 |
| 2.45 | 0 | 0 | 0.76 | 0 | 0 | 0 | 0 | 0 | 0 | 0 | 0 | 0 | 1.07 | 2.42 | 0 | 0 | 0 | 23.92 | 0 | 16.39 | 0 |
| 2.55 | 0 | 0 | 2.32 | 0 | 0 | 0.02 | 0 | 0 | 0 | 0 | 0 | 0 | 0.54 | 0.50 | 0 | 0 | 0 | 12.04 | 0 | 8.28 | 0 |
| 2.65 | 0 | 0 | 3.98 | 0 | 0 | 0.10 | 0 | 0 | 0 | 0 | 0 | 0 | 0.20 | 0.11 | 0 | 0 | 0 | 3.81 | 0 | 2.95 | 0 |
| 2.75 | 0 | 0 | 4.34 | 0 | 0 | 0.34 | 0 | 0 | 0 | 0 | 0 | 0 | 0.33 | 0.04 | 0 | 0 | 0 | 0.91 | 0 | 0.57 | 0 |
| 2.85 | 0 | 0 | 3.83 | 0 | 0.01 | 0.79 | 0 | 0 | 0.30 | 0 | 0 | 0 | 0.36 | 0.01 | 0 | 0 | 0.15 | 0.08 | 0 | 0.08 | 0 |
| 2.95 | 0 | 0 | 2.94 | 0 | 0.11 | 0.99 | 0 | 0 | 0.70 | 0.02 | 0 | 0.06 | 0.47 | 0 | 0 | 0 | 0 | 0.07 | 0 | 0.02 | 0 |
| 3.05 | 0 | 0.04 | 2.01 | 0 | 0.38 | 1.04 | 0 | 0 | 1.12 | 0.02 | 0 | 0.29 | 0.63 | 0.01 | 0 | 0 | 0.27 | 0.27 | 0 | 0.05 | 0 |
| 3.15 | 0 | 0.01 | 1.51 | 0.11 | 0.81 | 1.15 | 0 | 0 | 3.60 | 0.21 | 0 | 1.04 | 0.82 | 0.02 | 0.07 | 0 | 0.44 | 0 | 0 | 0 | 0.04 |
| 3.25 | 0.10 | 0.25 | 1.12 | 0.10 | 1.66 | 0.93 | 0 | 0 | 5.79 | 0.78 | 0 | 1.85 | 0.71 | 0.07 | 0.46 | 0 | 0.82 | 0.06 | 0 | 0.04 | 0.08 |
| 3.35 | 0.18 | 0.32 | 0.93 | 0.07 | 2.81 | 0.95 | 0 | 0.01 | 6.33 | 1.69 | 0 | 1.99 | 0.90 | 0.12 | 1.48 | 0 | 0.72 | 0 | 0 | 0 | 0.04 |
| 3.45 | 0.26 | 0.49 | 0.76 | 0.43 | 3.69 | 0.96 | 0 | 0.01 | 7.17 | 3.24 | 0 | 1.83 | 0.76 | 0.24 | 3.06 | 0 | 0.83 | 0.05 | 0 | 0 | 0.35 |
| 3.55 | 0.38 | 0.70 | 0.68 | 0.38 | 4.26 | 0.84 | 0 | 0.05 | 6.13 | 3.67 | 0 | 1.91 | 0.91 | 0.34 | 3.80 | 0 | 1.37 | 0 | 0 | 0.03 | 0.65 |
| 3.65 | 0.61 | 1.19 | 0.60 | 0.69 | 4.39 | 0.85 | 0 | 0.13 | 4.32 | 3.21 | 0 | 2.05 | 0.68 | 0.46 | 3.37 | 0 | 2.73 | 0.05 | 0 | 0.02 | 0.96 |
| 3.75 | 0.90 | 1.28 | 0.57 | 0.63 | 3.72 | 0.73 | 0 | 0.25 | 2.38 | 2.57 | 0.01 | 2.02 | 0.66 | 0.59 | 2.81 | 0 | 4.12 | 0.04 | 0 | 0.04 | 1.43 |
| 3.85 | 1.08 | 1.32 | 0.55 | 0.78 | 3.45 | 0.53 | 0 | 0.41 | 1.63 | 1.66 | 0 | 1.81 | 0.76 | 0.72 | 2.29 | 0 | 4.71 | 0.21 | 0 | 0.12 | 2.17 |
| 3.95 | 1.41 | 1.32 | 0.57 | 0.74 | 2.88 | 0.82 | 0 | 0.67 | 0.72 | 0.76 | 0 | 1.69 | 0.64 | 0.86 | 2.27 | 0 | 6.02 | 0.20 | 0 | 0.17 | 2.35 |
| 4.05 | 1.65 | 1.55 | 0.58 | 0.86 | 2.34 | 0.61 | 0 | 0.74 | 0.45 | 0.48 | 0.01 | 1.48 | 0.69 | 0.85 | 2.05 | 0 | 5.88 | 0.64 | 0 | 0.21 | 2.36 |
| 4.15 | 1.70 | 1.37 | 0.58 | 0.90 | 2.51 | 0.64 | 0 | 0.92 | 0.14 | 0.14 | 0.18 | 1.31 | 1.00 | 1.01 | 1.77 | 0 | 4.99 | 0.79 | 0 | 0.47 | 2.49 |
| 4.25 | 1.94 | 1.34 | 0.58 | 0.76 | 2.21 | 0.66 | 0 | 1.07 | 0.03 | 0.06 | 0.33 | 1.17 | 0.99 | 1.07 | 1.54 | 0 | 4.59 | 1.30 | 0 | 0.59 | 2.38 |
| 4.35 | 1.58 | 1.29 | 0.66 | 0.59 | 2.13 | 0.79 | 0 | 1.14 | 0.10 | 0.05 | 0.53 | 1.09 | 1.21 | 0.96 | 1.09 | 0 | 3.04 | 1.50 | 0 | 0.83 | 1.92 |
| 4.45 | 1.70 | 1.03 | 0.67 | 0.47 | 1.82 | 0.81 | 0 | 1.16 | 0.22 | 0.10 | 1.03 | 0.98 | 1.15 | 0.95 | 0.81 | 0 | 2.09 | 2.06 | 0.06 | 1.09 | 1.14 |
| 4.55 | 1.46 | 1.23 | 0.76 | 0.52 | 1.64 | 0.80 | 0 | 1.23 | 0.33 | 0.21 | 1.31 | 0.88 | 1.28 | 0.89 | 0.59 | 0 | 1.01 | 1.88 | 0 | 1.21 | 0.72 |
| 4.65 | 1.50 | 1.08 | 0.84 | 0.21 | 1.27 | 0.83 | 0 | 1.16 | 0.29 | 0.23 | 1.62 | 0.80 | 1.36 | 0.93 | 0.52 | 0 | 0.54 | 1.91 | 0.06 | 1.28 | 0.40 |
| 4.75 | 1.46 | 1.12 | 0.90 | 0.33 | 1.01 | 0.83 | 0.04 | 1.19 | 0.80 | 0.60 | 1.89 | 0.73 | 1.44 | 0.87 | 0.42 | 0 | 0.41 | 1.73 | 0.05 | 1.32 | 0.26 |
| 4.85 | 1.29 | 1.11 | 0.89 | 0.35 | 0.90 | 1.02 | 0.05 | 1.19 | 0.82 | 0.67 | 1.98 | 0.68 | 1.40 | 0.87 | 0.40 | 0 | 0.10 | 1.93 | 0.14 | 1.13 | 0.35 |
| 4.95 | 1.45 | 1.01 | 0.91 | 0.20 | 0.72 | 1.15 | 0.12 | 1.27 | 0.83 | 0.75 | 1.88 | 0.67 | 1.72 | 0.88 | 0.39 | 0 | 0.15 | 1.54 | 0.27 | 0.93 | 0.35 |
| 5.05 | 1.26 | 0.98 | 0.95 | 0.32 | 0.54 | 1.21 | 0.47 | 1.37 | 1.12 | 0.93 | 1.71 | 0.64 | 1.61 | 1.03 | 0.32 | 0 | 0.05 | 1.41 | 0.29 | 0.96 | 0.52 |
| 5.15 | 1.40 | 0.96 | 0.94 | 0.38 | 0.39 | 1.52 | 0.47 | 1.39 | 1.07 | 0.94 | 1.47 | 0.63 | 1.52 | 1.10 | 0.30 | 0 | 0.05 | 1.17 | 0.48 | 0.86 | 0.45 |
| 5.25 | 1.43 | 0.89 | 0.96 | 0.47 | 0.38 | 1.51 | 0.69 | 1.48 | 0.94 | 0.79 | 1.14 | 0.64 | 1.38 | 1.30 | 0.33 | 0 | 0.02 | 0.81 | 0.51 | 0.89 | 0.43 |
| 5.35 | 1.33 | 0.83 | 1.02 | 0.57 | 0.31 | 1.52 | 0.95 | 1.63 | 0.84 | 0.84 | 0.88 | 0.66 | 1.12 | 1.41 | 0.35 | 0 | 0.04 | 0.67 | 0.56 | 0.80 | 0.62 |
| 5.45 | 1.38 | 0.82 | 0.98 | 0.57 | 0.19 | 1.59 | 1.08 | 1.72 | 0.63 | 0.69 | 0.56 | 0.69 | 1.07 | 1.34 | 0.36 | 0.25 | 0.04 | 0.67 | 0.67 | 0.75 | 0.60 |
| 5.55 | 1.28 | 0.88 | 1.03 | 0.72 | 0.26 | 1.48 | 1.28 | 1.59 | 0.48 | 0.63 | 0.49 | 0.77 | 0.96 | 1.42 | 0.52 | 0 | 0.02 | 0.50 | 1.00 | 0.67 | 0.68 |
| 5.65 | 1.06 | 0.86 | 1.03 | 0.85 | 0.26 | 1.23 | 1.20 | 1.52 | 0.31 | 0.65 | 0.40 | 0.75 | 1.05 | 1.33 | 0.57 | 0 | 0.10 | 0.50 | 1.02 | 0.70 | 0.54 |
| 5.75 | 0.92 | 0.90 | 1.11 | 1.04 | 0.17 | 1.32 | 1.30 | 1.33 | 0.36 | 0.62 | 0.39 | 0.82 | 0.90 | 1.31 | 0.66 | 0 | 0.22 | 0.47 | 1.11 | 0.51 | 0.39 |
| 5.85 | 0.83 | 1.05 | 1.18 | 1.06 | 0.23 | 1.19 | 1.11 | 1.16 | 0.32 | 0.78 | 0.29 | 0.92 | 1.10 | 1.26 | 0.84 | 0.21 | 0.16 | 0.87 | 1.18 | 0.75 | 0.40 |
| 5.95 | 0.81 | 0.90 | 1.19 | 1.30 | 0.22 | 1.15 | 1.27 | 1.08 | 0.51 | 0.74 | 0.19 | 0.99 | 0.97 | 1.21 | 0.90 | 0.11 | 0.21 | 0.89 | 1.56 | 0.84 | 0.59 |

At 550 K:

| r (Å) | Na–Na | Na–Si | Na–Cl | Na–Cu | Na–Zn | Na–Se | Si–Si | Si–Cl | Si–Cu | Si–Zn | Si–Se | Cl–Cl | Cl–Cu | Cl–Zn | Cl–Se | Cu–Cu | Cu–Zn | Cu–Se | Zn–Zn | Zn–Se | Se–Se |
| --- | --- | --- | --- | --- | --- | --- | --- | --- | --- | --- | --- | --- | --- | --- | --- | --- | --- | --- | --- | --- | --- |
| 1.85 | 0 | 0 | 0 | 0 | 0 | 0 | 0 | 0.04 | 0 | 0 | 0 | 0 | 0 | 0 | 0 | 0 | 0 | 0 | 0 | 0 | 0 |
| 1.95 | 0 | 0 | 0 | 0 | 0 | 0 | 0 | 6.26 | 0 | 0 | 0 | 0 | 0 | 0 | 0 | 0 | 0 | 0 | 0 | 0 | 0 |
| 2.05 | 0 | 0 | 0 | 0 | 0 | 0 | 0 | 17.70 | 0 | 0 | 1.64 | 0 | 0.20 | 0.19 | 0 | 0 | 0 | 0 | 0 | 0 | 0 |
| 2.15 | 0 | 0 | 0 | 0 | 0 | 0 | 0 | 5.46 | 0 | 0 | 21.90 | 0 | 0.98 | 3.70 | 0 | 0 | 0 | 2.17 | 0 | 0 | 0 |
| 2.25 | 0 | 0 | 0 | 0 | 0 | 0 | 0 | 0.39 | 0 | 0 | 23.25 | 0 | 2.01 | 8.95 | 0 | 0 | 0 | 13.96 | 0 | 1.16 | 0 |
| 2.35 | 0 | 0 | 0.22 | 0 | 0 | 0 | 0 | 0.01 | 0 | 0 | 4.46 | 0 | 1.88 | 7.06 | 0 | 0 | 0 | 26.88 | 0 | 9.89 | 0 |
| 2.45 | 0 | 0 | 0.96 | 0 | 0 | 0 | 0 | 0 | 0 | 0 | 0.11 | 0 | 1.21 | 2.82 | 0 | 0 | 0.10 | 20.73 | 0 | 14.71 | 0 |
| 2.55 | 0 | 0 | 2.63 | 0 | 0 | 0.02 | 0 | 0 | 0 | 0 | 0 | 0 | 0.67 | 0.74 | 0 | 0 | 0 | 11.36 | 0 | 9.36 | 0 |
| 2.65 | 0 | 0 | 3.54 | 0 | 0 | 0.22 | 0 | 0 | 0.19 | 0 | 0 | 0 | 0.47 | 0.17 | 0 | 0 | 0.09 | 5.12 | 0 | 4.00 | 0 |
| 2.75 | 0 | 0 | 3.77 | 0.05 | 0 | 0.36 | 0 | 0 | 0.43 | 0 | 0 | 0 | 0.52 | 0.02 | 0 | 0 | 0.17 | 1.70 | 0 | 1.11 | 0 |
| 2.85 | 0 | 0 | 3.49 | 0.14 | 0.03 | 0.82 | 0 | 0 | 0.71 | 0 | 0 | 0.01 | 0.41 | 0.02 | 0 | 0 | 0.16 | 0.95 | 0 | 0.42 | 0 |
| 2.95 | 0 | 0 | 2.78 | 0 | 0.12 | 0.97 | 0 | 0 | 1.55 | 0 | 0 | 0.09 | 0.65 | 0.01 | 0.01 | 0 | 0.15 | 0.82 | 0 | 0.12 | 0 |
| 3.05 | 0.03 | 0.01 | 2.07 | 0.04 | 0.27 | 1.30 | 0 | 0 | 2.62 | 0.02 | 0 | 0.41 | 0.61 | 0.03 | 0.03 | 0 | 0.14 | 0 | 0 | 0.05 | 0 |
| 3.15 | 0.05 | 0.03 | 1.63 | 0.39 | 0.73 | 1.13 | 0 | 0 | 5.10 | 0.15 | 0 | 1.16 | 0.61 | 0.04 | 0.10 | 0 | 0.58 | 0.32 | 0 | 0 | 0 |
| 3.25 | 0.04 | 0.07 | 1.27 | 0.18 | 1.52 | 1.08 | 0 | 0 | 5.87 | 0.77 | 0 | 1.91 | 0.79 | 0.11 | 0.54 | 0 | 0.42 | 0.18 | 0 | 0.02 | 0.04 |
| 3.35 | 0.07 | 0.16 | 1.02 | 0.24 | 2.34 | 0.90 | 0 | 0.02 | 5.75 | 1.88 | 0 | 2.02 | 0.81 | 0.14 | 1.61 | 0 | 1.03 | 0.23 | 0 | 0.02 | 0.08 |
| 3.45 | 0.23 | 0.31 | 0.89 | 0.42 | 2.94 | 0.86 | 0 | 0.03 | 6.88 | 2.77 | 0 | 1.89 | 0.85 | 0.24 | 3.03 | 0 | 0.75 | 0.27 | 0 | 0 | 0.07 |
| 3.55 | 0.24 | 0.61 | 0.80 | 0.67 | 3.66 | 0.81 | 0 | 0.12 | 4.84 | 3.48 | 0 | 1.80 | 0.84 | 0.36 | 3.74 | 0 | 1.47 | 0.10 | 0 | 0.02 | 0.41 |
| 3.65 | 0.51 | 0.93 | 0.64 | 0.90 | 3.77 | 0.86 | 0 | 0.13 | 3.94 | 3.40 | 0 | 1.82 | 0.70 | 0.46 | 3.46 | 0 | 2.12 | 0.14 | 0 | 0.02 | 0.77 |
| 3.75 | 0.59 | 0.94 | 0.63 | 0.79 | 3.58 | 0.81 | 0 | 0.28 | 2.46 | 2.57 | 0 | 1.82 | 0.76 | 0.60 | 2.65 | 0 | 2.56 | 0.09 | 0 | 0.09 | 0.79 |
| 3.85 | 0.98 | 1.26 | 0.60 | 0.88 | 3.30 | 0.79 | 0 | 0.42 | 1.43 | 1.86 | 0.01 | 1.72 | 0.78 | 0.64 | 2.26 | 0 | 3.11 | 0.09 | 0 | 0.19 | 1.49 |
| 3.95 | 1.09 | 1.42 | 0.61 | 0.67 | 3.14 | 0.71 | 0 | 0.50 | 0.49 | 1.00 | 0.04 | 1.57 | 0.87 | 0.77 | 2.11 | 0 | 4.39 | 0.28 | 0 | 0.11 | 1.62 |
| 4.05 | 1.29 | 1.31 | 0.61 | 1.03 | 2.72 | 0.64 | 0 | 0.71 | 0.35 | 0.63 | 0.12 | 1.42 | 0.89 | 0.87 | 2.02 | 0 | 5.93 | 0.35 | 0 | 0.35 | 1.93 |
| 4.15 | 1.59 | 1.52 | 0.56 | 0.81 | 2.50 | 0.74 | 0 | 0.89 | 0.45 | 0.28 | 0.26 | 1.21 | 0.87 | 0.87 | 1.72 | 0 | 4.84 | 0.60 | 0.02 | 0.38 | 2.48 |
| 4.25 | 1.88 | 1.42 | 0.66 | 0.62 | 2.47 | 0.78 | 0 | 0.95 | 0.28 | 0.15 | 0.39 | 1.15 | 0.98 | 0.80 | 1.41 | 0 | 4.57 | 0.78 | 0 | 0.44 | 2.15 |
| 4.35 | 1.85 | 1.50 | 0.62 | 0.57 | 2.15 | 0.86 | 0 | 1.10 | 0.30 | 0.07 | 0.58 | 1.01 | 0.95 | 0.87 | 1.04 | 0 | 3.18 | 0.91 | 0.04 | 0.72 | 2.17 |
| 4.45 | 1.78 | 1.42 | 0.66 | 0.43 | 2.03 | 0.74 | 0.02 | 1.05 | 0.26 | 0.18 | 0.70 | 0.97 | 1.20 | 0.85 | 0.92 | 0 | 3.01 | 1.13 | 0.04 | 0.67 | 1.60 |
| 4.55 | 1.78 | 1.31 | 0.72 | 0.35 | 1.89 | 0.70 | 0 | 1.14 | 0.18 | 0.12 | 1.10 | 0.86 | 1.32 | 0.87 | 0.69 | 0 | 1.61 | 1.02 | 0.08 | 0.66 | 1.20 |
| 4.65 | 1.91 | 1.29 | 0.77 | 0.32 | 1.67 | 0.83 | 0.04 | 1.31 | 0.44 | 0.24 | 1.15 | 0.82 | 1.30 | 0.93 | 0.65 | 0.18 | 1.37 | 1.28 | 0.06 | 0.98 | 0.91 |
| 4.75 | 1.89 | 1.00 | 0.84 | 0.29 | 1.32 | 0.90 | 0.04 | 1.19 | 0.62 | 0.49 | 1.53 | 0.78 | 1.19 | 1.01 | 0.50 | 0 | 0.74 | 1.31 | 0.21 | 1.04 | 0.57 |
| 4.85 | 1.81 | 1.07 | 0.90 | 0.21 | 1.24 | 0.89 | 0.11 | 1.27 | 0.41 | 0.48 | 1.43 | 0.78 | 1.34 | 0.99 | 0.53 | 0 | 0.55 | 1.09 | 0.11 | 0.83 | 0.55 |
| 4.95 | 1.54 | 0.98 | 0.97 | 0.34 | 0.99 | 1.11 | 0.12 | 1.29 | 0.68 | 0.58 | 1.69 | 0.72 | 1.56 | 1.03 | 0.48 | 0.16 | 0.50 | 1.07 | 0.19 | 0.91 | 0.31 |
| 5.05 | 1.71 | 1.02 | 0.98 | 0.53 | 0.69 | 0.93 | 0.32 | 1.37 | 0.85 | 0.87 | 1.48 | 0.70 | 1.47 | 1.03 | 0.42 | 0 | 0.18 | 0.98 | 0.20 | 0.83 | 0.28 |
| 5.15 | 1.50 | 0.99 | 0.94 | 0.36 | 0.56 | 0.99 | 0.37 | 1.38 | 0.78 | 0.84 | 1.19 | 0.72 | 1.47 | 1.13 | 0.42 | 0 | 0.14 | 1.18 | 0.40 | 0.78 | 0.31 |
| 5.25 | 1.24 | 0.99 | 0.98 | 0.41 | 0.46 | 1.34 | 0.45 | 1.49 | 0.74 | 0.71 | 1.30 | 0.71 | 1.30 | 1.23 | 0.45 | 0.14 | 0.21 | 0.95 | 0.42 | 0.63 | 0.36 |
| 5.35 | 1.25 | 0.96 | 1.02 | 0.46 | 0.44 | 1.35 | 0.60 | 1.50 | 0.83 | 0.79 | 1.07 | 0.69 | 1.28 | 1.30 | 0.44 | 0 | 0.16 | 1.18 | 0.43 | 0.87 | 0.33 |
| 5.45 | 1.40 | 0.83 | 0.98 | 0.66 | 0.37 | 1.46 | 0.90 | 1.48 | 0.99 | 0.67 | 0.74 | 0.74 | 1.24 | 1.39 | 0.46 | 0.13 | 0.13 | 0.78 | 0.68 | 0.78 | 0.39 |
| 5.55 | 1.06 | 0.91 | 1.02 | 0.65 | 0.31 | 1.36 | 1.11 | 1.52 | 0.77 | 0.74 | 0.57 | 0.79 | 1.03 | 1.38 | 0.49 | 0.12 | 0.06 | 0.79 | 0.68 | 0.62 | 0.40 |
| 5.65 | 1.02 | 1.00 | 1.14 | 0.70 | 0.39 | 1.56 | 1.22 | 1.48 | 0.76 | 0.73 | 0.56 | 0.76 | 1.01 | 1.38 | 0.61 | 0.24 | 0.08 | 0.68 | 0.71 | 0.93 | 0.40 |
| 5.75 | 1.04 | 0.95 | 1.06 | 0.75 | 0.26 | 1.63 | 1.23 | 1.29 | 0.60 | 0.67 | 0.56 | 0.85 | 0.99 | 1.27 | 0.61 | 0 | 0.08 | 0.62 | 0.83 | 0.99 | 0.50 |
| 5.85 | 0.78 | 0.98 | 1.12 | 1.17 | 0.27 | 1.52 | 1.35 | 1.23 | 0.69 | 0.77 | 0.44 | 0.94 | 0.99 | 1.31 | 0.73 | 0.11 | 0.15 | 0.65 | 1.01 | 0.81 | 0.41 |
| 5.95 | 0.77 | 0.96 | 1.11 | 0.83 | 0.35 | 1.62 | 1.60 | 0.99 | 0.78 | 0.85 | 0.46 | 0.99 | 1.03 | 1.16 | 0.81 | 0.43 | 0.18 | 0.54 | 1.05 | 1.05 | 0.47 |

At 650 K:

| r (Å) | Na–Na | Na–Si | Na–Cl | Na–Cu | Na–Zn | Na–Se | Si–Si | Si–Cl | Si–Cu | Si–Zn | Si–Se | Cl–Cl | Cl–Cu | Cl–Zn | Cl–Se | Cu–Cu | Cu–Zn | Cu–Se | Zn–Zn | Zn–Se | Se–Se |
| --- | --- | --- | --- | --- | --- | --- | --- | --- | --- | --- | --- | --- | --- | --- | --- | --- | --- | --- | --- | --- | --- |
| 1.85 | 0 | 0 | 0 | 0 | 0 | 0 | 0 | 0.07 | 0 | 0 | 0 | 0 | 0 | 0 | 0 | 0 | 0 | 0 | 0 | 0 | 0 |
| 1.95 | 0 | 0 | 0 | 0 | 0 | 0 | 0 | 6.69 | 0 | 0 | 0 | 0 | 0.06 | 0.01 | 0 | 0 | 0 | 0 | 0 | 0 | 0 |
| 2.05 | 0 | 0 | 0 | 0 | 0 | 0 | 0 | 18.83 | 0 | 0 | 2.18 | 0 | 0.28 | 0.56 | 0 | 0 | 0 | 0 | 0 | 0 | 0 |
| 2.15 | 0 | 0 | 0 | 0 | 0 | 0 | 0 | 6.35 | 0 | 0 | 23.48 | 0 | 1.02 | 4.58 | 0 | 0 | 0 | 5.36 | 0 | 0 | 0 |
| 2.25 | 0 | 0 | 0.04 | 0 | 0 | 0 | 0 | 0.55 | 0 | 0 | 24.79 | 0 | 1.31 | 9.40 | 0 | 0 | 0 | 26.39 | 0 | 1.36 | 0 |
| 2.35 | 0 | 0 | 0.29 | 0 | 0 | 0 | 0 | 0.01 | 0 | 0 | 5.11 | 0 | 0.97 | 7.74 | 0 | 0 | 0 | 28.03 | 0 | 8.85 | 0 |
| 2.45 | 0 | 0 | 1.23 | 0 | 0 | 0 | 0 | 0 | 0.12 | 0 | 0.36 | 0 | 0.72 | 3.38 | 0 | 0 | 0.23 | 19.65 | 0 | 12.29 | 0 |
| 2.55 | 0 | 0 | 2.65 | 0 | 0 | 0.13 | 0 | 0 | 0.11 | 0 | 0.04 | 0 | 0.62 | 1.04 | 0 | 0 | 0.21 | 7.25 | 0 | 9.10 | 0 |
| 2.65 | 0 | 0 | 3.90 | 0 | 0 | 0.49 | 0 | 0 | 0.20 | 0 | 0 | 0 | 0.41 | 0.35 | 0 | 0 | 0.69 | 1.69 | 0 | 3.07 | 0 |
| 2.75 | 0 | 0 | 3.52 | 0.11 | 0 | 0.95 | 0 | 0 | 1.39 | 0 | 0 | 0.01 | 0.57 | 0.08 | 0 | 0 | 0.93 | 1.48 | 0 | 1.08 | 0 |
| 2.85 | 0 | 0.02 | 3.09 | 0 | 0.05 | 1.34 | 0 | 0 | 1.46 | 0 | 0 | 0.02 | 0.53 | 0.08 | 0 | 0 | 1.13 | 1.04 | 0 | 0.55 | 0 |
| 2.95 | 0 | 0.02 | 2.65 | 0.10 | 0.14 | 2.32 | 0 | 0 | 3.12 | 0.03 | 0 | 0.12 | 0.58 | 0.03 | 0.01 | 0 | 1.60 | 0.81 | 0 | 0.16 | 0 |
| 3.05 | 0.05 | 0.06 | 2.01 | 0.09 | 0.50 | 1.98 | 0 | 0 | 3.30 | 0 | 0 | 0.49 | 0.58 | 0.02 | 0.03 | 0 | 1.58 | 0.45 | 0 | 0.08 | 0 |
| 3.15 | 0.03 | 0.08 | 1.55 | 0.29 | 0.72 | 1.65 | 0 | 0.01 | 5.65 | 0.09 | 0 | 1.23 | 0.94 | 0.06 | 0.23 | 0.83 | 3.03 | 0.63 | 0 | 0.05 | 0 |
| 3.25 | 0.05 | 0.17 | 1.15 | 0.28 | 1.70 | 1.43 | 0 | 0.01 | 5.96 | 0.50 | 0 | 1.89 | 0.78 | 0.07 | 0.69 | 0 | 2.52 | 0.46 | 0.04 | 0 | 0.04 |
| 3.35 | 0.19 | 0.38 | 1.07 | 0.37 | 2.27 | 1.05 | 0 | 0.03 | 5.41 | 1.22 | 0.02 | 2.06 | 1.09 | 0.16 | 1.85 | 0 | 2.50 | 0.62 | 0.04 | 0.06 | 0.41 |
| 3.45 | 0.41 | 0.65 | 0.82 | 0.46 | 3.10 | 0.94 | 0 | 0.04 | 4.93 | 2.13 | 0.02 | 1.87 | 0.92 | 0.22 | 3.30 | 0 | 2.42 | 0.23 | 0.31 | 0.04 | 0.20 |
| 3.55 | 0.57 | 0.73 | 0.80 | 0.43 | 3.67 | 0.82 | 0 | 0.10 | 4.88 | 2.73 | 0.02 | 1.73 | 1.03 | 0.31 | 3.71 | 1.01 | 1.78 | 0.56 | 0.48 | 0.02 | 0.48 |
| 3.65 | 0.73 | 0.96 | 0.70 | 0.54 | 3.28 | 0.63 | 0 | 0.18 | 3.31 | 2.98 | 0.02 | 1.77 | 1.20 | 0.38 | 3.48 | 0 | 2.20 | 0.52 | 0.70 | 0.05 | 0.69 |
| 3.75 | 0.81 | 1.16 | 0.66 | 0.77 | 3.23 | 0.77 | 0 | 0.23 | 2.64 | 2.46 | 0.05 | 1.78 | 1.08 | 0.45 | 2.58 | 0.29 | 2.13 | 0.59 | 0.93 | 0.07 | 0.92 |
| 3.85 | 1.10 | 1.35 | 0.68 | 0.85 | 3.27 | 0.63 | 0 | 0.40 | 1.69 | 2.19 | 0.08 | 1.54 | 1.13 | 0.62 | 2.01 | 0.29 | 1.89 | 0.33 | 0.63 | 0.14 | 1.07 |
| 3.95 | 1.36 | 0.94 | 0.61 | 0.72 | 2.84 | 0.62 | 0 | 0.48 | 0.98 | 1.03 | 0.19 | 1.50 | 1.11 | 0.61 | 1.79 | 0.27 | 1.39 | 0.36 | 0.98 | 0.19 | 0.81 |
| 4.05 | 1.23 | 1.54 | 0.62 | 0.77 | 2.82 | 0.67 | 0 | 0.62 | 0.76 | 0.72 | 0.23 | 1.36 | 0.94 | 0.73 | 1.63 | 0.77 | 1.70 | 0.81 | 0.74 | 0.18 | 1.13 |
| 4.15 | 1.36 | 1.39 | 0.64 | 0.90 | 2.48 | 0.54 | 0 | 0.70 | 0.57 | 0.28 | 0.35 | 1.19 | 1.04 | 0.80 | 1.40 | 0.73 | 1.34 | 0.61 | 0.41 | 0.32 | 1.13 |
| 4.25 | 1.53 | 1.15 | 0.70 | 0.74 | 2.44 | 0.59 | 0 | 0.77 | 0.39 | 0.18 | 0.24 | 1.04 | 0.87 | 0.84 | 1.24 | 0.47 | 1.32 | 0.31 | 0.36 | 0.28 | 1.08 |
| 4.35 | 1.76 | 1.20 | 0.63 | 1.17 | 2.36 | 0.51 | 0 | 0.83 | 0.59 | 0.04 | 0.65 | 0.99 | 1.05 | 0.86 | 1.00 | 0.22 | 1.22 | 0.45 | 0.25 | 0.46 | 1.74 |
| 4.45 | 1.68 | 1.30 | 0.69 | 1.10 | 2.24 | 0.68 | 0.05 | 1.01 | 0.53 | 0.11 | 0.55 | 0.91 | 1.11 | 0.90 | 0.87 | 1.05 | 0.71 | 0.46 | 0.19 | 0.52 | 2.19 |
| 4.55 | 1.61 | 1.12 | 0.71 | 1.03 | 2.28 | 0.78 | 0.04 | 1.00 | 0.40 | 0.03 | 0.73 | 0.87 | 0.99 | 0.92 | 0.73 | 1.62 | 0.47 | 0.37 | 0.20 | 0.46 | 2.43 |
| 4.65 | 1.71 | 1.16 | 0.75 | 1.16 | 1.86 | 0.83 | 0.13 | 1.13 | 0.52 | 0.10 | 0.86 | 0.82 | 1.11 | 0.93 | 0.66 | 0.19 | 0.45 | 0.36 | 0.19 | 0.48 | 1.21 |
| 4.75 | 1.52 | 1.04 | 0.78 | 0.84 | 1.61 | 0.93 | 0.06 | 1.11 | 0.56 | 0.07 | 0.62 | 0.79 | 1.09 | 0.85 | 0.65 | 0.56 | 0.31 | 0.25 | 0.10 | 0.54 | 1.03 |
| 4.85 | 1.63 | 1.05 | 0.83 | 0.84 | 1.43 | 1.05 | 0.26 | 1.15 | 0.33 | 0.14 | 0.81 | 0.78 | 1.40 | 0.97 | 0.72 | 0.53 | 0.24 | 0.36 | 0.24 | 0.70 | 0.73 |
| 4.95 | 1.72 | 1.04 | 0.90 | 0.92 | 1.35 | 1.18 | 0.34 | 1.24 | 0.54 | 0.26 | 1.05 | 0.75 | 1.28 | 0.95 | 0.57 | 0.69 | 0.20 | 0.37 | 0.28 | 0.69 | 0.27 |
| 5.05 | 1.48 | 0.78 | 0.99 | 0.81 | 1.05 | 1.18 | 0.53 | 1.29 | 0.77 | 0.34 | 0.85 | 0.74 | 1.24 | 1.03 | 0.62 | 0.49 | 0.30 | 0.33 | 0.33 | 0.73 | 0.33 |
| 5.15 | 1.27 | 0.94 | 0.99 | 0.82 | 0.76 | 1.18 | 0.65 | 1.39 | 0.69 | 0.48 | 1.10 | 0.74 | 1.34 | 1.08 | 0.64 | 0.95 | 0.26 | 0.26 | 0.33 | 0.97 | 0.35 |
| 5.25 | 1.33 | 0.89 | 1.02 | 0.61 | 0.60 | 1.27 | 0.98 | 1.40 | 0.63 | 0.47 | 1.01 | 0.73 | 1.36 | 1.25 | 0.58 | 1.06 | 0.18 | 0.38 | 0.47 | 0.85 | 0.47 |
| 5.35 | 1.32 | 0.83 | 1.08 | 0.94 | 0.64 | 1.34 | 1.14 | 1.40 | 0.59 | 0.59 | 1.18 | 0.80 | 1.24 | 1.38 | 0.63 | 0.73 | 0.32 | 0.59 | 0.62 | 1.22 | 0.54 |
| 5.45 | 1.17 | 0.79 | 1.17 | 0.71 | 0.55 | 1.36 | 1.30 | 1.44 | 0.73 | 0.84 | 1.17 | 0.77 | 1.24 | 1.47 | 0.62 | 0.84 | 0.35 | 0.49 | 0.72 | 1.03 | 0.41 |
| 5.55 | 1.13 | 0.91 | 1.13 | 0.58 | 0.49 | 1.38 | 1.42 | 1.39 | 0.52 | 0.91 | 1.12 | 0.80 | 1.02 | 1.46 | 0.67 | 0.68 | 0.18 | 0.54 | 0.83 | 1.04 | 0.48 |
| 5.65 | 1.08 | 0.78 | 1.13 | 0.63 | 0.41 | 1.44 | 1.39 | 1.39 | 0.68 | 1.01 | 1.09 | 0.85 | 1.03 | 1.42 | 0.71 | 0.92 | 0.37 | 0.70 | 0.83 | 1.34 | 0.35 |
| 5.75 | 1.09 | 0.85 | 1.18 | 0.77 | 0.50 | 1.38 | 1.14 | 1.26 | 0.70 | 1.18 | 1.14 | 0.86 | 0.89 | 1.37 | 0.71 | 0.76 | 0.34 | 0.61 | 0.80 | 1.16 | 0.31 |
| 5.85 | 0.91 | 0.89 | 1.20 | 0.80 | 0.54 | 1.40 | 1.39 | 1.15 | 0.63 | 1.09 | 1.01 | 0.91 | 0.81 | 1.24 | 0.80 | 0.85 | 0.51 | 0.63 | 0.79 | 1.23 | 0.45 |
| 5.95 | 0.90 | 0.80 | 1.16 | 0.76 | 0.49 | 1.37 | 1.62 | 1.09 | 0.71 | 1.15 | 0.91 | 0.97 | 0.92 | 1.20 | 0.83 | 0.71 | 0.30 | 0.71 | 1.05 | 1.18 | 0.36 |

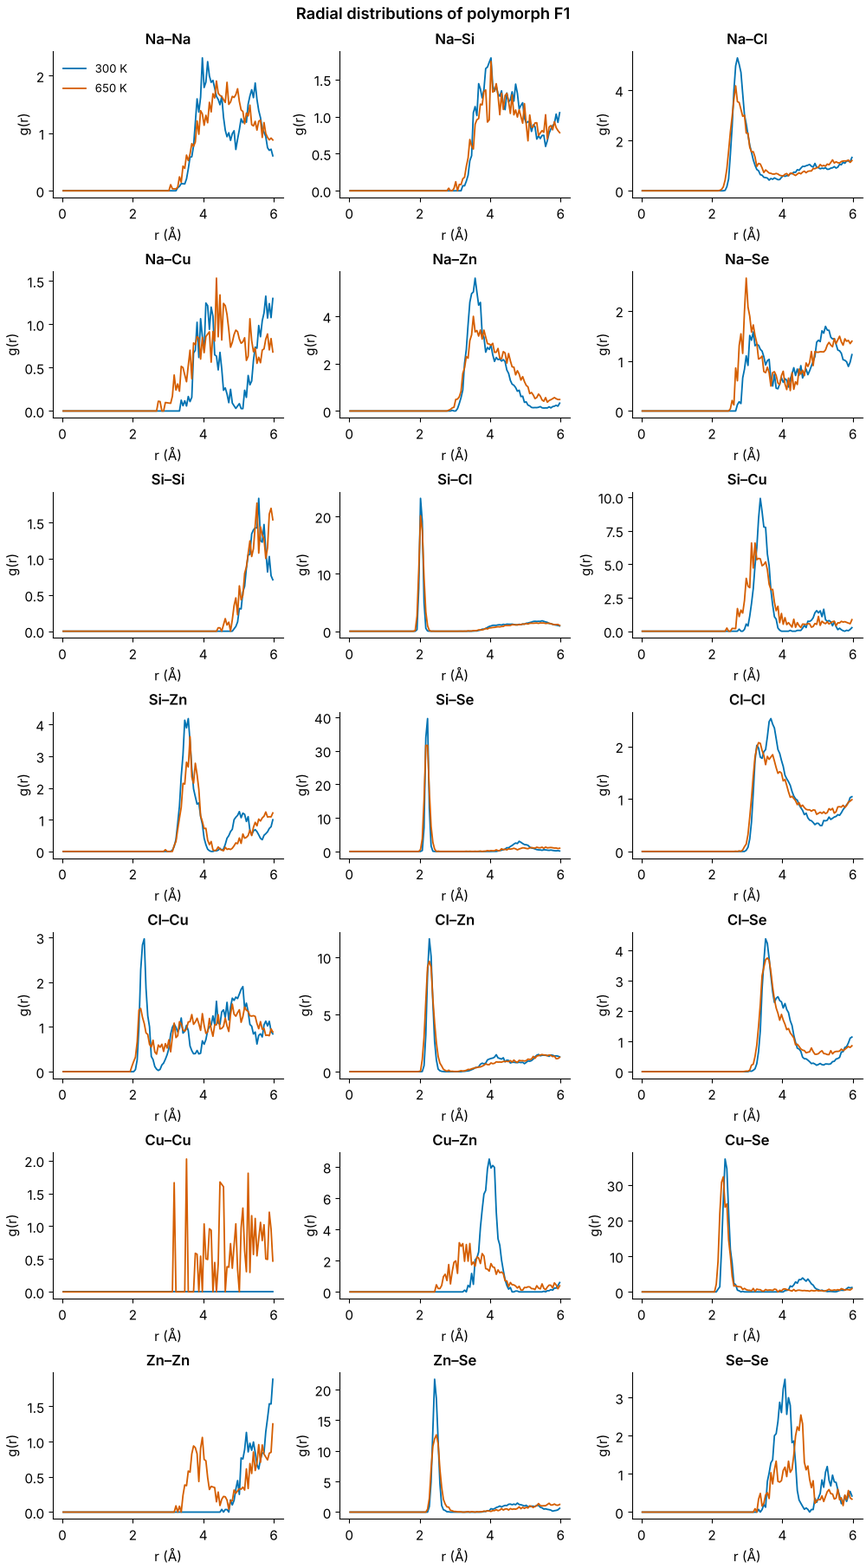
The radial distribution of each pair of elements in polymorph F1, at 300 and 650 K.

The number of neighbours is the integral of 4πr²ρ g(r) out to the minimum after the first peak, on the finer steps. A peak under 0.8 doesn't count, and a pair is left out unless g(r), smoothed, then falls to under 1 and under 0.6 of the peak within the range gathered.

| T (K) | Pair | Peak (Å) | Height | Minimum (Å) | Of the second round the first | Of the first round the second |
| --- | --- | --- | --- | --- | --- | --- |
| 300 | Na–Na | 4.12 | 2.2 | 4.95 | 2.51 | 2.51 |
| 300 | Na–Si | 4.03 | 1.8 | 5.60 | 2.13 | 3.55 |
| 400 | Na–Si | 4.08 | 1.5 | 5.45 | 1.91 | 3.18 |
| 475 | Na–Si | 4.03 | 1.6 | 5.45 | 1.85 | 3.08 |
| 550 | Na–Si | 4.42 | 1.6 | 5.50 | 1.87 | 3.11 |
| 650 | Na–Si | 4.03 | 1.7 | 5.45 | 1.58 | 2.64 |
| 300 | Na–Cl | 2.73 | 5.3 | 3.90 | 5.87 | 1.63 |
| 400 | Na–Cl | 2.73 | 4.9 | 3.75 | 5.51 | 1.53 |
| 475 | Na–Cl | 2.68 | 4.4 | 3.90 | 5.82 | 1.62 |
| 550 | Na–Cl | 2.73 | 3.8 | 4.15 | 6.25 | 1.74 |
| 650 | Na–Cl | 2.68 | 4.2 | 4.00 | 5.36 | 1.49 |
| 300 | Na–Cu | 4.08 | 1.2 | 5.05 | 0.20 | 1.01 |
| 400 | Na–Cu | 4.03 | 1.6 | 4.85 | 0.19 | 0.97 |
| 475 | Na–Cu | 4.03 | 1.0 | 5.00 | 0.21 | 1.06 |
| 550 | Na–Cu | 4.08 | 1.1 | 4.85 | 0.21 | 1.03 |
| 650 | Na–Cu | 4.48 | 1.3 | 5.60 | 0.47 | 2.33 |
| 300 | Na–Zn | 3.58 | 5.6 | 5.60 | 3.06 | 5.10 |
| 400 | Na–Zn | 3.53 | 5.2 | 5.60 | 3.05 | 5.08 |
| 475 | Na–Zn | 3.58 | 4.8 | 5.80 | 3.13 | 5.21 |
| 550 | Na–Zn | 3.58 | 4.0 | 5.85 | 3.21 | 5.35 |
| 650 | Na–Zn | 3.53 | 4.0 | 5.65 | 3.12 | 5.19 |
| 300 | Na–Se | 3.18 | 1.6 | 3.90 | 0.51 | 0.85 |
| 400 | Na–Se | 3.18 | 1.6 | 4.00 | 0.52 | 0.86 |
| 475 | Na–Se | 3.12 | 1.2 | 3.85 | 0.45 | 0.74 |
| 550 | Na–Se | 3.03 | 1.4 | 4.05 | 0.54 | 0.89 |
| 650 | Na–Se | 2.98 | 2.7 | 4.15 | 0.65 | 1.09 |
| 300 | Si–Cl | 2.02 | 23.1 | 2.45 | 3.00 | 0.50 |
| 400 | Si–Cl | 2.02 | 21.5 | 2.45 | 3.00 | 0.50 |
| 475 | Si–Cl | 2.02 | 20.3 | 2.50 | 3.00 | 0.50 |
| 550 | Si–Cl | 2.02 | 18.5 | 2.50 | 3.00 | 0.50 |
| 650 | Si–Cl | 2.02 | 20.1 | 2.55 | 3.00 | 0.50 |
| 300 | Si–Cu | 3.38 | 9.9 | 4.10 | 0.67 | 2.00 |
| 400 | Si–Cu | 3.48 | 9.0 | 4.20 | 0.66 | 1.99 |
| 475 | Si–Cu | 3.43 | 7.3 | 4.30 | 0.67 | 2.01 |
| 550 | Si–Cu | 3.48 | 7.5 | 4.55 | 0.68 | 2.05 |
| 650 | Si–Cu | 3.23 | 6.6 | 4.85 | 0.72 | 2.16 |
| 300 | Si–Zn | 3.58 | 4.2 | 4.30 | 1.00 | 1.00 |
| 400 | Si–Zn | 3.48 | 4.1 | 4.45 | 1.00 | 1.00 |
| 475 | Si–Zn | 3.48 | 4.0 | 4.35 | 1.00 | 1.00 |
| 550 | Si–Zn | 3.62 | 3.7 | 4.40 | 1.00 | 1.00 |
| 650 | Si–Zn | 3.62 | 3.6 | 4.60 | 0.83 | 0.83 |
| 300 | Si–Se | 2.23 | 39.6 | 2.55 | 1.00 | 1.00 |
| 400 | Si–Se | 2.23 | 32.9 | 2.55 | 1.00 | 1.00 |
| 475 | Si–Se | 2.18 | 31.1 | 2.55 | 1.00 | 1.00 |
| 550 | Si–Se | 2.18 | 29.5 | 2.60 | 1.00 | 1.00 |
| 650 | Si–Se | 2.23 | 31.6 | 2.70 | 1.00 | 1.00 |
| 300 | Cl–Cl | 3.68 | 2.5 | 5.10 | 10.75 | 10.75 |
| 400 | Cl–Cl | 3.73 | 2.2 | 5.10 | 10.46 | 10.46 |
| 475 | Cl–Cl | 3.28 | 2.0 | 5.20 | 10.78 | 10.78 |
| 550 | Cl–Cl | 3.33 | 2.1 | 5.35 | 11.05 | 11.05 |
| 650 | Cl–Cl | 3.33 | 2.1 | 5.05 | 8.72 | 8.72 |
| 300 | Cl–Cu | 2.33 | 3.0 | 2.75 | 0.06 | 1.00 |
| 400 | Cl–Cu | 2.33 | 2.5 | 2.75 | 0.06 | 1.00 |
| 475 | Cl–Cu | 2.27 | 2.5 | 2.70 | 0.05 | 0.95 |
| 550 | Cl–Cu | 2.33 | 2.2 | 2.85 | 0.06 | 1.10 |
| 650 | Cl–Cu | 2.23 | 1.4 | 2.70 | 0.04 | 0.65 |
| 300 | Cl–Zn | 2.27 | 11.6 | 2.85 | 0.50 | 3.00 |
| 400 | Cl–Zn | 2.27 | 11.0 | 2.95 | 0.50 | 3.00 |
| 475 | Cl–Zn | 2.27 | 10.0 | 2.95 | 0.50 | 3.00 |
| 550 | Cl–Zn | 2.27 | 9.2 | 2.90 | 0.50 | 3.00 |
| 650 | Cl–Zn | 2.27 | 9.6 | 3.05 | 0.53 | 3.18 |
| 300 | Cl–Se | 3.53 | 4.4 | 5.20 | 1.91 | 11.49 |
| 400 | Cl–Se | 3.53 | 4.1 | 5.20 | 1.90 | 11.37 |
| 475 | Cl–Se | 3.58 | 4.0 | 5.15 | 1.87 | 11.20 |
| 550 | Cl–Se | 3.53 | 3.8 | 5.20 | 1.87 | 11.23 |
| 650 | Cl–Se | 3.58 | 3.7 | 5.30 | 1.79 | 10.74 |
| 650 | Cu–Cu | 4.48 | 1.7 | 4.75 | 0.16 | 0.16 |
| 300 | Cu–Zn | 3.98 | 8.5 | 4.95 | 3.00 | 1.00 |
| 400 | Cu–Zn | 3.98 | 7.6 | 5.05 | 3.00 | 1.00 |
| 475 | Cu–Zn | 3.98 | 6.0 | 5.25 | 2.99 | 1.00 |
| 550 | Cu–Zn | 4.08 | 6.4 | 5.60 | 2.97 | 0.99 |
| 650 | Cu–Zn | 3.12 | 3.1 | 4.95 | 1.61 | 0.54 |
| 300 | Cu–Se | 2.38 | 37.3 | 3.05 | 2.00 | 0.67 |
| 400 | Cu–Se | 2.43 | 32.7 | 3.55 | 2.00 | 0.67 |
| 475 | Cu–Se | 2.33 | 30.7 | 3.60 | 2.00 | 0.67 |
| 550 | Cu–Se | 2.38 | 28.4 | 3.85 | 2.02 | 0.67 |
| 650 | Cu–Se | 2.33 | 32.3 | 3.90 | 2.08 | 0.69 |
| 650 | Zn–Zn | 3.73 | 0.9 | 4.75 | 0.37 | 0.37 |
| 300 | Zn–Se | 2.43 | 21.7 | 3.00 | 1.00 | 1.00 |
| 400 | Zn–Se | 2.48 | 18.4 | 3.00 | 1.00 | 1.00 |
| 475 | Zn–Se | 2.43 | 17.2 | 3.45 | 1.00 | 1.00 |
| 550 | Zn–Se | 2.43 | 15.4 | 3.25 | 1.00 | 1.00 |
| 650 | Zn–Se | 2.48 | 12.6 | 3.25 | 0.82 | 0.82 |
| 300 | Se–Se | 4.08 | 3.5 | 4.80 | 1.34 | 1.34 |
| 400 | Se–Se | 3.98 | 3.3 | 4.75 | 1.34 | 1.34 |
| 475 | Se–Se | 4.23 | 2.7 | 4.85 | 1.37 | 1.37 |
| 550 | Se–Se | 4.17 | 2.7 | 5.05 | 1.36 | 1.36 |
| 650 | Se–Se | 4.53 | 2.5 | 5.75 | 1.49 | 1.49 |

### Vibrational spectra

Each element's spectrum is the power of the Fourier transform of its velocities, in overlapping windows of 4 ps, with the frequencies corrected for the time step. For comparison the 792 harmonic modes of the same box were found at 0 K by finite displacements, up to 18.2 THz, and none is imaginary beyond 0.3i THz. The difference between the two is from expansion and anharmonic motion.

The spectrum of Na in 1/THz, smoothed by a Gaussian of σ = 0.15 THz, up to 20.9 THz and without the empty rows:

| THz | Harmonic | 300 K | 400 K | 475 K | 550 K | 650 K |
| --- | --- | --- | --- | --- | --- | --- |
| 0.12 | 0.012 | 0.012 | 0.011 | 0.018 | 0.035 | 0.056 |
| 0.38 | 0.024 | 0.032 | 0.031 | 0.045 | 0.065 | 0.086 |
| 0.62 | 0.042 | 0.058 | 0.060 | 0.081 | 0.098 | 0.117 |
| 0.88 | 0.068 | 0.087 | 0.093 | 0.113 | 0.125 | 0.140 |
| 1.12 | 0.088 | 0.113 | 0.120 | 0.137 | 0.143 | 0.159 |
| 1.38 | 0.091 | 0.132 | 0.146 | 0.157 | 0.159 | 0.176 |
| 1.62 | 0.094 | 0.151 | 0.176 | 0.168 | 0.180 | 0.189 |
| 1.88 | 0.113 | 0.172 | 0.197 | 0.179 | 0.200 | 0.193 |
| 2.12 | 0.130 | 0.189 | 0.200 | 0.193 | 0.208 | 0.191 |
| 2.38 | 0.177 | 0.191 | 0.200 | 0.193 | 0.205 | 0.183 |
| 2.62 | 0.169 | 0.190 | 0.202 | 0.185 | 0.195 | 0.177 |
| 2.88 | 0.180 | 0.196 | 0.200 | 0.180 | 0.181 | 0.176 |
| 3.12 | 0.241 | 0.206 | 0.198 | 0.179 | 0.173 | 0.169 |
| 3.38 | 0.232 | 0.205 | 0.194 | 0.176 | 0.168 | 0.159 |
| 3.62 | 0.208 | 0.189 | 0.175 | 0.168 | 0.156 | 0.151 |
| 3.88 | 0.207 | 0.170 | 0.159 | 0.156 | 0.141 | 0.140 |
| 4.12 | 0.211 | 0.160 | 0.156 | 0.145 | 0.130 | 0.129 |
| 4.38 | 0.218 | 0.154 | 0.147 | 0.139 | 0.132 | 0.124 |
| 4.62 | 0.206 | 0.137 | 0.130 | 0.132 | 0.138 | 0.121 |
| 4.88 | 0.147 | 0.121 | 0.119 | 0.126 | 0.135 | 0.121 |
| 5.12 | 0.122 | 0.112 | 0.113 | 0.123 | 0.122 | 0.117 |
| 5.38 | 0.091 | 0.107 | 0.106 | 0.118 | 0.113 | 0.112 |
| 5.62 | 0.087 | 0.104 | 0.101 | 0.111 | 0.109 | 0.105 |
| 5.88 | 0.098 | 0.103 | 0.104 | 0.108 | 0.097 | 0.096 |
| 6.12 | 0.080 | 0.103 | 0.104 | 0.102 | 0.084 | 0.085 |
| 6.38 | 0.038 | 0.104 | 0.096 | 0.092 | 0.073 | 0.074 |
| 6.62 | 0.081 | 0.099 | 0.084 | 0.083 | 0.063 | 0.062 |
| 6.88 | 0.164 | 0.083 | 0.070 | 0.071 | 0.053 | 0.053 |
| 7.12 | 0.196 | 0.062 | 0.054 | 0.055 | 0.045 | 0.046 |
| 7.38 | 0.099 | 0.047 | 0.042 | 0.041 | 0.038 | 0.038 |
| 7.62 | 0.011 | 0.038 | 0.034 | 0.033 | 0.031 | 0.031 |
| 7.88 | 0.019 | 0.030 | 0.027 | 0.028 | 0.026 | 0.027 |
| 8.12 | 0.017 | 0.024 | 0.023 | 0.022 | 0.023 | 0.023 |
| 8.38 | 0.010 | 0.019 | 0.019 | 0.019 | 0.020 | 0.019 |
| 8.62 | 0.007 | 0.016 | 0.015 | 0.016 | 0.017 | 0.017 |
| 8.88 | 0.006 | 0.013 | 0.012 | 0.013 | 0.014 | 0.014 |
| 9.12 | 0.003 | 0.010 | 0.011 | 0.011 | 0.012 | 0.012 |
| 9.38 | 0.002 | 0.008 | 0.009 | 0.009 | 0.009 | 0.010 |
| 9.62 | 0.001 | 0.007 | 0.007 | 0.008 | 0.008 | 0.008 |
| 9.88 | 0.000 | 0.005 | 0.006 | 0.007 | 0.007 | 0.007 |
| 10.12 | 0.000 | 0.004 | 0.005 | 0.006 | 0.006 | 0.007 |
| 10.38 | 0.000 | 0.004 | 0.004 | 0.005 | 0.005 | 0.006 |
| 10.62 | 0.000 | 0.003 | 0.004 | 0.004 | 0.005 | 0.005 |
| 10.88 | 0.000 | 0.003 | 0.003 | 0.004 | 0.004 | 0.004 |
| 11.12 | 0.000 | 0.003 | 0.003 | 0.003 | 0.004 | 0.004 |
| 11.38 | 0.000 | 0.002 | 0.003 | 0.003 | 0.003 | 0.003 |
| 11.62 | 0.000 | 0.002 | 0.002 | 0.002 | 0.003 | 0.003 |
| 11.88 | 0.000 | 0.002 | 0.002 | 0.002 | 0.002 | 0.003 |
| 12.12 | 0.000 | 0.001 | 0.002 | 0.002 | 0.002 | 0.002 |
| 12.38 | 0.000 | 0.001 | 0.001 | 0.002 | 0.002 | 0.002 |
| 12.62 | 0.000 | 0.001 | 0.001 | 0.001 | 0.002 | 0.002 |
| 12.88 | 0.000 | 0.001 | 0.001 | 0.001 | 0.001 | 0.001 |
| 13.12 | 0.000 | 0.001 | 0.001 | 0.001 | 0.001 | 0.001 |
| 13.38 | 0.000 | 0.001 | 0.001 | 0.001 | 0.001 | 0.001 |
| 13.62 | 0.000 | 0.000 | 0.001 | 0.001 | 0.001 | 0.001 |
| 13.88 | 0.000 | 0.000 | 0.001 | 0.001 | 0.001 | 0.001 |
| 14.12 | 0.000 | 0.000 | 0.000 | 0.001 | 0.001 | 0.001 |
| 14.38 | 0.000 | 0.000 | 0.000 | 0.001 | 0.001 | 0.001 |
| 14.62 | 0.000 | 0.000 | 0.000 | 0.000 | 0.001 | 0.001 |
| 14.88 | 0.000 | 0.000 | 0.000 | 0.000 | 0.001 | 0.001 |
| 15.12 | 0.000 | 0.000 | 0.000 | 0.000 | 0.001 | 0.001 |
| 15.38 | 0.000 | 0.000 | 0.000 | 0.000 | 0.001 | 0.001 |
| 15.62 | 0.000 | 0.000 | 0.000 | 0.000 | 0.001 | 0.001 |
| 15.88 | 0.000 | 0.000 | 0.000 | 0.000 | 0.001 | 0.001 |
| 16.12 | 0.000 | 0.000 | 0.000 | 0.000 | 0.001 | 0.001 |

The spectrum of Si in 1/THz, smoothed by a Gaussian of σ = 0.15 THz, up to 20.9 THz and without the empty rows:

| THz | Harmonic | 300 K | 400 K | 475 K | 550 K | 650 K |
| --- | --- | --- | --- | --- | --- | --- |
| 0.12 | 0.008 | 0.007 | 0.007 | 0.008 | 0.014 | 0.036 |
| 0.38 | 0.014 | 0.023 | 0.023 | 0.024 | 0.032 | 0.064 |
| 0.62 | 0.033 | 0.051 | 0.050 | 0.048 | 0.054 | 0.081 |
| 0.88 | 0.070 | 0.082 | 0.077 | 0.068 | 0.064 | 0.078 |
| 1.12 | 0.082 | 0.095 | 0.082 | 0.074 | 0.060 | 0.066 |
| 1.38 | 0.076 | 0.083 | 0.064 | 0.064 | 0.052 | 0.052 |
| 1.62 | 0.064 | 0.062 | 0.046 | 0.048 | 0.042 | 0.042 |
| 1.88 | 0.050 | 0.045 | 0.034 | 0.036 | 0.034 | 0.034 |
| 2.12 | 0.034 | 0.035 | 0.029 | 0.030 | 0.029 | 0.028 |
| 2.38 | 0.031 | 0.029 | 0.025 | 0.026 | 0.025 | 0.024 |
| 2.62 | 0.026 | 0.023 | 0.021 | 0.021 | 0.021 | 0.020 |
| 2.88 | 0.015 | 0.019 | 0.020 | 0.018 | 0.020 | 0.020 |
| 3.12 | 0.016 | 0.022 | 0.022 | 0.020 | 0.021 | 0.021 |
| 3.38 | 0.022 | 0.028 | 0.026 | 0.024 | 0.023 | 0.023 |
| 3.62 | 0.029 | 0.031 | 0.028 | 0.026 | 0.024 | 0.024 |
| 3.88 | 0.027 | 0.029 | 0.025 | 0.023 | 0.023 | 0.022 |
| 4.12 | 0.022 | 0.024 | 0.018 | 0.018 | 0.019 | 0.018 |
| 4.38 | 0.015 | 0.017 | 0.012 | 0.014 | 0.014 | 0.014 |
| 4.62 | 0.013 | 0.011 | 0.009 | 0.011 | 0.011 | 0.012 |
| 4.88 | 0.008 | 0.011 | 0.011 | 0.012 | 0.012 | 0.015 |
| 5.12 | 0.007 | 0.015 | 0.017 | 0.017 | 0.018 | 0.021 |
| 5.38 | 0.019 | 0.026 | 0.029 | 0.028 | 0.029 | 0.031 |
| 5.62 | 0.041 | 0.053 | 0.047 | 0.047 | 0.045 | 0.050 |
| 5.88 | 0.099 | 0.094 | 0.083 | 0.075 | 0.075 | 0.081 |
| 6.12 | 0.131 | 0.118 | 0.111 | 0.102 | 0.099 | 0.103 |
| 6.38 | 0.112 | 0.102 | 0.092 | 0.093 | 0.091 | 0.091 |
| 6.62 | 0.044 | 0.069 | 0.057 | 0.059 | 0.061 | 0.058 |
| 6.88 | 0.043 | 0.041 | 0.033 | 0.032 | 0.033 | 0.033 |
| 7.12 | 0.014 | 0.018 | 0.016 | 0.016 | 0.018 | 0.019 |
| 7.38 | 0.002 | 0.007 | 0.008 | 0.009 | 0.010 | 0.011 |
| 7.62 | 0.000 | 0.004 | 0.005 | 0.005 | 0.006 | 0.007 |
| 7.88 | 0.001 | 0.003 | 0.003 | 0.004 | 0.004 | 0.005 |
| 8.12 | 0.001 | 0.002 | 0.002 | 0.003 | 0.003 | 0.003 |
| 8.38 | 0.001 | 0.002 | 0.002 | 0.002 | 0.003 | 0.003 |
| 8.62 | 0.001 | 0.002 | 0.002 | 0.002 | 0.002 | 0.002 |
| 8.88 | 0.001 | 0.001 | 0.002 | 0.002 | 0.002 | 0.002 |
| 9.12 | 0.001 | 0.001 | 0.002 | 0.002 | 0.002 | 0.002 |
| 9.38 | 0.001 | 0.001 | 0.002 | 0.002 | 0.002 | 0.003 |
| 9.62 | 0.000 | 0.002 | 0.002 | 0.003 | 0.004 | 0.005 |
| 9.88 | 0.000 | 0.003 | 0.005 | 0.006 | 0.010 | 0.010 |
| 10.12 | 0.001 | 0.013 | 0.021 | 0.019 | 0.027 | 0.025 |
| 10.38 | 0.028 | 0.039 | 0.048 | 0.046 | 0.043 | 0.041 |
| 10.62 | 0.079 | 0.047 | 0.045 | 0.046 | 0.034 | 0.033 |
| 10.88 | 0.033 | 0.023 | 0.018 | 0.021 | 0.015 | 0.015 |
| 11.12 | 0.002 | 0.006 | 0.005 | 0.006 | 0.006 | 0.006 |
| 11.38 | 0.000 | 0.002 | 0.002 | 0.003 | 0.003 | 0.004 |
| 11.62 | 0.000 | 0.001 | 0.001 | 0.002 | 0.002 | 0.003 |
| 11.88 | 0.000 | 0.001 | 0.001 | 0.002 | 0.002 | 0.002 |
| 12.12 | 0.000 | 0.001 | 0.001 | 0.002 | 0.002 | 0.002 |
| 12.38 | 0.000 | 0.001 | 0.001 | 0.002 | 0.002 | 0.002 |
| 12.62 | 0.000 | 0.001 | 0.001 | 0.002 | 0.002 | 0.003 |
| 12.88 | 0.000 | 0.001 | 0.001 | 0.002 | 0.002 | 0.003 |
| 13.12 | 0.000 | 0.001 | 0.001 | 0.002 | 0.003 | 0.004 |
| 13.38 | 0.000 | 0.001 | 0.002 | 0.003 | 0.004 | 0.004 |
| 13.62 | 0.000 | 0.001 | 0.002 | 0.003 | 0.005 | 0.006 |
| 13.88 | 0.000 | 0.002 | 0.003 | 0.004 | 0.006 | 0.008 |
| 14.12 | 0.000 | 0.002 | 0.004 | 0.006 | 0.008 | 0.011 |
| 14.38 | 0.000 | 0.003 | 0.006 | 0.009 | 0.012 | 0.018 |
| 14.62 | 0.000 | 0.004 | 0.009 | 0.014 | 0.019 | 0.030 |
| 14.88 | 0.000 | 0.006 | 0.015 | 0.026 | 0.036 | 0.050 |
| 15.12 | 0.000 | 0.013 | 0.040 | 0.050 | 0.066 | 0.081 |
| 15.38 | 0.001 | 0.037 | 0.111 | 0.103 | 0.127 | 0.125 |
| 15.62 | 0.039 | 0.115 | 0.199 | 0.168 | 0.191 | 0.172 |
| 15.88 | 0.195 | 0.235 | 0.248 | 0.224 | 0.239 | 0.215 |
| 16.12 | 0.255 | 0.301 | 0.273 | 0.272 | 0.270 | 0.235 |
| 16.38 | 0.385 | 0.296 | 0.280 | 0.293 | 0.273 | 0.241 |
| 16.62 | 0.301 | 0.254 | 0.264 | 0.291 | 0.277 | 0.251 |
| 16.88 | 0.230 | 0.247 | 0.267 | 0.291 | 0.267 | 0.255 |
| 17.12 | 0.300 | 0.237 | 0.261 | 0.262 | 0.240 | 0.240 |
| 17.38 | 0.221 | 0.233 | 0.236 | 0.218 | 0.217 | 0.203 |
| 17.62 | 0.191 | 0.230 | 0.194 | 0.181 | 0.181 | 0.155 |
| 17.88 | 0.292 | 0.175 | 0.124 | 0.131 | 0.115 | 0.108 |
| 18.12 | 0.208 | 0.089 | 0.066 | 0.068 | 0.059 | 0.064 |
| 18.38 | 0.060 | 0.034 | 0.029 | 0.029 | 0.030 | 0.035 |
| 18.62 | 0.002 | 0.013 | 0.013 | 0.015 | 0.018 | 0.020 |
| 18.88 | 0.000 | 0.006 | 0.008 | 0.009 | 0.011 | 0.013 |
| 19.12 | 0.000 | 0.004 | 0.005 | 0.006 | 0.007 | 0.009 |
| 19.38 | 0.000 | 0.003 | 0.004 | 0.005 | 0.006 | 0.006 |
| 19.62 | 0.000 | 0.003 | 0.003 | 0.004 | 0.005 | 0.005 |
| 19.88 | 0.000 | 0.002 | 0.002 | 0.003 | 0.004 | 0.004 |
| 20.12 | 0.000 | 0.002 | 0.002 | 0.002 | 0.003 | 0.003 |
| 20.38 | 0.000 | 0.001 | 0.002 | 0.002 | 0.003 | 0.003 |
| 20.62 | 0.000 | 0.001 | 0.002 | 0.002 | 0.002 | 0.002 |
| 20.88 | 0.000 | 0.001 | 0.001 | 0.002 | 0.002 | 0.002 |

The spectrum of Cl in 1/THz, smoothed by a Gaussian of σ = 0.15 THz, up to 20.9 THz and without the empty rows:

| THz | Harmonic | 300 K | 400 K | 475 K | 550 K | 650 K |
| --- | --- | --- | --- | --- | --- | --- |
| 0.12 | 0.012 | 0.012 | 0.014 | 0.018 | 0.037 | 0.075 |
| 0.38 | 0.024 | 0.038 | 0.044 | 0.052 | 0.075 | 0.128 |
| 0.62 | 0.060 | 0.083 | 0.097 | 0.104 | 0.121 | 0.170 |
| 0.88 | 0.129 | 0.140 | 0.153 | 0.151 | 0.153 | 0.182 |
| 1.12 | 0.164 | 0.176 | 0.175 | 0.171 | 0.162 | 0.173 |
| 1.38 | 0.167 | 0.173 | 0.163 | 0.168 | 0.158 | 0.157 |
| 1.62 | 0.159 | 0.155 | 0.150 | 0.150 | 0.151 | 0.142 |
| 1.88 | 0.160 | 0.143 | 0.141 | 0.134 | 0.139 | 0.131 |
| 2.12 | 0.130 | 0.138 | 0.133 | 0.132 | 0.130 | 0.122 |
| 2.38 | 0.132 | 0.130 | 0.128 | 0.132 | 0.126 | 0.111 |
| 2.62 | 0.132 | 0.121 | 0.125 | 0.126 | 0.122 | 0.107 |
| 2.88 | 0.107 | 0.119 | 0.123 | 0.120 | 0.118 | 0.110 |
| 3.12 | 0.106 | 0.126 | 0.126 | 0.123 | 0.119 | 0.113 |
| 3.38 | 0.118 | 0.140 | 0.135 | 0.131 | 0.125 | 0.121 |
| 3.62 | 0.138 | 0.146 | 0.141 | 0.139 | 0.131 | 0.134 |
| 3.88 | 0.145 | 0.142 | 0.139 | 0.139 | 0.134 | 0.134 |
| 4.12 | 0.147 | 0.138 | 0.130 | 0.129 | 0.126 | 0.117 |
| 4.38 | 0.131 | 0.122 | 0.113 | 0.111 | 0.106 | 0.095 |
| 4.62 | 0.114 | 0.100 | 0.092 | 0.092 | 0.086 | 0.077 |
| 4.88 | 0.096 | 0.083 | 0.077 | 0.079 | 0.075 | 0.070 |
| 5.12 | 0.064 | 0.077 | 0.076 | 0.074 | 0.075 | 0.071 |
| 5.38 | 0.071 | 0.083 | 0.084 | 0.082 | 0.084 | 0.078 |
| 5.62 | 0.089 | 0.102 | 0.097 | 0.096 | 0.096 | 0.093 |
| 5.88 | 0.142 | 0.122 | 0.119 | 0.113 | 0.111 | 0.110 |
| 6.12 | 0.148 | 0.123 | 0.127 | 0.122 | 0.120 | 0.113 |
| 6.38 | 0.108 | 0.100 | 0.101 | 0.106 | 0.105 | 0.093 |
| 6.62 | 0.057 | 0.075 | 0.071 | 0.075 | 0.075 | 0.065 |
| 6.88 | 0.067 | 0.055 | 0.052 | 0.054 | 0.052 | 0.048 |
| 7.12 | 0.040 | 0.040 | 0.043 | 0.043 | 0.041 | 0.040 |
| 7.38 | 0.017 | 0.044 | 0.047 | 0.043 | 0.039 | 0.038 |
| 7.62 | 0.034 | 0.059 | 0.053 | 0.048 | 0.042 | 0.039 |
| 7.88 | 0.079 | 0.066 | 0.057 | 0.050 | 0.046 | 0.042 |
| 8.12 | 0.085 | 0.061 | 0.054 | 0.049 | 0.050 | 0.045 |
| 8.38 | 0.062 | 0.050 | 0.048 | 0.049 | 0.053 | 0.045 |
| 8.62 | 0.046 | 0.049 | 0.043 | 0.046 | 0.050 | 0.044 |
| 8.88 | 0.054 | 0.046 | 0.039 | 0.038 | 0.042 | 0.040 |
| 9.12 | 0.045 | 0.035 | 0.033 | 0.029 | 0.033 | 0.034 |
| 9.38 | 0.031 | 0.024 | 0.025 | 0.023 | 0.026 | 0.029 |
| 9.62 | 0.017 | 0.014 | 0.017 | 0.018 | 0.021 | 0.025 |
| 9.88 | 0.001 | 0.009 | 0.014 | 0.017 | 0.022 | 0.026 |
| 10.12 | 0.001 | 0.017 | 0.027 | 0.028 | 0.036 | 0.036 |
| 10.38 | 0.031 | 0.041 | 0.056 | 0.056 | 0.051 | 0.048 |
| 10.62 | 0.085 | 0.048 | 0.052 | 0.055 | 0.041 | 0.039 |
| 10.88 | 0.038 | 0.025 | 0.022 | 0.027 | 0.020 | 0.021 |
| 11.12 | 0.002 | 0.007 | 0.007 | 0.009 | 0.009 | 0.010 |
| 11.38 | 0.000 | 0.003 | 0.004 | 0.004 | 0.005 | 0.006 |
| 11.62 | 0.000 | 0.002 | 0.002 | 0.003 | 0.004 | 0.004 |
| 11.88 | 0.000 | 0.001 | 0.002 | 0.002 | 0.003 | 0.003 |
| 12.12 | 0.000 | 0.001 | 0.001 | 0.002 | 0.002 | 0.002 |
| 12.38 | 0.000 | 0.001 | 0.001 | 0.001 | 0.002 | 0.002 |
| 12.62 | 0.000 | 0.001 | 0.001 | 0.001 | 0.002 | 0.002 |
| 12.88 | 0.000 | 0.001 | 0.001 | 0.001 | 0.001 | 0.002 |
| 13.12 | 0.000 | 0.001 | 0.001 | 0.001 | 0.001 | 0.001 |
| 13.38 | 0.000 | 0.001 | 0.001 | 0.001 | 0.001 | 0.001 |
| 13.62 | 0.000 | 0.001 | 0.001 | 0.001 | 0.001 | 0.002 |
| 13.88 | 0.000 | 0.001 | 0.001 | 0.001 | 0.001 | 0.002 |
| 14.12 | 0.000 | 0.001 | 0.001 | 0.001 | 0.002 | 0.002 |
| 14.38 | 0.000 | 0.001 | 0.001 | 0.001 | 0.002 | 0.002 |
| 14.62 | 0.000 | 0.001 | 0.001 | 0.002 | 0.002 | 0.003 |
| 14.88 | 0.000 | 0.001 | 0.002 | 0.003 | 0.004 | 0.005 |
| 15.12 | 0.000 | 0.001 | 0.004 | 0.005 | 0.006 | 0.007 |
| 15.38 | 0.000 | 0.003 | 0.008 | 0.008 | 0.010 | 0.010 |
| 15.62 | 0.003 | 0.008 | 0.014 | 0.013 | 0.015 | 0.013 |
| 15.88 | 0.014 | 0.015 | 0.018 | 0.017 | 0.018 | 0.015 |
| 16.12 | 0.017 | 0.019 | 0.019 | 0.020 | 0.020 | 0.016 |
| 16.38 | 0.026 | 0.019 | 0.020 | 0.021 | 0.021 | 0.016 |
| 16.62 | 0.020 | 0.017 | 0.019 | 0.021 | 0.021 | 0.017 |
| 16.88 | 0.017 | 0.018 | 0.020 | 0.022 | 0.021 | 0.018 |
| 17.12 | 0.024 | 0.017 | 0.020 | 0.021 | 0.020 | 0.018 |
| 17.38 | 0.018 | 0.018 | 0.019 | 0.018 | 0.019 | 0.016 |
| 17.62 | 0.016 | 0.018 | 0.016 | 0.016 | 0.016 | 0.013 |
| 17.88 | 0.025 | 0.014 | 0.011 | 0.012 | 0.011 | 0.009 |
| 18.12 | 0.018 | 0.007 | 0.006 | 0.006 | 0.006 | 0.006 |
| 18.38 | 0.005 | 0.003 | 0.003 | 0.003 | 0.003 | 0.003 |
| 18.62 | 0.000 | 0.001 | 0.001 | 0.002 | 0.002 | 0.002 |
| 18.88 | 0.000 | 0.001 | 0.001 | 0.001 | 0.001 | 0.001 |
| 19.12 | 0.000 | 0.000 | 0.001 | 0.001 | 0.001 | 0.001 |
| 19.38 | 0.000 | 0.000 | 0.000 | 0.001 | 0.001 | 0.001 |
| 19.62 | 0.000 | 0.000 | 0.000 | 0.000 | 0.001 | 0.001 |

The spectrum of Cu in 1/THz, smoothed by a Gaussian of σ = 0.15 THz, up to 20.9 THz and without the empty rows:

| THz | Harmonic | 300 K | 400 K | 475 K | 550 K | 650 K |
| --- | --- | --- | --- | --- | --- | --- |
| 0.12 | 0.017 | 0.011 | 0.015 | 0.016 | 0.037 | 0.081 |
| 0.38 | 0.026 | 0.040 | 0.048 | 0.051 | 0.093 | 0.166 |
| 0.62 | 0.072 | 0.096 | 0.101 | 0.128 | 0.179 | 0.241 |
| 0.88 | 0.129 | 0.181 | 0.194 | 0.235 | 0.273 | 0.267 |
| 1.12 | 0.242 | 0.270 | 0.314 | 0.328 | 0.320 | 0.277 |
| 1.38 | 0.343 | 0.320 | 0.349 | 0.363 | 0.293 | 0.294 |
| 1.62 | 0.332 | 0.316 | 0.347 | 0.342 | 0.290 | 0.313 |
| 1.88 | 0.360 | 0.337 | 0.374 | 0.338 | 0.348 | 0.355 |
| 2.12 | 0.408 | 0.351 | 0.327 | 0.325 | 0.345 | 0.332 |
| 2.38 | 0.238 | 0.256 | 0.220 | 0.239 | 0.241 | 0.223 |
| 2.62 | 0.157 | 0.140 | 0.136 | 0.145 | 0.140 | 0.133 |
| 2.88 | 0.073 | 0.086 | 0.096 | 0.095 | 0.092 | 0.087 |
| 3.12 | 0.034 | 0.085 | 0.094 | 0.084 | 0.082 | 0.065 |
| 3.38 | 0.046 | 0.104 | 0.107 | 0.094 | 0.091 | 0.058 |
| 3.62 | 0.094 | 0.123 | 0.117 | 0.104 | 0.093 | 0.054 |
| 3.88 | 0.142 | 0.128 | 0.103 | 0.093 | 0.083 | 0.051 |
| 4.12 | 0.124 | 0.102 | 0.073 | 0.068 | 0.066 | 0.043 |
| 4.38 | 0.040 | 0.075 | 0.058 | 0.055 | 0.054 | 0.035 |
| 4.62 | 0.048 | 0.074 | 0.061 | 0.059 | 0.055 | 0.032 |
| 4.88 | 0.081 | 0.080 | 0.068 | 0.065 | 0.061 | 0.030 |
| 5.12 | 0.072 | 0.090 | 0.079 | 0.073 | 0.064 | 0.026 |
| 5.38 | 0.146 | 0.093 | 0.090 | 0.078 | 0.065 | 0.026 |
| 5.62 | 0.152 | 0.090 | 0.087 | 0.076 | 0.063 | 0.030 |
| 5.88 | 0.092 | 0.094 | 0.080 | 0.074 | 0.060 | 0.032 |
| 6.12 | 0.106 | 0.087 | 0.072 | 0.069 | 0.058 | 0.033 |
| 6.38 | 0.165 | 0.074 | 0.060 | 0.062 | 0.053 | 0.033 |
| 6.62 | 0.102 | 0.063 | 0.057 | 0.056 | 0.046 | 0.031 |
| 6.88 | 0.078 | 0.053 | 0.052 | 0.048 | 0.039 | 0.033 |
| 7.12 | 0.028 | 0.035 | 0.039 | 0.036 | 0.035 | 0.042 |
| 7.38 | 0.002 | 0.019 | 0.027 | 0.028 | 0.032 | 0.053 |
| 7.62 | 0.000 | 0.014 | 0.022 | 0.024 | 0.030 | 0.060 |
| 7.88 | 0.002 | 0.015 | 0.020 | 0.021 | 0.029 | 0.071 |
| 8.12 | 0.012 | 0.016 | 0.016 | 0.019 | 0.026 | 0.076 |
| 8.38 | 0.017 | 0.013 | 0.013 | 0.017 | 0.022 | 0.063 |
| 8.62 | 0.005 | 0.010 | 0.012 | 0.012 | 0.018 | 0.049 |
| 8.88 | 0.000 | 0.007 | 0.010 | 0.009 | 0.016 | 0.034 |
| 9.12 | 0.000 | 0.005 | 0.007 | 0.008 | 0.013 | 0.019 |
| 9.38 | 0.000 | 0.005 | 0.005 | 0.008 | 0.011 | 0.016 |
| 9.62 | 0.000 | 0.004 | 0.005 | 0.006 | 0.010 | 0.017 |
| 9.88 | 0.000 | 0.004 | 0.005 | 0.005 | 0.008 | 0.014 |
| 10.12 | 0.000 | 0.003 | 0.004 | 0.004 | 0.007 | 0.011 |
| 10.38 | 0.000 | 0.003 | 0.003 | 0.004 | 0.006 | 0.010 |
| 10.62 | 0.000 | 0.003 | 0.003 | 0.003 | 0.004 | 0.009 |
| 10.88 | 0.000 | 0.002 | 0.003 | 0.002 | 0.003 | 0.007 |
| 11.12 | 0.000 | 0.001 | 0.002 | 0.002 | 0.003 | 0.005 |
| 11.38 | 0.000 | 0.001 | 0.002 | 0.002 | 0.003 | 0.004 |
| 11.62 | 0.000 | 0.001 | 0.002 | 0.002 | 0.002 | 0.003 |
| 11.88 | 0.000 | 0.001 | 0.002 | 0.001 | 0.002 | 0.003 |
| 12.12 | 0.000 | 0.001 | 0.001 | 0.001 | 0.002 | 0.002 |
| 12.38 | 0.000 | 0.001 | 0.001 | 0.001 | 0.001 | 0.002 |
| 12.62 | 0.000 | 0.001 | 0.001 | 0.001 | 0.001 | 0.002 |
| 12.88 | 0.000 | 0.001 | 0.001 | 0.001 | 0.001 | 0.002 |
| 13.12 | 0.000 | 0.000 | 0.001 | 0.001 | 0.001 | 0.002 |
| 13.38 | 0.000 | 0.000 | 0.001 | 0.001 | 0.001 | 0.002 |
| 13.62 | 0.000 | 0.000 | 0.001 | 0.000 | 0.001 | 0.001 |
| 13.88 | 0.000 | 0.000 | 0.000 | 0.000 | 0.001 | 0.001 |
| 14.12 | 0.000 | 0.000 | 0.000 | 0.000 | 0.001 | 0.001 |
| 14.38 | 0.000 | 0.000 | 0.000 | 0.000 | 0.001 | 0.001 |
| 14.62 | 0.000 | 0.000 | 0.000 | 0.000 | 0.000 | 0.001 |
| 14.88 | 0.000 | 0.000 | 0.000 | 0.000 | 0.000 | 0.001 |
| 15.12 | 0.000 | 0.000 | 0.000 | 0.000 | 0.000 | 0.001 |
| 15.38 | 0.000 | 0.000 | 0.000 | 0.000 | 0.001 | 0.001 |
| 15.62 | 0.000 | 0.000 | 0.000 | 0.000 | 0.001 | 0.001 |
| 15.88 | 0.000 | 0.000 | 0.000 | 0.000 | 0.001 | 0.001 |
| 16.12 | 0.000 | 0.000 | 0.000 | 0.000 | 0.000 | 0.001 |

The spectrum of Zn in 1/THz, smoothed by a Gaussian of σ = 0.15 THz, up to 20.9 THz and without the empty rows:

| THz | Harmonic | 300 K | 400 K | 475 K | 550 K | 650 K |
| --- | --- | --- | --- | --- | --- | --- |
| 0.12 | 0.020 | 0.013 | 0.013 | 0.017 | 0.027 | 0.053 |
| 0.38 | 0.033 | 0.041 | 0.043 | 0.049 | 0.066 | 0.100 |
| 0.62 | 0.069 | 0.082 | 0.090 | 0.099 | 0.114 | 0.144 |
| 0.88 | 0.123 | 0.129 | 0.138 | 0.143 | 0.148 | 0.166 |
| 1.12 | 0.156 | 0.163 | 0.162 | 0.161 | 0.162 | 0.170 |
| 1.38 | 0.177 | 0.176 | 0.162 | 0.173 | 0.163 | 0.162 |
| 1.62 | 0.192 | 0.182 | 0.169 | 0.183 | 0.168 | 0.158 |
| 1.88 | 0.203 | 0.188 | 0.181 | 0.182 | 0.177 | 0.160 |
| 2.12 | 0.184 | 0.190 | 0.183 | 0.180 | 0.175 | 0.161 |
| 2.38 | 0.187 | 0.181 | 0.180 | 0.173 | 0.163 | 0.157 |
| 2.62 | 0.187 | 0.166 | 0.171 | 0.161 | 0.154 | 0.152 |
| 2.88 | 0.144 | 0.142 | 0.149 | 0.145 | 0.145 | 0.152 |
| 3.12 | 0.110 | 0.124 | 0.133 | 0.130 | 0.137 | 0.142 |
| 3.38 | 0.108 | 0.120 | 0.128 | 0.124 | 0.131 | 0.128 |
| 3.62 | 0.103 | 0.111 | 0.119 | 0.124 | 0.127 | 0.125 |
| 3.88 | 0.092 | 0.100 | 0.107 | 0.120 | 0.120 | 0.116 |
| 4.12 | 0.087 | 0.096 | 0.094 | 0.104 | 0.100 | 0.093 |
| 4.38 | 0.078 | 0.081 | 0.077 | 0.084 | 0.078 | 0.072 |
| 4.62 | 0.066 | 0.064 | 0.060 | 0.066 | 0.063 | 0.060 |
| 4.88 | 0.052 | 0.052 | 0.050 | 0.054 | 0.057 | 0.058 |
| 5.12 | 0.032 | 0.046 | 0.051 | 0.054 | 0.062 | 0.061 |
| 5.38 | 0.036 | 0.052 | 0.061 | 0.064 | 0.070 | 0.058 |
| 5.62 | 0.043 | 0.065 | 0.067 | 0.070 | 0.067 | 0.054 |
| 5.88 | 0.085 | 0.071 | 0.068 | 0.068 | 0.064 | 0.055 |
| 6.12 | 0.092 | 0.061 | 0.066 | 0.064 | 0.063 | 0.054 |
| 6.38 | 0.042 | 0.054 | 0.061 | 0.062 | 0.062 | 0.052 |
| 6.62 | 0.059 | 0.069 | 0.068 | 0.066 | 0.065 | 0.055 |
| 6.88 | 0.079 | 0.074 | 0.074 | 0.069 | 0.066 | 0.058 |
| 7.12 | 0.044 | 0.065 | 0.076 | 0.068 | 0.067 | 0.061 |
| 7.38 | 0.021 | 0.083 | 0.092 | 0.077 | 0.070 | 0.063 |
| 7.62 | 0.073 | 0.114 | 0.105 | 0.093 | 0.076 | 0.069 |
| 7.88 | 0.182 | 0.122 | 0.106 | 0.099 | 0.085 | 0.078 |
| 8.12 | 0.163 | 0.109 | 0.105 | 0.098 | 0.092 | 0.084 |
| 8.38 | 0.097 | 0.100 | 0.102 | 0.100 | 0.102 | 0.086 |
| 8.62 | 0.098 | 0.116 | 0.097 | 0.098 | 0.103 | 0.087 |
| 8.88 | 0.165 | 0.121 | 0.093 | 0.084 | 0.090 | 0.082 |
| 9.12 | 0.149 | 0.093 | 0.082 | 0.067 | 0.073 | 0.074 |
| 9.38 | 0.098 | 0.063 | 0.064 | 0.053 | 0.055 | 0.065 |
| 9.62 | 0.052 | 0.036 | 0.041 | 0.041 | 0.040 | 0.051 |
| 9.88 | 0.003 | 0.016 | 0.022 | 0.028 | 0.027 | 0.040 |
| 10.12 | 0.000 | 0.009 | 0.013 | 0.017 | 0.018 | 0.031 |
| 10.38 | 0.000 | 0.007 | 0.009 | 0.011 | 0.013 | 0.024 |
| 10.62 | 0.001 | 0.005 | 0.007 | 0.009 | 0.010 | 0.018 |
| 10.88 | 0.000 | 0.004 | 0.005 | 0.007 | 0.008 | 0.013 |
| 11.12 | 0.000 | 0.003 | 0.004 | 0.005 | 0.006 | 0.010 |
| 11.38 | 0.000 | 0.003 | 0.004 | 0.004 | 0.005 | 0.007 |
| 11.62 | 0.000 | 0.002 | 0.003 | 0.004 | 0.004 | 0.006 |
| 11.88 | 0.000 | 0.002 | 0.003 | 0.003 | 0.004 | 0.005 |
| 12.12 | 0.000 | 0.002 | 0.002 | 0.003 | 0.003 | 0.004 |
| 12.38 | 0.000 | 0.001 | 0.002 | 0.002 | 0.003 | 0.003 |
| 12.62 | 0.000 | 0.001 | 0.002 | 0.002 | 0.002 | 0.003 |
| 12.88 | 0.000 | 0.001 | 0.001 | 0.002 | 0.002 | 0.002 |
| 13.12 | 0.000 | 0.001 | 0.001 | 0.001 | 0.002 | 0.002 |
| 13.38 | 0.000 | 0.001 | 0.001 | 0.001 | 0.002 | 0.002 |
| 13.62 | 0.000 | 0.001 | 0.001 | 0.001 | 0.002 | 0.002 |
| 13.88 | 0.000 | 0.001 | 0.001 | 0.001 | 0.001 | 0.002 |
| 14.12 | 0.000 | 0.001 | 0.001 | 0.001 | 0.001 | 0.002 |
| 14.38 | 0.000 | 0.001 | 0.001 | 0.001 | 0.001 | 0.002 |
| 14.62 | 0.000 | 0.001 | 0.001 | 0.001 | 0.001 | 0.002 |
| 14.88 | 0.000 | 0.001 | 0.001 | 0.001 | 0.001 | 0.002 |
| 15.12 | 0.000 | 0.001 | 0.001 | 0.001 | 0.001 | 0.002 |
| 15.38 | 0.000 | 0.001 | 0.001 | 0.001 | 0.001 | 0.002 |
| 15.62 | 0.000 | 0.001 | 0.001 | 0.001 | 0.002 | 0.002 |
| 15.88 | 0.000 | 0.001 | 0.002 | 0.002 | 0.002 | 0.002 |
| 16.12 | 0.001 | 0.001 | 0.002 | 0.002 | 0.002 | 0.002 |
| 16.38 | 0.001 | 0.001 | 0.001 | 0.002 | 0.002 | 0.001 |
| 16.62 | 0.001 | 0.001 | 0.001 | 0.001 | 0.002 | 0.001 |
| 16.88 | 0.000 | 0.001 | 0.001 | 0.001 | 0.001 | 0.001 |
| 17.12 | 0.000 | 0.001 | 0.001 | 0.001 | 0.001 | 0.001 |
| 17.38 | 0.000 | 0.001 | 0.001 | 0.001 | 0.001 | 0.001 |
| 17.62 | 0.000 | 0.001 | 0.001 | 0.001 | 0.001 | 0.001 |
| 17.88 | 0.000 | 0.001 | 0.001 | 0.001 | 0.001 | 0.001 |
| 18.12 | 0.000 | 0.000 | 0.001 | 0.000 | 0.001 | 0.001 |
| 18.38 | 0.000 | 0.000 | 0.000 | 0.000 | 0.001 | 0.001 |
| 18.62 | 0.000 | 0.000 | 0.000 | 0.000 | 0.000 | 0.001 |
| 18.88 | 0.000 | 0.000 | 0.000 | 0.000 | 0.000 | 0.001 |

The spectrum of Se in 1/THz, smoothed by a Gaussian of σ = 0.15 THz, up to 20.9 THz and without the empty rows:

| THz | Harmonic | 300 K | 400 K | 475 K | 550 K | 650 K |
| --- | --- | --- | --- | --- | --- | --- |
| 0.12 | 0.023 | 0.016 | 0.017 | 0.024 | 0.046 | 0.095 |
| 0.38 | 0.039 | 0.054 | 0.058 | 0.068 | 0.102 | 0.174 |
| 0.62 | 0.096 | 0.122 | 0.128 | 0.137 | 0.167 | 0.234 |
| 0.88 | 0.185 | 0.197 | 0.213 | 0.206 | 0.212 | 0.251 |
| 1.12 | 0.225 | 0.251 | 0.264 | 0.248 | 0.226 | 0.230 |
| 1.38 | 0.262 | 0.259 | 0.241 | 0.246 | 0.212 | 0.197 |
| 1.62 | 0.251 | 0.212 | 0.187 | 0.200 | 0.182 | 0.160 |
| 1.88 | 0.179 | 0.151 | 0.144 | 0.147 | 0.148 | 0.127 |
| 2.12 | 0.116 | 0.116 | 0.117 | 0.120 | 0.122 | 0.107 |
| 2.38 | 0.098 | 0.093 | 0.094 | 0.098 | 0.100 | 0.088 |
| 2.62 | 0.087 | 0.072 | 0.072 | 0.074 | 0.080 | 0.073 |
| 2.88 | 0.051 | 0.059 | 0.059 | 0.061 | 0.069 | 0.065 |
| 3.12 | 0.042 | 0.057 | 0.057 | 0.057 | 0.061 | 0.058 |
| 3.38 | 0.048 | 0.056 | 0.053 | 0.056 | 0.054 | 0.052 |
| 3.62 | 0.046 | 0.050 | 0.047 | 0.053 | 0.054 | 0.057 |
| 3.88 | 0.043 | 0.050 | 0.054 | 0.060 | 0.066 | 0.070 |
| 4.12 | 0.049 | 0.068 | 0.076 | 0.077 | 0.080 | 0.079 |
| 4.38 | 0.070 | 0.091 | 0.093 | 0.092 | 0.088 | 0.078 |
| 4.62 | 0.092 | 0.101 | 0.095 | 0.097 | 0.093 | 0.078 |
| 4.88 | 0.097 | 0.097 | 0.095 | 0.096 | 0.100 | 0.092 |
| 5.12 | 0.075 | 0.110 | 0.115 | 0.111 | 0.119 | 0.112 |
| 5.38 | 0.142 | 0.148 | 0.159 | 0.148 | 0.152 | 0.136 |
| 5.62 | 0.184 | 0.191 | 0.195 | 0.183 | 0.177 | 0.164 |
| 5.88 | 0.245 | 0.217 | 0.207 | 0.189 | 0.177 | 0.173 |
| 6.12 | 0.213 | 0.187 | 0.182 | 0.168 | 0.158 | 0.151 |
| 6.38 | 0.124 | 0.153 | 0.148 | 0.150 | 0.145 | 0.124 |
| 6.62 | 0.163 | 0.180 | 0.153 | 0.145 | 0.134 | 0.101 |
| 6.88 | 0.261 | 0.165 | 0.134 | 0.116 | 0.104 | 0.077 |
| 7.12 | 0.101 | 0.081 | 0.074 | 0.067 | 0.066 | 0.054 |
| 7.38 | 0.017 | 0.029 | 0.034 | 0.033 | 0.037 | 0.037 |
| 7.62 | 0.005 | 0.015 | 0.018 | 0.020 | 0.022 | 0.029 |
| 7.88 | 0.006 | 0.010 | 0.012 | 0.015 | 0.017 | 0.025 |
| 8.12 | 0.003 | 0.008 | 0.009 | 0.012 | 0.013 | 0.022 |
| 8.38 | 0.002 | 0.006 | 0.008 | 0.009 | 0.011 | 0.018 |
| 8.62 | 0.002 | 0.007 | 0.007 | 0.007 | 0.009 | 0.014 |
| 8.88 | 0.008 | 0.007 | 0.006 | 0.006 | 0.008 | 0.010 |
| 9.12 | 0.009 | 0.005 | 0.005 | 0.006 | 0.007 | 0.008 |
| 9.38 | 0.001 | 0.003 | 0.005 | 0.006 | 0.007 | 0.007 |
| 9.62 | 0.000 | 0.004 | 0.005 | 0.007 | 0.008 | 0.010 |
| 9.88 | 0.000 | 0.006 | 0.010 | 0.012 | 0.017 | 0.018 |
| 10.12 | 0.002 | 0.022 | 0.037 | 0.035 | 0.047 | 0.042 |
| 10.38 | 0.049 | 0.063 | 0.084 | 0.083 | 0.076 | 0.068 |
| 10.62 | 0.134 | 0.075 | 0.079 | 0.085 | 0.062 | 0.056 |
| 10.88 | 0.058 | 0.038 | 0.033 | 0.040 | 0.028 | 0.027 |
| 11.12 | 0.003 | 0.010 | 0.009 | 0.012 | 0.011 | 0.011 |
| 11.38 | 0.000 | 0.003 | 0.004 | 0.005 | 0.005 | 0.006 |
| 11.62 | 0.000 | 0.002 | 0.002 | 0.003 | 0.003 | 0.004 |
| 11.88 | 0.000 | 0.001 | 0.002 | 0.002 | 0.002 | 0.002 |
| 12.12 | 0.000 | 0.001 | 0.001 | 0.001 | 0.002 | 0.002 |
| 12.38 | 0.000 | 0.001 | 0.001 | 0.001 | 0.001 | 0.001 |
| 12.62 | 0.000 | 0.001 | 0.001 | 0.001 | 0.001 | 0.001 |
| 12.88 | 0.000 | 0.000 | 0.001 | 0.001 | 0.001 | 0.001 |
| 13.12 | 0.000 | 0.000 | 0.000 | 0.001 | 0.001 | 0.001 |
| 13.38 | 0.000 | 0.000 | 0.000 | 0.001 | 0.001 | 0.001 |
| 13.62 | 0.000 | 0.000 | 0.000 | 0.000 | 0.001 | 0.001 |
| 13.88 | 0.000 | 0.000 | 0.000 | 0.000 | 0.001 | 0.001 |
| 14.12 | 0.000 | 0.000 | 0.000 | 0.000 | 0.001 | 0.001 |
| 14.38 | 0.000 | 0.000 | 0.000 | 0.001 | 0.001 | 0.001 |
| 14.62 | 0.000 | 0.000 | 0.001 | 0.001 | 0.001 | 0.001 |
| 14.88 | 0.000 | 0.000 | 0.001 | 0.001 | 0.002 | 0.002 |
| 15.12 | 0.000 | 0.001 | 0.002 | 0.002 | 0.003 | 0.003 |
| 15.38 | 0.000 | 0.001 | 0.005 | 0.005 | 0.006 | 0.005 |
| 15.62 | 0.001 | 0.004 | 0.009 | 0.008 | 0.009 | 0.007 |
| 15.88 | 0.007 | 0.010 | 0.011 | 0.011 | 0.011 | 0.009 |
| 16.12 | 0.014 | 0.014 | 0.012 | 0.012 | 0.012 | 0.010 |
| 16.38 | 0.019 | 0.013 | 0.012 | 0.013 | 0.010 | 0.009 |
| 16.62 | 0.015 | 0.009 | 0.009 | 0.011 | 0.009 | 0.009 |
| 16.88 | 0.008 | 0.006 | 0.008 | 0.010 | 0.007 | 0.007 |
| 17.12 | 0.007 | 0.004 | 0.006 | 0.006 | 0.005 | 0.005 |
| 17.38 | 0.003 | 0.003 | 0.004 | 0.003 | 0.004 | 0.003 |
| 17.62 | 0.001 | 0.002 | 0.002 | 0.002 | 0.002 | 0.002 |
| 17.88 | 0.002 | 0.001 | 0.001 | 0.001 | 0.001 | 0.001 |
| 18.12 | 0.001 | 0.001 | 0.000 | 0.001 | 0.001 | 0.001 |

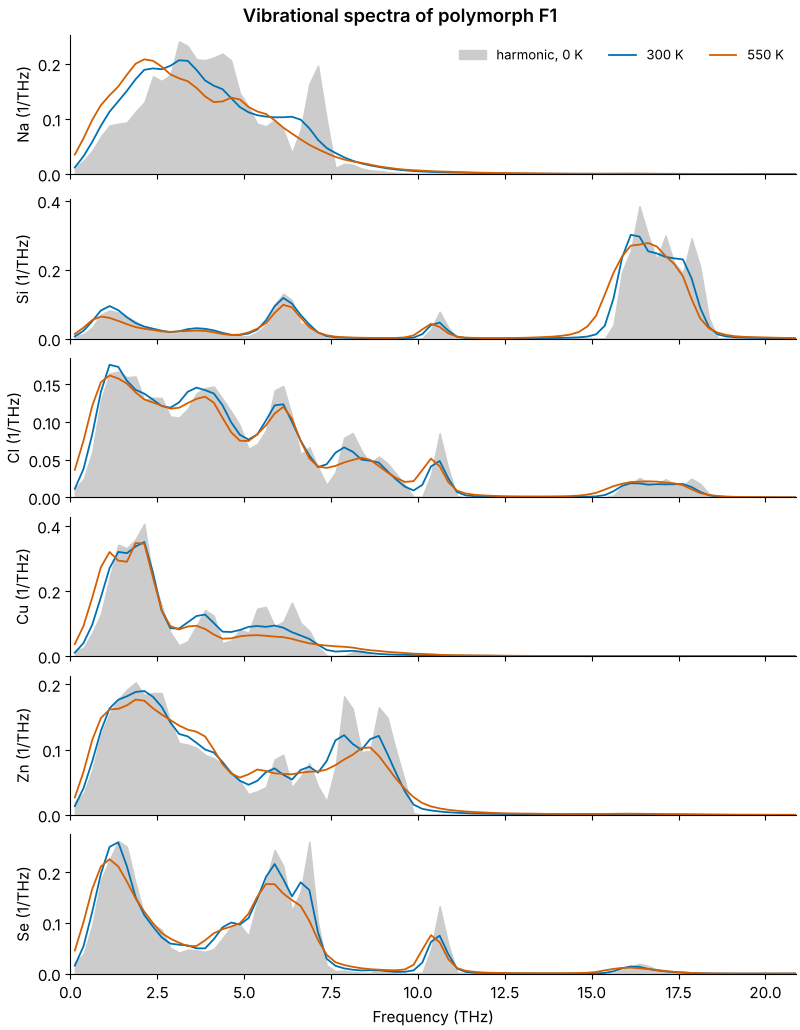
Each element's vibrational spectrum in polymorph F1, from its velocities at 300 and 550 K, over the harmonic spectrum of the same box at 0 K (grey). Each curve has an area of 1.

Each element's mean frequency is the first moment of its spectrum before smoothing, from 0.2 THz to a quarter above the highest harmonic mode. Broad tails count in it, so it can rise while the peaks fall. The table has it in THz, with the error from the scatter between parts of the run, and its change from the harmonic one.

| Element | Harmonic | 300 K | 400 K | 475 K | 550 K | 650 K |
| --- | --- | --- | --- | --- | --- | --- |
| Na | 4.08 | 3.91 ± 0.04 (−4.1%) | 3.83 ± 0.02 (−6.1%) | 3.83 ± 0.03 (−6.1%) | 3.68 ± 0.02 (−9.6%) | 3.63 ± 0.01 (−11.0%) |
| Si | 12.89 | 12.40 ± 0.12 (−3.8%) | 12.77 ± 0.07 (−0.9%) | 12.86 ± 0.06 (−0.2%) | 12.88 ± 0.18 (−0.1%) | 12.42 ± 0.10 (−3.6%) |
| Cl | 5.06 | 4.89 ± 0.05 (−3.5%) | 4.96 ± 0.01 (−2.0%) | 4.98 ± 0.04 (−1.7%) | 4.98 ± 0.04 (−1.7%) | 4.73 ± 0.04 (−6.6%) |
| Cu | 3.17 | 3.11 ± 0.07 (−1.8%) | 3.03 ± 0.05 (−4.4%) | 2.96 ± 0.10 (−6.4%) | 2.95 ± 0.07 (−6.8%) | 3.07 ± 0.13 (−3.0%) |
| Zn | 4.59 | 4.56 ± 0.07 (−0.7%) | 4.55 ± 0.02 (−0.9%) | 4.47 ± 0.07 (−2.6%) | 4.47 ± 0.05 (−2.7%) | 4.42 ± 0.07 (−3.7%) |
| Se | 4.54 | 4.45 ± 0.06 (−2.0%) | 4.53 ± 0.04 (−0.4%) | 4.51 ± 0.02 (−0.8%) | 4.42 ± 0.01 (−2.8%) | 4.18 ± 0.02 (−7.9%) |

## The melt of Na5Zn3CuSi3Se3Cl18

Classical molecular dynamics of the melt in a learned interatomic potential, with diffusion from mean squared displacements and viscosity from the Green–Kubo relation. A melt has no memory of a polymorph, so this holds for the composition. The box holds 264 atoms for 82 ps, so the melt cannot part into two liquids or lose a gas as a real one might, and diffusion in so small a box is somewhat too slow. The nuclei are classical, and the potential has no explicit electrons.

A box of 264 atoms was melted at 1195 K and drawn out into a cube. Copies were run at 1.05, 1.2 and 1.35 times 700 K, a working value that was set from the runs on polymorph F1 and is not a melting point. Each settled for 12 ps and was measured for 20 ps at zero pressure, and then ran for 50 ps at its mean volume with a weak thermostat. The time step was 3 fs.

A run is left out if it swelled to over 2.5 times the volume of the crystal at rest, as when something boils off, or if its volume drifted steadily by over 6% from the first three tenths of the measured stretch to the last three. So is any run hotter than one that swelled.

| T (K) | Volume over the crystal's | Drift (%) | Kept |
| --- | --- | --- | --- |
| 740 | 1.28 ± 0.02 | 4.1 | yes |
| 840 | 1.38 ± 0.03 | 5.8 | yes |
| 950 | 1.46 ± 0.02 | 3.9 | yes |

At 740, 840 and 950 K the volume still changed by over 3%, so the values there are rough.

### Density and heat capacity

The enthalpy is measured from the crystal at rest, whose volume is 25.65 Å³ per atom. Errors are from five blocks, and are doubled, since a melt's blocks are correlated. The density is 1.66054 × 40.421/V, where 40.421 is the mean atomic mass.

| T set (K) | T found (K) | Enthalpy (meV/atom) | V (Å³/atom) | Density (g/cm³) |
| --- | --- | --- | --- | --- |
| 740 | 748 | 240.3 ± 6.4 | 32.81 ± 0.53 | 2.046 ± 0.033 |
| 840 | 830 | 278.3 ± 3.4 | 35.29 ± 0.76 | 1.902 ± 0.041 |
| 950 | 932 | 318.2 ± 6.3 | 37.57 ± 0.54 | 1.786 ± 0.026 |

A melt that is still settling, or boiling, shows a drift. These are successive tenths of each measured stretch, as the enthalpy and V.

| Tenth | 740 K | 840 K | 950 K |
| --- | --- | --- | --- |
| 1 | 237.9, 32.27 | 276.4, 33.99 | 313.6, 36.66 |
| 2 | 233.4, 31.97 | 273.0, 34.52 | 314.3, 36.65 |
| 3 | 240.6, 32.27 | 280.7, 34.41 | 312.8, 37.03 |
| 4 | 233.8, 33.11 | 274.9, 34.84 | 317.5, 38.17 |
| 5 | 238.5, 33.17 | 276.4, 35.48 | 315.9, 38.32 |
| 6 | 236.8, 32.73 | 281.9, 35.23 | 314.9, 36.96 |
| 7 | 231.3, 32.07 | 287.9, 35.61 | 329.2, 37.27 |
| 8 | 244.2, 33.08 | 280.6, 36.59 | 332.2, 37.96 |
| 9 | 254.8, 33.53 | 282.2, 36.57 | 314.2, 38.60 |
| 10 | 251.1, 33.90 | 269.0, 35.70 | 317.2, 38.12 |

A straight line's slope is Σ (T − T̄) y / Σ (T − T̄)², with the temperatures found, and its error is from the points' errors or their scatter, whichever is larger. With y = ln V the expansion is 12.43/16995 = 731 ± 117 × 10⁻⁶/K, and with y the enthalpy the heat capacity is 7176/16995 = 0.4222 meV/K per atom, or 4.90 ± 0.56 k.

### Structure

g(r) is the density of one element's atoms at a distance r from another's, over their mean density. It was gathered in steps of 0.05 Å, and is printed in steps of 0.1 Å from the first that isn't empty.

At 740 K:

| r (Å) | Na–Na | Na–Si | Na–Cl | Na–Cu | Na–Zn | Na–Se | Si–Si | Si–Cl | Si–Cu | Si–Zn | Si–Se | Cl–Cl | Cl–Cu | Cl–Zn | Cl–Se | Cu–Cu | Cu–Zn | Cu–Se | Zn–Zn | Zn–Se | Se–Se |
| --- | --- | --- | --- | --- | --- | --- | --- | --- | --- | --- | --- | --- | --- | --- | --- | --- | --- | --- | --- | --- | --- |
| 1.85 | 0 | 0 | 0 | 0 | 0 | 0 | 0 | 0.17 | 0 | 0 | 0 | 0 | 0 | 0 | 0 | 0 | 0 | 0 | 0 | 0 | 0 |
| 1.95 | 0 | 0 | 0 | 0 | 0 | 0 | 0 | 7.64 | 0 | 0 | 0.05 | 0 | 0.10 | 0.02 | 0 | 0 | 0 | 0 | 0 | 0 | 0 |
| 2.05 | 0 | 0 | 0 | 0 | 0 | 0 | 0 | 18.48 | 0 | 0 | 3.48 | 0 | 1.36 | 0.73 | 0 | 0 | 0 | 0.20 | 0 | 0 | 0 |
| 2.15 | 0 | 0 | 0 | 0 | 0 | 0 | 0 | 6.98 | 0 | 0 | 23.46 | 0 | 3.04 | 5.26 | 0 | 0 | 0 | 4.72 | 0 | 0.24 | 0 |
| 2.25 | 0 | 0 | 0.05 | 0 | 0 | 0 | 0 | 0.73 | 0 | 0 | 25.42 | 0 | 2.93 | 8.69 | 0 | 0 | 0 | 17.28 | 0 | 3.76 | 0 |
| 2.35 | 0 | 0 | 0.41 | 0.03 | 0 | 0 | 0 | 0.06 | 0 | 0 | 5.97 | 0 | 1.98 | 6.59 | 0 | 0.60 | 0.05 | 19.69 | 0 | 11.91 | 0 |
| 2.45 | 0 | 0 | 1.50 | 0 | 0 | 0.05 | 0 | 0 | 0.05 | 0 | 0.36 | 0 | 1.25 | 3.25 | 0 | 2.54 | 0.10 | 9.78 | 0 | 13.08 | 0 |
| 2.55 | 0 | 0 | 2.78 | 0.03 | 0 | 0.15 | 0 | 0 | 0.22 | 0 | 0.01 | 0 | 0.81 | 1.27 | 0 | 0.77 | 0.26 | 5.15 | 0 | 8.19 | 0 |
| 2.65 | 0 | 0 | 3.61 | 0 | 0 | 0.39 | 0 | 0 | 0.28 | 0.01 | 0 | 0 | 0.65 | 0.58 | 0 | 2.18 | 0.41 | 2.10 | 0.05 | 3.08 | 0 |
| 2.75 | 0 | 0 | 3.68 | 0.11 | 0.02 | 0.85 | 0 | 0 | 0.63 | 0.04 | 0 | 0.01 | 0.71 | 0.29 | 0 | 2.71 | 1.08 | 0.75 | 0.02 | 1.39 | 0 |
| 2.85 | 0.02 | 0 | 3.06 | 0.12 | 0.08 | 1.55 | 0 | 0 | 1.08 | 0.02 | 0 | 0.03 | 0.62 | 0.19 | 0 | 3.53 | 1.18 | 0.53 | 0.09 | 0.41 | 0 |
| 2.95 | 0.02 | 0.03 | 2.53 | 0.33 | 0.23 | 1.71 | 0 | 0 | 1.39 | 0.05 | 0 | 0.19 | 0.58 | 0.13 | 0.02 | 2.53 | 1.69 | 0.61 | 0.24 | 0.34 | 0 |
| 3.05 | 0.08 | 0.04 | 2.00 | 0.45 | 0.50 | 1.68 | 0 | 0 | 2.06 | 0.23 | 0 | 0.60 | 0.54 | 0.13 | 0.06 | 1.64 | 1.88 | 0.54 | 0.46 | 0.17 | 0 |
| 3.15 | 0.06 | 0.17 | 1.50 | 0.60 | 0.66 | 1.39 | 0 | 0 | 2.13 | 0.53 | 0 | 1.29 | 0.64 | 0.15 | 0.31 | 1.37 | 2.56 | 0.60 | 0.81 | 0.13 | 0.04 |
| 3.25 | 0.23 | 0.22 | 1.26 | 0.93 | 1.21 | 1.32 | 0 | 0.01 | 3.15 | 1.11 | 0 | 1.87 | 0.81 | 0.16 | 0.88 | 2.23 | 2.38 | 0.56 | 0.76 | 0.05 | 0.14 |
| 3.35 | 0.34 | 0.44 | 1.09 | 1.07 | 1.57 | 1.09 | 0 | 0.02 | 3.05 | 1.74 | 0.01 | 1.99 | 0.84 | 0.23 | 1.91 | 1.97 | 2.22 | 0.20 | 0.88 | 0.10 | 0.27 |
| 3.45 | 0.57 | 0.60 | 0.90 | 1.25 | 2.24 | 0.90 | 0 | 0.04 | 3.28 | 2.42 | 0 | 1.83 | 0.89 | 0.28 | 3.25 | 1.84 | 2.40 | 0.73 | 0.81 | 0.07 | 0.38 |
| 3.55 | 0.72 | 0.79 | 0.81 | 1.12 | 2.58 | 0.82 | 0 | 0.09 | 2.92 | 2.95 | 0.01 | 1.76 | 0.94 | 0.38 | 3.77 | 1.61 | 2.22 | 0.47 | 0.93 | 0.07 | 0.64 |
| 3.65 | 0.94 | 0.92 | 0.72 | 1.41 | 2.81 | 0.77 | 0 | 0.15 | 2.55 | 2.77 | 0.04 | 1.71 | 0.91 | 0.46 | 3.38 | 0.90 | 2.19 | 0.68 | 0.64 | 0.08 | 1.04 |
| 3.75 | 1.08 | 1.03 | 0.69 | 1.38 | 2.55 | 0.66 | 0 | 0.24 | 1.98 | 2.39 | 0.08 | 1.60 | 0.89 | 0.50 | 2.59 | 0.96 | 2.21 | 0.69 | 1.02 | 0.14 | 1.07 |
| 3.85 | 1.38 | 1.16 | 0.67 | 1.34 | 2.53 | 0.48 | 0 | 0.33 | 1.80 | 2.08 | 0.13 | 1.59 | 0.99 | 0.62 | 2.02 | 1.49 | 2.00 | 0.65 | 0.80 | 0.12 | 1.03 |
| 3.95 | 1.53 | 1.14 | 0.66 | 1.51 | 2.60 | 0.65 | 0 | 0.41 | 1.20 | 1.17 | 0.16 | 1.45 | 1.00 | 0.69 | 1.66 | 0.22 | 1.56 | 0.65 | 0.95 | 0.21 | 1.29 |
| 4.05 | 1.60 | 1.17 | 0.64 | 1.36 | 2.40 | 0.62 | 0 | 0.52 | 0.88 | 0.74 | 0.29 | 1.33 | 0.98 | 0.79 | 1.60 | 0.42 | 1.19 | 0.62 | 0.99 | 0.24 | 1.48 |
| 4.15 | 1.69 | 1.15 | 0.67 | 1.26 | 2.50 | 0.68 | 0 | 0.68 | 0.72 | 0.53 | 0.32 | 1.18 | 0.98 | 0.81 | 1.41 | 0.49 | 1.73 | 0.44 | 0.89 | 0.33 | 1.58 |
| 4.25 | 1.63 | 1.25 | 0.68 | 1.42 | 2.37 | 0.60 | 0 | 0.80 | 0.69 | 0.31 | 0.43 | 1.06 | 1.02 | 0.86 | 1.30 | 0.57 | 1.46 | 0.59 | 0.93 | 0.32 | 1.61 |
| 4.35 | 1.75 | 1.30 | 0.70 | 1.27 | 2.23 | 0.73 | 0.01 | 0.84 | 0.67 | 0.20 | 0.47 | 0.98 | 1.08 | 0.92 | 1.07 | 0.27 | 0.90 | 0.84 | 0.61 | 0.45 | 1.46 |
| 4.45 | 1.71 | 1.23 | 0.71 | 1.41 | 2.16 | 0.63 | 0.03 | 0.98 | 0.69 | 0.17 | 0.65 | 0.93 | 1.00 | 0.91 | 0.93 | 0.43 | 0.79 | 0.74 | 0.53 | 0.51 | 1.52 |
| 4.55 | 1.75 | 1.08 | 0.70 | 1.20 | 2.08 | 0.75 | 0.06 | 0.97 | 0.61 | 0.17 | 0.61 | 0.85 | 0.98 | 0.95 | 0.78 | 0.57 | 0.77 | 0.67 | 0.54 | 0.53 | 1.44 |
| 4.65 | 1.79 | 1.11 | 0.75 | 1.27 | 1.88 | 0.79 | 0.10 | 1.06 | 0.60 | 0.14 | 0.75 | 0.82 | 1.13 | 0.93 | 0.67 | 0.55 | 0.73 | 0.81 | 0.36 | 0.57 | 1.27 |
| 4.75 | 1.75 | 0.99 | 0.79 | 1.24 | 1.75 | 0.77 | 0.17 | 1.12 | 0.70 | 0.23 | 0.86 | 0.78 | 1.06 | 0.97 | 0.66 | 0.67 | 0.59 | 0.85 | 0.34 | 0.69 | 0.81 |
| 4.85 | 1.59 | 1.00 | 0.83 | 0.99 | 1.56 | 0.85 | 0.22 | 1.13 | 0.66 | 0.28 | 0.78 | 0.79 | 1.16 | 1.00 | 0.64 | 0.29 | 0.64 | 0.82 | 0.29 | 0.65 | 0.51 |
| 4.95 | 1.54 | 0.91 | 0.87 | 0.98 | 1.39 | 0.95 | 0.42 | 1.14 | 0.61 | 0.34 | 0.93 | 0.74 | 1.15 | 1.05 | 0.62 | 0.21 | 0.43 | 0.76 | 0.28 | 0.77 | 0.52 |
| 5.05 | 1.46 | 0.85 | 0.96 | 0.98 | 1.10 | 1.06 | 0.58 | 1.27 | 0.74 | 0.38 | 1.02 | 0.74 | 1.13 | 1.05 | 0.62 | 0.20 | 0.49 | 0.97 | 0.26 | 0.75 | 0.42 |
| 5.15 | 1.48 | 0.75 | 0.95 | 0.88 | 1.01 | 1.04 | 0.74 | 1.33 | 0.71 | 0.47 | 1.09 | 0.76 | 1.22 | 1.15 | 0.60 | 0.26 | 0.53 | 1.00 | 0.31 | 0.95 | 0.45 |
| 5.25 | 1.42 | 0.86 | 1.03 | 0.90 | 0.91 | 1.17 | 0.98 | 1.39 | 0.57 | 0.52 | 1.19 | 0.79 | 1.25 | 1.24 | 0.60 | 0.43 | 0.36 | 0.82 | 0.33 | 0.84 | 0.48 |
| 5.35 | 1.21 | 0.78 | 1.08 | 0.78 | 0.76 | 1.16 | 0.95 | 1.37 | 0.89 | 0.56 | 1.20 | 0.77 | 1.24 | 1.33 | 0.67 | 0.30 | 0.54 | 0.99 | 0.41 | 0.98 | 0.41 |
| 5.45 | 1.15 | 0.84 | 1.05 | 0.83 | 0.69 | 1.33 | 1.09 | 1.35 | 0.93 | 0.77 | 1.30 | 0.78 | 1.19 | 1.36 | 0.63 | 0.23 | 0.51 | 0.88 | 0.50 | 0.97 | 0.48 |
| 5.55 | 1.10 | 0.78 | 1.16 | 0.82 | 0.72 | 1.18 | 1.34 | 1.35 | 0.92 | 0.71 | 1.41 | 0.81 | 1.15 | 1.35 | 0.69 | 0.28 | 0.74 | 0.95 | 0.51 | 0.95 | 0.51 |
| 5.65 | 1.06 | 0.88 | 1.16 | 0.91 | 0.70 | 1.29 | 1.46 | 1.29 | 0.90 | 0.92 | 1.31 | 0.85 | 1.07 | 1.28 | 0.72 | 0.27 | 0.58 | 0.96 | 0.63 | 1.00 | 0.44 |
| 5.75 | 1.00 | 0.86 | 1.17 | 0.92 | 0.67 | 1.33 | 1.53 | 1.20 | 0.97 | 0.93 | 1.21 | 0.86 | 1.04 | 1.27 | 0.72 | 0.51 | 0.62 | 1.02 | 0.56 | 0.94 | 0.49 |
| 5.85 | 0.90 | 0.85 | 1.19 | 0.85 | 0.58 | 1.29 | 1.66 | 1.11 | 0.92 | 0.97 | 1.27 | 0.90 | 1.04 | 1.20 | 0.81 | 0.20 | 0.61 | 0.80 | 0.67 | 1.03 | 0.56 |
| 5.95 | 0.80 | 0.88 | 1.23 | 0.89 | 0.59 | 1.28 | 1.76 | 1.04 | 0.89 | 1.10 | 1.01 | 0.99 | 1.04 | 1.13 | 0.84 | 0.53 | 0.67 | 0.74 | 0.70 | 0.99 | 0.62 |

At 840 K:

| r (Å) | Na–Na | Na–Si | Na–Cl | Na–Cu | Na–Zn | Na–Se | Si–Si | Si–Cl | Si–Cu | Si–Zn | Si–Se | Cl–Cl | Cl–Cu | Cl–Zn | Cl–Se | Cu–Cu | Cu–Zn | Cu–Se | Zn–Zn | Zn–Se | Se–Se |
| --- | --- | --- | --- | --- | --- | --- | --- | --- | --- | --- | --- | --- | --- | --- | --- | --- | --- | --- | --- | --- | --- |
| 1.85 | 0 | 0 | 0 | 0 | 0 | 0 | 0 | 0.30 | 0 | 0 | 0 | 0 | 0 | 0 | 0 | 0 | 0 | 0 | 0 | 0 | 0 |
| 1.95 | 0 | 0 | 0 | 0 | 0 | 0 | 0 | 7.84 | 0 | 0 | 0 | 0 | 0.29 | 0.02 | 0 | 0 | 0 | 0 | 0 | 0 | 0 |
| 2.05 | 0 | 0 | 0 | 0 | 0 | 0 | 0 | 18.76 | 0 | 0 | 5.03 | 0 | 2.10 | 1.11 | 0 | 0 | 0 | 0.94 | 0 | 0 | 0 |
| 2.15 | 0 | 0 | 0 | 0 | 0 | 0 | 0 | 8.30 | 0 | 0 | 25.68 | 0 | 4.44 | 6.10 | 0 | 0 | 0 | 5.27 | 0 | 0.54 | 0 |
| 2.25 | 0 | 0 | 0.06 | 0 | 0 | 0 | 0 | 1.17 | 0 | 0 | 25.65 | 0 | 3.79 | 9.07 | 0 | 0 | 0 | 17.27 | 0 | 4.65 | 0 |
| 2.35 | 0 | 0 | 0.51 | 0 | 0 | 0 | 0 | 0.08 | 0 | 0 | 6.42 | 0 | 2.15 | 6.66 | 0 | 1.66 | 0.05 | 13.88 | 0 | 11.80 | 0 |
| 2.45 | 0 | 0 | 1.62 | 0.03 | 0 | 0.04 | 0 | 0.01 | 0.05 | 0 | 0.63 | 0 | 1.07 | 3.26 | 0 | 0.30 | 0.05 | 7.71 | 0 | 12.11 | 0 |
| 2.55 | 0 | 0 | 2.88 | 0 | 0 | 0.29 | 0 | 0 | 0.19 | 0 | 0.02 | 0 | 0.77 | 1.37 | 0 | 1.65 | 0.19 | 3.06 | 0 | 6.95 | 0 |
| 2.65 | 0 | 0 | 3.51 | 0.13 | 0 | 0.86 | 0 | 0 | 0.35 | 0.01 | 0 | 0 | 0.54 | 0.65 | 0 | 2.87 | 0.26 | 1.64 | 0 | 3.22 | 0 |
| 2.75 | 0 | 0.01 | 3.43 | 0.43 | 0.06 | 1.48 | 0 | 0 | 0.53 | 0.01 | 0 | 0.01 | 0.61 | 0.32 | 0 | 0.95 | 0.52 | 0.69 | 0 | 1.55 | 0 |
| 2.85 | 0 | 0 | 2.93 | 0.29 | 0.15 | 1.71 | 0 | 0 | 1.38 | 0.05 | 0 | 0.04 | 0.54 | 0.26 | 0 | 3.36 | 0.82 | 0.45 | 0.10 | 0.60 | 0 |
| 2.95 | 0.01 | 0.08 | 2.43 | 0.52 | 0.29 | 2.06 | 0 | 0 | 1.16 | 0.18 | 0 | 0.21 | 0.59 | 0.16 | 0.02 | 2.54 | 1.08 | 0.28 | 0.33 | 0.45 | 0 |
| 3.05 | 0.06 | 0.11 | 1.93 | 0.84 | 0.54 | 1.94 | 0 | 0 | 1.86 | 0.24 | 0 | 0.66 | 0.59 | 0.19 | 0.10 | 1.57 | 1.24 | 0.46 | 0.48 | 0.23 | 0.02 |
| 3.15 | 0.11 | 0.26 | 1.54 | 1.16 | 0.93 | 1.75 | 0 | 0.01 | 2.81 | 0.76 | 0.01 | 1.39 | 0.67 | 0.20 | 0.33 | 1.66 | 1.47 | 0.24 | 0.49 | 0.17 | 0.02 |
| 3.25 | 0.23 | 0.36 | 1.27 | 1.02 | 1.63 | 1.42 | 0 | 0.01 | 3.10 | 1.19 | 0.01 | 1.90 | 0.71 | 0.22 | 0.94 | 1.37 | 1.33 | 0.37 | 0.69 | 0.17 | 0.17 |
| 3.35 | 0.36 | 0.47 | 1.13 | 1.23 | 1.91 | 1.21 | 0 | 0.01 | 2.92 | 1.74 | 0 | 2.00 | 0.89 | 0.26 | 2.12 | 2.11 | 1.52 | 0.46 | 0.72 | 0.07 | 0.24 |
| 3.45 | 0.38 | 0.82 | 0.95 | 1.42 | 2.27 | 1.09 | 0 | 0.05 | 2.93 | 2.37 | 0.01 | 1.87 | 0.86 | 0.31 | 3.33 | 1.54 | 1.66 | 0.38 | 0.89 | 0.11 | 0.48 |
| 3.55 | 0.54 | 0.94 | 0.79 | 1.58 | 2.68 | 1.03 | 0 | 0.08 | 2.08 | 2.70 | 0.01 | 1.64 | 0.91 | 0.37 | 3.81 | 1.59 | 1.72 | 0.41 | 0.93 | 0.18 | 0.64 |
| 3.65 | 0.75 | 1.09 | 0.81 | 1.71 | 2.66 | 0.79 | 0 | 0.12 | 1.94 | 2.50 | 0.07 | 1.70 | 0.98 | 0.44 | 3.39 | 2.06 | 1.56 | 0.25 | 0.96 | 0.24 | 0.71 |
| 3.75 | 0.96 | 1.09 | 0.72 | 1.60 | 2.69 | 0.67 | 0 | 0.19 | 1.60 | 2.19 | 0.16 | 1.63 | 0.90 | 0.50 | 2.53 | 0.91 | 1.55 | 0.52 | 0.88 | 0.18 | 1.18 |
| 3.85 | 1.18 | 1.17 | 0.66 | 1.72 | 2.45 | 0.60 | 0 | 0.26 | 0.97 | 1.89 | 0.13 | 1.59 | 0.93 | 0.61 | 1.87 | 1.84 | 1.69 | 0.39 | 1.07 | 0.24 | 1.30 |
| 3.95 | 1.26 | 1.27 | 0.67 | 1.87 | 2.31 | 0.62 | 0 | 0.40 | 0.53 | 1.39 | 0.23 | 1.42 | 0.98 | 0.66 | 1.54 | 0.82 | 1.62 | 0.53 | 1.34 | 0.28 | 1.51 |
| 4.05 | 1.33 | 1.35 | 0.69 | 1.64 | 2.44 | 0.54 | 0 | 0.47 | 0.54 | 0.94 | 0.29 | 1.26 | 0.98 | 0.72 | 1.43 | 1.22 | 1.66 | 0.33 | 1.23 | 0.25 | 1.86 |
| 4.15 | 1.44 | 1.28 | 0.71 | 1.64 | 2.48 | 0.61 | 0 | 0.56 | 0.56 | 0.55 | 0.35 | 1.14 | 0.92 | 0.79 | 1.36 | 1.06 | 1.20 | 0.48 | 1.14 | 0.38 | 1.78 |
| 4.25 | 1.43 | 1.20 | 0.68 | 1.69 | 2.26 | 0.68 | 0.02 | 0.69 | 0.57 | 0.45 | 0.45 | 1.03 | 0.95 | 0.83 | 1.20 | 1.51 | 1.38 | 0.61 | 0.83 | 0.39 | 1.90 |
| 4.35 | 1.45 | 1.28 | 0.73 | 1.37 | 2.23 | 0.65 | 0.01 | 0.79 | 0.47 | 0.23 | 0.56 | 0.97 | 1.03 | 0.91 | 1.03 | 1.26 | 1.16 | 0.51 | 0.73 | 0.40 | 1.79 |
| 4.45 | 1.46 | 1.23 | 0.74 | 1.42 | 2.12 | 0.70 | 0.02 | 0.85 | 0.55 | 0.18 | 0.74 | 0.90 | 0.96 | 0.91 | 0.95 | 0.55 | 0.72 | 0.58 | 0.71 | 0.52 | 1.64 |
| 4.55 | 1.37 | 1.14 | 0.78 | 1.27 | 2.17 | 0.77 | 0.06 | 0.90 | 0.63 | 0.21 | 0.78 | 0.85 | 1.02 | 0.93 | 0.82 | 0.97 | 0.75 | 0.66 | 0.57 | 0.49 | 1.50 |
| 4.65 | 1.55 | 1.07 | 0.79 | 1.27 | 1.81 | 0.78 | 0.10 | 0.99 | 0.58 | 0.22 | 0.82 | 0.84 | 1.01 | 0.99 | 0.73 | 0.93 | 0.55 | 0.85 | 0.52 | 0.45 | 0.83 |
| 4.75 | 1.59 | 1.09 | 0.81 | 1.33 | 1.68 | 0.79 | 0.26 | 1.00 | 0.63 | 0.24 | 0.90 | 0.83 | 1.10 | 1.04 | 0.73 | 0.73 | 0.65 | 0.76 | 0.47 | 0.67 | 0.86 |
| 4.85 | 1.60 | 1.13 | 0.90 | 1.22 | 1.47 | 0.79 | 0.31 | 1.12 | 0.65 | 0.33 | 0.97 | 0.80 | 1.08 | 1.00 | 0.70 | 0.39 | 0.83 | 0.91 | 0.36 | 0.72 | 0.55 |
| 4.95 | 1.44 | 0.93 | 0.90 | 1.07 | 1.33 | 0.85 | 0.43 | 1.12 | 0.72 | 0.31 | 0.96 | 0.77 | 1.15 | 1.08 | 0.68 | 0.89 | 0.66 | 0.86 | 0.34 | 0.75 | 0.41 |
| 5.05 | 1.48 | 0.84 | 0.94 | 1.09 | 1.20 | 0.90 | 0.47 | 1.22 | 0.73 | 0.33 | 1.03 | 0.80 | 1.13 | 1.14 | 0.61 | 0.50 | 0.82 | 0.69 | 0.39 | 0.73 | 0.49 |
| 5.15 | 1.44 | 0.87 | 1.02 | 0.97 | 1.00 | 0.96 | 0.60 | 1.30 | 0.70 | 0.39 | 0.99 | 0.76 | 1.19 | 1.20 | 0.65 | 0.41 | 0.69 | 0.97 | 0.34 | 0.81 | 0.44 |
| 5.25 | 1.38 | 0.77 | 1.05 | 0.97 | 0.85 | 1.04 | 0.87 | 1.31 | 0.60 | 0.52 | 1.15 | 0.78 | 1.26 | 1.30 | 0.68 | 0.47 | 0.58 | 0.83 | 0.47 | 0.75 | 0.43 |
| 5.35 | 1.30 | 0.74 | 1.08 | 0.71 | 0.86 | 1.09 | 0.95 | 1.32 | 0.84 | 0.58 | 1.21 | 0.82 | 1.18 | 1.32 | 0.69 | 0.51 | 0.70 | 0.79 | 0.55 | 0.88 | 0.44 |
| 5.45 | 1.19 | 0.75 | 1.13 | 0.95 | 0.78 | 1.12 | 1.15 | 1.38 | 0.88 | 0.65 | 1.17 | 0.81 | 1.09 | 1.33 | 0.70 | 0.74 | 0.84 | 1.22 | 0.69 | 0.98 | 0.31 |
| 5.55 | 1.14 | 0.76 | 1.17 | 0.82 | 0.62 | 1.17 | 1.26 | 1.32 | 0.80 | 0.70 | 1.22 | 0.82 | 1.07 | 1.35 | 0.69 | 0.95 | 0.67 | 0.91 | 0.72 | 0.89 | 0.45 |
| 5.65 | 1.03 | 0.87 | 1.16 | 0.83 | 0.72 | 1.18 | 1.20 | 1.26 | 1.01 | 0.73 | 1.20 | 0.84 | 1.06 | 1.30 | 0.72 | 0.74 | 0.93 | 1.11 | 0.84 | 1.01 | 0.45 |
| 5.75 | 0.97 | 0.79 | 1.21 | 0.78 | 0.69 | 1.27 | 1.56 | 1.23 | 0.83 | 0.92 | 1.17 | 0.89 | 1.08 | 1.23 | 0.77 | 0.61 | 0.93 | 1.20 | 0.70 | 0.97 | 0.50 |
| 5.85 | 0.95 | 0.85 | 1.19 | 0.79 | 0.62 | 1.30 | 1.58 | 1.14 | 1.00 | 0.92 | 1.06 | 0.89 | 1.02 | 1.20 | 0.80 | 0.59 | 0.84 | 1.03 | 0.92 | 1.00 | 0.43 |
| 5.95 | 0.94 | 0.84 | 1.17 | 0.94 | 0.66 | 1.33 | 1.43 | 1.08 | 0.95 | 0.96 | 1.00 | 0.96 | 1.06 | 1.11 | 0.85 | 0.62 | 0.82 | 0.95 | 0.95 | 1.07 | 0.58 |

At 950 K:

| r (Å) | Na–Na | Na–Si | Na–Cl | Na–Cu | Na–Zn | Na–Se | Si–Si | Si–Cl | Si–Cu | Si–Zn | Si–Se | Cl–Cl | Cl–Cu | Cl–Zn | Cl–Se | Cu–Cu | Cu–Zn | Cu–Se | Zn–Zn | Zn–Se | Se–Se |
| --- | --- | --- | --- | --- | --- | --- | --- | --- | --- | --- | --- | --- | --- | --- | --- | --- | --- | --- | --- | --- | --- |
| 1.85 | 0 | 0 | 0 | 0 | 0 | 0 | 0 | 0.32 | 0 | 0 | 0 | 0 | 0 | 0 | 0 | 0 | 0 | 0 | 0 | 0 | 0 |
| 1.95 | 0 | 0 | 0 | 0 | 0 | 0 | 0 | 8.02 | 0 | 0 | 0.17 | 0 | 0.28 | 0.04 | 0 | 0 | 0 | 0 | 0 | 0 | 0 |
| 2.05 | 0 | 0 | 0 | 0 | 0 | 0 | 0 | 19.51 | 0 | 0 | 5.56 | 0 | 1.82 | 1.78 | 0 | 0 | 0 | 1.36 | 0 | 0 | 0 |
| 2.15 | 0 | 0 | 0.01 | 0 | 0 | 0 | 0 | 8.98 | 0 | 0 | 27.22 | 0 | 3.59 | 6.55 | 0 | 0.41 | 0 | 9.30 | 0 | 0.67 | 0 |
| 2.25 | 0 | 0 | 0.13 | 0 | 0 | 0 | 0 | 1.65 | 0 | 0 | 26.34 | 0 | 2.95 | 9.18 | 0 | 0.39 | 0 | 19.67 | 0 | 5.59 | 0 |
| 2.35 | 0 | 0 | 0.73 | 0 | 0 | 0.05 | 0 | 0.16 | 0.06 | 0 | 7.05 | 0 | 1.49 | 6.72 | 0 | 1.74 | 0.06 | 20.69 | 0 | 10.28 | 0 |
| 2.45 | 0 | 0 | 1.81 | 0.06 | 0 | 0.08 | 0 | 0.02 | 0 | 0 | 1.02 | 0 | 0.94 | 3.43 | 0 | 2.93 | 0.11 | 11.16 | 0 | 11.15 | 0 |
| 2.55 | 0 | 0 | 2.95 | 0 | 0 | 0.34 | 0 | 0 | 0.20 | 0 | 0.10 | 0 | 0.85 | 1.75 | 0 | 2.40 | 0.15 | 4.79 | 0 | 5.93 | 0 |
| 2.65 | 0 | 0 | 3.45 | 0.11 | 0.02 | 0.84 | 0 | 0 | 0.51 | 0.02 | 0 | 0 | 0.55 | 0.86 | 0 | 2.76 | 0.27 | 2.04 | 0.03 | 2.92 | 0 |
| 2.75 | 0.01 | 0 | 3.29 | 0.08 | 0.07 | 1.54 | 0 | 0 | 0.85 | 0.08 | 0 | 0.01 | 0.54 | 0.49 | 0 | 3.85 | 0.42 | 1.24 | 0.12 | 1.15 | 0 |
| 2.85 | 0.02 | 0.02 | 2.96 | 0.36 | 0.25 | 1.88 | 0 | 0 | 1.28 | 0.08 | 0 | 0.05 | 0.55 | 0.33 | 0.01 | 3.10 | 0.83 | 0.48 | 0.08 | 0.68 | 0 |
| 2.95 | 0.04 | 0.04 | 2.42 | 0.84 | 0.33 | 2.08 | 0 | 0 | 2.41 | 0.32 | 0 | 0.27 | 0.75 | 0.29 | 0.03 | 2.24 | 0.78 | 0.45 | 0.17 | 0.24 | 0 |
| 3.05 | 0.12 | 0.13 | 1.99 | 0.88 | 0.54 | 1.90 | 0 | 0 | 3.47 | 0.72 | 0 | 0.75 | 0.74 | 0.23 | 0.12 | 2.53 | 0.55 | 0.17 | 0.56 | 0.24 | 0.02 |
| 3.15 | 0.24 | 0.25 | 1.54 | 0.88 | 0.90 | 1.73 | 0 | 0 | 3.09 | 0.83 | 0 | 1.41 | 0.81 | 0.26 | 0.42 | 1.96 | 1.21 | 0.36 | 1.16 | 0.13 | 0.11 |
| 3.25 | 0.29 | 0.41 | 1.35 | 0.99 | 1.45 | 1.34 | 0 | 0.01 | 3.52 | 1.42 | 0 | 1.95 | 0.87 | 0.23 | 1.11 | 2.58 | 1.07 | 0.25 | 0.98 | 0.13 | 0.16 |
| 3.35 | 0.39 | 0.51 | 1.08 | 1.23 | 1.77 | 1.28 | 0 | 0.03 | 4.00 | 1.72 | 0.03 | 2.09 | 0.89 | 0.33 | 2.12 | 1.92 | 0.95 | 0.26 | 1.19 | 0.10 | 0.19 |
| 3.45 | 0.56 | 0.76 | 0.99 | 1.66 | 2.17 | 1.03 | 0 | 0.05 | 3.43 | 2.11 | 0 | 1.85 | 0.86 | 0.35 | 3.33 | 2.45 | 1.37 | 0.27 | 0.98 | 0.15 | 0.38 |
| 3.55 | 0.71 | 0.92 | 0.89 | 1.68 | 2.54 | 0.93 | 0 | 0.07 | 3.21 | 2.25 | 0.03 | 1.70 | 1.06 | 0.40 | 3.89 | 1.22 | 1.05 | 0.20 | 1.06 | 0.15 | 0.43 |
| 3.65 | 0.83 | 1.06 | 0.81 | 1.50 | 2.66 | 0.84 | 0 | 0.13 | 2.82 | 2.21 | 0.02 | 1.61 | 0.92 | 0.46 | 3.46 | 0.88 | 1.26 | 0.42 | 1.13 | 0.12 | 0.71 |
| 3.75 | 1.00 | 1.11 | 0.76 | 1.50 | 2.58 | 0.72 | 0 | 0.20 | 2.26 | 1.94 | 0.06 | 1.58 | 0.97 | 0.50 | 2.56 | 1.79 | 1.57 | 0.39 | 1.12 | 0.15 | 0.78 |
| 3.85 | 1.09 | 1.16 | 0.73 | 1.83 | 2.74 | 0.60 | 0 | 0.27 | 1.40 | 1.50 | 0.09 | 1.50 | 1.04 | 0.59 | 1.94 | 1.18 | 0.96 | 0.22 | 1.20 | 0.25 | 0.79 |
| 3.95 | 1.20 | 1.30 | 0.73 | 1.81 | 2.49 | 0.61 | 0 | 0.34 | 1.29 | 1.19 | 0.12 | 1.38 | 1.16 | 0.71 | 1.64 | 1.99 | 1.31 | 0.41 | 1.50 | 0.28 | 1.17 |
| 4.05 | 1.51 | 1.24 | 0.70 | 1.43 | 2.45 | 0.68 | 0 | 0.48 | 0.99 | 0.78 | 0.19 | 1.29 | 0.99 | 0.68 | 1.46 | 2.14 | 1.14 | 0.47 | 1.46 | 0.36 | 0.96 |
| 4.15 | 1.54 | 1.21 | 0.72 | 1.56 | 2.31 | 0.55 | 0 | 0.60 | 0.81 | 0.49 | 0.29 | 1.15 | 1.13 | 0.77 | 1.32 | 1.01 | 0.85 | 0.38 | 1.06 | 0.39 | 1.18 |
| 4.25 | 1.74 | 1.24 | 0.73 | 1.46 | 2.22 | 0.57 | 0 | 0.65 | 0.34 | 0.25 | 0.32 | 1.02 | 1.06 | 0.78 | 1.24 | 1.51 | 0.95 | 0.32 | 1.03 | 0.36 | 1.31 |
| 4.35 | 1.64 | 1.31 | 0.73 | 1.62 | 2.31 | 0.67 | 0.03 | 0.72 | 0.55 | 0.21 | 0.51 | 0.97 | 1.07 | 0.85 | 1.12 | 1.03 | 0.72 | 0.40 | 0.78 | 0.45 | 1.57 |
| 4.45 | 1.52 | 1.16 | 0.73 | 1.39 | 2.14 | 0.63 | 0.02 | 0.77 | 0.62 | 0.26 | 0.61 | 0.90 | 0.96 | 0.89 | 1.01 | 0.69 | 0.82 | 0.47 | 0.72 | 0.40 | 1.49 |
| 4.55 | 1.59 | 1.28 | 0.76 | 1.25 | 1.92 | 0.69 | 0.03 | 0.90 | 0.52 | 0.21 | 0.58 | 0.85 | 1.07 | 0.90 | 0.84 | 0.56 | 0.67 | 0.39 | 0.78 | 0.52 | 1.46 |
| 4.65 | 1.66 | 0.99 | 0.77 | 1.23 | 1.85 | 0.75 | 0.02 | 0.98 | 0.31 | 0.20 | 0.68 | 0.83 | 1.06 | 0.95 | 0.77 | 0.81 | 0.69 | 0.48 | 0.65 | 0.45 | 0.97 |
| 4.75 | 1.63 | 1.11 | 0.83 | 1.05 | 1.71 | 0.74 | 0.10 | 1.00 | 0.59 | 0.22 | 0.80 | 0.83 | 1.10 | 0.98 | 0.69 | 0.52 | 0.72 | 0.42 | 0.56 | 0.69 | 0.81 |
| 4.85 | 1.62 | 0.97 | 0.88 | 1.03 | 1.59 | 0.90 | 0.18 | 1.04 | 0.56 | 0.32 | 0.83 | 0.76 | 1.07 | 1.04 | 0.72 | 0.66 | 0.69 | 0.62 | 0.59 | 0.61 | 0.74 |
| 4.95 | 1.59 | 0.85 | 0.89 | 1.12 | 1.35 | 0.82 | 0.29 | 1.19 | 0.67 | 0.30 | 0.95 | 0.79 | 1.25 | 1.12 | 0.65 | 0.48 | 0.55 | 0.58 | 0.50 | 0.73 | 0.50 |
| 5.05 | 1.57 | 0.87 | 0.95 | 1.04 | 1.26 | 0.87 | 0.47 | 1.15 | 0.56 | 0.44 | 1.07 | 0.80 | 1.29 | 1.11 | 0.67 | 0.91 | 0.75 | 0.50 | 0.36 | 0.71 | 0.48 |
| 5.15 | 1.48 | 0.87 | 0.99 | 0.94 | 1.05 | 0.96 | 0.61 | 1.18 | 0.54 | 0.42 | 1.10 | 0.80 | 1.22 | 1.25 | 0.67 | 0.59 | 0.77 | 0.98 | 0.43 | 0.90 | 0.51 |
| 5.25 | 1.21 | 0.83 | 1.06 | 1.17 | 0.96 | 0.95 | 0.62 | 1.26 | 0.70 | 0.60 | 1.10 | 0.79 | 1.27 | 1.30 | 0.68 | 0.56 | 0.70 | 0.71 | 0.49 | 0.85 | 0.47 |
| 5.35 | 1.31 | 0.76 | 1.07 | 0.72 | 0.85 | 1.09 | 0.80 | 1.28 | 0.77 | 0.64 | 1.22 | 0.81 | 1.12 | 1.31 | 0.69 | 0.41 | 0.79 | 0.63 | 0.44 | 0.98 | 0.42 |
| 5.45 | 1.12 | 0.81 | 1.13 | 0.84 | 0.81 | 1.06 | 1.16 | 1.24 | 0.76 | 0.67 | 1.14 | 0.83 | 1.20 | 1.28 | 0.72 | 0.33 | 0.77 | 0.81 | 0.65 | 1.01 | 0.49 |
| 5.55 | 1.16 | 0.87 | 1.16 | 0.76 | 0.78 | 1.16 | 1.11 | 1.27 | 0.82 | 0.73 | 1.24 | 0.83 | 1.16 | 1.31 | 0.72 | 1.20 | 1.05 | 0.83 | 0.61 | 1.06 | 0.53 |
| 5.65 | 1.13 | 0.80 | 1.19 | 0.92 | 0.68 | 1.23 | 1.25 | 1.23 | 0.83 | 0.85 | 1.25 | 0.84 | 1.14 | 1.29 | 0.73 | 0.55 | 0.84 | 0.86 | 0.59 | 1.17 | 0.49 |
| 5.75 | 1.03 | 0.74 | 1.17 | 0.91 | 0.72 | 1.29 | 1.37 | 1.14 | 0.78 | 0.94 | 0.99 | 0.89 | 1.02 | 1.22 | 0.78 | 0.35 | 0.83 | 0.90 | 0.68 | 1.06 | 0.51 |
| 5.85 | 1.02 | 0.83 | 1.20 | 0.73 | 0.74 | 1.22 | 1.53 | 1.08 | 0.56 | 0.84 | 1.15 | 0.91 | 1.04 | 1.11 | 0.74 | 0.23 | 0.97 | 0.77 | 0.80 | 1.10 | 0.62 |
| 5.95 | 0.91 | 0.84 | 1.17 | 0.81 | 0.64 | 1.22 | 1.55 | 1.04 | 0.95 | 0.95 | 1.15 | 0.95 | 0.98 | 1.12 | 0.83 | 0.44 | 0.90 | 0.85 | 0.76 | 1.07 | 0.60 |

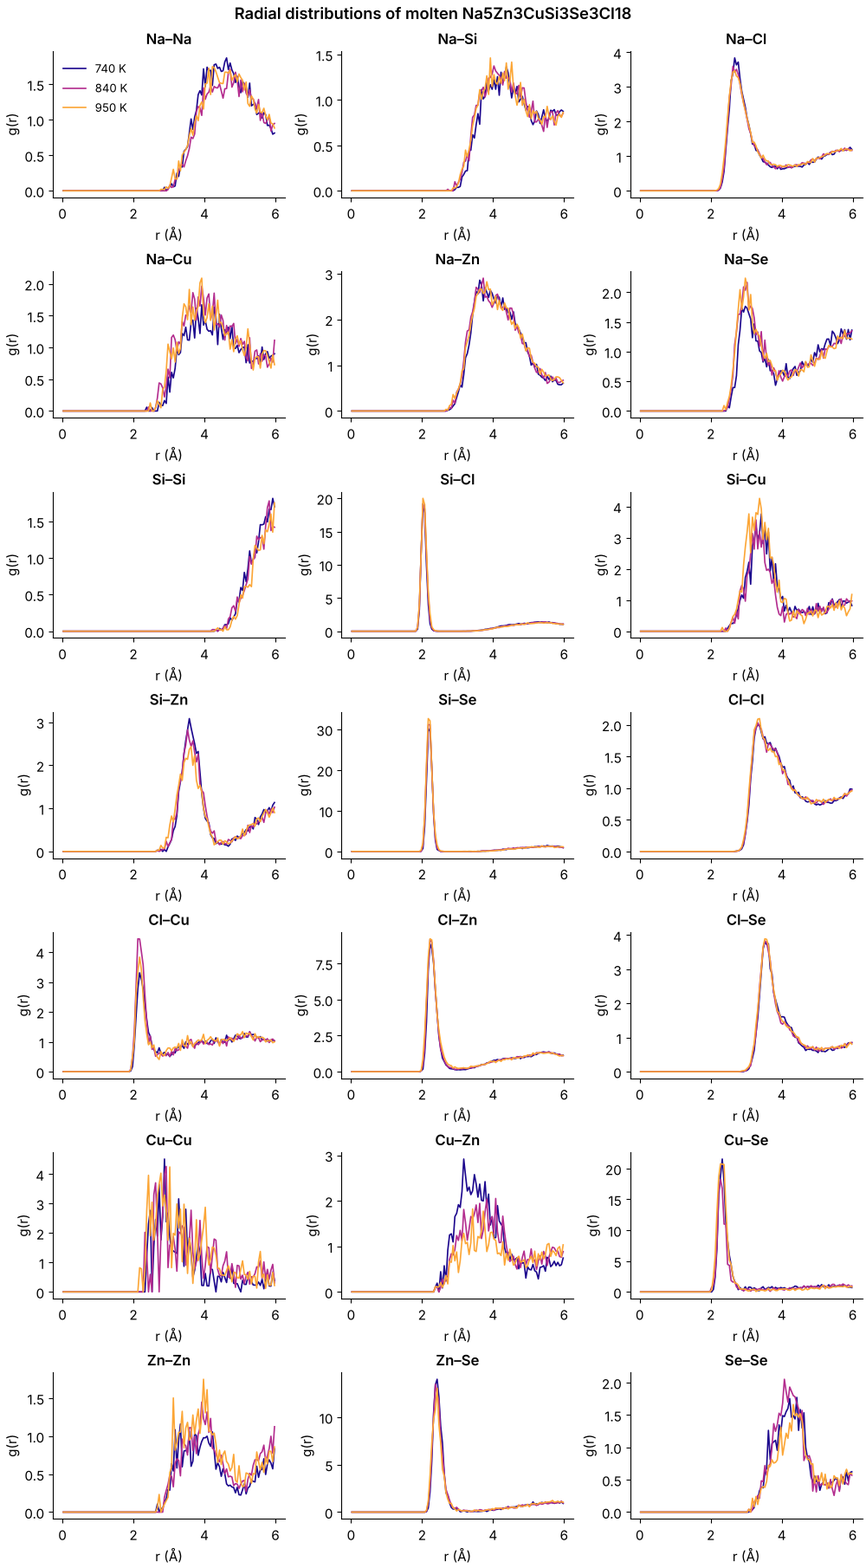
The radial distribution of each pair of elements in molten Na5Zn3CuSi3Se3Cl18, at 740, 840 and 950 K.

The number of neighbours is the integral of 4πr²ρ g(r) out to the minimum after the first peak, on the finer steps. A peak under 0.8 doesn't count, and a pair is left out unless g(r), smoothed, then falls to under 1 and under 0.6 of the peak within the range gathered.

| T (K) | Pair | Peak (Å) | Height | Minimum (Å) | Of the second round the first | Of the first round the second |
| --- | --- | --- | --- | --- | --- | --- |
| 840 | Na–Si | 4.03 | 1.4 | 5.45 | 1.40 | 2.34 |
| 740 | Na–Cl | 2.68 | 3.8 | 4.05 | 5.31 | 1.47 |
| 840 | Na–Cl | 2.62 | 3.6 | 3.90 | 4.63 | 1.29 |
| 950 | Na–Cl | 2.68 | 3.5 | 4.05 | 4.77 | 1.33 |
| 740 | Na–Cu | 3.93 | 1.7 | 5.40 | 0.57 | 2.86 |
| 840 | Na–Cu | 3.93 | 2.0 | 5.85 | 0.74 | 3.72 |
| 950 | Na–Zn | 3.83 | 2.8 | 5.70 | 2.55 | 4.25 |
| 740 | Na–Se | 2.98 | 1.8 | 3.85 | 0.48 | 0.80 |
| 840 | Na–Se | 3.03 | 2.2 | 4.05 | 0.59 | 0.99 |
| 950 | Na–Se | 2.98 | 2.2 | 4.25 | 0.63 | 1.05 |
| 740 | Si–Cl | 2.02 | 19.2 | 2.55 | 3.00 | 0.50 |
| 840 | Si–Cl | 2.02 | 19.1 | 2.60 | 3.00 | 0.50 |
| 950 | Si–Cl | 2.02 | 20.0 | 2.75 | 3.00 | 0.50 |
| 740 | Si–Cu | 3.43 | 3.8 | 4.65 | 0.47 | 1.41 |
| 840 | Si–Cu | 3.28 | 3.6 | 4.40 | 0.33 | 1.00 |
| 950 | Si–Cu | 3.38 | 4.3 | 4.65 | 0.46 | 1.37 |
| 740 | Si–Zn | 3.58 | 3.1 | 4.65 | 0.92 | 0.92 |
| 840 | Si–Zn | 3.53 | 2.8 | 4.45 | 0.84 | 0.84 |
| 950 | Si–Zn | 3.62 | 2.4 | 4.70 | 0.75 | 0.75 |
| 740 | Si–Se | 2.23 | 30.2 | 2.70 | 1.00 | 1.00 |
| 840 | Si–Se | 2.23 | 31.2 | 2.75 | 1.00 | 1.00 |
| 950 | Si–Se | 2.18 | 32.7 | 2.75 | 1.00 | 1.00 |
| 740 | Cl–Cl | 3.33 | 2.0 | 5.05 | 8.26 | 8.26 |
| 840 | Cl–Cl | 3.33 | 2.0 | 5.20 | 8.29 | 8.29 |
| 950 | Cl–Cl | 3.38 | 2.1 | 4.90 | 6.69 | 6.69 |
| 740 | Cl–Cu | 2.18 | 3.3 | 3.05 | 0.09 | 1.69 |
| 840 | Cl–Cu | 2.12 | 4.4 | 2.90 | 0.09 | 1.67 |
| 950 | Cl–Cu | 2.18 | 3.8 | 2.75 | 0.07 | 1.19 |
| 740 | Cl–Zn | 2.23 | 8.9 | 3.05 | 0.51 | 3.04 |
| 840 | Cl–Zn | 2.23 | 9.2 | 3.00 | 0.50 | 3.00 |
| 950 | Cl–Zn | 2.23 | 9.2 | 3.10 | 0.52 | 3.11 |
| 740 | Cl–Se | 3.53 | 3.8 | 5.20 | 1.66 | 9.98 |
| 840 | Cl–Se | 3.53 | 3.8 | 5.10 | 1.50 | 9.00 |
| 950 | Cl–Se | 3.53 | 3.9 | 5.20 | 1.50 | 9.01 |
| 740 | Cu–Zn | 3.18 | 2.9 | 5.30 | 1.80 | 0.60 |
| 840 | Cu–Zn | 3.62 | 1.9 | 4.70 | 1.14 | 0.38 |
| 950 | Cu–Zn | 3.73 | 1.8 | 4.95 | 0.94 | 0.31 |
| 740 | Cu–Se | 2.33 | 21.5 | 3.35 | 1.25 | 0.42 |
| 840 | Cu–Se | 2.27 | 18.2 | 3.15 | 0.93 | 0.31 |
| 950 | Cu–Se | 2.27 | 20.8 | 3.35 | 1.22 | 0.41 |
| 740 | Zn–Zn | 3.33 | 1.2 | 5.00 | 0.75 | 0.75 |
| 840 | Zn–Zn | 3.93 | 1.4 | 5.00 | 0.79 | 0.79 |
| 740 | Zn–Se | 2.43 | 14.0 | 3.60 | 0.91 | 0.91 |
| 840 | Zn–Se | 2.38 | 13.5 | 3.40 | 0.84 | 0.84 |
| 950 | Zn–Se | 2.43 | 13.1 | 3.35 | 0.72 | 0.72 |
| 740 | Se–Se | 4.23 | 1.8 | 5.10 | 1.15 | 1.15 |
| 840 | Se–Se | 4.08 | 2.1 | 5.50 | 1.29 | 1.29 |
| 950 | Se–Se | 4.33 | 1.7 | 5.40 | 1.02 | 1.02 |

### Diffusion

The mean squared displacement of Na, in Å²:

| Time (ps) | 740 K | 840 K | 950 K |
| --- | --- | --- | --- |
| 0.1 | 0.51 | 0.59 | 0.67 |
| 0.2 | 1.11 | 1.34 | 1.56 |
| 0.3 | 1.59 | 1.97 | 2.35 |
| 0.4 | 1.96 | 2.51 | 3.03 |
| 0.7 | 2.90 | 3.88 | 4.83 |
| 1.2 | 4.13 | 5.78 | 7.59 |
| 1.9 | 5.54 | 8.08 | 11.16 |
| 3.1 | 7.70 | 11.38 | 17.23 |
| 5.0 | 10.92 | 16.34 | 26.64 |
| 7.5 | 15.39 | 23.15 | 37.42 |
| 10.0 | 19.17 | 29.42 | 48.12 |
| 12.5 | 22.18 | 36.44 | 59.27 |
| 15.0 | 25.12 | 43.47 | 69.39 |
| 17.5 | 27.45 | 49.95 | 79.68 |
| 20.0 | 30.64 | 56.82 | 91.39 |

The mean squared displacement of Si, in Å²:

| Time (ps) | 740 K | 840 K | 950 K |
| --- | --- | --- | --- |
| 0.1 | 0.13 | 0.14 | 0.16 |
| 0.2 | 0.29 | 0.33 | 0.39 |
| 0.3 | 0.50 | 0.59 | 0.70 |
| 0.4 | 0.73 | 0.88 | 1.07 |
| 0.7 | 1.28 | 1.66 | 2.10 |
| 1.2 | 1.92 | 2.71 | 3.57 |
| 1.9 | 2.50 | 3.88 | 5.26 |
| 3.1 | 3.29 | 5.36 | 7.69 |
| 5.0 | 4.35 | 7.48 | 11.27 |
| 7.5 | 6.02 | 10.22 | 16.11 |
| 10.0 | 7.24 | 12.56 | 20.48 |
| 12.5 | 8.47 | 15.09 | 24.52 |
| 15.0 | 9.93 | 17.56 | 28.51 |
| 17.5 | 11.41 | 20.30 | 32.28 |
| 20.0 | 13.26 | 22.69 | 36.82 |

The mean squared displacement of Cl, in Å²:

| Time (ps) | 740 K | 840 K | 950 K |
| --- | --- | --- | --- |
| 0.1 | 0.28 | 0.32 | 0.37 |
| 0.2 | 0.65 | 0.78 | 0.91 |
| 0.3 | 1.03 | 1.26 | 1.51 |
| 0.4 | 1.40 | 1.77 | 2.16 |
| 0.7 | 2.30 | 3.07 | 3.90 |
| 1.2 | 3.38 | 4.79 | 6.29 |
| 1.9 | 4.48 | 6.67 | 8.97 |
| 3.1 | 6.01 | 9.17 | 12.81 |
| 5.0 | 8.06 | 12.41 | 17.82 |
| 7.5 | 10.69 | 16.23 | 24.12 |
| 10.0 | 12.62 | 19.25 | 29.35 |
| 12.5 | 14.36 | 22.30 | 34.34 |
| 15.0 | 16.27 | 25.28 | 39.37 |
| 17.5 | 18.31 | 28.56 | 43.31 |
| 20.0 | 20.50 | 31.31 | 48.40 |

The mean squared displacement of Cu, in Å²:

| Time (ps) | 740 K | 840 K | 950 K |
| --- | --- | --- | --- |
| 0.1 | 0.21 | 0.24 | 0.25 |
| 0.2 | 0.62 | 0.71 | 0.74 |
| 0.3 | 0.99 | 1.14 | 1.19 |
| 0.4 | 1.25 | 1.51 | 1.56 |
| 0.7 | 1.87 | 2.49 | 2.66 |
| 1.2 | 2.69 | 3.69 | 4.33 |
| 1.9 | 3.58 | 5.13 | 6.39 |
| 3.1 | 4.83 | 7.25 | 9.49 |
| 5.0 | 6.53 | 10.29 | 14.28 |
| 7.5 | 9.01 | 14.37 | 20.47 |
| 10.0 | 11.15 | 18.25 | 26.92 |
| 12.5 | 13.41 | 21.77 | 33.72 |
| 15.0 | 15.64 | 26.07 | 41.02 |
| 17.5 | 17.81 | 28.48 | 47.91 |
| 20.0 | 20.84 | 32.30 | 53.28 |

The mean squared displacement of Zn, in Å²:

| Time (ps) | 740 K | 840 K | 950 K |
| --- | --- | --- | --- |
| 0.1 | 0.16 | 0.18 | 0.21 |
| 0.2 | 0.38 | 0.45 | 0.52 |
| 0.3 | 0.55 | 0.68 | 0.81 |
| 0.4 | 0.71 | 0.90 | 1.09 |
| 0.7 | 1.13 | 1.48 | 1.91 |
| 1.2 | 1.61 | 2.28 | 3.15 |
| 1.9 | 2.12 | 3.18 | 4.76 |
| 3.1 | 2.83 | 4.45 | 7.40 |
| 5.0 | 3.89 | 6.25 | 11.57 |
| 7.5 | 5.28 | 8.63 | 17.33 |
| 10.0 | 6.50 | 10.78 | 22.69 |
| 12.5 | 7.55 | 12.87 | 28.17 |
| 15.0 | 8.83 | 15.26 | 33.12 |
| 17.5 | 10.35 | 17.79 | 37.84 |
| 20.0 | 11.64 | 19.59 | 43.72 |

The mean squared displacement of Se, in Å²:

| Time (ps) | 740 K | 840 K | 950 K |
| --- | --- | --- | --- |
| 0.1 | 0.13 | 0.16 | 0.18 |
| 0.2 | 0.35 | 0.42 | 0.49 |
| 0.3 | 0.61 | 0.76 | 0.90 |
| 0.4 | 0.85 | 1.09 | 1.32 |
| 0.7 | 1.44 | 2.01 | 2.54 |
| 1.2 | 2.14 | 3.26 | 4.33 |
| 1.9 | 2.86 | 4.63 | 6.37 |
| 3.1 | 3.85 | 6.27 | 9.21 |
| 5.0 | 5.09 | 8.37 | 13.57 |
| 7.5 | 6.89 | 10.81 | 18.67 |
| 10.0 | 8.32 | 12.90 | 22.89 |
| 12.5 | 9.88 | 15.08 | 26.86 |
| 15.0 | 11.46 | 17.25 | 31.28 |
| 17.5 | 12.50 | 19.56 | 35.87 |
| 20.0 | 14.45 | 21.45 | 40.69 |

D is a sixth of the slope between a tenth and four tenths of the run, with an error from resampling the atoms. The table has it in 10⁻⁵ cm²/s, which is a tenth of an Å²/ps.

| Element | 740 K | 840 K | 950 K |
| --- | --- | --- | --- |
| Na | 2.12 ± 0.23 | 4.49 ± 0.51 | 7.12 ± 0.86 |
| Si | 0.95 ± 0.11 | 1.68 ± 0.30 | 2.78 ± 0.41 |
| Cl | 1.34 ± 0.07 | 2.08 ± 0.13 | 3.33 ± 0.21 |
| Cu | 1.54 ± 0.37 | 2.42 ± 0.63 | 4.42 ± 0.89 |
| Zn | 0.85 ± 0.10 | 1.49 ± 0.17 | 3.51 ± 0.53 |
| Se | 1.01 ± 0.12 | 1.45 ± 0.23 | 2.95 ± 0.44 |

### Viscosity

The viscosity is V/kT times the integral of a shear stress's correlation with itself. Five independent shear stresses were followed, each in two halves of the run, and the error is the standard error of those ten. The table has the integral in mPa s against its upper limit.

| Limit (ps) | 740 K | 840 K | 950 K |
| --- | --- | --- | --- |
| 0.2 | 0.67 ± 0.03 | 0.55 ± 0.02 | 0.39 ± 0.02 |
| 0.4 | 0.83 ± 0.05 | 0.66 ± 0.04 | 0.42 ± 0.04 |
| 0.6 | 0.92 ± 0.08 | 0.76 ± 0.08 | 0.42 ± 0.06 |
| 0.8 | 0.99 ± 0.10 | 0.87 ± 0.09 | 0.45 ± 0.06 |
| 1.0 | 1.11 ± 0.13 | 0.93 ± 0.11 | 0.46 ± 0.06 |
| 1.2 | 1.20 ± 0.15 | 0.98 ± 0.12 | 0.46 ± 0.06 |
| 1.4 | 1.28 ± 0.16 | 1.02 ± 0.15 | 0.45 ± 0.06 |
| 1.6 | 1.37 ± 0.18 | 1.05 ± 0.16 | 0.43 ± 0.05 |
| 1.8 | 1.43 ± 0.21 | 1.07 ± 0.17 | 0.43 ± 0.05 |
| 2.0 | 1.50 ± 0.23 | 1.09 ± 0.17 | 0.44 ± 0.05 |
| 2.2 | 1.55 ± 0.23 | 1.11 ± 0.18 | 0.42 ± 0.06 |
| 2.4 | 1.60 ± 0.25 | 1.12 ± 0.19 | 0.40 ± 0.07 |
| 2.6 | 1.68 ± 0.26 | 1.15 ± 0.19 | 0.41 ± 0.07 |
| 2.8 | 1.76 ± 0.27 | 1.15 ± 0.19 | 0.39 ± 0.06 |
| 3.0 | 1.83 ± 0.29 | 1.13 ± 0.20 | 0.37 ± 0.06 |
| 3.2 | 1.89 ± 0.31 | 1.17 ± 0.21 | 0.37 ± 0.06 |
| 3.4 | 1.96 ± 0.33 | 1.18 ± 0.20 | 0.36 ± 0.07 |
| 3.6 | 2.04 ± 0.36 | 1.17 ± 0.21 | 0.34 ± 0.08 |
| 3.8 | 2.09 ± 0.38 | 1.16 ± 0.21 | 0.30 ± 0.08 |
| 4.0 | 2.09 ± 0.39 | 1.16 ± 0.22 | 0.30 ± 0.09 |

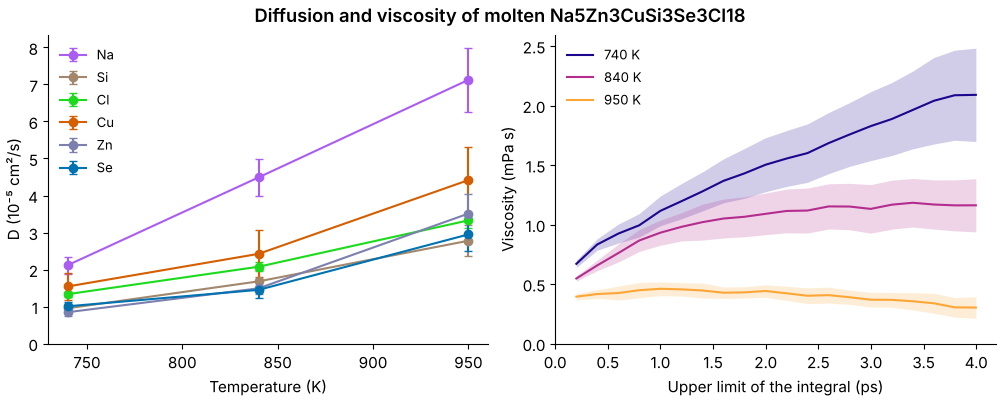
Each element's diffusion coefficient in molten Na5Zn3CuSi3Se3Cl18 against temperature (left), and the Green–Kubo integral of its shear stress with its standard error (right). Its noise grows with the limit, so a viscosity is read from the first stretch that rises by under 15%, if there is one, and leaves out any later drift.

Noise grows with the limit, so the value taken is the mean over the first stretch, from 0.6, 1, 1.4 or 2 ps to twice that, in which the integral rises by under 15%. Half that stretch's change is added to its error in quadrature. Failing such a stretch the last is used, and gives only a lower limit if the rise is larger than the error. At 740 K it is over 1.82 ± 0.42 mPa s, from 2 to 4 ps. At 840 K it is 1.10 ± 0.19 mPa s, from 1.4 to 2.8 ps. At 950 K it is 0.45 ± 0.06 mPa s, from 0.6 to 1.2 ps.

